# Simulated properties of CeV3SbF20, polymorph S1 (part 1 of 2)

The nominal charges in CeV3SbF20 are Ce +3, V +4, Sb +5 and F -1. A structure search gave the polymorphs and their orderings their names. “The learned potential” is the interatomic potential of that search. PET-MAD and PET-OMat are open learned potentials, and are named wherever they're used. Our DFT code, like VASP, is a plane-wave DFT code. These logs supplement a report on the compound, whose other calculations supply the inputs that aren't derived here.

S1, an ordered state, as relaxed in r²SCAN+rVV10 with no U, in fractional coordinates:
P1; a 5.701, b 7.595, c 8.982, α 72.6, β 80.6, γ 68.3
Ce 0.121 0.864 0.065
V 0.446 0.086 0.297
V 0.800 0.427 0.209
V 0.490 0.254 0.849
Sb 0.034 0.720 0.672
F 0.707 0.530 0.363
F 0.916 0.256 0.092
F 0.948 0.977 0.545
F 0.901 0.623 0.551
F 0.804 0.063 0.899
F 0.425 0.229 0.081
F 0.602 0.436 0.846
F 0.194 0.782 0.817
F 0.351 0.641 0.569
F 0.112 0.264 0.321
F 0.514 0.599 0.101
F 0.741 0.770 0.805
F 0.308 0.921 0.249
F 0.588 0.268 0.317
F 0.515 0.233 0.662
F 0.146 0.450 0.819
F 0.331 0.060 0.913
F 0.463 0.975 0.491
F 0.981 0.594 0.103
F 0.770 0.926 0.238
Ce has 7 F at 2.25–2.42 Å; V has 6 F at 1.70–2.02 Å; Sb has 6 F at 1.86–2.01 Å.
By those neighbours, no two Ce share an anion; the V polyhedra share corners with one another and form chains; no two Sb share an anion. All the bonds between cations and anions together form sheets.

A calculation below may use another cell or other axes, or relax the structure again.

## Magnetism of CeV3SbF20, polymorph S1

The report has this polymorph's magnetic study, which fixed its Hubbard U as follows.

Our DFT code, linear response in r²SCAN+U, polymorph S1, in a first state, with U in = Ce 4.0 eV, V 4.0 eV, cell repeated 2×1×1
Crystal: 50 atoms, lattice volume = 688.401 Å³
V (atom 20 and its equivalents): n₀ = 2.7953, χ₀ = -0.3133 eV⁻¹, χ = -0.1189 eV⁻¹, U = 5.217 eV
V (atom 21 and its equivalents): n₀ = 2.8210, χ₀ = -0.3075 eV⁻¹, χ = -0.1180 eV⁻¹, U = 5.223 eV
V (atom 22 and its equivalents): n₀ = 2.8408, χ₀ = -0.3056 eV⁻¹, χ = -0.1171 eV⁻¹, U = 5.266 eV
Ce (atom 24 and its equivalents): n₀ = 1.1290, χ₀ = -0.0287 eV⁻¹, χ = -0.0256 eV⁻¹, U = 4.283 eV

Our DFT code, linear response in r²SCAN+U, polymorph S1, in the lowest state of that study, with U in = Ce 4.28 eV, V 5.24 eV, cell repeated 2×1×1
Crystal: 50 atoms, lattice volume = 688.401 Å³
V (atom 20 and its equivalents): n₀ = 2.7504, χ₀ = -0.3017 eV⁻¹, χ = -0.1172 eV⁻¹, U = 5.218 eV
V (atom 21 and its equivalents): n₀ = 2.7773, χ₀ = -0.2975 eV⁻¹, χ = -0.1165 eV⁻¹, U = 5.221 eV
V (atom 22 and its equivalents): n₀ = 2.7980, χ₀ = -0.2959 eV⁻¹, χ = -0.1156 eV⁻¹, U = 5.269 eV
Ce (atom 24 and its equivalents): n₀ = 1.1266, χ₀ = -0.0262 eV⁻¹, χ = -0.0237 eV⁻¹, U = 3.937 eV

U by element, polymorph S1. The U used comes from the state before the last search, as the mean over that element's sites, and the last column is how far it moves when recalculated in that search's lowest state
element  U used (eV)  from             change (eV)
Ce       4.28         linear response  -0.34
V        5.24         linear response  0.0

## The Hubbard U of CeV3SbF20, polymorph S1

Semilocal functionals spread the electrons of a partly filled d or f shell too far, because each electron partly repels itself. DFT+U adds a penalty on fractional occupations of that shell, and its strength U has to come from somewhere. Here it is calculated in two ways, in VASP 6.6.1 with r²SCAN.

The structure is polymorph S1. These are its lattice vectors in Å, and its atoms with their fractional coordinates:

```
   5.7014    0.0000    0.0000
   2.8105    7.0563    0.0000
   1.4644    2.3101    8.5556
1 F 0.7072 0.5299 0.3628
2 F 0.9165 0.2560 0.0918
3 F 0.9476 0.9772 0.5448
4 F 0.9005 0.6227 0.5513
5 F 0.8037 0.0635 0.8986
6 F 0.4249 0.2292 0.0811
7 F 0.6019 0.4362 0.8462
8 F 0.1939 0.7819 0.8169
9 F 0.3513 0.6410 0.5690
10 F 0.1116 0.2640 0.3215
11 F 0.5138 0.5988 0.1011
12 F 0.7409 0.7702 0.8045
13 F 0.3077 0.9210 0.2489
14 F 0.5880 0.2679 0.3168
15 F 0.5148 0.2329 0.6623
16 F 0.1463 0.4504 0.8190
17 F 0.3306 0.0596 0.9129
18 F 0.4633 0.9747 0.4912
19 F 0.9813 0.5940 0.1033
20 F 0.7702 0.9264 0.2377
21 V 0.4457 0.0861 0.2969
22 V 0.8002 0.4271 0.2091
23 V 0.4899 0.2545 0.8486
24 Sb 0.0338 0.7204 0.6721
25 Ce 0.1210 0.8635 0.0651
```

### The U that matches a hybrid functional

A hybrid functional removes part of the same self-interaction error as a U does, with no parameter for each element. So one way to fix U is to ask at which value r²SCAN+U leaves the same moment on the open shell as HSE06 does. That moment measures how far the shell's electrons are shared with its neighbours. All these runs have the cell of 25 atoms, a 3×2×2 k-mesh and a cutoff of 500 eV, so that they can be compared directly. The U has Dudarev's form, in which it stands for U − J, and is the same on every open shell. Every run starts from the orbitals at U = 4 eV, directly or through its neighbours in U, and is restarted if it doesn't settle, sometimes from free atoms. The inputs shown are excerpts, and the cycles shown are the last start's last. HSE06 has PRECFOCK = Fast. In the tables of moments, ion 21 is V, ion 22 is V, ion 23 is V, ion 25 is Ce.

#### r²SCAN+U at U = 0 eV

```
DAV:  20    -0.245941263151E+03    0.25314E-04   -0.76591E-05  3597   0.110E-01    0.288E-02
DAV:  21    -0.245941257815E+03    0.53353E-05   -0.28113E-05  2538   0.942E-02
   1 F= -.24594126E+03 E0= -.24594125E+03  d E =-.134840E-04  mag=     4.0000

 magnetization (x)
# of ion       s       p       d       f       tot
   21        0.003   0.005   1.057   0.000   1.066
   22        0.003   0.005   0.929   0.000   0.936
   23        0.003   0.004   0.926   0.000   0.933
   25        0.015  -0.077   0.006   0.818   0.762
```

| Spin | Highest filled level (eV) | Lowest empty level (eV) |
| --- | --- | --- |
| 1 | 1.6682 | 1.8160 |
| 2 | -1.8675 | 2.6824 |

The gap is 1.8160 − (1.6682) = 0.1478 eV.

#### r²SCAN+U at U = 2 eV

```
DAV:  18    -0.241980315668E+03   -0.24851E-04   -0.43300E-04  5883   0.147E-01    0.142E-01
DAV:  19    -0.241980308419E+03    0.72490E-05   -0.45326E-05  3744   0.107E-01
   1 F= -.24198031E+03 E0= -.24198031E+03  d E =-.108079E-12  mag=     4.0000

 magnetization (x)
# of ion       s       p       d       f       tot
   21        0.003   0.005   0.980   0.000   0.988
   22        0.003   0.005   0.940   0.000   0.949
   23        0.003   0.004   0.930   0.000   0.937
   25        0.016  -0.093   0.005   0.939   0.867
```

| Spin | Highest filled level (eV) | Lowest empty level (eV) |
| --- | --- | --- |
| 1 | 1.5230 | 1.8965 |
| 2 | -1.8277 | 2.7711 |

The gap is 1.8965 − (1.5230) = 0.3735 eV.

#### r²SCAN+U at U = 4 eV

```
ENCUT = 500
LASPH = True
LMAXMIX = 6
EDIFF = 2.4999999999999998e-05
ISMEAR = 0
SIGMA = 0.03
ISPIN = 2
LDAU = True
LDAUTYPE = 2
LDAUL = -1 2 -1 3
LDAUU = 0 4 0 4
LDAUJ = 0 0 0 0
METAGGA = R2SCAN
ISTART = 1
ICHARG = 0
```

```
DAV:   4    -0.238304710628E+03   -0.12617E-04   -0.90265E-06  3633   0.526E-02    0.125E-02
DAV:   5    -0.238304722313E+03   -0.11685E-04   -0.50155E-06  3561   0.330E-02
   1 F= -.23830472E+03 E0= -.23830472E+03  d E =-.446717E-31  mag=     4.0000

 magnetization (x)
# of ion       s       p       d       f       tot
   21        0.003   0.005   0.955   0.000   0.964
   22        0.003   0.005   0.953   0.000   0.962
   23        0.003   0.004   0.943   0.000   0.950
   25        0.017  -0.097   0.004   0.980   0.903
```

| Spin | Highest filled level (eV) | Lowest empty level (eV) |
| --- | --- | --- |
| 1 | 0.7218 | 2.1195 |
| 2 | -1.7961 | 2.9412 |

The gap is 2.1195 − (0.7218) = 1.3977 eV.

#### r²SCAN+U at U = 6 eV

```
DAV:  12    -0.234810232876E+03   -0.43734E-04   -0.31802E-05  2871   0.122E-01    0.307E-02
DAV:  13    -0.234810233693E+03   -0.81663E-06   -0.24903E-05  2580   0.114E-01
   1 F= -.23481023E+03 E0= -.23481023E+03  d E =-.562987E-12  mag=     4.0000

 magnetization (x)
# of ion       s       p       d       f       tot
   21        0.003   0.005   0.963   0.000   0.971
   22        0.003   0.005   0.964   0.000   0.973
   23        0.003   0.004   0.956   0.000   0.964
   25        0.016  -0.097   0.004   0.985   0.908
```

| Spin | Highest filled level (eV) | Lowest empty level (eV) |
| --- | --- | --- |
| 1 | -0.2673 | 2.4254 |
| 2 | -1.7492 | 3.2809 |

The gap is 2.4254 − (-0.2673) = 2.6927 eV.

#### r²SCAN+U at U = 8 eV

```
DAV:  12    -0.231474820708E+03   -0.70417E-04   -0.18149E-05  2904   0.116E-01    0.308E-02
DAV:  13    -0.231474812654E+03    0.80535E-05   -0.19405E-05  2787   0.925E-02
   1 F= -.23147481E+03 E0= -.23147481E+03  d E =-.105162E-18  mag=     4.0000

 magnetization (x)
# of ion       s       p       d       f       tot
   21        0.003   0.005   0.971   0.000   0.980
   22        0.003   0.005   0.974   0.000   0.983
   23        0.003   0.005   0.967   0.000   0.975
   25        0.017  -0.097   0.004   0.988   0.912
```

| Spin | Highest filled level (eV) | Lowest empty level (eV) |
| --- | --- | --- |
| 1 | -1.2360 | 2.7618 |
| 2 | -1.7053 | 3.6463 |

The gap is 2.7618 − (-1.2360) = 3.9978 eV.

#### r²SCAN+U at U = 10 eV

```
DAV:  11    -0.228292383217E+03   -0.64822E-04   -0.12257E-04  5037   0.120E-01    0.543E-02
DAV:  12    -0.228292377052E+03    0.61655E-05   -0.24693E-05  2922   0.110E-01
   1 F= -.22829238E+03 E0= -.22829238E+03  d E =-.453906E-27  mag=     4.0000

 magnetization (x)
# of ion       s       p       d       f       tot
   21        0.003   0.005   0.979   0.000   0.987
   22        0.003   0.005   0.982   0.000   0.991
   23        0.003   0.005   0.977   0.000   0.985
   25        0.017  -0.096   0.004   0.991   0.916
```

| Spin | Highest filled level (eV) | Lowest empty level (eV) |
| --- | --- | --- |
| 1 | -1.6576 | 3.1291 |
| 2 | -1.6613 | 4.0341 |

The gap is 3.1291 − (-1.6576) = 4.7867 eV.

#### HSE06

```
ENCUT = 500
LASPH = True
LMAXMIX = 6
EDIFF = 9.999999999999999e-05
ISMEAR = 0
SIGMA = 0.03
ISPIN = 2
GGA = PE
LHFCALC = True
HFSCREEN = 0.20787
PRECFOCK = Fast
ISTART = 1
ICHARG = 0
```

```
DAV:   6    -0.193395693354E+03    0.15615E-03   -0.58561E-04  5628   0.250E-01    0.637E-01
DAV:   7    -0.193395613404E+03    0.79950E-04   -0.30412E-04  3996   0.152E-01
   1 F= -.19339561E+03 E0= -.19339561E+03  d E =-.257825E-13  mag=     4.0000

 magnetization (x)
# of ion       s       p       d       f       tot
   21        0.003   0.004   0.934   0.000   0.941
   22        0.002   0.004   0.928   0.000   0.934
   23        0.002   0.004   0.912   0.000   0.918
   25        0.001  -0.045   0.004   0.970   0.930
```

| Spin | Highest filled level (eV) | Lowest empty level (eV) |
| --- | --- | --- |
| 1 | 0.9506 | 2.2154 |
| 2 | -2.9807 | 2.8551 |

The gap is 2.2154 − (0.9506) = 1.2648 eV.

#### Matching

The gap matches HSE06's at U = 2 + 2 × (1.2648 − 0.3735) / (1.3977 − 0.3735) = 3.74 eV. Between those runs, 0.1 eV of gap is worth 0.20 eV of U.

The gap reaches half of HSE06's at U = 2 + 2 × (0.6324 − 0.3735) / (1.3977 − 0.3735) = 2.51 eV. No shell that gets a U is given a lower one, so that the crystal stays clearly an insulator, as it is in HSE06.

No U of the scan gives V the moment that it has in HSE06.

Ce's mean moment is 0.9700 μB in HSE06, and 0.9390 and 0.9800 at U = 2 and 4 eV. So U = 2 + 2 × (0.9700 − 0.9390) / (0.9800 − 0.9390) = 3.51 eV. The moment changes by 0.0205 μB per eV there, so its last printed digit is worth 0.05 eV. In quadrature these give ± 0.05 eV, which is numerical only.

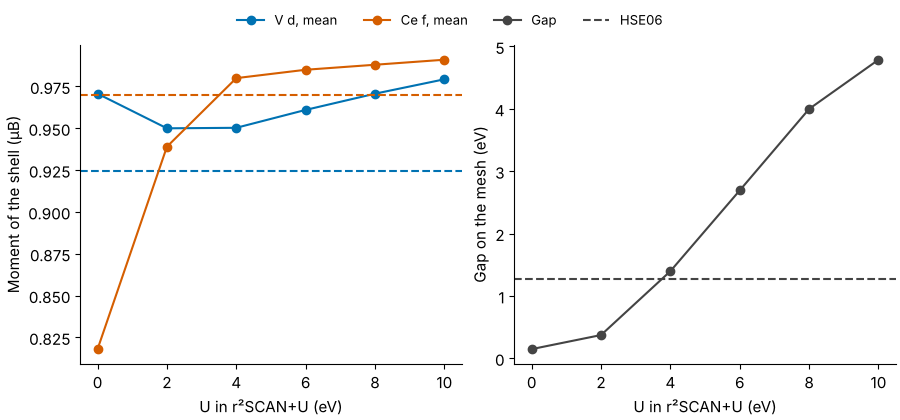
The open shell's moment (left) and the gap (right) in r²SCAN+U against U. The dashed lines are HSE06's values on the same cell and k-mesh.

### Linear response

The exact energy is straight between whole numbers of electrons, and a semilocal functional's is curved. DFT+U assumes that the same should hold for one shell. Linear response measures that curvature. The levels of one atom's shell are lowered by a small amount α, and the shell's electrons N are counted. With the density held the answer is χ₀ = dN/dα, which comes from the orbitals mixing anew, and in a metal also from their refilling. Once the density is self-consistent it is χ, which the electrons' repulsion has made smaller. Then U = 1/χ − 1/χ₀. In VASP the shift is LDAUTYPE = 3, whose LDAUU and LDAUJ lower the two spins' levels. It can't be joined with a U, so the state that answers is plain r²SCAN's. A meta-GGA's potential depends on the kinetic-energy density too, so that is held along with the density. The occupation matrices are held with them, which is why the bare count is read from the table of charges. Only the shifted atom's own answer is inverted, and not the matrix over all sites.

#### V (atom 21), in a cell of 25 atoms

The cell is the primitive one, which puts the shifted atom's nearest image 5.7 Å away, and the k-mesh is 3×3×2. The shifted atom is made a species of its own, so these outputs number the ions anew, with it as ion 1. Of the other V, ion 24 lies 3.68 Å from it, ion 25 lies 3.84 Å from it.

The main lines of the ground state's input and its cycles, both from its last start if it needed several, the shell's occupation matrix for each spin, and the charges and moments:

```
ENCUT = 500
LASPH = True
LMAXMIX = 6
EDIFF = 7.499999999999999e-06
ISMEAR = 0
SIGMA = 0.03
ISPIN = 2
METAGGA = R2SCAN
LDAU = True
LDAUTYPE = 3
LDAUL = 2 -1 -1 -1 2
LDAUU = 0 0 0 0 0
LDAUJ = 0 0 0 0 0
ISTART = 1
ICHARG = 0
```

```
       N       E                     dE             d eps       ncg     rms          rms(c)
DAV:   1    -0.245942176904E+03   -0.24594E+03   -0.38934E-04  7974   0.405E-02    0.302E-02
DAV:   2    -0.245942171318E+03    0.55866E-05   -0.52422E-05  6558   0.415E-02    0.918E-03
DAV:   3    -0.245942170590E+03    0.72801E-06   -0.29122E-06  4053   0.185E-02    0.445E-03
DAV:   4    -0.245942171943E+03   -0.13536E-05   -0.10631E-06  3864   0.151E-02    0.433E-03
DAV:   5    -0.245942175175E+03   -0.32317E-05   -0.86839E-07  3792   0.132E-02
   1 F= -.24594218E+03 E0= -.24594217E+03  d E =-.114996E-04  mag=     4.0000
```

```
spin component  1
  0.1675  0.0078  0.0006 -0.0069  0.0143
  0.0078  0.2247 -0.0095 -0.0256 -0.1435
  0.0006 -0.0095  0.2398 -0.0103 -0.0193
 -0.0069 -0.0256 -0.0103  0.1931 -0.0525
  0.0143 -0.1435 -0.0193 -0.0525  0.8493
spin component  2
  0.1567 -0.0001 -0.0030  0.0151 -0.0009
 -0.0001  0.1078 -0.0384 -0.0010  0.0107
 -0.0030 -0.0384  0.1954  0.0068 -0.0046
  0.0151 -0.0010  0.0068  0.0993  0.0025
 -0.0009  0.0107 -0.0046  0.0025  0.0528
```

```
 total charge
# of ion       s       p       d       f       tot
    1        2.079   6.110   2.262   0.048  10.498
   24        2.081   6.123   2.246   0.052  10.503
   25        2.084   6.120   2.285   0.053  10.543

 magnetization (x)
# of ion       s       p       d       f       tot
    1        0.003   0.005   1.057   0.000   1.066
   24        0.003   0.005   0.929   0.000   0.937
   25        0.003   0.004   0.926   0.000   0.933
```

The two traces add to 1.6744 + 0.6120 = 2.2864 d electrons. The table of charges is a slightly different projection, and has 2.262. A run with the density held has this input, and a self-consistent one ICHARG = 1 in place of 11:

```
ENCUT = 500
LASPH = True
LMAXMIX = 6
EDIFF = 7.499999999999999e-06
ISMEAR = 0
SIGMA = 0.03
ISPIN = 2
METAGGA = R2SCAN
LDAU = True
LDAUTYPE = 3
LDAUL = 2 -1 -1 -1 2
LDAUU = 0.1 0.0 0.0 0.0 0.0
LDAUJ = 0.1 0.0 0.0 0.0 0.0
ISTART = 1
ICHARG = 11
```

With the density held, and LDAUU = 0 and LDAUJ = 0, which should give back the ground state:

```
DAV:   5    -0.245942175884E+03   -0.25939E-07   -0.25748E-07  3540   0.823E-03
DAV:   6    -0.245942175907E+03   -0.22941E-07   -0.23027E-07  3513   0.738E-03
   1 F= -.24594218E+03 E0= -.24594217E+03  d E =-.114767E-04  mag=     4.0000

 total charge
# of ion       s       p       d       f       tot
    1        2.079   6.110   2.262   0.048  10.498
   24        2.081   6.123   2.246   0.052  10.503
   25        2.084   6.120   2.285   0.053  10.543

 magnetization (x)
# of ion       s       p       d       f       tot
    1        0.003   0.005   1.057   0.000   1.066
   24        0.003   0.005   0.929   0.000   0.937
   25        0.003   0.004   0.926   0.000   0.933
```

With the density held, and LDAUU = 0.1 and LDAUJ = 0.1:

```
DAV:   5    -0.246176290659E+03   -0.72527E-07   -0.72352E-07  3540   0.123E-02
DAV:   6    -0.246176290709E+03   -0.50088E-07   -0.49973E-07  3534   0.104E-02
   1 F= -.24617629E+03 E0= -.24617620E+03  d E =-.183859E-03  mag=     4.0000

 total charge
# of ion       s       p       d       f       tot
    1        2.079   6.110   2.382   0.048  10.618
   24        2.081   6.123   2.247   0.052  10.504
   25        2.084   6.120   2.287   0.053  10.545

 magnetization (x)
# of ion       s       p       d       f       tot
    1        0.003   0.005   1.158   0.000   1.167
   24        0.003   0.005   0.930   0.000   0.938
   25        0.003   0.004   0.928   0.000   0.936
```

With the density held, and LDAUU = -0.1 and LDAUJ = -0.1:

```
DAV:   5    -0.245717286528E+03   -0.76587E-07   -0.76679E-07  3567   0.126E-02
DAV:   6    -0.245717286582E+03   -0.53809E-07   -0.53538E-07  3522   0.103E-02
   1 F= -.24571729E+03 E0= -.24571729E+03  d E =-.305692E-06  mag=     4.0000

 total charge
# of ion       s       p       d       f       tot
    1        2.079   6.110   2.193   0.048  10.429
   24        2.081   6.123   2.246   0.052  10.503
   25        2.084   6.120   2.284   0.053  10.541

 magnetization (x)
# of ion       s       p       d       f       tot
    1        0.003   0.005   1.007   0.000   1.016
   24        0.003   0.005   0.929   0.000   0.937
   25        0.003   0.004   0.925   0.000   0.932
```

Self-consistent, with LDAUU = 0.1 and LDAUJ = 0.1:

```
DAV:   9    -0.246171250097E+03   -0.13629E-04   -0.72558E-06  4080   0.339E-02    0.118E-01
DAV:  10    -0.246171254385E+03   -0.42871E-05   -0.53683E-06  3372   0.305E-02
   1 F= -.24617125E+03 E0= -.24617125E+03  d E =-.927518E-05  mag=     4.0000

spin component  1
  0.1680  0.0082  0.0007 -0.0074  0.0144
  0.0082  0.2265 -0.0088 -0.0270 -0.1432
  0.0007 -0.0088  0.2406 -0.0109 -0.0191
 -0.0074 -0.0270 -0.0109  0.1953 -0.0527
  0.0144 -0.1432 -0.0191 -0.0527  0.8496
spin component  2
  0.1572 -0.0002 -0.0030  0.0152 -0.0009
 -0.0002  0.1079 -0.0385 -0.0007  0.0107
 -0.0030 -0.0385  0.1958  0.0069 -0.0046
  0.0152 -0.0007  0.0069  0.0994  0.0026
 -0.0009  0.0107 -0.0046  0.0026  0.0530
```

The traces are 1.6800 + 0.6133 = 2.2933.

Self-consistent, with LDAUU = -0.1 and LDAUJ = -0.1:

```
DAV:  11    -0.245713950137E+03    0.25469E-04   -0.18582E-05  5220   0.584E-02    0.547E-02
DAV:  12    -0.245713948063E+03    0.20736E-05   -0.56255E-06  3297   0.417E-02
   1 F= -.24571395E+03 E0= -.24571394E+03  d E =-.111653E-04  mag=     4.0000

spin component  1
  0.1668  0.0074  0.0005 -0.0064  0.0143
  0.0074  0.2227 -0.0101 -0.0241 -0.1439
  0.0005 -0.0101  0.2389 -0.0096 -0.0194
 -0.0064 -0.0241 -0.0096  0.1908 -0.0521
  0.0143 -0.1439 -0.0194 -0.0521  0.8491
spin component  2
  0.1563 -0.0001 -0.0030  0.0150 -0.0009
 -0.0001  0.1074 -0.0383 -0.0011  0.0106
 -0.0030 -0.0383  0.1949  0.0067 -0.0046
  0.0150 -0.0011  0.0067  0.0989  0.0025
 -0.0009  0.0106 -0.0046  0.0025  0.0526
```

The traces are 1.6683 + 0.6101 = 2.2784.

With the density held, and LDAUU = 0.05 and LDAUJ = 0.05:

```
DAV:   5    -0.246057727062E+03   -0.52885E-07   -0.52651E-07  3540   0.104E-02
DAV:   6    -0.246057727101E+03   -0.38377E-07   -0.38177E-07  3540   0.913E-03
   1 F= -.24605773E+03 E0= -.24605770E+03  d E =-.548852E-04  mag=     4.0000

 total charge
# of ion       s       p       d       f       tot
    1        2.079   6.110   2.313   0.048  10.549
   24        2.081   6.123   2.247   0.052  10.503
   25        2.084   6.120   2.286   0.053  10.544

 magnetization (x)
# of ion       s       p       d       f       tot
    1        0.003   0.005   1.099   0.000   1.107
   24        0.003   0.005   0.929   0.000   0.937
   25        0.003   0.004   0.927   0.000   0.934
```

With the density held, and LDAUU = -0.05 and LDAUJ = -0.05:

```
DAV:   5    -0.245828870633E+03   -0.59241E-07   -0.59204E-07  3540   0.109E-02
DAV:   6    -0.245828870677E+03   -0.43678E-07   -0.43470E-07  3540   0.984E-03
   1 F= -.24582887E+03 E0= -.24582887E+03  d E =-.192239E-05  mag=     4.0000

 total charge
# of ion       s       p       d       f       tot
    1        2.079   6.110   2.223   0.048  10.459
   24        2.081   6.123   2.246   0.052  10.503
   25        2.084   6.120   2.284   0.053  10.542

 magnetization (x)
# of ion       s       p       d       f       tot
    1        0.003   0.005   1.028   0.000   1.037
   24        0.003   0.005   0.929   0.000   0.937
   25        0.003   0.004   0.925   0.000   0.932
```

Self-consistent, with LDAUU = 0.05 and LDAUJ = 0.05:

```
DAV:   9    -0.246056587847E+03    0.79488E-05   -0.94368E-06  3786   0.370E-02    0.131E-02
DAV:  10    -0.246056589657E+03   -0.18101E-05   -0.36038E-06  3351   0.292E-02
   1 F= -.24605659E+03 E0= -.24605658E+03  d E =-.115002E-04  mag=     4.0000

spin component  1
  0.1678  0.0081  0.0007 -0.0071  0.0144
  0.0081  0.2256 -0.0092 -0.0264 -0.1434
  0.0007 -0.0092  0.2403 -0.0107 -0.0192
 -0.0071 -0.0264 -0.0107  0.1942 -0.0526
  0.0144 -0.1434 -0.0192 -0.0526  0.8495
spin component  2
  0.1570 -0.0002 -0.0030  0.0151 -0.0009
 -0.0002  0.1079 -0.0384 -0.0009  0.0107
 -0.0030 -0.0384  0.1957  0.0068 -0.0046
  0.0151 -0.0009  0.0068  0.0994  0.0025
 -0.0009  0.0107 -0.0046  0.0025  0.0529
```

The traces are 1.6774 + 0.6129 = 2.2903.

Self-consistent, with LDAUU = -0.05 and LDAUJ = -0.05:

```
DAV:   9    -0.245827985375E+03   -0.12489E-04   -0.42063E-06  3432   0.307E-02    0.111E-02
DAV:  10    -0.245827981201E+03    0.41736E-05   -0.34820E-06  3396   0.296E-02
   1 F= -.24582798E+03 E0= -.24582798E+03  d E =-.114708E-04  mag=     4.0000

spin component  1
  0.1671  0.0076  0.0005 -0.0067  0.0143
  0.0076  0.2237 -0.0098 -0.0247 -0.1437
  0.0005 -0.0098  0.2394 -0.0099 -0.0193
 -0.0067 -0.0247 -0.0099  0.1919 -0.0523
  0.0143 -0.1437 -0.0193 -0.0523  0.8492
spin component  2
  0.1565 -0.0001 -0.0030  0.0151 -0.0009
 -0.0001  0.1076 -0.0384 -0.0010  0.0106
 -0.0030 -0.0384  0.1952  0.0067 -0.0046
  0.0151 -0.0010  0.0067  0.0991  0.0025
 -0.0009  0.0106 -0.0046  0.0025  0.0527
```

The traces are 1.6713 + 0.6111 = 2.2824.

With the density held, and LDAUU = 0.1 and LDAUJ = -0.1:

```
DAV:   5    -0.246053883235E+03   -0.72941E-07   -0.72902E-07  3567   0.126E-02
DAV:   6    -0.246053883286E+03   -0.50622E-07   -0.50467E-07  3534   0.101E-02
   1 F= -.24605388E+03 E0= -.24605379E+03  d E =-.183859E-03  mag=     4.0000

 total charge
# of ion       s       p       d       f       tot
    1        2.079   6.110   2.363   0.048  10.599
   24        2.081   6.123   2.248   0.052  10.504
   25        2.084   6.120   2.287   0.053  10.545

 magnetization (x)
# of ion       s       p       d       f       tot
    1        0.003   0.005   1.177   0.000   1.186
   24        0.003   0.005   0.930   0.000   0.938
   25        0.003   0.004   0.928   0.000   0.936
```

With the density held, and LDAUU = -0.1 and LDAUJ = 0.1:

```
DAV:   5    -0.245839693952E+03   -0.75928E-07   -0.76130E-07  3540   0.122E-02
DAV:   6    -0.245839694005E+03   -0.53256E-07   -0.53045E-07  3522   0.107E-02
   1 F= -.24583969E+03 E0= -.24583969E+03  d E =-.305692E-06  mag=     4.0000

 total charge
# of ion       s       p       d       f       tot
    1        2.079   6.110   2.212   0.048  10.448
   24        2.081   6.123   2.246   0.052  10.503
   25        2.084   6.120   2.284   0.053  10.541

 magnetization (x)
# of ion       s       p       d       f       tot
    1        0.003   0.005   0.988   0.000   0.997
   24        0.003   0.005   0.929   0.000   0.937
   25        0.003   0.004   0.925   0.000   0.932
```

Self-consistent, with LDAUU = 0.1 and LDAUJ = -0.1:

```
DAV:  19    -0.246049714454E+03   -0.14064E-04   -0.70586E-06  3438   0.489E-02    0.137E+00
DAV:  20    -0.246049711030E+03    0.34234E-05   -0.36619E-06  3000   0.257E-02
   1 F= -.24604971E+03 E0= -.24604971E+03  d E =-.539504E-05  mag=     4.0000

spin component  1
  0.1722  0.0108  0.0017 -0.0091  0.0151
  0.0108  0.2361 -0.0059 -0.0371 -0.1416
  0.0017 -0.0059  0.2452 -0.0158 -0.0185
 -0.0091 -0.0371 -0.0158  0.2052 -0.0545
  0.0151 -0.1416 -0.0185 -0.0545  0.8490
spin component  2
  0.1517 -0.0003 -0.0033  0.0151 -0.0009
 -0.0003  0.1028 -0.0383 -0.0003  0.0101
 -0.0033 -0.0383  0.1899  0.0070 -0.0046
  0.0151 -0.0003  0.0070  0.0942  0.0025
 -0.0009  0.0101 -0.0046  0.0025  0.0507
```

The traces are 1.7077 + 0.5893 = 2.2970.

Self-consistent, with LDAUU = -0.1 and LDAUJ = 0.1:

```
DAV:  13    -0.245838059454E+03   -0.36440E-04   -0.13394E-05  3651   0.351E-02    0.270E-02
DAV:  14    -0.245838053069E+03    0.63853E-05   -0.99242E-06  3297   0.393E-02
   1 F= -.24583805E+03 E0= -.24583805E+03  d E =-.136223E-04  mag=     4.0000

spin component  1
  0.1649  0.0063  0.0002 -0.0052  0.0141
  0.0063  0.2174 -0.0117 -0.0201 -0.1448
  0.0002 -0.0117  0.2359 -0.0077 -0.0197
 -0.0052 -0.0201 -0.0077  0.1845 -0.0515
  0.0141 -0.1448 -0.0197 -0.0515  0.8484
spin component  2
  0.1609 -0.0001 -0.0030  0.0151 -0.0009
 -0.0001  0.1117 -0.0385 -0.0013  0.0111
 -0.0030 -0.0385  0.2000  0.0067 -0.0046
  0.0151 -0.0013  0.0067  0.1034  0.0026
 -0.0009  0.0111 -0.0046  0.0026  0.0547
```

The traces are 1.6511 + 0.6307 = 2.2818.

For shifts of ±0.1 eV, χ₀ = (2.382 − 2.193) / 0.2 = 0.94500 and χ = (2.2933 − 2.2784) / 0.2 = 0.07450 electrons per eV. So U = 1/χ − 1/χ₀ = 13.42 − 1.06 = 12.36 eV, which the rounding of the printed numbers leaves uncertain by 0.12.

The energy falls by Nα + χα²/2, so the last cycles' energies give the same quantities by another road: χ₀ = (2 × (-245.9421759) − (-246.1762907) − (-245.7172866)) / 0.1² = 0.92255, and χ = (2 × (-245.9421752) − (-246.1712544) − (-245.7139481)) / 0.1² = 0.08521. From these U = 10.65 eV.

For shifts of ±0.05 eV, χ₀ = (2.313 − 2.223) / 0.1 = 0.90000 and χ = (2.2903 − 2.2824) / 0.1 = 0.07900 electrons per eV. So U = 1/χ − 1/χ₀ = 12.66 − 1.11 = 11.55 eV, which the rounding of the printed numbers leaves uncertain by 0.21.

The energy falls by Nα + χα²/2, so the last cycles' energies give the same quantities by another road: χ₀ = (2 × (-245.9421759) − (-246.0577271) − (-245.8288707)) / 0.05² = 0.89839, and χ = (2 × (-245.9421752) − (-246.0565897) − (-245.8279812)) / 0.05² = 0.08820. From these U = 10.22 eV.

For Hund's J the two spins are counted apart. With the density held they are half the sum and half the difference of the charge and the moment.

| Run | Lowering of ↑ (eV) | Of ↓ (eV) | ↑ electrons | ↓ electrons |
| --- | --- | --- | --- | --- |
| bare | 0.1 | 0.1 | 1.7700 | 0.6120 |
| bare | -0.1 | -0.1 | 1.6000 | 0.5930 |
| bare | 0.1 | -0.1 | 1.7700 | 0.5930 |
| bare | -0.1 | 0.1 | 1.6000 | 0.6120 |
| screened | 0.1 | 0.1 | 1.6800 | 0.6133 |
| screened | -0.1 | -0.1 | 1.6683 | 0.6101 |
| screened | 0.1 | -0.1 | 1.7077 | 0.5893 |
| screened | -0.1 | 0.1 | 1.6511 | 0.6307 |

Half the sum of the two kinds of shift's slopes is the answer to ↑ alone, and half their difference that to ↓ alone. With a row for each spin that answers and a column for each that is shifted, χ₀ = [[0.8500, 0.0000], [0.0000, 0.0950]] and χ = [[0.1708, -0.1122], [-0.0955, 0.1115]]. Then f = χ⁻¹ − χ₀⁻¹ = [[12.23, 13.49], [11.48, 10.00]] eV, and J = (f↑↓ + f↓↑ − f↑↑ − f↓↓) / 4 = 0.69 eV. With no numerical error f↑↓ and f↓↑ would be equal. That formula weighs the two spins equally. Under opposite shifts they really change by a = 0.2830 and b = -0.2070 per eV, and with those weights J = −((f↑↑ − f↓↑)a + (f↑↓ − f↓↓)b) / (2(a − b)) = 0.52 eV. The latter is the one quoted, and moving the printed numbers at random by their rounding moves it by 0.025 eV.

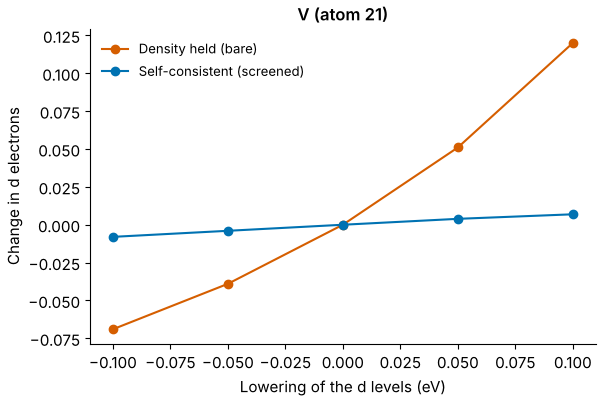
The electrons that one atom's shell gains as its levels are lowered, in the cell of 25 atoms. U is the inverse slope of the screened line less that of the bare one.

#### Results of the linear response

V (atom 21) has U = 12.36 eV in the cell of 25 atoms, from the counts. Its errors are 0.12 eV from the printed digits, 1.71 eV from the difference between counts and energies, 0.43 eV from halving the shift (by the energies), or 1.77 eV in quadrature. Its J is 0.52 ± 0.17 eV, with 0.02 from the printed digits, 0.16 from the weighting of the spins.

### The U that is adopted

All of this crystal's polymorphs share one U for each element, so that their results can be compared. It was fixed on polymorph S1, and is rounded to 0.1 eV. The moment on V gives no firm U, so it takes the U that matches HSE06's gap. Ce takes the U that matches HSE06's moment, as neither the gap nor a linear response had fixed this f shell's own U.

| Element | U (eV) | Fixed by |
| --- | --- | --- |
| V | 3.7 | HSE06's gap |
| Ce | 3.5 | HSE06's moment |

```
```

### Limits

The open shells' moments start parallel. That need not be the lowest spin order, so gaps in another order or on another k-mesh will differ. There is no spin–orbit coupling, and the atoms are held where r²SCAN+rVV10 put them. The runs leave out rVV10. A U belongs to the projectors on which it acts, here those of VASP's V_sv_GW, Ce_GW, and doesn't carry over to another code or another PAW file. An open f shell can have several metastable orbital fillings, which weren't searched, and its moment here is of spin alone. Only the atoms named were shifted. Any other kind of site may answer differently, which the errors leave out. A matched U is a fit to HSE06, and the linear response's is a curvature of r²SCAN's energy, so the two need not agree, and neither's error covers their difference. The scan gives the same U to every open shell, so its gaps answer to those shells together. V (atom 21)'s response gives an implausibly large U, so its results are in doubt. The response is from one cell only, whose size is untested, for V (atom 21). No U of the scan gives V the moment that it has in HSE06. The linear response of V (atom 21) in 50 atoms has no result, as its electrons didn't settle. The linear response of Ce (atom 25) in 25 atoms has no result, as its electrons didn't settle. The linear response of Ce (atom 25) in 50 atoms has no result, as its electrons didn't settle. V's moment doesn't fix its U, so by convention it takes the common U at which the gap matches. The scan doesn't tell how much each shell's U adds to that gap.

## Charges and bonding of CeV3SbF20 in polymorph S1

It is one ordered structure, in space group P1.

Bader's analysis divides space at the surfaces across which the electron density has no gradient, so that each nucleus has a basin. The basins were found in the density of all electrons, rebuilt from the projector-augmented waves, with the weights of Yu and Trinkle in critic2. The smooth valence density was then added up in them, since a grid can't resolve the cusps at the nuclei.

The cell has 25 atoms, and these vectors in Å, which fix the axes x, y and z and all fractional coordinates: a₁ = (5.7014, 0.0000, 0.0000); a₂ = (2.8105, 7.0563, 0.0000); a₃ = (1.4644, 2.3101, 8.5556). The density is that of r²SCAN+rVV10 in VASP at 600 eV, on a 5×4×3 mesh of k-points, and is tabulated on a grid of 90×120×144 points. A Hubbard U − J of 3.7 eV on the d shell of V and 3.5 eV on the f shell of Ce is added, as calculated in VASP for this composition (for V chosen within the range tried to match HSE06's gap; for Ce chosen within the range tried to match HSE06's moment), and the structure is kept as it was relaxed, without a U and with the relaxation's own spins. The spins are in the lowest collinear order that was found for a cell of 25 atoms, with opposed sublattices.

```
       N       E                     dE             d eps       ncg     rms          rms(c)
DAV:   1    -0.231913834558E+03   -0.23191E+03   -0.11345E-03 28012   0.212E-01    0.151E-02
DAV:   2    -0.231913841043E+03   -0.64847E-05   -0.84459E-05 24284   0.690E-02    0.157E-02
DAV:   3    -0.231913841751E+03   -0.70793E-06   -0.54339E-06 14224   0.241E-02    0.164E-02
DAV:   4    -0.231913842323E+03   -0.57213E-06   -0.22511E-06 13368   0.362E-02    0.834E-03
DAV:   5    -0.231913842796E+03   -0.47285E-06   -0.18001E-06 12968   0.220E-02
   1 F= -.23191384E+03 E0= -.23191384E+03  d E =-.280405E-16  mag=     2.0000
```

This is critic2's table, with the atoms in order of atomic number. Volumes are in bohr³, each of 0.14818 Å³. The last column has the valence electrons in each basin, and the columns cp, ncp and mult, which label the sites, aren't used. Nor are Pop and Lap, the sums of the whole density and its Laplacian, which the cusps spoil.

```
* Integrated atomic properties
# Integrable properties 1 to 4
# Id   cp   ncp   Name  Z   mult     Volume            Pop             Lap          electrons
  1    1    1      F    9   --   1.02774448E+02  9.48443520E+00  2.36119177E-01  7.52137607E+00
  2    2    2      F    9   --   8.80860190E+01  9.62495861E+00 -5.02267679E-01  7.65086616E+00
  3    3    3      F    9   --   1.12736261E+02  9.64340627E+00 -2.04789607E-01  7.68277900E+00
  4    4    4      F    9   --   1.29164899E+02  9.68045700E+00 -3.13576049E-02  7.67632614E+00
  5    5    5      F    9   --   9.77352353E+01  9.66839639E+00  1.59107861E-03  7.70649711E+00
  6    6    6      F    9   --   8.16275948E+01  9.67973865E+00 -3.21454059E-01  7.71629133E+00
  7    7    7      F    9   --   9.95825658E+01  9.55752262E+00  3.18536685E-01  7.55610652E+00
  8    8    8      F    9   --   9.60768049E+01  9.69284406E+00  1.64103327E+00  7.72872697E+00
  9    9    9      F    9   --   1.03363741E+02  9.67332204E+00 -7.86552135E-02  7.66912670E+00
  10   10   10     F    9   --   1.01613997E+02  9.70692358E+00  2.11324228E-01  7.69123653E+00
  11   11   11     F    9   --   9.96203697E+01  9.68788338E+00  5.00839322E-01  7.70680930E+00
  12   12   12     F    9   --   1.01542788E+02  9.66681955E+00 -3.33386975E-01  7.67395215E+00
  13   13   13     F    9   --   9.66962036E+01  9.68828992E+00  2.11997711E-02  7.70984639E+00
  14   14   14     F    9   --   9.50861314E+01  9.70933726E+00 -1.37977976E+00  7.69360270E+00
  15   15   15     F    9   --   1.20437429E+02  9.51460786E+00  1.74098021E+00  7.54022548E+00
  16   16   16     F    9   --   9.10315098E+01  9.83695904E+00 -3.27987149E-01  7.71514678E+00
  17   17   17     F    9   --   9.85576092E+01  9.69925564E+00 -1.66992600E-01  7.72070612E+00
  18   18   18     F    9   --   1.03597283E+02  9.49486196E+00 -2.28364798E-02  7.50497507E+00
  19   19   19     F    9   --   9.90793357E+01  9.70271144E+00  3.04264893E-01  7.71520427E+00
  20   20   20     F    9   --   9.60817949E+01  9.68816657E+00  7.64300282E-01  7.71076566E+00
  21   21   21     V    23  --   4.45331042E+01  2.04917128E+01  1.05006392E+00  1.04835920E+01
  22   22   22     V    23  --   4.48665821E+01  2.11696226E+01 -2.18996619E-01  1.04988209E+01
  23   23   23     V    23  --   4.49484411E+01  2.03473896E+01 -1.29915001E+00  1.05174920E+01
  24   24   24     Sb   51  --   5.67627423E+01  4.61974940E+01  2.28903938E-01  1.16575075E+01
  25   25   25     Ce   58  --   1.17178409E+02  5.37609312E+01 -2.13150300E+00  9.55201894E+00
------------------------------------------------------------------------------------------------
  Sum                            2.32278130E+03  3.55068047E+02  1.19504406E-12  2.05999998E+02
```

critic2 took 5.5 s, reading the grids included, with 16 threads (AMD EPYC).

The basins hold 206.000 of the cell's 206 valence electrons, and fill 344.20 of its 344.20 Å³. An atom's charge is the valence count that the calculation gives it, less the electrons N in its basin. Its radius is that of a sphere of the basin's volume.

The moments are sums of VASP's spin density in soft-edged spheres round the atoms, as large as can be without overlapping (radii V 0.77 Å, Ce 1.02 Å). They miss the spin between the spheres, so they can lie below VASP's projected moments.

| Site | Atoms | Fractional position | Valence | N | Charge (e) | Volume (Å³) | Radius (Å) | Moment in a sphere (μB) |
| --- | --- | --- | --- | --- | --- | --- | --- | --- |
| Ce | 1 | 0.121 0.864 0.065 | 12 | 9.552 | +2.448 | 17.36 | 1.61 | +0.93 |
| V1 | 1 | 0.446 0.086 0.297 | 13 | 10.484 | +2.516 | 6.60 | 1.16 | +0.77 |
| V2 | 1 | 0.800 0.427 0.209 | 13 | 10.499 | +2.501 | 6.65 | 1.17 | -0.76 |
| V3 | 1 | 0.490 0.255 0.849 | 13 | 10.518 | +2.482 | 6.66 | 1.17 | +0.76 |
| Sb | 1 | 0.034 0.720 0.672 | 15 | 11.658 | +3.342 | 8.41 | 1.26 | 0.00 |
| F1 | 1 | 0.707 0.530 0.363 | 7 | 7.521 | -0.521 | 15.23 | 1.54 | +0.05 |
| F2 | 1 | 0.916 0.256 0.092 | 7 | 7.651 | -0.651 | 13.05 | 1.46 | +0.03 |
| F3 | 1 | 0.948 0.977 0.545 | 7 | 7.683 | -0.683 | 16.71 | 1.59 | 0.00 |
| F4 | 1 | 0.901 0.623 0.551 | 7 | 7.676 | -0.676 | 19.14 | 1.66 | 0.00 |
| F5 | 1 | 0.804 0.063 0.899 | 7 | 7.707 | -0.707 | 14.48 | 1.51 | +0.01 |
| F6 | 1 | 0.425 0.229 0.081 | 7 | 7.716 | -0.716 | 12.10 | 1.42 | -0.01 |
| F7 | 1 | 0.602 0.436 0.846 | 7 | 7.556 | -0.556 | 14.76 | 1.52 | -0.02 |
| F8 | 1 | 0.194 0.782 0.817 | 7 | 7.729 | -0.729 | 14.24 | 1.50 | 0.00 |
| F9 | 1 | 0.351 0.641 0.569 | 7 | 7.669 | -0.669 | 15.32 | 1.54 | 0.00 |
| F10 | 1 | 0.112 0.264 0.321 | 7 | 7.691 | -0.691 | 15.06 | 1.53 | 0.00 |
| F11 | 1 | 0.514 0.599 0.101 | 7 | 7.707 | -0.707 | 14.76 | 1.52 | -0.01 |
| F12 | 1 | 0.741 0.770 0.805 | 7 | 7.674 | -0.674 | 15.05 | 1.53 | 0.00 |
| F13 | 1 | 0.308 0.921 0.249 | 7 | 7.710 | -0.710 | 14.33 | 1.51 | +0.01 |
| F14 | 1 | 0.588 0.268 0.317 | 7 | 7.694 | -0.694 | 14.09 | 1.50 | 0.00 |
| F15 | 1 | 0.515 0.233 0.662 | 7 | 7.540 | -0.540 | 17.85 | 1.62 | -0.01 |
| F16 | 1 | 0.146 0.450 0.819 | 7 | 7.715 | -0.715 | 13.49 | 1.48 | 0.00 |
| F17 | 1 | 0.331 0.060 0.913 | 7 | 7.721 | -0.721 | 14.60 | 1.52 | 0.00 |
| F18 | 1 | 0.463 0.975 0.491 | 7 | 7.505 | -0.505 | 15.35 | 1.54 | -0.05 |
| F19 | 1 | 0.981 0.594 0.103 | 7 | 7.715 | -0.715 | 14.68 | 1.52 | -0.01 |
| F20 | 1 | 0.770 0.926 0.238 | 7 | 7.711 | -0.711 | 14.24 | 1.50 | +0.01 |

For an error bar the charges were found again in r²SCAN+U with lighter settings: 500 eV, a 2×2×1 mesh, a grid of 72×90×108 points and no rVV10.

```
* Integrated atomic properties
# Integrable properties 1 to 4
# Id   cp   ncp   Name  Z   mult     Volume            Pop             Lap          electrons
  1    1    1      F    9   --   1.02258612E+02  9.56880311E+00  2.03574363E-01  7.51678317E+00
  2    2    2      F    9   --   8.78452820E+01  1.02283595E+01 -3.28234265E-01  7.64593850E+00
  3    3    3      F    9   --   1.11778558E+02  9.88079988E+00  4.69520305E-02  7.68174561E+00
  4    4    4      F    9   --   1.27390379E+02  9.64356404E+00 -4.44976327E-01  7.67586555E+00
  5    5    5      F    9   --   9.69216466E+01  9.77001671E+00 -6.76409301E-02  7.70641660E+00
  6    6    6      F    9   --   8.15299865E+01  9.62316213E+00  4.09355754E-01  7.71540250E+00
  7    7    7      F    9   --   9.94067760E+01  9.44088775E+00 -2.07590671E+00  7.55057635E+00
  8    8    8      F    9   --   9.59253172E+01  9.68892651E+00 -9.68199704E-01  7.73028208E+00
  9    9    9      F    9   --   1.03542383E+02  9.58129222E+00  9.95370312E-03  7.67008817E+00
  10   10   10     F    9   --   1.01229644E+02  9.68604931E+00 -1.48743228E-01  7.69151412E+00
  11   11   11     F    9   --   9.96113076E+01  1.00852547E+01  7.70119253E-01  7.70668105E+00
  12   12   12     F    9   --   1.01678140E+02  9.63132602E+00 -1.19304493E-01  7.67514559E+00
  13   13   13     F    9   --   9.65408722E+01  1.00023733E+01 -3.70791651E+00  7.71001072E+00
  14   14   14     F    9   --   9.50067529E+01  9.66280822E+00  2.95949744E+00  7.69239567E+00
  15   15   15     F    9   --   1.17509402E+02  9.52013767E+00 -1.31340753E+00  7.53832073E+00
  16   16   16     F    9   --   9.07380033E+01  9.58245609E+00 -1.23039455E-01  7.71514804E+00
  17   17   17     F    9   --   9.82987696E+01  9.65141887E+00 -9.25812121E-01  7.72053784E+00
  18   18   18     F    9   --   1.03306372E+02  9.55255014E+00 -7.36305002E-01  7.50056878E+00
  19   19   19     F    9   --   9.87511486E+01  9.64928792E+00 -1.39961715E+00  7.71458297E+00
  20   20   20     F    9   --   9.61564105E+01  9.60290287E+00 -6.19271576E-02  7.71223756E+00
  21   21   21     V    23  --   4.47159464E+01  2.36742718E+01  2.80428247E+00  1.04879424E+01
  22   22   22     V    23  --   4.51836448E+01  1.92858630E+01 -2.76232331E-01  1.05081718E+01
  23   23   23     V    23  --   4.50566148E+01  2.00822101E+01  3.20394007E+00  1.05260179E+01
  24   24   24     Sb   51  --   5.69700183E+01  4.51177717E+01  1.87609597E-01  1.16589210E+01
  25   25   25     Ce   58  --   1.17357274E+02  5.41066817E+01  2.74779543E+00  9.54681112E+00
  26    --   --    ??   --  --   7.56722998E-01  3.43453598E-04 -6.95312360E-02  3.53580705E-04
  27    --   --    ??   --  --   4.80791881E-01  1.88481152E-04 -1.72636589E-01  1.90786554E-04
  28    --   --    ??   --  --   1.66864612E+00  3.50805937E-04 -1.74105064E-01  3.65183721E-04
  29    --   --    ??   --  --   1.25228402E+00  2.80948415E-04 -1.93579644E-01  2.87276159E-04
  30    --   --    ??   --  --   4.13051491E-01  1.23773238E-04 -3.05735700E-03  1.28838945E-04
  31    --   --    ??   --  --   1.66364278E+00  3.14785468E-04 -1.35606546E-01  3.28924140E-04
  32    --   --    ??   --  --   1.17559533E+00  1.45133018E-04  1.90720605E-01  1.53069648E-04
  33    --   --    ??   --  --   3.94425065E-01  4.77060692E-05 -1.17334465E-01  5.01779031E-05
  34    --   --    ??   --  --   2.66878370E-01  3.67681287E-05  2.93131009E-02  3.83590106E-05
------------------------------------------------------------------------------------------------
  Sum                            2.32278130E+03  3.56321007E+02  2.09440798E-12  2.06000002E+02
```

critic2 took 1.7 s, reading the grids included, with 16 threads (AMD EPYC).

Then they were found with those settings in the hybrid HSE06, with no U.

```
       N       E                     dE             d eps       ncg     rms          rms(c)
DAV:   1    -0.193259795193E+03   -0.19326E+03   -0.28193E+00  2865   0.173E+01    0.345E+00
DAV:   2    -0.193311219614E+03   -0.51424E-01   -0.34905E-01  3825   0.508E+00    0.214E+00
DAV:   3    -0.193326117703E+03   -0.14898E-01   -0.36039E-02  3720   0.132E+00    0.164E+00
DAV:   4    -0.193341147740E+03   -0.15030E-01   -0.12622E-02  2730   0.803E-01    0.132E+00
DAV:   5    -0.193356967946E+03   -0.15820E-01   -0.96019E-03  2130   0.741E-01    0.114E+00
DAV:   6    -0.193374458330E+03   -0.17490E-01   -0.15382E-02  2070   0.620E-01    0.106E+00
DAV:   7    -0.193392110027E+03   -0.17652E-01   -0.79421E-03  2010   0.605E-01    0.103E+00
DAV:   8    -0.193409682676E+03   -0.17573E-01   -0.18393E-02  2235   0.591E-01    0.104E+00
DAV:   9    -0.193426121389E+03   -0.16439E-01   -0.13684E-02  2625   0.609E-01    0.106E+00
DAV:  10    -0.193439754555E+03   -0.13633E-01   -0.12427E-02  2190   0.527E-01    0.106E+00
DAV:  11    -0.193450253016E+03   -0.10498E-01   -0.11531E-02  2220   0.508E-01    0.105E+00
DAV:  12    -0.193457177768E+03   -0.69248E-02   -0.10320E-02  2175   0.480E-01    0.102E+00
DAV:  13    -0.193461111555E+03   -0.39338E-02   -0.12469E-02  2355   0.456E-01    0.986E-01
DAV:  14    -0.193462132278E+03   -0.10207E-02   -0.78180E-03  2205   0.427E-01    0.929E-01
DAV:  15    -0.193461052971E+03    0.10793E-02   -0.73363E-03  2355   0.378E-01    0.855E-01
DAV:  16    -0.193458621442E+03    0.24315E-02   -0.42515E-03  1995   0.333E-01    0.756E-01
DAV:  17    -0.193455603840E+03    0.30176E-02   -0.44114E-03  2160   0.320E-01    0.669E-01
DAV:  18    -0.193452605251E+03    0.29986E-02   -0.29295E-03  2190   0.297E-01    0.619E-01
DAV:  19    -0.193449942537E+03    0.26627E-02   -0.23373E-03  2070   0.244E-01    0.508E-01
DAV:  20    -0.193447858282E+03    0.20843E-02   -0.13644E-03  1845   0.235E-01    0.405E-01
DAV:  21    -0.193446418676E+03    0.14396E-02   -0.12998E-03  1785   0.234E-01    0.324E-01
DAV:  22    -0.193445599769E+03    0.81891E-03   -0.10753E-03  1740   0.223E-01    0.253E-01
DAV:  23    -0.193445311684E+03    0.28809E-03   -0.87260E-04  1650   0.226E-01    0.197E-01
DAV:  24    -0.193445421333E+03   -0.10965E-03   -0.81542E-04  1410   0.214E-01
   1 F= -.19344542E+03 E0= -.19344542E+03  d E =-.499312E-21  mag=     2.0000
```

```
* Integrated atomic properties
# Integrable properties 1 to 4
# Id   cp   ncp   Name  Z   mult     Volume            Pop             Lap          electrons
  1    1    1      F    9   --   1.02084415E+02  9.56475677E+00  2.16838073E-01  7.51290708E+00
  2    2    2      F    9   --   8.79052397E+01  1.02277890E+01 -2.43256812E-01  7.64573389E+00
  3    3    3      F    9   --   1.12021896E+02  9.88404950E+00  3.44379951E-03  7.68425044E+00
  4    4    4      F    9   --   1.27609503E+02  9.64747872E+00 -3.71392890E-01  7.67903917E+00
  5    5    5      F    9   --   9.69195327E+01  9.77026947E+00 -9.19901155E-02  7.70615093E+00
  6    6    6      F    9   --   8.15012751E+01  9.62307853E+00  3.28611552E-01  7.71525286E+00
  7    7    7      F    9   --   9.93186864E+01  9.43700741E+00 -2.01461335E+00  7.54735972E+00
  8    8    8      F    9   --   9.59574229E+01  9.69340768E+00 -8.83890425E-01  7.73395408E+00
  9    9    9      F    9   --   1.03593687E+02  9.58482380E+00  9.51784521E-03  7.67314929E+00
  10   10   10     F    9   --   1.01041636E+02  9.68288873E+00 -1.97290522E-01  7.68763529E+00
  11   11   11     F    9   --   9.95874745E+01  1.00843208E+01  7.67804149E-01  7.70551214E+00
  12   12   12     F    9   --   1.01790832E+02  9.63445015E+00 -1.59548090E-01  7.67787504E+00
  13   13   13     F    9   --   9.66174981E+01  1.00027487E+01 -2.84797486E+00  7.70893319E+00
  14   14   14     F    9   --   9.48666913E+01  9.65894781E+00  3.20125444E+00  7.68890840E+00
  15   15   15     F    9   --   1.17340796E+02  9.51314775E+00 -1.28779295E+00  7.53040289E+00
  16   16   16     F    9   --   9.07203770E+01  9.58392442E+00 -1.31492904E-01  7.71650552E+00
  17   17   17     F    9   --   9.83384810E+01  9.65531459E+00 -8.89992046E-01  7.72409212E+00
  18   18   18     F    9   --   1.03258396E+02  9.54741775E+00 -7.00134372E-01  7.49588882E+00
  19   19   19     F    9   --   9.88028117E+01  9.64920333E+00 -1.32553122E+00  7.71402934E+00
  20   20   20     F    9   --   9.62256168E+01  9.60445695E+00 -3.73921469E-02  7.71142812E+00
  21   21   21     V    23  --   4.50210818E+01  2.36891709E+01  1.58538852E+00  1.05078744E+01
  22   22   22     V    23  --   4.54755382E+01  1.93017368E+01 -2.73188301E-01  1.05242013E+01
  23   23   23     V    23  --   4.53177497E+01  2.00966149E+01  3.09055429E+00  1.05398736E+01
  24   24   24     Sb   51  --   5.65867711E+01  4.51011254E+01  1.56738861E-01  1.16425939E+01
  25   25   25     Ce   58  --   1.16579711E+02  5.40813452E+01  2.65571010E+00  9.52469385E+00
  26    --   --    ??   --  --   4.90593805E-01  1.81866080E-04 -1.62745328E-01  1.82381121E-04
  27    --   --    ??   --  --   7.80173735E-01  3.23562048E-04 -6.89587459E-02  3.25081168E-04
  28    --   --    ??   --  --   1.72470901E+00  3.37388285E-04 -1.56263979E-01  3.40074084E-04
  29    --   --    ??   --  --   1.27697151E+00  2.65433497E-04 -1.96161318E-01  2.67314497E-04
  30    --   --    ??   --  --   1.71531367E+00  3.04593372E-04 -1.23402518E-01  3.06744320E-04
  31    --   --    ??   --  --   4.34197552E-01  1.16892302E-04 -4.67844256E-03  1.17725454E-04
  32    --   --    ??   --  --   9.73272341E-01  1.05839371E-04  8.63380103E-02  1.07291310E-04
  33    --   --    ??   --  --   6.32798103E-01  7.40374409E-05  3.51999623E-02  7.49637147E-05
  34    --   --    ??   --  --   2.70148780E-01  3.45271961E-05  3.02917329E-02  3.48778346E-05
------------------------------------------------------------------------------------------------
  Sum                            2.32278130E+03  3.56321219E+02  7.32032490E-13  2.06000002E+02
```

The error bar is the root of the sum of the squares of the two changes in each element's mean. It covers the settings and the choice between these two functionals, and not the choice of how to divide space.

| Element | First run (e) | Lighter settings (e) | HSE06 (e) | ± |
| --- | --- | --- | --- | --- |
| Ce | +2.448 | +2.453 | +2.475 | 0.023 |
| V | +2.500 | +2.493 | +2.476 | 0.018 |
| Sb | +3.342 | +3.341 | +3.357 | 0.016 |
| F | -0.665 | -0.664 | -0.663 | 0.001 |

Hirshfeld's rule divides space otherwise. It shares the density at each point among the atoms in proportion to their free, neutral densities, and usually gives smaller charges. Here it was applied to the smooth valence density of the first run.

```
* Integrated atomic properties
# Integrable properties 1 to 4
# Id   cp   ncp   Name  Z   mult     Volume            Pop             Lap          electrons
  1    1    1      F    9   --   7.59179060E+01  9.10804891E+00 -1.51374173E+00  7.14566180E+00
  2    2    2      F    9   --   6.18095961E+01  9.14498191E+00 -2.02099618E+00  7.17157325E+00
  3    3    3      F    9   --   7.76209124E+01  9.14394506E+00 -1.88271702E+00  7.17852503E+00
  4    4    4      F    9   --   8.54622668E+01  9.19592557E+00 -1.77786614E+00  7.18693337E+00
  5    5    5      F    9   --   6.24536453E+01  9.16089368E+00 -2.20971242E+00  7.19881685E+00
  6    6    6      F    9   --   5.66198405E+01  9.13734999E+00 -2.28381656E+00  7.17483665E+00
  7    7    7      F    9   --   7.28334477E+01  9.16592604E+00 -1.59479500E+00  7.16517895E+00
  8    8    8      F    9   --   6.50563689E+01  9.13595177E+00 -2.28477366E+00  7.16784754E+00
  9    9    9      F    9   --   7.49464607E+01  9.18827735E+00 -1.82275148E+00  7.17923548E+00
  10   10   10     F    9   --   6.70031963E+01  9.19384638E+00 -2.14956176E+00  7.17909824E+00
  11   11   11     F    9   --   6.39192210E+01  9.18252524E+00 -2.16846474E+00  7.20154680E+00
  12   12   12     F    9   --   7.26783859E+01  9.16578108E+00 -1.91481832E+00  7.16815903E+00
  13   13   13     F    9   --   6.30596525E+01  9.17563387E+00 -2.20437240E+00  7.19708427E+00
  14   14   14     F    9   --   6.36491080E+01  9.19275541E+00 -2.15309442E+00  7.17797587E+00
  15   15   15     F    9   --   8.36562644E+01  9.13791582E+00 -1.51370180E+00  7.16419133E+00
  16   16   16     F    9   --   6.24134699E+01  9.26506551E+00 -2.35216357E+00  7.14083406E+00
  17   17   17     F    9   --   6.35238737E+01  9.18852071E+00 -2.22689310E+00  7.20951758E+00
  18   18   18     F    9   --   7.73019986E+01  9.11647848E+00 -1.54149760E+00  7.12723507E+00
  19   19   19     F    9   --   6.31688930E+01  9.19101181E+00 -2.19449879E+00  7.20357720E+00
  20   20   20     F    9   --   6.28839591E+01  9.17648730E+00 -2.21949932E+00  7.19894102E+00
  21   21   21     V    23  --   1.56344253E+02  2.23149074E+01  7.44320546E+00  1.23030841E+01
  22   22   22     V    23  --   1.58893549E+02  2.29882536E+01  7.40531056E+00  1.23138045E+01
  23   23   23     V    23  --   1.69481623E+02  2.21642449E+01  7.43361916E+00  1.23300931E+01
  24   24   24     Sb   51  --   1.83049436E+02  4.86771023E+01  9.19509816E+00  1.41644227E+01
  25   25   25     Ce   58  --   2.79033970E+02  5.55562172E+01  8.55250269E+00  1.13518238E+01
------------------------------------------------------------------------------------------------
  Sum                            2.32278130E+03  3.55068047E+02 -2.27160513E-11  2.05999998E+02
```

critic2 took 12.9 s, reading the grids included, with 16 threads (AMD EPYC).

| Element | Valence | Mean N | Hirshfeld charge (e) | Bader charge (e) |
| --- | --- | --- | --- | --- |
| Ce | 12 | 11.352 | +0.648 | +2.448 |
| V | 13 | 12.316 | +0.684 | +2.500 |
| Sb | 15 | 14.164 | +0.836 | +3.342 |
| F | 7 | 7.177 | -0.177 | -0.665 |

The nominal charges are oxidation states that were assumed with the composition, and not calculated, so they need not be this structure's. Against them the mean Bader charges are Ce +2.45 for +3 (82%), V +2.50 for +4 (63%), Sb +3.34 for +5 (67%) and F -0.66 for -1 (66%).

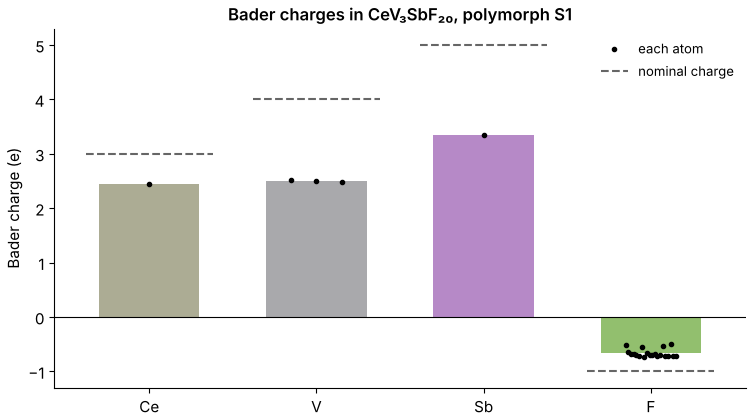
The Bader charge of each atom (dots) and each element's mean (bars), with the assumed nominal charges (dashed).

Neighbours are pairs with no third atom in the sphere that they span, and within 1.2 times either atom's nearest distance, with each distance scaled by the two covalent radii. A contact with under a fifth of the density of the densest one between the same elements is left out, as is one whose line dips twice. Along each pair's straight line the density of all electrons was interpolated, and its least value found. That lies close to the bond critical point of an unbent bond. It is low where closed shells touch, and higher where electrons are shared. Its place divides the distance into two radii.

| Pair | Distance (Å) | In the cell | Least density (e/Å³) | First radius (Å) | Second radius (Å) |
| --- | --- | --- | --- | --- | --- |
| Sb–F4 | 1.864 | 1 | 1.011 | 0.95 | 0.91 |
| Sb–F9 | 1.865 | 1 | 1.011 | 0.95 | 0.91 |
| Sb–F3 | 1.868 | 1 | 0.996 | 0.95 | 0.92 |
| Sb–F12 | 1.871 | 1 | 0.996 | 0.95 | 0.92 |
| Sb–F8 | 1.952 | 1 | 0.796 | 1.02 | 0.94 |
| Sb–F16 | 2.011 | 1 | 0.676 | 1.03 | 0.99 |
| V1–F18 | 1.698 | 1 | 1.278 | 0.87 | 0.83 |
| V2–F1 | 1.701 | 1 | 1.271 | 0.87 | 0.83 |
| V3–F15 | 1.707 | 1 | 1.236 | 0.87 | 0.84 |
| V3–F7 | 1.715 | 1 | 1.211 | 0.87 | 0.84 |
| V2–F2 | 1.788 | 1 | 0.974 | 0.91 | 0.88 |
| V3–F5 | 1.860 | 1 | 0.754 | 0.93 | 0.93 |
| V2–F11 | 1.869 | 1 | 0.741 | 0.93 | 0.93 |
| V2–F19 | 1.871 | 1 | 0.734 | 0.94 | 0.94 |
| V1–F13 | 1.882 | 1 | 0.716 | 0.94 | 0.94 |
| V1–F20 | 1.892 | 1 | 0.695 | 0.95 | 0.95 |
| V1–F14 | 1.903 | 1 | 0.663 | 0.95 | 0.95 |
| V1–F10 | 1.908 | 1 | 0.656 | 0.95 | 0.95 |
| V3–F17 | 1.914 | 1 | 0.658 | 0.96 | 0.96 |
| V1–F6 | 1.916 | 1 | 0.659 | 0.96 | 0.96 |
| V2–F14 | 1.966 | 1 | 0.544 | 0.98 | 0.98 |
| V3–F16 | 1.974 | 1 | 0.533 | 0.99 | 0.99 |
| V2–F10 | 1.978 | 1 | 0.526 | 0.97 | 1.01 |
| V3–F6 | 2.024 | 1 | 0.463 | 1.01 | 1.01 |
| Ce–F17 | 2.254 | 1 | 0.480 | 1.24 | 1.01 |
| Ce–F5 | 2.303 | 1 | 0.423 | 1.27 | 1.04 |
| Ce–F20 | 2.315 | 1 | 0.410 | 1.27 | 1.04 |
| Ce–F13 | 2.323 | 1 | 0.408 | 1.28 | 1.05 |
| Ce–F19 | 2.375 | 1 | 0.356 | 1.31 | 1.07 |
| Ce–F11 | 2.382 | 1 | 0.348 | 1.31 | 1.07 |
| Ce–F8 | 2.421 | 1 | 0.315 | 1.33 | 1.09 |

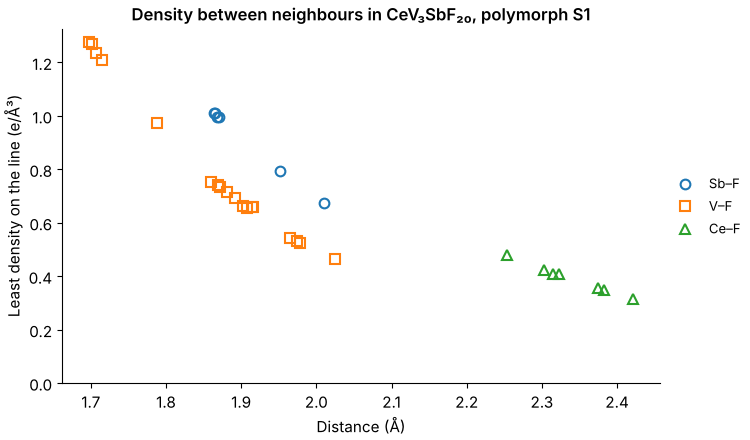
The least electron density on the straight line between each pair of neighbours, against their distance.

This is the density in e/Å³ along the densest contact of each pair of elements, against the share of the way from the first atom to the second.

| Share | Sb–F, 1.86 Å | V–F, 1.70 Å | Ce–F, 2.25 Å |
| --- | --- | --- | --- |
| 0.15 | 42.4 | 21.1 | 46 |
| 0.20 | 27.2 | 12.6 | 15.5 |
| 0.25 | 16.1 | 9.31 | 5.44 |
| 0.30 | 8.05 | 6.01 | 2.87 |
| 0.35 | 3.87 | 3.61 | 1.86 |
| 0.40 | 2.01 | 2.21 | 1.21 |
| 0.45 | 1.25 | 1.52 | 0.786 |
| 0.50 | 1.02 | 1.28 | 0.553 |
| 0.55 | 1.06 | 1.38 | 0.48 |
| 0.60 | 1.34 | 1.77 | 0.558 |
| 0.65 | 1.87 | 2.48 | 0.831 |
| 0.70 | 2.76 | 3.65 | 1.42 |
| 0.75 | 4.21 | 5.44 | 2.54 |
| 0.80 | 6.42 | 7.96 | 4.61 |
| 0.85 | 9.38 | 11.2 | 8.02 |

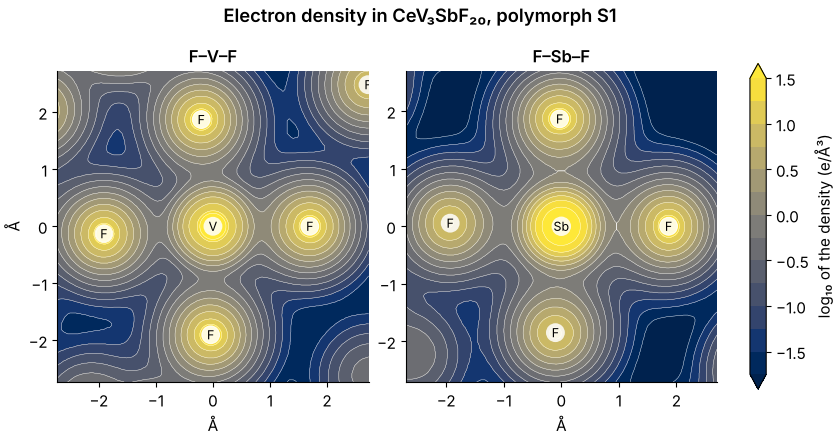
The density of all electrons in planes through F–V–F and F–Sb–F, with contours a quarter of a decade apart. Atoms within 0.35 Å of a plane are labelled.

The electron localisation function, ELF, is near 1 where electrons pair, 0.5 in a uniform gas, and near 0 between closed shells. It was found from the smooth valence orbitals, as the mean of the two spins', on a grid of 36×48×54 points, so it is only qualitative near a nucleus, and means nothing inside the cores. These are its values along the same lines.

| Share | Sb–F | V–F | Ce–F |
| --- | --- | --- | --- |
| 0.25 | 0.03 | 0.79 | 0.82 |
| 0.30 | 0.09 | 0.77 | 0.88 |
| 0.35 | 0.17 | 0.66 | 0.87 |
| 0.40 | 0.24 | 0.47 | 0.78 |
| 0.45 | 0.28 | 0.27 | 0.52 |
| 0.50 | 0.34 | 0.24 | 0.24 |
| 0.55 | 0.45 | 0.39 | 0.14 |
| 0.60 | 0.61 | 0.60 | 0.24 |
| 0.65 | 0.74 | 0.75 | 0.52 |
| 0.70 | 0.78 | 0.80 | 0.75 |
| 0.75 | 0.75 | 0.77 | 0.82 |

| Pair | Mean ELF where the density is least |
| --- | --- |
| Sb–F | 0.33 |
| V–F | 0.16 |
| Ce–F | 0.11 |

Its maxima above 0.6 that lie over 0.45 Å from every nucleus mark bonding pairs, lone pairs, or the closed outer shell of an anion or a cation. One this close to a heavy atom can lie inside its core. In a void with almost no density the function is unreliable. Those over 0.5 Å beyond the nearest atom's covalent radius aren't listed. This is the highest beside each site.

| Nearest site | ELF | Fractional position | Distance (Å) | Next nearest | Its distance (Å) |
| --- | --- | --- | --- | --- | --- |
| Ce | 0.91 | 0.056 0.979 0.037 | 0.79 | F5 | 1.86 |
| F16 | 0.86 | 0.083 0.438 0.870 | 0.54 | V3 | 2.23 |
| F4 | 0.86 | 0.806 0.625 0.574 | 0.54 | Sb | 2.11 |
| F9 | 0.86 | 0.417 0.667 0.593 | 0.57 | Sb | 2.11 |
| F12 | 0.86 | 0.667 0.771 0.778 | 0.52 | Sb | 2.10 |
| F3 | 0.86 | 0.861 0.021 0.574 | 0.56 | Sb | 2.09 |
| F8 | 0.86 | 0.278 0.792 0.778 | 0.56 | Sb | 2.10 |
| F10 | 0.86 | 0.111 0.292 0.370 | 0.54 | V1 | 2.12 |
| F14 | 0.86 | 0.528 0.312 0.352 | 0.52 | V2 | 2.12 |
| F1 | 0.86 | 0.694 0.500 0.426 | 0.55 | V2 | 2.12 |
| F15 | 0.85 | 0.583 0.167 0.648 | 0.55 | V3 | 2.03 |
| F7 | 0.85 | 0.639 0.458 0.889 | 0.56 | V3 | 2.16 |
| F18 | 0.85 | 0.528 0.938 0.537 | 0.54 | V1 | 2.15 |
| F13 | 0.85 | 0.389 0.854 0.241 | 0.56 | V1 | 2.11 |
| F6 | 0.85 | 0.389 0.312 0.074 | 0.57 | V3 | 2.14 |
| F20 | 0.85 | 0.778 0.854 0.241 | 0.53 | V1 | 2.17 |
| F11 | 0.85 | 0.556 0.646 0.056 | 0.54 | V2 | 2.04 |
| F5 | 0.85 | 0.861 0.042 0.852 | 0.52 | V3 | 2.13 |
| F19 | 0.85 | 0.917 0.646 0.056 | 0.56 | V2 | 2.06 |
| F17 | 0.85 | 0.333 0.021 0.870 | 0.54 | V3 | 2.21 |
| F2 | 0.85 | 0.972 0.271 0.037 | 0.55 | V2 | 2.12 |
| V2 | 0.83 | 0.806 0.375 0.259 | 0.50 | F1 | 1.60 |
| V1 | 0.83 | 0.417 0.146 0.315 | 0.49 | F14 | 1.58 |
| V3 | 0.83 | 0.444 0.312 0.815 | 0.46 | F15 | 1.59 |

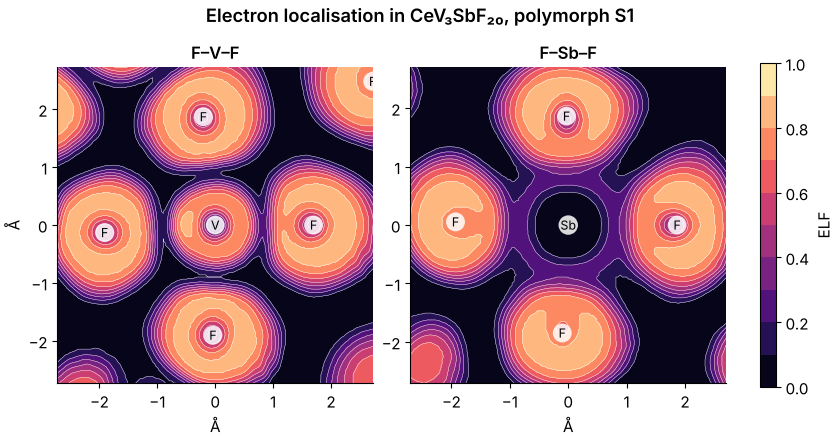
The electron localisation function of the valence electrons in planes through F–V–F and F–Sb–F. Atoms within 0.35 Å of a plane are labelled, and values inside their cores mean nothing. Any specks or ragged edges where the density is low are numerical noise.

VASP averages an electron's electrostatic energy in the smooth density over a small sphere round each nucleus. Between atoms of one element, a lower energy tends to bind the core electrons more tightly. It isn't a core level, which also feels exchange and correlation, and the true shape of the atom's own shells inside its sphere. So calculated core levels can split by more or less. These are VASP's values in eV, with the atoms in order of atomic number.

```
 average (electrostatic) potential at core
       1-121.1733       2-121.1095       3-120.5100       4-120.3697       5-121.0437
       6-121.3784       7-121.0152       8-121.1270       9-120.3686      10-121.3035
      11-120.9569      12-120.5165      13-121.1874      14-121.3247      15-120.9745
      16-121.7567      17-120.8552      18-121.7312      19-121.0435      20-121.1680
      21-108.5271      22-108.1353      23-107.8783      24 -91.8615      25 -90.0011
```

| Site | Energy at the core (eV) | Below the element's mean (eV) | Madelung potential of the Bader charges (V) | Of the nominal charges (V) |
| --- | --- | --- | --- | --- |
| Ce | -90.001 | 0.00 | -20.15 | -25.70 |
| V1 | -108.527 | +0.35 | -24.53 | -37.98 |
| V2 | -108.135 | -0.04 | -24.81 | -38.58 |
| V3 | -107.878 | -0.30 | -24.62 | -38.85 |
| Sb | -91.862 | 0.00 | -30.40 | -45.39 |
| F1 | -121.173 | +0.13 | +6.00 | +11.14 |
| F2 | -121.109 | +0.06 | +9.15 | +15.12 |
| F3 | -120.510 | -0.54 | +8.80 | +12.72 |
| F4 | -120.370 | -0.68 | +8.17 | +11.59 |
| F5 | -121.044 | 0.00 | +10.14 | +14.61 |
| F6 | -121.378 | +0.33 | +11.12 | +17.97 |
| F7 | -121.015 | -0.03 | +7.10 | +12.89 |
| F8 | -121.127 | +0.08 | +10.22 | +13.86 |
| F9 | -120.369 | -0.68 | +8.35 | +11.93 |
| F10 | -121.303 | +0.26 | +10.36 | +16.48 |
| F11 | -120.957 | -0.09 | +9.67 | +14.06 |
| F12 | -120.516 | -0.53 | +8.44 | +12.46 |
| F13 | -121.187 | +0.14 | +10.39 | +14.87 |
| F14 | -121.325 | +0.28 | +10.44 | +16.45 |
| F15 | -120.975 | -0.07 | +6.51 | +11.64 |
| F16 | -121.757 | +0.71 | +11.48 | +17.43 |
| F17 | -120.855 | -0.19 | +9.63 | +13.73 |
| F18 | -121.731 | +0.69 | +6.62 | +12.09 |
| F19 | -121.043 | 0.00 | +10.22 | +14.94 |
| F20 | -121.168 | +0.12 | +10.47 | +14.97 |

The Madelung potentials are Ewald sums over point charges at the other nuclei. A higher one binds electrons more tightly, but it leaves out the atom's own charge and the shapes of its neighbours, so it need not follow small shifts. Their energy, E = ½ Σ qV, is -9.19 eV per atom with the Bader charges and -20.93 with the nominal ones.

## Elastic constants of CeV3SbF20, polymorph S1

The elastic tensor says how hard the crystal is to deform in each way, and so whether it is mechanically stable, how stiff a polycrystal or a film of it would be, and how fast sound travels in it. It is found here by straining the cell a little, relaxing the atoms and reading the stress.

### The set-up

The calculations are in VASP, with the projector augmented-wave method, plane waves up to 600 eV and r²SCAN+rVV10 with a Hubbard U of 3.5 eV on Ce's f shell (fitted to HSE06's moment) and 3.7 eV on V's d shell (fitted to HSE06's gap). The cell has 25 atoms, and its k-mesh is 4×3×3, centred on Γ. To keep one filling of the open shells, each distorted cell's run starts in the cell that it came from, where it must give that cell's energy to 0.1 meV per atom, if need be by restarting from that cell's on-site density matrices. It then carries those orbitals over. There is no spin–orbit coupling. Every distorted cell keeps that mesh and the same Fourier grids, of which the finer is 90×120×144, so that the errors of the grids cancel between cells. VASP calculates one fixed geometry at a time, which is called a point, and a quasi-Newton optimiser outside it moves the atoms between points, with a first guess at the curvatures that it corrects as it goes. The U comes from a separate calculation on this compound, and is held fixed as the cell is strained. No error bar here covers its uncertainty. The spins are in the lowest collinear order that was found for this structure. The cell's moment is 2.00 μB, and the moments within the atoms' spheres are 0.77, -0.77, 0.76 μB on V and 0.94 μB on Ce.

The U and these settings move the minimum a little, so the cell was relaxed again, from where an earlier relaxation had ended, and then the atoms alone. The points' volumes were 344.20, 351.12, 353.09, 348.31, 349.26, 349.18, 349.69, 349.36, 349.35, 349.35, 349.35, 349.35, 349.35, 349.35, 349.35, 349.35, 349.35, 349.35, 349.35, 349.35, 349.35, 349.35, 349.35, 349.35, 349.35, 349.35, 349.35, 349.35, 349.35, 349.35 and 349.35 Å³. The second is a deliberate change, which tests the stress against the energy. A soft crystal's stress depends strongly on where its atoms sit, so the limit on forces is 3 meV/Å, or 6 after eight points. A relaxation that never meets its limits ends by calculating its best geometry again. VASP's input for the last of these points was:

```
ENCUT = 600
PREC = Normal
LASPH = True
GGA_COMPAT = False
LMAXMIX = 6
LREAL = False
ISIF = 2
ALGO = Normal
EDIFF = 1.25e-06
NELM = 100
NELMIN = 14
NBANDS = 130
ISMEAR = 0
SIGMA = 0.03
NGXF = 90
NGYF = 120
NGZF = 144
NGX = 36
NGY = 48
NGZ = 60
AMIX = 0.2
AMIX_MAG = 0.6
BMIX_MAG = 0.3
AMIN = 0.03
ISPIN = 2
MAGMOM = 0.0 0.0 0.0 0.0 0.0 0.0 0.0 0.0 0.0 0.0 0.0 0.0 0.0 0.0 0.0 0.0 0.0 0.0 0.0 0.0 1.068 -0.941 0.928 0.0 0.755
LDAU = True
LDAUTYPE = 2
LDAUL = -1 2 -1 3
LDAUU = 0.0 3.7 0.0 3.5
LDAUJ = 0 0 0 0
METAGGA = R2SCAN
LUSE_VDW = True
IVDW_NL = 2
BPARAM = 11.95
CPARAM = 0.0093
```

The run was last resumed at point 17, which starts the electrons afresh. There they settled, in a second try with gentler mixing and a higher limit on cycles, in these cycles, whose columns are the step, the energy in eV, its change, the change of the band energy, the number of evaluations, and the residuals of the orbitals and of the density:

```
DAV:   1     0.512227286665E+04    0.51223E+04   -0.93706E+04 15678   0.819E+03
DAV:   2     0.116657027948E+04   -0.39557E+04   -0.37124E+04 18585   0.195E+03
DAV:   3    -0.369291306577E+02   -0.12035E+04   -0.11274E+04 20055   0.754E+02
DAV:   4    -0.312542885149E+03   -0.27561E+03   -0.26578E+03 20052   0.354E+02
DAV:   5    -0.347714343039E+03   -0.35171E+02   -0.34174E+02 20055   0.136E+02
DAV:   6    -0.353030789882E+03   -0.53164E+01   -0.49516E+01 19713   0.507E+01    0.580E+01
DAV:   7    -0.260095518463E+03    0.92935E+02   -0.23199E+01 18399   0.560E+01    0.539E+01
DAV:   8    -0.230308310447E+03    0.29787E+02   -0.75043E+01 19146   0.879E+01    0.367E+01
DAV:   9    -0.231279641445E+03   -0.97133E+00   -0.22994E+01 20016   0.359E+01    0.356E+01
DAV:  10    -0.231532252385E+03   -0.25261E+00   -0.40754E+00 19740   0.135E+01    0.360E+01
DAV:  11    -0.231629047884E+03   -0.96795E-01   -0.32939E+00 19596   0.135E+01    0.340E+01
DAV:  12    -0.231968180925E+03   -0.33913E+00   -0.91411E-01 19407   0.119E+01    0.317E+01
DAV:  13    -0.231089408197E+03    0.87877E+00   -0.20753E+01 18873   0.802E+01    0.317E+01
DAV:  14    -0.232501518703E+03   -0.14121E+01   -0.23915E+01 17166   0.291E+01    0.270E+01
DAV:  15    -0.232505935436E+03   -0.44167E-02   -0.69999E-01 19401   0.791E+00    0.306E+01
DAV:  16    -0.230891936392E+03    0.16140E+01   -0.90018E-01 18591   0.225E+01    0.316E+01
DAV:  17    -0.230659656390E+03    0.23228E+00   -0.18575E-01 19743   0.486E+00    0.314E+01
DAV:  18    -0.230061165194E+03    0.59849E+00   -0.81188E+00 18147   0.200E+01    0.493E+01
DAV:  19    -0.230633575168E+03   -0.57241E+00   -0.95526E-01 19215   0.676E+00    0.585E+01
DAV:  20    -0.230350240512E+03    0.28333E+00   -0.24936E+00 18300   0.703E+00    0.550E+01
DAV:  21    -0.229362269564E+03    0.98797E+00   -0.79735E-01 18894   0.153E+01    0.495E+01
DAV:  22    -0.229297196480E+03    0.65073E-01   -0.84685E+00 18993   0.149E+01    0.365E+01
DAV:  23    -0.229728080104E+03   -0.43088E+00   -0.56483E-01 19722   0.755E+00    0.284E+01
DAV:  24    -0.230794157307E+03   -0.10661E+01   -0.20441E+00 18633   0.327E+01    0.120E+01
DAV:  25    -0.232127632387E+03   -0.13335E+01   -0.83549E+00 19587   0.162E+01    0.229E+01
DAV:  26    -0.232329041347E+03   -0.20141E+00   -0.48986E-01 18303   0.715E+00    0.237E+01
DAV:  27    -0.232561860737E+03   -0.23282E+00   -0.85987E-02 19902   0.242E+00    0.249E+01
DAV:  28    -0.232270114189E+03    0.29175E+00   -0.46828E-01 18384   0.115E+01    0.207E+01
DAV:  29    -0.231509885250E+03    0.76023E+00   -0.31013E-01 19506   0.603E+00    0.187E+01
DAV:  30    -0.231409115344E+03    0.10077E+00   -0.44627E-02 18426   0.237E+00    0.182E+01
DAV:  31    -0.230620675472E+03    0.78844E+00   -0.41163E-01 18948   0.752E+00    0.127E+01
DAV:  32    -0.230743482004E+03   -0.12281E+00   -0.88399E-01 19254   0.222E+00    0.113E+01
DAV:  33    -0.230653932745E+03    0.89549E-01   -0.65763E-02 18957   0.221E+00    0.107E+01
DAV:  34    -0.230479589951E+03    0.17434E+00   -0.60985E-02 19737   0.165E+00    0.103E+01
DAV:  35    -0.230454084982E+03    0.25505E-01   -0.72180E-02 19650   0.982E-01    0.995E+00
DAV:  36    -0.230460423776E+03   -0.63388E-02   -0.29079E-02 17514   0.581E-01    0.991E+00
DAV:  37    -0.230465034922E+03   -0.46111E-02   -0.76922E-03 18984   0.312E-01    0.995E+00
DAV:  38    -0.230525457608E+03   -0.60423E-01   -0.19444E+00 18792   0.161E+00    0.103E+01
DAV:  39    -0.230759063196E+03   -0.23361E+00   -0.78258E-02 18294   0.326E+00    0.101E+01
DAV:  40    -0.231030026183E+03   -0.27096E+00   -0.95009E-02 19068   0.301E+00    0.983E+00
DAV:  41    -0.230947852353E+03    0.82174E-01   -0.20949E-02 17520   0.135E+00    0.983E+00
DAV:  42    -0.230949549034E+03   -0.16967E-02   -0.27787E-03 19461   0.413E-01    0.981E+00
DAV:  43    -0.230975859788E+03   -0.26311E-01   -0.99129E-04 18714   0.369E-01    0.982E+00
DAV:  44    -0.231063541741E+03   -0.87682E-01   -0.50929E-02 18183   0.185E+00    0.102E+01
DAV:  45    -0.231048148476E+03    0.15393E-01   -0.98254E-03 19050   0.845E-01    0.103E+01
DAV:  46    -0.230968167159E+03    0.79981E-01   -0.11921E-01 19047   0.267E+00    0.998E+00
DAV:  47    -0.230714311954E+03    0.25386E+00   -0.14680E-01 19434   0.433E+00    0.106E+01
DAV:  48    -0.230591338369E+03    0.12297E+00   -0.78918E-01 19002   0.426E+00    0.159E+01
DAV:  49    -0.230326794124E+03    0.26454E+00   -0.12943E-01 18114   0.272E+00    0.149E+01
DAV:  50    -0.230354004432E+03   -0.27210E-01   -0.23274E-02 16023   0.102E+00    0.155E+01
DAV:  51    -0.230379624939E+03   -0.25621E-01   -0.69343E-03 19329   0.798E-01    0.158E+01
DAV:  52    -0.229824938455E+03    0.55469E+00   -0.33848E+00 17319   0.262E+01    0.257E+01
DAV:  53    -0.229565146055E+03    0.25979E+00   -0.49317E-01 17844   0.398E+00    0.288E+01
DAV:  54    -0.229465602541E+03    0.99544E-01   -0.63230E-02 19758   0.239E+00    0.310E+01
DAV:  55    -0.229606554570E+03   -0.14095E+00   -0.12484E-02 19536   0.950E-01    0.316E+01
DAV:  56    -0.229739556104E+03   -0.13300E+00   -0.63872E-03 19524   0.585E-01    0.323E+01
DAV:  57    -0.229613498141E+03    0.12606E+00   -0.27748E-01 18165   0.315E+00    0.314E+01
DAV:  58    -0.229640752148E+03   -0.27254E-01   -0.91040E-03 19407   0.823E-01    0.310E+01
DAV:  59    -0.229647769499E+03   -0.70174E-02   -0.32365E-03 18648   0.324E-01    0.309E+01
DAV:  60    -0.229713467967E+03   -0.65698E-01   -0.16752E-03 15114   0.189E-01    0.309E+01
DAV:  61    -0.229746967737E+03   -0.33500E-01   -0.28087E-03 18609   0.754E-01    0.313E+01
DAV:  62    -0.229866857837E+03   -0.11989E+00   -0.14751E+00 18618   0.794E+00    0.295E+01
DAV:  63    -0.229732741324E+03    0.13412E+00   -0.59163E-02 19047   0.216E+00    0.287E+01
DAV:  64    -0.229724961506E+03    0.77798E-02   -0.12679E-02 18822   0.852E-01    0.280E+01
DAV:  65    -0.229720407950E+03    0.45536E-02   -0.16866E-03 17853   0.280E-01    0.278E+01
DAV:  66    -0.229745724647E+03   -0.25317E-01   -0.26756E-03 19371   0.505E-01    0.277E+01
DAV:  67    -0.231234367012E+03   -0.14886E+01   -0.13316E+01 18174   0.325E+01    0.845E+00
DAV:  68    -0.231214409753E+03    0.19957E-01   -0.88244E+00 18984   0.126E+01    0.169E+01
DAV:  69    -0.231325548253E+03   -0.11114E+00   -0.42393E-01 19707   0.536E+00    0.197E+01
DAV:  70    -0.231331652515E+03   -0.61043E-02   -0.47455E-02 19326   0.161E+00    0.205E+01
DAV:  71    -0.231295563364E+03    0.36089E-01   -0.10923E-02 19821   0.578E-01    0.205E+01
DAV:  72    -0.231335189923E+03   -0.39627E-01   -0.96330E-02 19704   0.147E+00    0.204E+01
DAV:  73    -0.231280448285E+03    0.54742E-01   -0.93625E-03 19533   0.101E+00    0.204E+01
DAV:  74    -0.231234680293E+03    0.45768E-01   -0.10159E-02 19497   0.129E+00    0.205E+01
DAV:  75    -0.231268263954E+03   -0.33584E-01   -0.15953E-01 18795   0.447E+00    0.225E+01
DAV:  76    -0.231580151463E+03   -0.31189E+00   -0.22639E-01 18921   0.334E+00    0.248E+01
DAV:  77    -0.231189500727E+03    0.39065E+00   -0.69169E+00 17409   0.102E+01    0.145E+01
DAV:  78    -0.231156938254E+03    0.32562E-01   -0.88507E-01 18189   0.482E+00    0.186E+01
DAV:  79    -0.231095304340E+03    0.61634E-01   -0.12417E+00 18843   0.300E+00    0.149E+01
DAV:  80    -0.231037529439E+03    0.57775E-01   -0.34190E+00 18657   0.421E+00    0.130E+01
DAV:  81    -0.231056620653E+03   -0.19091E-01   -0.79117E-02 18747   0.215E+00    0.138E+01
DAV:  82    -0.231240788202E+03   -0.18417E+00   -0.10372E+00 17931   0.615E+00    0.103E+01
DAV:  83    -0.231084628876E+03    0.15616E+00   -0.10928E-01 17754   0.385E+00    0.120E+01
DAV:  84    -0.231268235608E+03   -0.18361E+00   -0.12428E-01 17931   0.456E+00    0.917E+00
DAV:  85    -0.231342446620E+03   -0.74211E-01   -0.71445E-02 19281   0.174E+00    0.764E+00
DAV:  86    -0.231342896163E+03   -0.44954E-03   -0.73035E-03 16023   0.571E-01    0.755E+00
DAV:  87    -0.231171401322E+03    0.17149E+00   -0.36773E-01 19092   0.906E+00    0.534E+00
DAV:  88    -0.231206399829E+03   -0.34999E-01   -0.73314E-02 18264   0.176E+00    0.539E+00
DAV:  89    -0.231213180549E+03   -0.67807E-02   -0.83159E-03 19965   0.842E-01    0.539E+00
DAV:  90    -0.231244358165E+03   -0.31178E-01   -0.53012E-03 19407   0.794E-01    0.538E+00
DAV:  91    -0.231207701642E+03    0.36657E-01   -0.18689E-02 17913   0.149E+00    0.541E+00
DAV:  92    -0.231111669252E+03    0.96032E-01   -0.86197E-02 18534   0.198E+00    0.575E+00
DAV:  93    -0.231204682247E+03   -0.93013E-01   -0.23706E-02 18732   0.250E+00    0.540E+00
DAV:  94    -0.231276890063E+03   -0.72208E-01   -0.41871E-02 19470   0.321E+00    0.525E+00
DAV:  95    -0.231264512736E+03    0.12377E-01   -0.67857E-02 19398   0.302E+00    0.546E+00
DAV:  96    -0.231320717345E+03   -0.56205E-01   -0.12332E-01 18480   0.336E+00    0.590E+00
DAV:  97    -0.231346396292E+03   -0.25679E-01   -0.44088E-02 18486   0.364E+00    0.552E+00
DAV:  98    -0.231373377398E+03   -0.26981E-01   -0.13801E-02 18930   0.208E+00    0.556E+00
DAV:  99    -0.231371287139E+03    0.20903E-02   -0.86328E-03 17928   0.485E-01    0.575E+00
DAV: 100    -0.231376394721E+03   -0.51076E-02   -0.73117E-03 19299   0.479E-01    0.570E+00
DAV: 101    -0.231376504590E+03   -0.10987E-03   -0.58330E-04 18747   0.149E-01    0.575E+00
DAV: 102    -0.231488712418E+03   -0.11221E+00   -0.20789E-01 18318   0.262E+00    0.618E+00
DAV: 103    -0.231475866600E+03    0.12846E-01   -0.11453E-02 19008   0.105E+00    0.648E+00
DAV: 104    -0.231478457232E+03   -0.25906E-02   -0.12801E-03 17823   0.293E-01    0.654E+00
DAV: 105    -0.231497678858E+03   -0.19222E-01   -0.23663E-03 18072   0.924E-01    0.671E+00
DAV: 106    -0.231496426066E+03    0.12528E-02   -0.12556E-03 19647   0.248E-01    0.679E+00
DAV: 107    -0.231437989162E+03    0.58437E-01   -0.86866E-01 18015   0.388E+00    0.631E+00
DAV: 108    -0.231448490991E+03   -0.10502E-01   -0.23528E-02 18990   0.170E+00    0.622E+00
DAV: 109    -0.231462038035E+03   -0.13547E-01   -0.16107E-02 19335   0.783E-01    0.613E+00
DAV: 110    -0.231551932053E+03   -0.89894E-01   -0.36918E-02 19371   0.106E+00    0.615E+00
DAV: 111    -0.231665657583E+03   -0.11373E+00   -0.29487E-02 19074   0.929E-01    0.630E+00
DAV: 112    -0.231793265075E+03   -0.12761E+00   -0.15989E-01 18618   0.414E+00    0.591E+00
DAV: 113    -0.231835228055E+03   -0.41963E-01   -0.35859E-02 19101   0.146E+00    0.580E+00
DAV: 114    -0.231833169251E+03    0.20588E-02   -0.12074E-02 19074   0.104E+00    0.553E+00
DAV: 115    -0.231877426684E+03   -0.44257E-01   -0.39742E-02 19092   0.109E+00    0.524E+00
DAV: 116    -0.231953522478E+03   -0.76096E-01   -0.88337E-02 18660   0.123E+00    0.498E+00
DAV: 117    -0.231989476887E+03   -0.35954E-01   -0.10444E-01 19164   0.118E+00    0.483E+00
DAV: 118    -0.231999790333E+03   -0.10313E-01   -0.79595E-03 16782   0.595E-01    0.491E+00
DAV: 119    -0.231981404732E+03    0.18386E-01   -0.32000E-03 18048   0.626E-01    0.479E+00
DAV: 120    -0.231940611609E+03    0.40793E-01   -0.70763E-02 18138   0.238E+00    0.438E+00
DAV: 121    -0.231900998068E+03    0.39614E-01   -0.12525E-01 18894   0.250E+00    0.465E+00
DAV: 122    -0.231766192927E+03    0.13481E+00   -0.32608E-01 17976   0.921E+00    0.667E+00
DAV: 123    -0.231796853728E+03   -0.30661E-01   -0.20846E-01 19353   0.297E+00    0.109E+01
DAV: 124    -0.231789365583E+03    0.74881E-02   -0.15378E-02 18504   0.985E-01    0.114E+01
DAV: 125    -0.231806259765E+03   -0.16894E-01   -0.63679E-03 19965   0.796E-01    0.122E+01
DAV: 126    -0.231825847264E+03   -0.19587E-01   -0.12083E-02 19497   0.128E+00    0.124E+01
DAV: 127    -0.231863725108E+03   -0.37878E-01   -0.82907E-02 18300   0.474E+00    0.140E+01
DAV: 128    -0.231841970758E+03    0.21754E-01   -0.42964E-02 18912   0.141E+00    0.154E+01
DAV: 129    -0.231840101121E+03    0.18696E-02   -0.81912E-03 18756   0.623E-01    0.157E+01
DAV: 130    -0.231846682382E+03   -0.65813E-02   -0.22996E-03 19914   0.541E-01    0.160E+01
DAV: 131    -0.231858043371E+03   -0.11361E-01   -0.81531E-03 19038   0.105E+00    0.163E+01
DAV: 132    -0.231877248122E+03   -0.19205E-01   -0.53753E-03 18492   0.100E+00    0.163E+01
DAV: 133    -0.231875735625E+03    0.15125E-02   -0.25874E-02 19056   0.206E+00    0.154E+01
DAV: 134    -0.231852330968E+03    0.23405E-01   -0.15204E-02 19005   0.119E+00    0.148E+01
DAV: 135    -0.231854535045E+03   -0.22041E-02   -0.30643E-03 16035   0.344E-01    0.148E+01
DAV: 136    -0.231851777103E+03    0.27579E-02   -0.65286E-04 18987   0.207E-01    0.149E+01
DAV: 137    -0.231876042176E+03   -0.24265E-01   -0.41037E-03 17904   0.867E-01    0.140E+01
DAV: 138    -0.231872385093E+03    0.36571E-02   -0.17554E-03 18561   0.333E-01    0.141E+01
DAV: 139    -0.231866684842E+03    0.57003E-02   -0.31895E-03 18516   0.584E-01    0.136E+01
DAV: 140    -0.231868884916E+03   -0.22001E-02   -0.12468E-03 18678   0.345E-01    0.140E+01
DAV: 141    -0.231867776247E+03    0.11087E-02   -0.47968E-03 18489   0.543E-01    0.143E+01
DAV: 142    -0.231879281808E+03   -0.11506E-01   -0.32497E-03 18792   0.776E-01    0.142E+01
DAV: 143    -0.231882892614E+03   -0.36108E-02   -0.28548E-03 19452   0.656E-01    0.135E+01
DAV: 144    -0.231898791597E+03   -0.15899E-01   -0.19529E-02 18867   0.189E+00    0.122E+01
DAV: 145    -0.231908786960E+03   -0.99954E-02   -0.32050E-02 18687   0.177E+00    0.101E+01
DAV: 146    -0.231926388439E+03   -0.17601E-01   -0.20630E-02 18390   0.130E+00    0.853E+00
DAV: 147    -0.231936653167E+03   -0.10265E-01   -0.17003E-02 19407   0.109E+00    0.692E+00
DAV: 148    -0.231935361127E+03    0.12920E-02   -0.54697E-03 18339   0.697E-01    0.660E+00
DAV: 149    -0.231935813679E+03   -0.45255E-03   -0.32870E-03 19875   0.435E-01    0.598E+00
DAV: 150    -0.231940705148E+03   -0.48915E-02   -0.50737E-03 18627   0.788E-01    0.469E+00
DAV: 151    -0.231947407152E+03   -0.67020E-02   -0.78651E-03 19128   0.755E-01    0.349E+00
DAV: 152    -0.231948024758E+03   -0.61761E-03   -0.71406E-03 19293   0.706E-01    0.244E+00
DAV: 153    -0.231947636559E+03    0.38820E-03   -0.22072E-03 19164   0.333E-01    0.209E+00
DAV: 154    -0.231948355469E+03   -0.71891E-03   -0.89372E-04 19059   0.314E-01    0.180E+00
DAV: 155    -0.231948660304E+03   -0.30483E-03   -0.49173E-04 17931   0.153E-01    0.173E+00
DAV: 156    -0.231949813276E+03   -0.11530E-02   -0.22912E-04 11883   0.221E-01    0.154E+00
DAV: 157    -0.231952531218E+03   -0.27179E-02   -0.23935E-03 18237   0.522E-01    0.750E-01
DAV: 158    -0.231953839177E+03   -0.13080E-02   -0.16350E-03 19032   0.317E-01    0.447E-01
DAV: 159    -0.231955744252E+03   -0.19051E-02   -0.16758E-03 18336   0.300E-01    0.419E-01
DAV: 160    -0.231957511008E+03   -0.17668E-02   -0.17350E-03 18930   0.271E-01    0.527E-01
DAV: 161    -0.231958473543E+03   -0.96253E-03   -0.46309E-04 14934   0.150E-01    0.542E-01
DAV: 162    -0.231959820339E+03   -0.13468E-02   -0.42398E-04 14142   0.217E-01    0.479E-01
DAV: 163    -0.231960175703E+03   -0.35536E-03   -0.25493E-04 16176   0.831E-02    0.505E-01
DAV: 164    -0.231960575124E+03   -0.39942E-03   -0.42027E-05  9444   0.655E-02    0.531E-01
DAV: 165    -0.231964906763E+03   -0.43316E-02   -0.12328E-03 18042   0.325E-01    0.454E-01
DAV: 166    -0.231969317099E+03   -0.44103E-02   -0.25729E-03 18789   0.346E-01    0.552E-01
DAV: 167    -0.231970913263E+03   -0.15962E-02   -0.79978E-04 18660   0.210E-01    0.436E-01
DAV: 168    -0.231972354673E+03   -0.14414E-02   -0.43465E-04 12198   0.134E-01    0.475E-01
DAV: 169    -0.231975919102E+03   -0.35644E-02   -0.43092E-03 18318   0.599E-01    0.491E-01
DAV: 170    -0.231977006072E+03   -0.10870E-02   -0.14179E-03 18723   0.227E-01    0.487E-01
DAV: 171    -0.231977410833E+03   -0.40476E-03   -0.38542E-04 13215   0.107E-01    0.485E-01
DAV: 172    -0.231977364401E+03    0.46432E-04   -0.21794E-04 15681   0.146E-01    0.240E-01
DAV: 173    -0.231978197907E+03   -0.83351E-03   -0.23476E-04 14655   0.125E-01    0.219E-01
DAV: 174    -0.231979589743E+03   -0.13918E-02   -0.18382E-03 17256   0.297E-01    0.227E-01
DAV: 175    -0.231980108446E+03   -0.51870E-03   -0.49729E-04 18084   0.128E-01    0.246E-01
DAV: 176    -0.231980467254E+03   -0.35881E-03   -0.99147E-05 10623   0.721E-02    0.255E-01
DAV: 177    -0.231980690996E+03   -0.22374E-03   -0.16098E-04 10536   0.106E-01    0.217E-01
DAV: 178    -0.231981325038E+03   -0.63404E-03   -0.28418E-04 13440   0.116E-01    0.216E-01
DAV: 179    -0.231981724628E+03   -0.39959E-03   -0.15207E-04 13449   0.905E-02    0.215E-01
DAV: 180    -0.231981860571E+03   -0.13594E-03   -0.73368E-05 10155   0.521E-02    0.206E-01
DAV: 181    -0.231982155718E+03   -0.29515E-03   -0.37455E-05  9192   0.561E-02    0.198E-01
DAV: 182    -0.231982569192E+03   -0.41347E-03   -0.27945E-04 11874   0.128E-01    0.174E-01
DAV: 183    -0.231983079636E+03   -0.51044E-03   -0.28842E-04 14466   0.122E-01    0.166E-01
DAV: 184    -0.231983275602E+03   -0.19597E-03   -0.19039E-04 15684   0.108E-01    0.147E-01
DAV: 185    -0.231983465747E+03   -0.19014E-03   -0.11026E-04 10956   0.672E-02    0.155E-01
DAV: 186    -0.231983812979E+03   -0.34723E-03   -0.17073E-04 12111   0.996E-02    0.125E-01
DAV: 187    -0.231984187146E+03   -0.37417E-03   -0.23685E-04 14754   0.107E-01    0.843E-02
DAV: 188    -0.231984463161E+03   -0.27601E-03   -0.18613E-04 14106   0.113E-01    0.711E-02
DAV: 189    -0.231984601928E+03   -0.13877E-03   -0.12703E-04 13926   0.879E-02    0.608E-02
DAV: 190    -0.231984615898E+03   -0.13970E-04   -0.61192E-05  8643   0.622E-02    0.667E-02
DAV: 191    -0.231984705844E+03   -0.89946E-04   -0.25641E-05  8805   0.549E-02    0.580E-02
DAV: 192    -0.231984791877E+03   -0.86033E-04   -0.69061E-05  9285   0.658E-02    0.447E-02
DAV: 193    -0.231984884355E+03   -0.92478E-04   -0.28486E-05  9426   0.587E-02    0.413E-02
DAV: 194    -0.231984926329E+03   -0.41973E-04   -0.25450E-05  8460   0.501E-02    0.385E-02
DAV: 195    -0.231985003743E+03   -0.77414E-04   -0.15332E-05  8880   0.473E-02    0.337E-02
DAV: 196    -0.231985110144E+03   -0.10640E-03   -0.42838E-05  9384   0.672E-02    0.308E-02
DAV: 197    -0.231985172581E+03   -0.62437E-04   -0.29501E-05  9345   0.448E-02    0.311E-02
DAV: 198    -0.231985178327E+03   -0.57454E-05   -0.11120E-05  7161   0.402E-02
```

For each point the next listing has VASP's last cycle, its energy in eV and its stress, and then the largest force. The stress is in kbar, in the order xx, yy, zz, xy, yz, zx, and is positive in compression. Below, stresses are multiplied by −0.1, to be in GPa and positive in tension, and are put in the order xx, yy, zz, yz, xz, xy.

```
point 1
DAV: 188    -0.231758674918E+03    0.21227E-05   -0.19842E-05  8076   0.401E-02
   1 F= -.23175867E+03 E0= -.23175867E+03  d E =-.859265E-25  mag=     2.0018
  in kB       9.53662     9.28720    13.64801     1.70785     3.22213     0.21894
  largest force 625.1 meV/Å
point 2
DAV:  18    -0.231764108116E+03    0.69953E-06   -0.21491E-06  8136   0.164E-02
   1 F= -.23176411E+03 E0= -.23176411E+03  d E =-.931736E-18  mag=     2.0000
  in kB       4.49282     3.85857     7.03333     1.89971     3.18595    -0.08682
  largest force 608.7 meV/Å
point 3
DAV:  89    -0.231825086762E+03   -0.80910E-06   -0.12083E-06  7044   0.111E-02
   1 F= -.23182509E+03 E0= -.23182509E+03  d E =-.670014E-31  mag=     2.0000
  in kB      -5.46926    -5.47432    -5.87137     0.52743     1.55114     0.65926
  largest force 237.6 meV/Å
point 4
DAV:  49    -0.231814235606E+03   -0.73661E-06   -0.22946E-06  6951   0.152E-02
   1 F= -.23181424E+03 E0= -.23181424E+03  d E =-.454978E-17  mag=     2.0000
  in kB      -8.18655   -10.54094    -8.27588    -0.04938    -0.65808    -1.09854
  largest force 208.6 meV/Å
point 5
DAV:  33    -0.231841475094E+03   -0.10905E-05   -0.63357E-07  6393   0.114E-02
   1 F= -.23184148E+03 E0= -.23184148E+03  d E =-.506848E-43  mag=     2.0000
  in kB      -5.81114    -5.20537    -5.95800     0.25857     0.40564     0.38943
  largest force 98.8 meV/Å
point 6
DAV:  17    -0.231840757305E+03    0.61267E-06   -0.46190E-07  7158   0.105E-02
   1 F= -.23184076E+03 E0= -.23184076E+03  d E =-.455426E-42  mag=     2.0000
  in kB      -7.28027    -7.11485    -7.59144    -0.23540    -0.40944    -0.41629
  largest force 96.4 meV/Å
point 7
DAV:  37    -0.231844035224E+03   -0.10980E-05   -0.61194E-06  8508   0.152E-02
   1 F= -.23184404E+03 E0= -.23184404E+03  d E =-.124305E-40  mag=     2.0000
  in kB      -7.09604    -7.25930    -6.87312     0.03307     0.16983    -0.08334
  largest force 41.5 meV/Å
point 8
DAV:  19    -0.231844553980E+03    0.10125E-05   -0.52208E-07  6582   0.866E-03
   1 F= -.23184455E+03 E0= -.23184455E+03  d E =-.216393E-44  mag=     2.0000
  in kB      -6.90262    -6.84589    -6.93603    -0.07145     0.11705    -0.08864
  largest force 17.0 meV/Å
point 9
DAV:  25    -0.231844810495E+03    0.12160E-05   -0.18332E-06  6285   0.132E-02
   1 F= -.23184481E+03 E0= -.23184481E+03  d E =-.602117E-43  mag=     2.0000
  in kB      -6.84363    -6.85442    -6.89022    -0.00944     0.04755     0.06756
  largest force 12.8 meV/Å
point 10
DAV: 189    -0.231972322313E+03   -0.26316E-05   -0.83722E-06  6516   0.296E-02
   1 F= -.23197232E+03 E0= -.23197232E+03  d E =-.100632E-47  mag=     1.9999
  in kB      -6.87010    -6.31073    -6.13676     0.18960    -0.25129    -0.04519
  largest force 74.5 meV/Å
point 11
DAV:   5    -0.231991537145E+03   -0.16469E-07   -0.45375E-07  7887   0.110E-02
   1 F= -.23199154E+03 E0= -.23199154E+03  d E =-.109745E-12  mag=     2.0000
  in kB      -8.79447    -8.13295    -6.83238    -0.40840    -0.02352     0.68418
  largest force 123.6 meV/Å
point 12
DAV:  18    -0.231995191182E+03    0.14707E-06   -0.12198E-05  9132   0.261E-02
   1 F= -.23199519E+03 E0= -.23199519E+03  d E =-.561224E-24  mag=     2.0000
  in kB      -7.90823    -6.52357    -7.39008     0.41404    -0.24407     0.03390
  largest force 81.7 meV/Å
point 13
DAV:  22    -0.231995122334E+03   -0.11041E-05   -0.10469E-05  8571   0.223E-02
   1 F= -.23199512E+03 E0= -.23199512E+03  d E =-.185596E-73  mag=     2.0000
  in kB      -8.16477    -6.68924    -6.45978    -0.28338    -0.20094     0.00787
  largest force 57.0 meV/Å
point 14
DAV:  23    -0.231997382229E+03   -0.10832E-05   -0.80969E-06  8895   0.207E-02
   1 F= -.23199738E+03 E0= -.23199738E+03  d E =-.373217E-72  mag=     2.0000
  in kB      -7.82087    -6.35742    -6.65367    -0.17590    -0.18506     0.21392
  largest force 16.9 meV/Å
point 15
DAV:  19    -0.231997296009E+03   -0.93242E-06   -0.57701E-06  8652   0.182E-02
   1 F= -.23199730E+03 E0= -.23199730E+03  d E =-.112839E-16  mag=     2.0000
  in kB      -8.09773    -6.77363    -6.59269    -0.08228    -0.20442     0.07024
  largest force 21.8 meV/Å
point 16
DAV:  18    -0.231997509455E+03   -0.25672E-06   -0.13960E-06  7302   0.141E-02
   1 F= -.23199751E+03 E0= -.23199751E+03  d E =-.109251E-14  mag=     2.0000
  in kB      -7.88805    -6.45851    -6.71813    -0.12689    -0.17671     0.17862
  largest force 7.4 meV/Å
point 17
DAV: 198    -0.231985178327E+03   -0.57454E-05   -0.11120E-05  7161   0.402E-02
   1 F= -.23198518E+03 E0= -.23198518E+03  d E =-.769610E-53  mag=     1.9999
  in kB      -7.90763    -6.48462    -6.64977     0.17916    -0.29966    -0.21753
  largest force 81.9 meV/Å
point 18
DAV:  31    -0.231990358614E+03   -0.27710E-06   -0.10855E-05  9042   0.170E-02
   1 F= -.23199036E+03 E0= -.23199036E+03  d E =-.686230E-57  mag=     2.0000
  in kB      -8.37010    -7.25588    -6.68475     0.06937    -0.12390     0.17620
  largest force 41.3 meV/Å
point 19
DAV:  39    -0.231993966644E+03   -0.94304E-06   -0.98673E-07  6906   0.113E-02
   1 F= -.23199397E+03 E0= -.23199397E+03  d E =-.150217E-51  mag=     2.0000
  in kB      -7.78297    -6.27762    -6.83959     0.38656    -0.14470     0.27307
  largest force 22.9 meV/Å
point 20
DAV:  24    -0.231994164864E+03   -0.13705E-06   -0.25338E-06  6753   0.134E-02
   1 F= -.23199416E+03 E0= -.23199416E+03  d E =-.153237E-52  mag=     2.0000
  in kB      -8.44482    -6.93590    -6.52894     0.09832    -0.22167     0.41054
  largest force 20.8 meV/Å
point 21
DAV:  32    -0.231994872522E+03   -0.57982E-07   -0.68278E-07  6216   0.106E-02
   1 F= -.23199487E+03 E0= -.23199487E+03  d E =-.498811E-51  mag=     2.0000
  in kB      -8.26458    -6.69429    -6.61737     0.22021    -0.17712     0.19381
  largest force 10.2 meV/Å
point 22
DAV:  16    -0.231994911108E+03    0.45083E-06   -0.20565E-06  7182   0.155E-02
   1 F= -.23199491E+03 E0= -.23199491E+03  d E =-.201514E-51  mag=     2.0000
  in kB      -8.11403    -6.52684    -6.59983     0.20804    -0.14057     0.32729
  largest force 6.5 meV/Å
point 23
DAV:  14    -0.231994955345E+03    0.93998E-06   -0.78259E-07  6057   0.140E-02
   1 F= -.23199496E+03 E0= -.23199496E+03  d E =-.135355E-50  mag=     2.0000
  in kB      -8.11674    -6.49698    -6.62202     0.23478    -0.17104     0.25900
  largest force 8.8 meV/Å
point 24
DAV:  19    -0.231994992024E+03    0.11326E-05   -0.48912E-07  6285   0.109E-02
   1 F= -.23199499E+03 E0= -.23199499E+03  d E =-.130136E-50  mag=     2.0000
  in kB      -8.17731    -6.60342    -6.54711     0.24296    -0.15981     0.24582
  largest force 6.7 meV/Å
point 25
DAV:  16    -0.231995002424E+03    0.84616E-06   -0.19113E-06  7149   0.212E-02
   1 F= -.23199500E+03 E0= -.23199500E+03  d E =-.244467E-51  mag=     2.0000
  in kB      -8.09693    -6.50008    -6.60300     0.20691    -0.14384     0.31589
  largest force 9.7 meV/Å
point 26
DAV:  14    -0.231995024211E+03   -0.45858E-06   -0.58978E-07  6150   0.122E-02
   1 F= -.23199502E+03 E0= -.23199502E+03  d E =-.550406E-51  mag=     2.0000
  in kB      -8.13791    -6.55653    -6.61682     0.24835    -0.19953     0.27942
  largest force 5.3 meV/Å
point 27
DAV:  14    -0.231995028610E+03   -0.39450E-06   -0.15299E-06  6663   0.134E-02
   1 F= -.23199503E+03 E0= -.23199503E+03  d E =-.926351E-51  mag=     2.0000
  in kB      -8.18362    -6.60723    -6.53524     0.24709    -0.14371     0.20247
  largest force 8.4 meV/Å
point 28
DAV:  14    -0.231995048270E+03   -0.49902E-06   -0.14364E-06  6159   0.146E-02
   1 F= -.23199505E+03 E0= -.23199505E+03  d E =-.758222E-51  mag=     2.0000
  in kB      -8.16701    -6.59716    -6.59199     0.19263    -0.20750     0.30374
  largest force 6.1 meV/Å
point 29
DAV:  15    -0.231995062676E+03   -0.18939E-07   -0.18373E-06  7734   0.127E-02
   1 F= -.23199506E+03 E0= -.23199506E+03  d E =-.628894E-51  mag=     2.0000
  in kB      -8.12128    -6.50459    -6.60090     0.23400    -0.14140     0.28612
  largest force 6.7 meV/Å
point 30
DAV:  14    -0.231995088524E+03   -0.96353E-06   -0.18350E-06  6690   0.119E-02
   1 F= -.23199509E+03 E0= -.23199509E+03  d E =-.463627E-51  mag=     2.0000
  in kB      -8.17720    -6.58560    -6.58643     0.23502    -0.16473     0.26690
  largest force 3.8 meV/Å
point 31
DAV:  16    -0.231995101948E+03    0.74826E-07   -0.67439E-07  6225   0.973E-03
   1 F= -.23199510E+03 E0= -.23199510E+03  d E =-.438051E-51  mag=     2.0000
  in kB      -8.18814    -6.59282    -6.59403     0.23786    -0.16707     0.26795
  largest force 2.6 meV/Å
```

The energy jumps by -128 meV at point 10 and +12 meV at point 17, though the forces just before were at most 12.8 meV/Å, so the electrons probably settled in another filling there. The cell's shape was relaxed before that, and so may keep some stress.

The last point's cell, and its atoms' positions in Å and forces in eV/Å, follow. The atoms are in the order 20 F, 3 V, 1 Sb and 1 Ce.

```
  volume of cell :      349.35
      direct lattice vectors                 reciprocal lattice vectors
     5.767112700  0.001658800  0.004300800     0.173425290 -0.069474714 -0.011148493
     2.844955800  7.098607900  0.019153100    -0.000011690  0.140981796 -0.038700597
     1.488405600  2.344793500  8.541361700    -0.000087298 -0.000281154  0.117169746

 POSITION                                       TOTAL-FORCE (eV/Angst)
 -----------------------------------------------------------------------------------
      6.13331      4.58656      3.14150         0.000706      0.000059      0.000405
      6.15870      2.02540      0.78754        -0.000251      0.000853     -0.000157
      9.01809      8.20684      4.65576         0.000401      0.000528      0.000447
      7.76417      5.72666      4.74673        -0.000051      0.000715     -0.000012
      6.16740      2.59160      7.66346         0.000409     -0.001079      0.000637
      3.23520      1.82569      0.71661        -0.000716      0.001013      0.000130
      5.95494      5.11117      7.23049        -0.000016      0.000729      0.000533
      4.54377      7.47264      6.95934         0.000592     -0.000495      0.000098
      4.65103      5.90012      4.83793        -0.000217     -0.000061     -0.000547
      1.88697      2.61151      2.75628        -0.000157      0.000299     -0.000810
      4.81661      4.46566      0.90511        -0.000859      0.000347      0.000171
      7.68138      7.35430      6.90959         0.000653      0.000276      0.001326
      4.78431      7.13836      2.15253        -0.000211     -0.000111     -0.000676
      4.64237      2.60493      2.73240         0.000163      0.000243     -0.000057
      4.63508      3.23923      5.61940         0.000475     -0.000655     -0.000203
      3.35847      5.12287      7.00013         0.000266     -0.000233      0.000017
      3.48145      2.57578      7.77657         0.000678      0.000295     -0.001010
      6.14924      8.09267      4.24552         0.000801     -0.002320     -0.000697
      7.48436      4.44076      0.89889        -0.000761     -0.000277     -0.000179
      7.40019      7.13027      2.07756         0.000067     -0.000902      0.000831
      3.26255      1.29714      2.54927        -0.000170      0.001359      0.000607
      6.14585      3.50329      1.81177         0.000431      0.001088     -0.000170
      4.82193      3.80464      7.23720        -0.000756      0.000440     -0.000049
      3.23019      6.69327      5.75001        -0.000958     -0.001818     -0.001468
      3.26829      6.26256      0.56171        -0.000516     -0.000293      0.000831
 -----------------------------------------------------------------------------------
    total drift:                                0.003303      0.003971      0.010762
```

This is the unstrained structure of polymorph S1. Reduced by its symmetry, with the conventional cell in Å and degrees and one atom of each site, it is:

```
P1; a 5.767, b 7.648, c 8.982, α 72.2, β 80.4, γ 68.1
Ce 0.125 0.861 0.064
V 0.447 0.084 0.298
V 0.802 0.424 0.211
V 0.491 0.256 0.846
Sb 0.031 0.721 0.672
F 0.710 0.525 0.366
F 0.919 0.255 0.091
F 0.942 0.977 0.542
F 0.896 0.624 0.554
F 0.804 0.069 0.897
F 0.426 0.230 0.083
F 0.597 0.441 0.845
F 0.191 0.784 0.813
F 0.343 0.645 0.565
F 0.115 0.261 0.322
F 0.515 0.594 0.104
F 0.744 0.769 0.807
F 0.310 0.923 0.250
F 0.594 0.261 0.319
F 0.516 0.239 0.657
F 0.148 0.451 0.818
F 0.338 0.062 0.910
F 0.457 0.977 0.495
F 0.979 0.591 0.103
F 0.765 0.925 0.241
Ce has 7 F at 2.30–2.43 Å; V has 6 F at 1.70–2.06 Å; Sb has 6 F at 1.86–2.01 Å.
```

Tensors and directions refer to the frame that has x along a and y in the plane of a and b. In it the conventional cell's vectors, in Å, are:

```
a = 5.7671 0.0017 0.0043
b = 2.8450 7.0986 0.0192
c = 1.4884 2.3448 8.5414
```

### The strained cells

Hooke's law in Voigt's notation is σ = C ε, where the indices 1 to 6 stand for xx, yy, zz, yz, xz and xy, and a shear is the engineering strain, twice the tensor's entry. The symmetry of this cell leaves 21 independent constants. Each strain gives six stresses, and 6 strains fix them all. Each is taken with both signs, and half the difference of the two stresses is used, which cancels the stress at rest and the term of second order. In each run the first point has the atoms carried along by the strain, and the later ones relax them at a fixed cell. The last geometry is calculated again, from its own orbitals, since the stress settles later than the energy. The forces' change between such repeats is their noise, and can take them a little over the limit.

Strain 1 is ε₁ = 1%.

```
the start, in the cell that it came from
   1 F= -.23199511E+03 E0= -.23199511E+03  d E =-.178019E-16  mag=     2.0000
point 1
DAV:  17    -0.231970997317E+03   -0.81687E-06   -0.99927E-06  9777   0.209E-02
   1 F= -.23197100E+03 E0= -.23197100E+03  d E =-.149465E-15  mag=     2.0000
  in kB     -27.27749   -16.69516   -13.66690    -0.01764    -0.56996     0.77285
  largest force 297.3 meV/Å
point 2
DAV:  18    -0.231982241423E+03   -0.26020E-06   -0.66363E-06  8625   0.211E-02
   1 F= -.23198224E+03 E0= -.23198224E+03  d E =-.253056E-60  mag=     2.0000
  in kB     -14.18729    -9.32331    -9.00470     0.44017     0.25276    -0.12410
  largest force 73.2 meV/Å
point 3
DAV:  18    -0.231982561131E+03   -0.29904E-07   -0.30925E-06  6294   0.176E-02
   1 F= -.23198256E+03 E0= -.23198256E+03  d E =-.162491E-14  mag=     2.0000
  in kB     -13.70740    -9.97618    -6.90309    -0.11679     0.58423    -0.15933
  largest force 70.5 meV/Å
point 4
DAV:  18    -0.231984367421E+03   -0.68725E-06   -0.22094E-06  6963   0.177E-02
   1 F= -.23198437E+03 E0= -.23198437E+03  d E =-.234006E-61  mag=     2.0000
  in kB     -15.15996    -9.93116    -7.96006     0.29403     0.32923    -0.22840
  largest force 21.5 meV/Å
point 5
DAV:  14    -0.231984226312E+03   -0.12247E-05   -0.79805E-06  7467   0.197E-02
   1 F= -.23198423E+03 E0= -.23198423E+03  d E =-.415261E-11  mag=     2.0000
  in kB     -15.05852   -10.08927    -8.36017     0.22333     0.33746    -0.15701
  largest force 21.2 meV/Å
point 6
DAV:  14    -0.231984437126E+03    0.69523E-06   -0.26781E-06  5802   0.160E-02
   1 F= -.23198444E+03 E0= -.23198444E+03  d E =-.108524E-10  mag=     2.0000
  in kB     -14.98976    -9.99792    -8.23882     0.31683     0.25396    -0.23390
  largest force 6.2 meV/Å
point 7
DAV:  15    -0.231984404682E+03   -0.33474E-06   -0.18290E-06  7686   0.140E-02
   1 F= -.23198440E+03 E0= -.23198440E+03  d E =-.467430E-11  mag=     2.0000
  in kB     -14.85192   -10.11631    -8.31372     0.15524     0.27839    -0.18679
  largest force 23.1 meV/Å
point 8
DAV:  14    -0.231984490599E+03   -0.54202E-06   -0.10686E-06  5727   0.144E-02
   1 F= -.23198449E+03 E0= -.23198449E+03  d E =-.106593E-10  mag=     2.0000
  in kB     -14.92345    -9.99662    -8.15557     0.23845     0.27431    -0.23604
  largest force 7.6 meV/Å
point 9
DAV:  14    -0.231984491797E+03   -0.36959E-06   -0.19521E-06  5736   0.159E-02
   1 F= -.23198449E+03 E0= -.23198449E+03  d E =-.104802E-10  mag=     2.0000
  in kB     -14.93644    -9.97123    -8.25355     0.27079     0.36108    -0.27422
  largest force 5.7 meV/Å
point 10
DAV:  14    -0.231984513551E+03   -0.50502E-06   -0.19549E-06  7320   0.130E-02
   1 F= -.23198451E+03 E0= -.23198451E+03  d E =-.109124E-10  mag=     2.0000
  in kB     -14.91378   -10.09300    -8.16170     0.19990     0.30674    -0.26142
  largest force 5.8 meV/Å
point 11
DAV:  14    -0.231984515900E+03   -0.10315E-05   -0.47495E-07  5826   0.853E-03
   1 F= -.23198452E+03 E0= -.23198452E+03  d E =-.111776E-10  mag=     2.0000
  in kB     -14.91273   -10.09307    -8.16425     0.20011     0.30479    -0.26203
  largest force 5.0 meV/Å
```

The last point's cell, positions and forces are:

```
  volume of cell :      352.85
      direct lattice vectors                 reciprocal lattice vectors
     5.824783800  0.001658800  0.004300800     0.171708209 -0.069474716 -0.011148494
     2.873405400  7.098607900  0.019153100    -0.000011574  0.140981796 -0.038700597
     1.503289700  2.344793500  8.541361700    -0.000086434 -0.000281154  0.117169746

 POSITION                                       TOTAL-FORCE (eV/Angst)
 -----------------------------------------------------------------------------------
      6.19411      4.56613      3.16237        -0.001680      0.002978     -0.002367
      6.21761      2.03457      0.78330         0.000863      0.002589     -0.000488
      9.12206      8.21110      4.66632        -0.000467      0.000161      0.000775
      7.87931      5.72950      4.72408        -0.000287      0.000055     -0.000990
      6.21130      2.58211      7.68231        -0.001383      0.000305     -0.000149
      3.25578      1.83385      0.70809         0.001108      0.000009      0.000203
      5.99806      5.09795      7.22774        -0.000352     -0.002225     -0.001613
      4.57688      7.46923      6.97566         0.000065     -0.000870      0.001557
      4.70685      5.90816      4.84456        -0.000865      0.001299      0.000128
      1.90402      2.61044      2.74357         0.001236     -0.000393      0.000369
      4.87516      4.48429      0.91512         0.000233     -0.000778      0.000679
      7.77031      7.33364      6.90333         0.000021     -0.000518      0.000330
      4.83780      7.14675      2.14616         0.000539      0.000129     -0.000941
      4.68059      2.60858      2.71421         0.000020     -0.001270      0.000347
      4.68127      3.21870      5.62553        -0.000649      0.001050     -0.000629
      3.40163      5.11195      6.99085        -0.000001     -0.000053     -0.000506
      3.51198      2.56975      7.78331         0.002247      0.000471     -0.000449
      6.21523      8.09945      4.23580        -0.002941      0.000627     -0.000036
      7.54744      4.45639      0.91232         0.000785      0.001056      0.001814
      7.46262      7.14268      2.06479        -0.000565      0.000790     -0.000220
      3.29136      1.30597      2.54013         0.001040     -0.001130     -0.000411
      6.20445      3.51010      1.81153         0.000034      0.000627      0.000977
      4.86407      3.79119      7.24096         0.000307     -0.000778      0.001704
      3.27523      6.68982      5.75037        -0.000095      0.000772      0.000634
      3.29747      6.27161      0.57086         0.000786     -0.004904     -0.000720
 -----------------------------------------------------------------------------------
    total drift:                               -0.003682      0.002070      0.003609
```

Strain 1 reversed is ε₁ = −1%.

```
the start, in the cell that it came from
   1 F= -.23199513E+03 E0= -.23199513E+03  d E =-.331154E-16  mag=     2.0000
point 1
DAV:  12    -0.231977372602E+03    0.98554E-06   -0.56344E-06 10352   0.299E-02
   1 F= -.23197737E+03 E0= -.23197737E+03  d E =-.393061E-28  mag=     2.0000
  in kB      11.63274     3.95762     0.43947     0.57949     0.24472    -0.31274
  largest force 315.7 meV/Å
point 2
DAV:  26    -0.231988139865E+03   -0.59946E-06   -0.60448E-07  6656   0.165E-02
   1 F= -.23198814E+03 E0= -.23198814E+03  d E =-.871051E-71  mag=     2.0000
  in kB      -5.02867    -7.37113    -7.29015    -0.19286    -1.06779     0.69159
  largest force 99.9 meV/Å
point 3
DAV:  28    -0.231978135791E+03   -0.10360E-05   -0.68309E-07  6280   0.143E-02
   1 F= -.23197814E+03 E0= -.23197814E+03  d E =-.201188E-50  mag=     2.0000
  in kB      -6.13809    -2.55025    -9.16381     0.38339    -0.95595     0.70040
  largest force 187.2 meV/Å
point 4
DAV:  22    -0.231990670777E+03   -0.71318E-06   -0.80223E-07  6076   0.142E-02
   1 F= -.23199067E+03 E0= -.23199067E+03  d E =-.603672E-44  mag=     2.0000
  in kB      -0.47630    -2.86268    -4.15100    -0.16756    -0.85541     0.78731
  largest force 30.1 meV/Å
point 5
DAV:  17    -0.231991156663E+03   -0.80649E-06   -0.36569E-06  7872   0.160E-02
   1 F= -.23199116E+03 E0= -.23199116E+03  d E =-.108812E-36  mag=     2.0000
  in kB      -1.39942    -2.99961    -5.16146     0.31523    -0.76595     0.55899
  largest force 18.8 meV/Å
point 6
DAV:  14    -0.231991307745E+03    0.99232E-06   -0.36287E-06  7904   0.213E-02
   1 F= -.23199131E+03 E0= -.23199131E+03  d E =-.113776E-31  mag=     2.0000
  in kB      -1.55966    -3.15068    -5.35571     0.23765    -0.82527     0.75793
  largest force 11.3 meV/Å
point 7
DAV:  15    -0.231991343474E+03   -0.49730E-06   -0.32035E-06  8268   0.245E-02
   1 F= -.23199134E+03 E0= -.23199134E+03  d E =-.658100E-28  mag=     2.0000
  in kB      -1.13932    -2.91264    -4.98282     0.15894    -0.76733     0.70327
  largest force 12.7 meV/Å
point 8
DAV:  14    -0.231991337431E+03    0.55900E-06   -0.22959E-06  6224   0.257E-02
   1 F= -.23199134E+03 E0= -.23199134E+03  d E =-.758029E-26  mag=     2.0000
  in kB      -1.12135    -2.88277    -4.86493     0.16918    -0.69312     0.73613
  largest force 16.7 meV/Å
point 9
DAV:  17    -0.231991270693E+03    0.68561E-07   -0.57088E-07  6076   0.170E-02
   1 F= -.23199127E+03 E0= -.23199127E+03  d E =-.537195E-24  mag=     2.0000
  in kB      -1.20881    -2.95782    -5.15375     0.21102    -0.85200     0.66309
  largest force 8.9 meV/Å
point 10
DAV:  14    -0.231991368603E+03   -0.86042E-06   -0.67009E-07  6080   0.150E-02
   1 F= -.23199137E+03 E0= -.23199137E+03  d E =-.110855E-23  mag=     2.0000
  in kB      -1.19513    -2.84323    -5.14460     0.17071    -0.82899     0.78406
  largest force 8.8 meV/Å
point 11
DAV:  14    -0.231991386344E+03   -0.48771E-06   -0.32085E-06  6984   0.188E-02
   1 F= -.23199139E+03 E0= -.23199139E+03  d E =-.153179E-22  mag=     2.0000
  in kB      -1.07888    -2.79901    -4.86917     0.13841    -0.75325     0.73391
  largest force 16.4 meV/Å
point 12
DAV:  14    -0.231991350431E+03   -0.34728E-06   -0.93163E-07  6936   0.169E-02
   1 F= -.23199135E+03 E0= -.23199135E+03  d E =-.224123E-22  mag=     2.0000
  in kB      -1.10370    -2.86912    -4.97892     0.11441    -0.78219     0.66267
  largest force 7.2 meV/Å
point 13
DAV:  14    -0.231991388882E+03   -0.54497E-07   -0.69495E-07  6272   0.133E-02
   1 F= -.23199139E+03 E0= -.23199139E+03  d E =-.333833E-22  mag=     2.0000
  in kB      -1.23362    -2.90927    -5.08509     0.20723    -0.76683     0.76329
  largest force 6.0 meV/Å
point 14
DAV:  14    -0.231991380962E+03    0.15645E-06   -0.49309E-07  5848   0.132E-02
   1 F= -.23199138E+03 E0= -.23199138E+03  d E =-.584858E-22  mag=     2.0000
  in kB      -1.19508    -2.85072    -5.04239     0.20804    -0.76782     0.72848
  largest force 6.0 meV/Å
point 15
DAV:  14    -0.231991320217E+03    0.15218E-07   -0.47423E-07  6040   0.134E-02
   1 F= -.23199132E+03 E0= -.23199132E+03  d E =-.577866E-22  mag=     2.0000
  in kB      -1.06208    -2.83744    -4.87469     0.09912    -0.79104     0.73381
  largest force 11.3 meV/Å
point 16
DAV:  14    -0.231991391943E+03   -0.58996E-06   -0.44572E-07  5532   0.118E-02
   1 F= -.23199139E+03 E0= -.23199139E+03  d E =-.666912E-22  mag=     2.0000
  in kB      -1.06594    -2.82710    -4.88332     0.08495    -0.79365     0.72173
  largest force 12.0 meV/Å
point 17
DAV:  19    -0.231986281084E+03   -0.10063E-05   -0.11673E-05 12320   0.325E-02
   1 F= -.23198628E+03 E0= -.23198628E+03  d E =-.294532E-21  mag=     2.0000
  in kB      -1.92215    -3.35775    -5.78589     0.25989    -0.73088     0.52059
  largest force 80.3 meV/Å
point 18
DAV:  19    -0.231991412166E+03   -0.45459E-06   -0.49554E-06  8296   0.270E-02
   1 F= -.23199141E+03 E0= -.23199141E+03  d E =-.639299E-22  mag=     2.0000
  in kB      -1.18468    -2.85754    -5.11926     0.23697    -0.82361     0.72884
  largest force 9.9 meV/Å
point 19
DAV:  14    -0.231991390203E+03   -0.29941E-06   -0.54675E-07  5696   0.128E-02
   1 F= -.23199139E+03 E0= -.23199139E+03  d E =-.102658E-21  mag=     2.0000
  in kB      -1.20407    -2.88402    -5.07950     0.22318    -0.76766     0.77203
  largest force 6.5 meV/Å
point 20
DAV:  14    -0.231991390582E+03   -0.48021E-07   -0.10075E-07  5164   0.578E-03
   1 F= -.23199139E+03 E0= -.23199139E+03  d E =-.104679E-21  mag=     2.0000
  in kB      -1.23579    -2.91171    -5.08891     0.21431    -0.76706     0.77293
  largest force 6.0 meV/Å
```

The last point's cell, positions and forces are:

```
  volume of cell :      345.86
      direct lattice vectors                 reciprocal lattice vectors
     5.709441600  0.001658800  0.004300800     0.175177060 -0.069474713 -0.011148493
     2.816506200  7.098607900  0.019153100    -0.000011808  0.140981796 -0.038700597
     1.473521500  2.344793500  8.541361700    -0.000088180 -0.000281154  0.117169746

 POSITION                                       TOTAL-FORCE (eV/Angst)
 -----------------------------------------------------------------------------------
      6.07348      4.60556      3.12001         0.002026     -0.001967      0.000815
      6.10010      2.01549      0.79147        -0.000120     -0.000731      0.000618
      8.91893      8.20920      4.65302        -0.001632     -0.001112     -0.001561
      7.64802      5.73415      4.76336         0.000369     -0.001484      0.002428
      6.12355      2.59978      7.64514        -0.000804      0.000881      0.000506
      3.21384      1.81583      0.72517         0.000293      0.000885     -0.001454
      5.90889      5.12399      7.23354         0.001023     -0.000807      0.002665
      4.51231      7.47139      6.94605        -0.001691      0.001155     -0.000498
      4.59413      5.89373      4.82860        -0.002025     -0.001079      0.001248
      1.87077      2.61376      2.76868        -0.000144      0.000425     -0.000137
      4.75678      4.44684      0.89659         0.000798      0.001623      0.000842
      7.59471      7.37236      6.91962         0.000108     -0.000712     -0.001409
      4.72933      7.13141      2.15992         0.001243     -0.000088      0.000353
      4.60492      2.60066      2.75028        -0.001200      0.000822     -0.001340
      4.59301      3.25780      5.61212        -0.002816     -0.000311      0.001914
      3.31320      5.12945      7.00314         0.001296      0.001968      0.002625
      3.45037      2.58012      7.76830        -0.002796     -0.000280      0.001606
      6.08339      8.08673      4.25591         0.002013     -0.001449     -0.001026
      7.42022      4.42437      0.88346         0.000768     -0.000671     -0.000761
      7.33693      7.11697      2.09241         0.001117      0.000962     -0.002226
      3.23323      1.28880      2.55908        -0.000081      0.000062     -0.000135
      6.08697      3.49651      1.81105        -0.001180      0.001235      0.001540
      4.77888      3.81617      7.23278         0.002945      0.003257     -0.004016
      3.18590      6.69803      5.74981        -0.000116     -0.003084     -0.000726
      3.23724      6.25480      0.55378         0.000606      0.000500     -0.001871
 -----------------------------------------------------------------------------------
    total drift:                                0.002972      0.003010      0.008980
```

Strain 2 is ε₂ = 1%.

```
the start, in the cell that it came from
   1 F= -.23199514E+03 E0= -.23199514E+03  d E =-.411941E-16  mag=     2.0000
point 1
DAV:  18    -0.231976010521E+03   -0.81096E-06   -0.66920E-06  7707   0.188E-02
   1 F= -.23197601E+03 E0= -.23197601E+03  d E =-.147326E-53  mag=     2.0000
  in kB     -18.26511   -24.89570   -14.75050    -0.17627    -0.41645    -0.07145
  largest force 328.9 meV/Å
point 2
DAV:  31    -0.231981146389E+03    0.12015E-05   -0.14967E-06  6375   0.174E-02
   1 F= -.23198115E+03 E0= -.23198115E+03  d E =-.533613E-45  mag=     2.0000
  in kB     -10.51933    -8.28130   -10.18498     1.45668    -0.07250    -0.63920
  largest force 178.4 meV/Å
point 3
DAV:  24    -0.231976673929E+03    0.18804E-06   -0.49515E-06  6369   0.203E-02
   1 F= -.23197667E+03 E0= -.23197667E+03  d E =-.145811E-16  mag=     2.0000
  in kB      -8.43406    -3.11290    -3.27756     0.57422     1.57026     1.02077
  largest force 215.4 meV/Å
point 4
DAV:  21    -0.231988411336E+03   -0.11878E-05   -0.11063E-05  7869   0.217E-02
   1 F= -.23198841E+03 E0= -.23198841E+03  d E =-.139987E-48  mag=     2.0000
  in kB     -10.44800    -9.27592    -8.61643     1.43652     0.33809    -0.17777
  largest force 54.3 meV/Å
point 5
DAV:  19    -0.231990694417E+03    0.45052E-06   -0.28958E-06  8157   0.167E-02
   1 F= -.23199069E+03 E0= -.23199069E+03  d E =-.200615E-56  mag=     2.0000
  in kB     -12.06862   -11.34962    -7.82216     0.59673     0.54879     0.27379
  largest force 43.3 meV/Å
point 6
DAV:  15    -0.231990930804E+03   -0.82636E-06   -0.66925E-06  7707   0.183E-02
   1 F= -.23199093E+03 E0= -.23199093E+03  d E =-.529104E-55  mag=     2.0000
  in kB     -11.68210   -11.17055    -8.09034     0.71366     0.31867    -0.01284
  largest force 12.3 meV/Å
point 7
DAV:  16    -0.231991030757E+03   -0.25305E-06   -0.45263E-06  6303   0.180E-02
   1 F= -.23199103E+03 E0= -.23199103E+03  d E =-.133487E-55  mag=     2.0000
  in kB     -11.51624   -10.93894    -8.12657     0.83073     0.29587     0.14248
  largest force 10.8 meV/Å
point 8
DAV:  14    -0.231990965578E+03   -0.11565E-05   -0.24580E-06  5796   0.158E-02
   1 F= -.23199097E+03 E0= -.23199097E+03  d E =-.128455E-54  mag=     2.0000
  in kB     -11.51182   -10.80687    -8.10633     0.83444     0.32431     0.15196
  largest force 10.3 meV/Å
point 9
DAV:  14    -0.231991035796E+03   -0.45038E-06   -0.14990E-06  5850   0.171E-02
   1 F= -.23199104E+03 E0= -.23199104E+03  d E =-.152103E-54  mag=     2.0000
  in kB     -11.59673   -10.92012    -8.05895     0.78436     0.36030     0.05635
  largest force 12.3 meV/Å
point 10
DAV:  14    -0.231991034627E+03   -0.43365E-06   -0.15238E-06  6276   0.158E-02
   1 F= -.23199103E+03 E0= -.23199103E+03  d E =-.221423E-55  mag=     2.0000
  in kB     -11.53714   -11.00141    -8.15644     0.72871     0.35555     0.14165
  largest force 10.5 meV/Å
point 11
DAV:  14    -0.231991065387E+03   -0.70527E-06   -0.23565E-06  6657   0.155E-02
   1 F= -.23199107E+03 E0= -.23199107E+03  d E =-.525774E-55  mag=     2.0000
  in kB     -11.49738   -10.89596    -8.04526     0.84066     0.27800     0.10317
  largest force 7.9 meV/Å
point 12
DAV:  14    -0.231991052441E+03    0.50442E-06   -0.26803E-06  7581   0.148E-02
   1 F= -.23199105E+03 E0= -.23199105E+03  d E =-.677395E-55  mag=     2.0000
  in kB     -11.54728   -10.91618    -8.09311     0.78460     0.37447     0.05049
  largest force 7.8 meV/Å
point 13
DAV:  14    -0.231991074508E+03   -0.12237E-05   -0.12266E-06  6204   0.135E-02
   1 F= -.23199107E+03 E0= -.23199107E+03  d E =-.202043E-55  mag=     2.0000
  in kB     -11.53569   -10.97243    -8.02746     0.78429     0.34250     0.08847
  largest force 7.9 meV/Å
point 14
DAV:  14    -0.231991069502E+03   -0.10629E-05   -0.13980E-06  6795   0.131E-02
   1 F= -.23199107E+03 E0= -.23199107E+03  d E =-.102770E-54  mag=     2.0000
  in kB     -11.51544   -10.92369    -8.07419     0.81394     0.33160     0.06580
  largest force 7.4 meV/Å
point 15
DAV:  14    -0.231991071349E+03   -0.40819E-06   -0.10932E-06  5586   0.128E-02
   1 F= -.23199107E+03 E0= -.23199107E+03  d E =-.348653E-55  mag=     2.0000
  in kB     -11.55141   -10.95146    -8.04996     0.81025     0.36751     0.07373
  largest force 10.9 meV/Å
point 16
DAV:  14    -0.231991081543E+03   -0.13215E-06   -0.58811E-07  5529   0.103E-02
   1 F= -.23199108E+03 E0= -.23199108E+03  d E =-.520675E-55  mag=     2.0000
  in kB     -11.50619   -10.90004    -8.07483     0.78375     0.32413     0.05892
  largest force 6.3 meV/Å
point 17
DAV:  15    -0.231991082973E+03    0.47045E-06   -0.13291E-06  5466   0.160E-02
   1 F= -.23199108E+03 E0= -.23199108E+03  d E =-.291159E-55  mag=     2.0000
  in kB     -11.57123   -10.96772    -8.07415     0.79147     0.33724     0.06790
  largest force 5.8 meV/Å
point 18
DAV:  14    -0.231991087137E+03   -0.10575E-06   -0.21209E-07  5688   0.565E-03
   1 F= -.23199109E+03 E0= -.23199109E+03  d E =-.299596E-55  mag=     2.0000
  in kB     -11.56511   -10.96190    -8.06231     0.79266     0.33761     0.06840
  largest force 5.3 meV/Å
```

The last point's cell, positions and forces are:

```
  volume of cell :      352.85
      direct lattice vectors                 reciprocal lattice vectors
     5.767112700  0.001675400  0.004300800     0.173425290 -0.068786846 -0.011148494
     2.844955800  7.169594000  0.019153100    -0.000011690  0.139585937 -0.038700597
     1.488405600  2.368241400  8.541361700    -0.000087298 -0.000278371  0.117169746

 POSITION                                       TOTAL-FORCE (eV/Angst)
 -----------------------------------------------------------------------------------
      6.13147      4.60013      3.16522         0.000369      0.000124      0.000672
      6.15876      2.08235      0.77244         0.000021      0.001415     -0.000148
      9.02065      8.28210      4.68418         0.000451     -0.002016     -0.000828
      7.76725      5.80413      4.74125        -0.002286     -0.001379      0.000596
      6.15813      2.61185      7.66783        -0.000345      0.000108     -0.000609
      3.23092      1.84606      0.70526        -0.000868      0.000195      0.000186
      5.95937      5.13697      7.22080        -0.000985      0.000051      0.000023
      4.54707      7.52849      6.97568        -0.001702     -0.000747     -0.002270
      4.65662      5.97158      4.83810        -0.000494     -0.002120     -0.001437
      1.88552      2.62910      2.74827        -0.000755     -0.000422      0.000041
      4.81599      4.52232      0.92113         0.000292      0.000652     -0.000160
      7.68838      7.40338      6.92854         0.001411      0.000295     -0.000264
      4.78129      7.22720      2.13715         0.001212      0.000903      0.000018
      4.63978      2.62452      2.72168        -0.000819      0.000727     -0.000256
      4.63104      3.27116      5.61592        -0.001097     -0.000365      0.001344
      3.36679      5.16940      6.99047        -0.000008     -0.000598      0.000480
      3.47027      2.61138      7.77359        -0.000253     -0.001129      0.000419
      6.14912      8.17291      4.23142         0.003616      0.000340      0.000809
      7.48684      4.49819      0.92151        -0.000014      0.000512      0.000598
      7.40139      7.22105      2.06073         0.000284     -0.000390     -0.000459
      3.26127      1.31596      2.53691        -0.001211      0.000478      0.000323
      6.14515      3.54181      1.81395         0.000309     -0.000207      0.000390
      4.82005      3.83561      7.23370         0.000060      0.000427      0.000040
      3.23498      6.75379      5.75845         0.002948      0.004200      0.001314
      3.26773      6.32030      0.55911        -0.000137     -0.001054     -0.000822
 -----------------------------------------------------------------------------------
    total drift:                               -0.000986     -0.000853      0.001654
```

Strain 2 reversed is ε₂ = −1%.

```
the start, in the cell that it came from
   1 F= -.23199511E+03 E0= -.23199511E+03  d E =-.421240E-19  mag=     2.0000
point 1
DAV:  19    -0.231974272432E+03   -0.11293E-05   -0.53178E-06  8373   0.181E-02
   1 F= -.23197427E+03 E0= -.23197427E+03  d E =-.174843E-15  mag=     2.0000
  in kB       2.49979    12.55949     2.05414     0.68384     0.05937     0.63215
  largest force 351.4 meV/Å
point 2
DAV:  33    -0.231968122866E+03    0.48365E-06   -0.20263E-06  6510   0.132E-02
   1 F= -.23196812E+03 E0= -.23196812E+03  d E =-.465676E-17  mag=     2.0000
  in kB      -7.52990    -6.84048    -4.59121    -1.93661    -1.08506     1.54833
  largest force 199.8 meV/Å
point 3
DAV:  25    -0.231982124848E+03   -0.23676E-06   -0.34374E-06  7212   0.170E-02
   1 F= -.23198212E+03 E0= -.23198212E+03  d E =-.264998E-58  mag=     2.0000
  in kB      -5.77692    -5.60096    -8.27618    -0.06095    -1.45838    -0.30598
  largest force 150.0 meV/Å
point 4
DAV:  28    -0.231988983143E+03   -0.69031E-07   -0.52113E-06  7554   0.228E-02
   1 F= -.23198898E+03 E0= -.23198898E+03  d E =-.134575E-16  mag=     2.0000
  in kB      -4.80598    -2.31408    -5.70978    -0.49791    -0.57917     0.51697
  largest force 49.3 meV/Å
point 5
DAV:  16    -0.231988755092E+03   -0.53559E-06   -0.49544E-06  6030   0.234E-02
   1 F= -.23198876E+03 E0= -.23198876E+03  d E =-.517852E-16  mag=     2.0000
  in kB      -4.09209    -0.45121    -4.07105    -0.45956    -0.74253     0.42198
  largest force 41.0 meV/Å
point 6
DAV:  14    -0.231989322583E+03   -0.51636E-06   -0.32341E-07  6132   0.107E-02
   1 F= -.23198932E+03 E0= -.23198932E+03  d E =-.262170E-13  mag=     2.0000
  in kB      -4.41214    -1.33538    -5.02783    -0.47068    -0.61990     0.52147
  largest force 9.8 meV/Å
point 7
DAV:  14    -0.231989063244E+03   -0.30507E-06   -0.42199E-06  6840   0.209E-02
   1 F= -.23198906E+03 E0= -.23198906E+03  d E =-.119233E-11  mag=     2.0000
  in kB      -4.02257    -0.44568    -4.44169    -0.25862    -0.76889     0.42056
  largest force 30.2 meV/Å
point 8
DAV:  16    -0.231989371507E+03   -0.30085E-06   -0.47254E-06  9540   0.227E-02
   1 F= -.23198937E+03 E0= -.23198937E+03  d E =-.255621E-59  mag=     2.0000
  in kB      -4.30143    -1.15215    -4.89273    -0.41669    -0.69603     0.45893
  largest force 13.6 meV/Å
point 9
DAV:  15    -0.231989359078E+03   -0.70075E-07   -0.31322E-06  8187   0.165E-02
   1 F= -.23198936E+03 E0= -.23198936E+03  d E =-.134861E-54  mag=     2.0000
  in kB      -3.64190    -0.53941    -4.34306    -0.32002    -0.77683     0.34766
  largest force 30.4 meV/Å
point 10
DAV:  14    -0.231989240596E+03   -0.51673E-06   -0.21970E-06  6141   0.143E-02
   1 F= -.23198924E+03 E0= -.23198924E+03  d E =-.132045E-51  mag=     2.0000
  in kB      -4.22665    -1.16849    -4.98441    -0.22161    -0.80740     0.25220
  largest force 19.2 meV/Å
point 11
DAV:  14    -0.231989350875E+03   -0.15764E-06   -0.70639E-07  5676   0.172E-02
   1 F= -.23198935E+03 E0= -.23198935E+03  d E =-.102818E-49  mag=     2.0000
  in kB      -4.17026    -1.03028    -4.82844    -0.23545    -0.73365     0.33065
  largest force 12.9 meV/Å
point 12
DAV:  14    -0.231989253908E+03   -0.88750E-06   -0.11610E-06  6783   0.156E-02
   1 F= -.23198925E+03 E0= -.23198925E+03  d E =-.225346E-46  mag=     2.0000
  in kB      -4.37509    -1.27782    -4.99811    -0.29326    -0.81505     0.28043
  largest force 22.4 meV/Å
point 13
DAV:  14    -0.231989383179E+03   -0.38417E-08   -0.61428E-07  6261   0.105E-02
   1 F= -.23198938E+03 E0= -.23198938E+03  d E =-.968253E-47  mag=     2.0000
  in kB      -4.34866    -1.20771    -4.94096    -0.29446    -0.74452     0.36508
  largest force 5.5 meV/Å
point 14
DAV:  14    -0.231989420607E+03   -0.82303E-06   -0.14958E-06  6780   0.145E-02
   1 F= -.23198942E+03 E0= -.23198942E+03  d E =-.861157E-46  mag=     2.0000
  in kB      -4.28649    -1.13171    -4.90546    -0.30096    -0.79574     0.39881
  largest force 7.8 meV/Å
point 15
DAV:  14    -0.231989417541E+03   -0.46462E-06   -0.21091E-06  7392   0.129E-02
   1 F= -.23198942E+03 E0= -.23198942E+03  d E =-.169610E-45  mag=     2.0000
  in kB      -4.24764    -1.12191    -4.84696    -0.35948    -0.76333     0.40067
  largest force 8.0 meV/Å
point 16
DAV:  14    -0.231989417303E+03   -0.45931E-06   -0.23301E-06  6675   0.151E-02
   1 F= -.23198942E+03 E0= -.23198942E+03  d E =-.761676E-46  mag=     2.0000
  in kB      -4.34600    -1.21058    -4.85574    -0.30341    -0.79646     0.35482
  largest force 9.5 meV/Å
point 17
DAV:  15    -0.231989432690E+03   -0.48359E-06   -0.43996E-07  5751   0.113E-02
   1 F= -.23198943E+03 E0= -.23198943E+03  d E =-.798243E-46  mag=     2.0000
  in kB      -4.34640    -1.14658    -4.84583    -0.34610    -0.75164     0.41919
  largest force 10.1 meV/Å
point 18
DAV:  14    -0.231989418560E+03   -0.89576E-06   -0.54364E-06  8049   0.137E-02
   1 F= -.23198942E+03 E0= -.23198942E+03  d E =-.334474E-45  mag=     2.0000
  in kB      -4.25275    -1.12532    -4.87468    -0.38350    -0.77907     0.42391
  largest force 12.3 meV/Å
point 19
DAV:  14    -0.231989390031E+03   -0.32055E-06   -0.12728E-06  6537   0.140E-02
   1 F= -.23198939E+03 E0= -.23198939E+03  d E =-.295376E-45  mag=     2.0000
  in kB      -4.32753    -1.19704    -4.91488    -0.29348    -0.74309     0.36165
  largest force 7.1 meV/Å
point 20
DAV:  14    -0.231989391590E+03   -0.31963E-07   -0.14751E-07  5322   0.671E-03
   1 F= -.23198939E+03 E0= -.23198939E+03  d E =-.312611E-45  mag=     2.0000
  in kB      -4.34487    -1.20871    -4.94198    -0.29160    -0.74960     0.36306
  largest force 6.1 meV/Å
```

The last point's cell, positions and forces are:

```
  volume of cell :      345.86
      direct lattice vectors                 reciprocal lattice vectors
     5.767112700  0.001642200  0.004300800     0.173425290 -0.070176479 -0.011148493
     2.844955800  7.027621800  0.019153100    -0.000011690  0.142405855 -0.038700598
     1.488405600  2.321345600  8.541361700    -0.000087298 -0.000283994  0.117169746

 POSITION                                       TOTAL-FORCE (eV/Angst)
 -----------------------------------------------------------------------------------
      6.13480      4.57054      3.12251         0.001840     -0.000835     -0.001088
      6.15956      1.97442      0.79983        -0.001006     -0.000258      0.001605
      9.02038      8.14005      4.63999        -0.001644     -0.000570     -0.001601
      7.75904      5.66169      4.74529        -0.000465     -0.004179      0.003312
      6.17206      2.56626      7.66110         0.002630      0.000906     -0.001573
      3.23797      1.80481      0.72611         0.002231     -0.000081      0.000685
      5.94994      5.08080      7.23702        -0.003399      0.000400     -0.000538
      4.54353      7.40833      6.94734        -0.001707      0.002782      0.000711
      4.64286      5.82995      4.83381         0.001438      0.001387      0.001207
      1.88871      2.59358      2.76453        -0.000097      0.000868     -0.000364
      4.82024      4.41255      0.89153        -0.002331     -0.001722      0.001051
      7.67654      7.29917      6.89750        -0.000452      0.000376     -0.001097
      4.78782      7.05069      2.16556        -0.002012      0.001895      0.000515
      4.64487      2.58586      2.74137         0.000622     -0.000518      0.001726
      4.63978      3.20461      5.62027         0.000550     -0.002873      0.000199
      3.34761      5.07131      7.00305         0.003436      0.002710     -0.000176
      3.48737      2.54092      7.77505         0.004084     -0.002537      0.003722
      6.14937      8.01066      4.25774        -0.000392      0.001343      0.000376
      7.48409      4.38511      0.88127        -0.001700     -0.003178     -0.004041
      7.40142      7.04132      2.09460        -0.002202      0.001697     -0.002135
      3.26438      1.27888      2.56025        -0.000352     -0.001098     -0.000394
      6.14761      3.46666      1.81168        -0.000462     -0.001406     -0.001868
      4.82188      3.77053      7.23858         0.001831      0.000767     -0.000710
      3.22578      6.63330      5.74260         0.001010      0.002197     -0.000969
      3.26822      6.20406      0.56472        -0.001451      0.001924      0.001445
 -----------------------------------------------------------------------------------
    total drift:                                0.005033      0.000290      0.006697
```

Strain 3 is ε₃ = 1%.

```
the start, in the cell that it came from
   1 F= -.23199512E+03 E0= -.23199512E+03  d E =-.138904E-25  mag=     2.0000
point 1
DAV:  24    -0.231971358082E+03   -0.65877E-06   -0.33285E-06  7968   0.169E-02
   1 F= -.23197136E+03 E0= -.23197136E+03  d E =-.505886E-16  mag=     2.0000
  in kB     -15.16704   -14.66227   -28.72176    -0.22662    -2.01424    -0.14398
  largest force 552.0 meV/Å
point 2
DAV:  23    -0.231991809995E+03   -0.64636E-06   -0.25911E-06  6546   0.179E-02
   1 F= -.23199181E+03 E0= -.23199181E+03  d E =-.184469E-47  mag=     2.0000
  in kB     -10.02694    -8.37187    -9.04913     0.32474    -0.61821    -0.18055
  largest force 36.5 meV/Å
point 3
DAV:  18    -0.231991536491E+03    0.54630E-06   -0.10688E-05 13083   0.371E-02
   1 F= -.23199154E+03 E0= -.23199154E+03  d E =-.680497E-55  mag=     2.0000
  in kB      -8.86178    -7.17742    -8.41321    -0.10237    -0.16367     0.04060
  largest force 47.6 meV/Å
point 4
DAV:  14    -0.231992714585E+03    0.30550E-06   -0.33255E-06  7680   0.219E-02
   1 F= -.23199271E+03 E0= -.23199271E+03  d E =-.846752E-52  mag=     2.0000
  in kB      -9.62203    -8.02278    -9.16059     0.10703    -0.44635     0.05244
  largest force 12.1 meV/Å
point 5
DAV:  14    -0.231992469756E+03    0.26185E-06   -0.25593E-06  6306   0.172E-02
   1 F= -.23199247E+03 E0= -.23199247E+03  d E =-.774572E-49  mag=     2.0000
  in kB      -9.38185    -7.74181    -9.28099     0.00762    -0.44790    -0.09417
  largest force 12.7 meV/Å
point 6
DAV:  14    -0.231992797068E+03   -0.13548E-06   -0.12849E-06  5844   0.152E-02
   1 F= -.23199280E+03 E0= -.23199280E+03  d E =-.465138E-49  mag=     2.0000
  in kB      -9.64020    -8.04275    -9.18623     0.05485    -0.46251     0.02069
  largest force 5.6 meV/Å
point 7
DAV:  14    -0.231992764836E+03   -0.60470E-07   -0.60575E-07  5700   0.126E-02
   1 F= -.23199276E+03 E0= -.23199276E+03  d E =-.692438E-48  mag=     2.0000
  in kB      -9.61598    -8.01107    -9.22594     0.10915    -0.51442    -0.01899
  largest force 9.7 meV/Å
point 8
DAV:  20    -0.231992770027E+03    0.53836E-06   -0.17954E-06  6366   0.194E-02
   1 F= -.23199277E+03 E0= -.23199277E+03  d E =-.817925E-49  mag=     2.0000
  in kB      -9.64495    -8.01682    -9.21131     0.08866    -0.44187     0.02043
  largest force 4.7 meV/Å
point 9
DAV:  14    -0.231992765060E+03   -0.15215E-06   -0.46179E-07  5658   0.111E-02
   1 F= -.23199277E+03 E0= -.23199277E+03  d E =-.100547E-48  mag=     2.0000
  in kB      -9.58300    -7.95859    -9.19478     0.15313    -0.40768    -0.02085
  largest force 7.0 meV/Å
point 10
DAV:  14    -0.231992787468E+03   -0.32103E-06   -0.46843E-07  5592   0.107E-02
   1 F= -.23199279E+03 E0= -.23199279E+03  d E =-.725441E-49  mag=     2.0000
  in kB      -9.61914    -8.06826    -9.20228     0.09892    -0.46077     0.00445
  largest force 10.0 meV/Å
point 11
DAV:  14    -0.231992769789E+03   -0.22124E-06   -0.27843E-07  5664   0.963E-03
   1 F= -.23199277E+03 E0= -.23199277E+03  d E =-.329641E-48  mag=     2.0000
  in kB      -9.59116    -7.95623    -9.16601     0.11319    -0.44796     0.00539
  largest force 7.6 meV/Å
point 12
DAV:  14    -0.231992791026E+03    0.50895E-07   -0.62880E-07  5700   0.135E-02
   1 F= -.23199279E+03 E0= -.23199279E+03  d E =-.835000E-49  mag=     2.0000
  in kB      -9.59088    -7.92558    -9.16950     0.14699    -0.42108    -0.02142
  largest force 8.3 meV/Å
point 13
DAV:  14    -0.231992759331E+03    0.53821E-06   -0.70690E-07  5682   0.139E-02
   1 F= -.23199276E+03 E0= -.23199276E+03  d E =-.174614E-48  mag=     2.0000
  in kB      -9.55914    -8.03819    -9.14723     0.12861    -0.44172    -0.03463
  largest force 9.2 meV/Å
point 14
DAV:  14    -0.231992783840E+03    0.37737E-06   -0.60330E-07  6078   0.997E-03
   1 F= -.23199278E+03 E0= -.23199278E+03  d E =-.372723E-48  mag=     2.0000
  in kB      -9.58672    -8.02101    -9.17686     0.12441    -0.46815    -0.00629
  largest force 5.6 meV/Å
point 15
DAV:  14    -0.231992783936E+03   -0.54875E-07   -0.82255E-08  5304   0.499E-03
   1 F= -.23199278E+03 E0= -.23199278E+03  d E =-.358325E-48  mag=     2.0000
  in kB      -9.58940    -8.02156    -9.17261     0.12312    -0.46935    -0.00718
  largest force 5.6 meV/Å
```

The last point's cell, positions and forces are:

```
  volume of cell :      352.85
      direct lattice vectors                 reciprocal lattice vectors
     5.767112700  0.001658800  0.004343800     0.173425290 -0.069474714 -0.011038112
     2.844955800  7.098607900  0.019344600    -0.000011690  0.140981796 -0.038317423
     1.488405600  2.344793500  8.626775300    -0.000087298 -0.000281154  0.116009650

 POSITION                                       TOTAL-FORCE (eV/Angst)
 -----------------------------------------------------------------------------------
      6.13533      4.59178      3.15371         0.000027     -0.001693      0.000380
      6.15769      2.03263      0.79402        -0.000442     -0.000882      0.000389
      9.02655      8.20407      4.72027        -0.002649      0.001912      0.000081
      7.77035      5.72556      4.80860         0.001604     -0.000653      0.001101
      6.16414      2.59463      7.75641        -0.001360      0.000931     -0.000685
      3.23125      1.82828      0.72256         0.001059      0.000308     -0.000121
      5.94956      5.11539      7.32142         0.000422     -0.001115      0.000313
      4.53703      7.47393      7.03720         0.001236      0.002316      0.000041
      4.66100      5.89870      4.91579         0.000398      0.002716     -0.001118
      1.88311      2.60724      2.76786         0.001053      0.001627     -0.001066
      4.81679      4.46782      0.91592        -0.000310     -0.002015      0.000559
      7.67978      7.35416      6.97185        -0.001533     -0.000915     -0.000695
      4.78102      7.13717      2.15692        -0.000918     -0.000420     -0.000046
      4.64343      2.60309      2.74406         0.001066     -0.001593      0.000406
      4.64226      3.23547      5.70658        -0.001175      0.001132     -0.000319
      3.35556      5.12226      7.07159         0.001090      0.001832      0.002141
      3.47946      2.57835      7.86373        -0.000680      0.001058     -0.000594
      6.15288      8.08399      4.24795        -0.000348     -0.001309     -0.001087
      7.48324      4.44075      0.90731        -0.001766     -0.001853     -0.000430
      7.40044      7.12975      2.07858         0.000313     -0.000181      0.000387
      3.26127      1.29476      2.55302        -0.000500      0.000424     -0.000652
      6.14522      3.50525      1.82487         0.000116      0.000452     -0.001267
      4.81924      3.80695      7.32337         0.000364     -0.000063     -0.000859
      3.23294      6.69233      5.81686         0.003167     -0.004421      0.001325
      3.26628      6.25958      0.56006        -0.000233      0.002407      0.001816
 -----------------------------------------------------------------------------------
    total drift:                                0.000408      0.007377      0.004607
```

Strain 3 reversed is ε₃ = −1%.

```
the start, in the cell that it came from
   1 F= -.23199507E+03 E0= -.23199507E+03  d E =-.966218E-18  mag=     2.0000
point 1
DAV:  25    -0.231969392214E+03   -0.63893E-06   -0.91019E-07  7041   0.122E-02
   1 F= -.23196939E+03 E0= -.23196939E+03  d E =-.260875E-13  mag=     2.0000
  in kB      -0.76207     2.06858    17.15386     0.75050     1.78982     0.72889
  largest force 606.8 meV/Å
point 2
DAV:  25    -0.231990208305E+03    0.96167E-06   -0.33533E-06  6438   0.183E-02
   1 F= -.23199021E+03 E0= -.23199021E+03  d E =-.140395E-13  mag=     2.0000
  in kB      -6.13000    -4.13712    -2.87158     0.32053     0.16853     0.66240
  largest force 71.0 meV/Å
point 3
DAV:  23    -0.231979874102E+03    0.65111E-06   -0.56840E-06  5970   0.239E-02
   1 F= -.23197987E+03 E0= -.23197987E+03  d E =-.331694E-46  mag=     2.0000
  in kB      -7.62130    -7.11268    -6.94705     0.27424    -0.14100     0.23267
  largest force 252.9 meV/Å
point 4
DAV:  22    -0.231990942893E+03   -0.11670E-05   -0.12917E-06  6357   0.162E-02
   1 F= -.23199094E+03 E0= -.23199094E+03  d E =-.324386E-54  mag=     2.0000
  in kB      -6.64324    -5.16861    -3.07036     0.53917    -0.09297     0.69847
  largest force 30.2 meV/Å
point 5
DAV:  19    -0.231991019582E+03   -0.11990E-05   -0.74943E-06  6900   0.200E-02
   1 F= -.23199102E+03 E0= -.23199102E+03  d E =-.104451E-50  mag=     2.0000
  in kB      -6.51069    -4.88906    -3.15041     0.24753     0.16695     0.40144
  largest force 38.2 meV/Å
point 6
DAV:  20    -0.231991680948E+03    0.51070E-06   -0.67110E-06  8592   0.181E-02
   1 F= -.23199168E+03 E0= -.23199168E+03  d E =-.715236E-55  mag=     2.0000
  in kB      -6.41513    -4.74039    -3.31447     0.40393     0.06531     0.59947
  largest force 13.2 meV/Å
point 7
DAV:  16    -0.231991632684E+03   -0.96671E-06   -0.69299E-06  7293   0.173E-02
   1 F= -.23199163E+03 E0= -.23199163E+03  d E =-.911027E-54  mag=     2.0000
  in kB      -6.46942    -4.78518    -3.53386     0.40629     0.11370     0.47301
  largest force 17.1 meV/Å
point 8
DAV:  14    -0.231991745998E+03    0.11787E-06   -0.12329E-06  6024   0.144E-02
   1 F= -.23199175E+03 E0= -.23199175E+03  d E =-.335116E-53  mag=     2.0000
  in kB      -6.54712    -4.86212    -3.43771     0.41412     0.06386     0.54820
  largest force 7.6 meV/Å
point 9
DAV:  15    -0.231991728068E+03   -0.40554E-06   -0.27841E-06  6210   0.147E-02
   1 F= -.23199173E+03 E0= -.23199173E+03  d E =-.292592E-53  mag=     2.0000
  in kB      -6.44163    -4.70702    -3.41565     0.42237     0.15187     0.55077
  largest force 9.3 meV/Å
point 10
DAV:  14    -0.231991770305E+03   -0.59296E-06   -0.32720E-06  7668   0.122E-02
   1 F= -.23199177E+03 E0= -.23199177E+03  d E =-.430207E-53  mag=     2.0000
  in kB      -6.48385    -4.82678    -3.45753     0.38780     0.09864     0.54893
  largest force 5.2 meV/Å
point 11
DAV:  14    -0.231991771452E+03   -0.21682E-08   -0.12404E-07  5286   0.576E-03
   1 F= -.23199177E+03 E0= -.23199177E+03  d E =-.464466E-53  mag=     2.0000
  in kB      -6.50006    -4.84311    -3.46633     0.38785     0.09929     0.54830
  largest force 3.4 meV/Å
```

The last point's cell, positions and forces are:

```
  volume of cell :      345.86
      direct lattice vectors                 reciprocal lattice vectors
     5.767112700  0.001658800  0.004257800     0.173425290 -0.069474714 -0.011261104
     2.844955800  7.098607900  0.018961600    -0.000011690  0.140981797 -0.039091513
     1.488405600  2.344793500  8.455948100    -0.000087298 -0.000281155  0.118353279

 POSITION                                       TOTAL-FORCE (eV/Angst)
 -----------------------------------------------------------------------------------
      6.13210      4.58049      3.13030        -0.000520      0.000845     -0.000618
      6.16080      2.01957      0.78027         0.000472      0.000314     -0.000269
      9.01187      8.21015      4.59490        -0.000660      0.000458      0.000537
      7.75208      5.73284      4.68566         0.000047      0.000137     -0.000684
      6.17394      2.59131      7.57011        -0.000083     -0.000521      0.000399
      3.23899      1.82509      0.70960        -0.000663      0.001503      0.001240
      5.95786      5.10958      7.13846        -0.000250     -0.000304     -0.000464
      4.55027      7.46717      6.88283         0.000297     -0.000020      0.000788
      4.63617      5.89778      4.76035        -0.000042      0.000752      0.000075
      1.89122      2.61571      2.74555         0.000719      0.000375     -0.000324
      4.81760      4.46506      0.89539        -0.000277     -0.000335      0.000315
      7.68420      7.35524      6.85175        -0.000581     -0.000369      0.000266
      4.78786      7.14120      2.14569        -0.000499     -0.000151      0.000004
      4.64155      2.60708      2.71938        -0.000113     -0.000221      0.000075
      4.62984      3.24058      5.53292         0.000798      0.000764     -0.001685
      3.35811      5.11990      6.92684        -0.000023     -0.000275      0.000006
      3.48647      2.57128      7.69002         0.000585      0.000337     -0.000723
      6.14653      8.09817      4.24087         0.000750     -0.003320     -0.000391
      7.48701      4.44084      0.89154         0.000757      0.000097      0.000369
      7.39955      7.13136      2.07313         0.001081     -0.000696      0.000652
      3.26414      1.30015      2.54401        -0.000981      0.001124     -0.000459
      6.14725      3.50184      1.79874         0.000331     -0.000447      0.000902
      4.82496      3.80256      7.15076        -0.000180     -0.000726      0.001777
      3.22520      6.69346      5.68464        -0.000484      0.000220     -0.000560
      3.27027      6.26550      0.56236        -0.000483      0.000459     -0.001227
 -----------------------------------------------------------------------------------
    total drift:                                0.004812      0.001159      0.000061
```

Strain 4 is ε₄ = 1.5%.

```
the start, in the cell that it came from
   1 F= -.23199512E+03 E0= -.23199512E+03  d E =-.104481E-71  mag=     2.0000
point 1
DAV:  18    -0.231974454931E+03   -0.24844E-06   -0.16793E-06  7230   0.158E-02
   1 F= -.23197445E+03 E0= -.23197445E+03  d E =-.738487E-28  mag=     2.0000
  in kB      -8.68320    -6.71857    -9.20022    -0.56637   -12.79316    -0.26700
  largest force 368.6 meV/Å
point 2
DAV:  19    -0.231989674622E+03   -0.12166E-05   -0.28621E-06  7086   0.162E-02
   1 F= -.23198967E+03 E0= -.23198967E+03  d E =-.248452E-19  mag=     2.0000
  in kB      -7.02710    -5.03382    -6.73544    -0.02535    -3.21835    -0.21954
  largest force 32.8 meV/Å
point 3
DAV:  31    -0.231989560446E+03   -0.77597E-06   -0.30300E-06  8697   0.169E-02
   1 F= -.23198956E+03 E0= -.23198956E+03  d E =-.165185E-17  mag=     2.0000
  in kB      -7.30852    -5.86400    -6.60034    -0.18551    -2.95771     0.24762
  largest force 32.9 meV/Å
point 4
DAV:  28    -0.231990133976E+03   -0.34379E-06   -0.85784E-07  5718   0.160E-02
   1 F= -.23199013E+03 E0= -.23199013E+03  d E =-.234357E-11  mag=     2.0000
  in kB      -7.15318    -5.54575    -6.79853    -0.02549    -3.15311    -0.21385
  largest force 7.2 meV/Å
point 5
DAV:  14    -0.231990183995E+03   -0.29265E-06   -0.32530E-06  5709   0.150E-02
   1 F= -.23199018E+03 E0= -.23199018E+03  d E =-.857313E-11  mag=     2.0000
  in kB      -7.24224    -5.64451    -6.89615    -0.11470    -3.11095    -0.07215
  largest force 8.6 meV/Å
point 6
DAV:  14    -0.231990208882E+03    0.10223E-06   -0.97387E-07  5682   0.159E-02
   1 F= -.23199021E+03 E0= -.23199021E+03  d E =-.132320E-59  mag=     2.0000
  in kB      -7.40009    -5.81246    -6.85649    -0.12122    -3.12000    -0.07957
  largest force 7.7 meV/Å
point 7
DAV:  14    -0.231990223063E+03    0.19122E-06   -0.65013E-07  6276   0.120E-02
   1 F= -.23199022E+03 E0= -.23199022E+03  d E =-.382045E-57  mag=     2.0000
  in kB      -7.36064    -5.73754    -6.86711    -0.09920    -3.14439    -0.08268
  largest force 8.6 meV/Å
point 8
DAV:  14    -0.231990211255E+03    0.34179E-06   -0.13007E-06  5700   0.140E-02
   1 F= -.23199021E+03 E0= -.23199021E+03  d E =-.544158E-56  mag=     2.0000
  in kB      -7.26796    -5.66532    -6.88480    -0.05535    -3.18196    -0.16181
  largest force 8.3 meV/Å
point 9
DAV:  14    -0.231990218531E+03   -0.48112E-06   -0.13474E-06  5916   0.139E-02
   1 F= -.23199022E+03 E0= -.23199022E+03  d E =-.125109E-55  mag=     2.0000
  in kB      -7.35951    -5.83636    -6.80008    -0.13199    -3.11529    -0.02890
  largest force 7.7 meV/Å
point 10
DAV:  14    -0.231990217388E+03    0.27461E-06   -0.56907E-07  5688   0.106E-02
   1 F= -.23199022E+03 E0= -.23199022E+03  d E =-.166848E-54  mag=     2.0000
  in kB      -7.29283    -5.70123    -6.84496    -0.06808    -3.12404    -0.10018
  largest force 6.4 meV/Å
point 11
DAV:  14    -0.231990151855E+03   -0.34313E-06   -0.69339E-06  7188   0.178E-02
   1 F= -.23199015E+03 E0= -.23199015E+03  d E =-.170367E-53  mag=     2.0000
  in kB      -7.30413    -5.67854    -6.89679    -0.08622    -3.10275    -0.17804
  largest force 8.8 meV/Å
point 12
DAV:  14    -0.231990220214E+03   -0.34721E-06   -0.24426E-06  6435   0.147E-02
   1 F= -.23199022E+03 E0= -.23199022E+03  d E =-.980791E-54  mag=     2.0000
  in kB      -7.31653    -5.71928    -6.80121    -0.08161    -3.11051    -0.11558
  largest force 6.6 meV/Å
point 13
DAV:  14    -0.231990203007E+03    0.11083E-06   -0.26353E-06  7365   0.150E-02
   1 F= -.23199020E+03 E0= -.23199020E+03  d E =-.181081E-53  mag=     2.0000
  in kB      -7.30732    -5.65636    -6.89857    -0.09251    -3.12157    -0.07766
  largest force 10.1 meV/Å
point 14
DAV:  14    -0.231990195079E+03   -0.47166E-06   -0.90009E-07  5790   0.148E-02
   1 F= -.23199020E+03 E0= -.23199020E+03  d E =-.149904E-53  mag=     2.0000
  in kB      -7.24037    -5.64074    -6.91080    -0.05654    -3.11650    -0.12355
  largest force 9.1 meV/Å
point 15
DAV:  14    -0.231990217913E+03   -0.10079E-05   -0.12014E-06  5667   0.131E-02
   1 F= -.23199022E+03 E0= -.23199022E+03  d E =-.118224E-53  mag=     2.0000
  in kB      -7.33531    -5.75238    -6.85235    -0.09858    -3.09288    -0.11921
  largest force 3.6 meV/Å
point 16
DAV:  14    -0.231990217004E+03   -0.66389E-07   -0.12288E-07  5268   0.615E-03
   1 F= -.23199022E+03 E0= -.23199022E+03  d E =-.134243E-53  mag=     2.0000
  in kB      -7.34686    -5.76071    -6.86417    -0.09650    -3.09471    -0.12108
  largest force 2.3 meV/Å
```

The last point's cell, positions and forces are:

```
  volume of cell :      349.33
      direct lattice vectors                 reciprocal lattice vectors
     5.767112700  0.001691100  0.004313200     0.173425290 -0.069395005 -0.010628031
     2.844955800  7.098751500  0.072392700    -0.000011691  0.141280000 -0.039760197
     1.488405600  2.408853700  8.558947700    -0.000087297 -0.001159994  0.117178446

 POSITION                                       TOTAL-FORCE (eV/Angst)
 -----------------------------------------------------------------------------------
      6.13711      4.57846      3.17899        -0.000519      0.000046      0.001258
      6.15966      2.03440      0.80352         0.000121      0.000641     -0.000638
      9.01958      8.27265      4.71310        -0.000155     -0.001818     -0.001184
      7.75661      5.79344      4.79906        -0.000169     -0.001502     -0.000720
      6.17381      2.65787      7.67948         0.001133      0.001329     -0.000303
      3.24001      1.82513      0.72477         0.000486      0.000156     -0.000308
      5.95541      5.17761      7.25927        -0.000341     -0.000325     -0.000511
      4.53863      7.53385      7.01557        -0.000216     -0.000292      0.000799
      4.64041      5.95601      4.88565         0.000893      0.000225      0.000552
      1.89365      2.61081      2.76772        -0.000690     -0.000657      0.000150
      4.81642      4.46954      0.93892         0.000263      0.000437     -0.000333
      7.67835      7.41803      6.96354        -0.000787     -0.000261      0.000280
      4.78338      7.13891      2.20851        -0.000139      0.000126     -0.000141
      4.64279      2.60149      2.74754        -0.000497      0.000728     -0.000260
      4.63061      3.30397      5.64567         0.000278      0.000163     -0.000932
      3.35513      5.18243      7.04581        -0.001592     -0.001348     -0.000491
      3.48930      2.63534      7.80341         0.000847      0.000325      0.000509
      6.15372      8.09823      4.30673        -0.000849      0.000736     -0.000114
      7.48175      4.44656      0.92854         0.000714      0.000501      0.001284
      7.40121      7.12706      2.13388        -0.000052      0.000541     -0.000154
      3.26398      1.29286      2.55572         0.001226      0.001225     -0.000406
      6.14657      3.50357      1.83988         0.000080      0.000080     -0.000405
      4.82418      3.86964      7.26237        -0.000134     -0.000148      0.000977
      3.22610      6.75678      5.80306        -0.001222     -0.001792      0.000667
      3.26747      6.26219      0.61095         0.001321      0.000883      0.000425
 -----------------------------------------------------------------------------------
    total drift:                                0.000614      0.004584      0.009031
```

Strain 4 reversed is ε₄ = −1.5%.

```
the start, in the cell that it came from
   1 F= -.23199501E+03 E0= -.23199501E+03  d E =-.101481E-54  mag=     2.0000
point 1
DAV:  19    -0.231975408844E+03    0.80858E-06   -0.14600E-06  6636   0.121E-02
   1 F= -.23197541E+03 E0= -.23197541E+03  d E =-.490796E-14  mag=     2.0000
  in kB      -7.34040    -5.95228    -3.44975     1.03471    12.49573     0.83596
  largest force 397.7 meV/Å
point 2
DAV:  19    -0.231989800771E+03    0.21399E-06   -0.25650E-06  7815   0.162E-02
   1 F= -.23198980E+03 E0= -.23198980E+03  d E =-.100268E-16  mag=     2.0000
  in kB      -9.43849    -8.40616    -5.81946     0.43518     2.44633     0.70066
  largest force 44.6 meV/Å
point 3
DAV:  19    -0.231988580920E+03    0.40427E-06   -0.86397E-06  9195   0.225E-02
   1 F= -.23198858E+03 E0= -.23198858E+03  d E =-.741553E-60  mag=     2.0000
  in kB      -8.25660    -5.85344    -6.73640     0.59742     1.82775     0.27230
  largest force 102.9 meV/Å
point 4
DAV:  19    -0.231991204624E+03   -0.18771E-06   -0.12308E-06  5871   0.141E-02
   1 F= -.23199120E+03 E0= -.23199120E+03  d E =-.110022E-56  mag=     2.0000
  in kB      -9.13929    -7.47686    -6.08941     0.42197     2.73153     0.74008
  largest force 18.3 meV/Å
point 5
DAV:  16    -0.231991166046E+03   -0.11013E-05   -0.40525E-06  7410   0.178E-02
   1 F= -.23199117E+03 E0= -.23199117E+03  d E =-.667232E-53  mag=     2.0000
  in kB      -8.72656    -7.21019    -5.85342     0.51496     2.81408     0.55798
  largest force 20.8 meV/Å
point 6
DAV:  15    -0.231991390629E+03   -0.96092E-06   -0.31083E-06  7146   0.166E-02
   1 F= -.23199139E+03 E0= -.23199139E+03  d E =-.135871E-53  mag=     2.0000
  in kB      -8.81294    -7.16965    -6.03934     0.52119     2.76762     0.64505
  largest force 4.0 meV/Å
point 7
DAV:  15    -0.231991383901E+03   -0.60952E-06   -0.10182E-06  6009   0.138E-02
   1 F= -.23199138E+03 E0= -.23199138E+03  d E =-.122850E-52  mag=     2.0000
  in kB      -8.88772    -7.33146    -6.01475     0.49241     2.79293     0.63762
  largest force 8.2 meV/Å
point 8
DAV:  14    -0.231991392038E+03   -0.12065E-06   -0.75904E-07  6441   0.122E-02
   1 F= -.23199139E+03 E0= -.23199139E+03  d E =-.166117E-52  mag=     2.0000
  in kB      -8.85145    -7.27233    -6.02535     0.48263     2.81564     0.66250
  largest force 5.9 meV/Å
point 9
DAV:  14    -0.231991404251E+03   -0.22230E-06   -0.68458E-07  6174   0.132E-02
   1 F= -.23199140E+03 E0= -.23199140E+03  d E =-.103521E-51  mag=     2.0000
  in kB      -8.88207    -7.26521    -6.04752     0.53249     2.71302     0.60994
  largest force 4.5 meV/Å
point 10
DAV:  14    -0.231991406182E+03   -0.72287E-07   -0.12499E-07  5412   0.588E-03
   1 F= -.23199141E+03 E0= -.23199141E+03  d E =-.242664E-51  mag=     2.0000
  in kB      -8.91043    -7.28906    -6.05584     0.53023     2.71430     0.61522
  largest force 3.8 meV/Å
```

The last point's cell, positions and forces are:

```
  volume of cell :      349.33
      direct lattice vectors                 reciprocal lattice vectors
     5.767112700  0.001626500  0.004288400     0.173425289 -0.069562240 -0.011670210
     2.844955800  7.098464300 -0.034086500    -0.000011689  0.140699455 -0.037645352
     1.488405600  2.280733300  8.523775700    -0.000087299  0.000597653  0.117174229

 POSITION                                       TOTAL-FORCE (eV/Angst)
 -----------------------------------------------------------------------------------
      6.13075      4.59692      3.10052         0.001838     -0.001950      0.001075
      6.15862      2.01586      0.77112         0.000055      0.000808     -0.000279
      9.01407      8.14224      4.60224         0.000076      0.000474      0.000724
      7.76590      5.66124      4.70013         0.000737      0.000985     -0.000960
      6.16009      2.52289      7.64772        -0.000019     -0.000143     -0.000609
      3.23305      1.82681      0.70795        -0.000530      0.000323     -0.000179
      5.95711      5.04248      7.19947        -0.002136      0.002924      0.001005
      4.55084      7.40968      6.90206         0.000108      0.000381      0.000067
      4.65546      5.84293      4.78727        -0.000923     -0.000313     -0.000318
      1.88255      2.61427      2.74332        -0.000583     -0.000148      0.000001
      4.81583      4.46060      0.87114         0.000130     -0.000242      0.000730
      7.68531      7.29019      6.86125         0.000386      0.000765     -0.000095
      4.78601      7.14000      2.09432        -0.000188      0.000120      0.001003
      4.64454      2.60765      2.71776        -0.000675      0.000315      0.000345
      4.63850      3.17477      5.59300         0.002825     -0.000230      0.000374
      3.36345      5.06353      6.95602         0.000092     -0.001029     -0.001148
      3.47346      2.51669      7.74952         0.001885      0.000129     -0.000787
      6.14335      8.08697      4.18369         0.001715     -0.001882     -0.000826
      7.48691      4.43475      0.86643        -0.001039     -0.001450      0.000025
      7.40017      7.13326      2.02226        -0.000178     -0.000536     -0.000287
      3.26232      1.30228      2.54242         0.000120     -0.000281      0.001188
      6.14599      3.50303      1.78219        -0.000909      0.000389     -0.001350
      4.82028      3.73919      7.21191        -0.002020     -0.001975     -0.000057
      3.23227      6.62990      5.69899        -0.000072      0.001153      0.000221
      3.26900      6.26285      0.51221        -0.000696      0.001414      0.000136
 -----------------------------------------------------------------------------------
    total drift:                               -0.000359      0.004636      0.005369
```

Strain 5 is ε₅ = 1.5%.

```
the start, in the cell that it came from
   1 F= -.23199513E+03 E0= -.23199513E+03  d E =-.278214E-32  mag=     2.0000
point 1
DAV:  18    -0.231978206755E+03    0.97385E-06   -0.31966E-06  8220   0.174E-02
   1 F= -.23197821E+03 E0= -.23197821E+03  d E =-.203794E-15  mag=     2.0000
  in kB      -7.16756    -6.91002    -7.10901    -0.25393    -0.68602   -10.68003
  largest force 317.3 meV/Å
point 2
DAV:  27    -0.231986823180E+03   -0.85922E-06   -0.72087E-07  5826   0.123E-02
   1 F= -.23198682E+03 E0= -.23198682E+03  d E =-.918089E-16  mag=     2.0000
  in kB      -9.29755    -7.74428    -7.06454    -0.85992    -0.53920    -1.11607
  largest force 90.0 meV/Å
point 3
DAV:  30    -0.231982316429E+03   -0.59877E-07   -0.12202E-06  6501   0.122E-02
   1 F= -.23198232E+03 E0= -.23198232E+03  d E =-.314799E-41  mag=     2.0000
  in kB      -8.30272    -5.10750    -7.66397     0.84431    -0.39509     1.06739
  largest force 144.0 meV/Å
point 4
DAV:  24    -0.231990856808E+03    0.60422E-06   -0.37810E-06  6717   0.181E-02
   1 F= -.23199086E+03 E0= -.23199086E+03  d E =-.940182E-11  mag=     2.0000
  in kB      -9.31101    -7.32622    -6.67718    -0.37561    -0.68500    -1.61267
  largest force 32.0 meV/Å
point 5
DAV:  21    -0.231991784079E+03   -0.95478E-06   -0.78757E-06  8166   0.254E-02
   1 F= -.23199178E+03 E0= -.23199178E+03  d E =-.225755E-55  mag=     2.0000
  in kB      -8.76934    -6.36798    -6.89600     0.09353    -0.47570    -2.01769
  largest force 30.5 meV/Å
point 6
DAV:  15    -0.231992020315E+03    0.19096E-06   -0.64483E-06  6384   0.248E-02
   1 F= -.23199202E+03 E0= -.23199202E+03  d E =-.486079E-56  mag=     2.0000
  in kB      -8.79652    -6.64802    -7.09099     0.11132    -0.55144    -2.09941
  largest force 22.0 meV/Å
point 7
DAV:  14    -0.231992143552E+03   -0.37568E-06   -0.82655E-06  6429   0.246E-02
   1 F= -.23199214E+03 E0= -.23199214E+03  d E =-.142283E-59  mag=     2.0000
  in kB      -9.14746    -7.15048    -6.82506    -0.04836    -0.51682    -2.07519
  largest force 18.3 meV/Å
point 8
DAV:  16    -0.231992318211E+03   -0.26542E-06   -0.18747E-06  7332   0.149E-02
   1 F= -.23199232E+03 E0= -.23199232E+03  d E =-.750167E-57  mag=     2.0000
  in kB      -8.87117    -6.66214    -6.95695     0.07147    -0.50898    -2.07519
  largest force 8.7 meV/Å
point 9
DAV:  14    -0.231992294534E+03   -0.93706E-06   -0.38739E-06  7080   0.170E-02
   1 F= -.23199229E+03 E0= -.23199229E+03  d E =-.134679E-56  mag=     2.0000
  in kB      -8.91663    -6.79376    -6.82297     0.05036    -0.58867    -2.06599
  largest force 10.2 meV/Å
point 10
DAV:  14    -0.231992313161E+03   -0.25174E-06   -0.32189E-06  6798   0.127E-02
   1 F= -.23199231E+03 E0= -.23199231E+03  d E =-.202425E-57  mag=     2.0000
  in kB      -8.92999    -6.77420    -6.87597     0.00956    -0.54466    -2.08621
  largest force 7.7 meV/Å
point 11
DAV:  14    -0.231992313509E+03   -0.31116E-06   -0.22584E-06  6036   0.160E-02
   1 F= -.23199231E+03 E0= -.23199231E+03  d E =-.313052E-57  mag=     2.0000
  in kB      -8.91553    -6.79007    -6.86694     0.01541    -0.53354    -2.06413
  largest force 8.7 meV/Å
point 12
DAV:  14    -0.231992290353E+03   -0.54605E-06   -0.37213E-06  6336   0.186E-02
   1 F= -.23199229E+03 E0= -.23199229E+03  d E =-.374444E-56  mag=     2.0000
  in kB      -8.78816    -6.58077    -6.92660     0.09406    -0.55776    -2.09098
  largest force 7.8 meV/Å
point 13
DAV:  14    -0.231992310733E+03   -0.38694E-07   -0.20657E-06  7107   0.133E-02
   1 F= -.23199231E+03 E0= -.23199231E+03  d E =-.234779E-57  mag=     2.0000
  in kB      -8.92896    -6.83339    -6.84574     0.00532    -0.56936    -2.08231
  largest force 5.4 meV/Å
point 14
DAV:  14    -0.231992320053E+03    0.18004E-07   -0.11256E-06  6642   0.116E-02
   1 F= -.23199232E+03 E0= -.23199232E+03  d E =-.406185E-57  mag=     2.0000
  in kB      -8.89659    -6.72223    -6.87087     0.01978    -0.53637    -2.07241
  largest force 5.5 meV/Å
point 15
DAV:  14    -0.231992320159E+03   -0.13362E-07   -0.93397E-08  5304   0.535E-03
   1 F= -.23199232E+03 E0= -.23199232E+03  d E =-.420676E-57  mag=     2.0000
  in kB      -8.90756    -6.73084    -6.89305     0.02388    -0.53885    -2.07306
  largest force 3.2 meV/Å
```

The last point's cell, positions and forces are:

```
  volume of cell :      349.33
      direct lattice vectors                 reciprocal lattice vectors
     5.767145000  0.001658800  0.047554100     0.173518663 -0.069474713 -0.012449883
     2.845099400  7.098607900  0.040490300     0.000278580  0.140981797 -0.038702687
     1.552465800  2.344793500  8.552524700    -0.000966124 -0.000281155  0.117176993

 POSITION                                       TOTAL-FORCE (eV/Angst)
 -----------------------------------------------------------------------------------
      6.15036      4.58386      3.19080         0.000184      0.002442     -0.001677
      6.16708      2.02834      0.83071        -0.000073     -0.000560     -0.000079
      9.03854      8.19346      4.72165         0.000696     -0.000153      0.001030
      7.79380      5.71560      4.83974         0.001123      0.001744     -0.000392
      6.25028      2.60594      7.70192         0.002498      0.000762      0.000851
      3.24636      1.82802      0.73893        -0.000394     -0.000095      0.000026
      6.02262      5.12924      7.27169        -0.001100      0.000384     -0.002329
      4.59511      7.47647      6.97613         0.000029     -0.000258      0.001141
      4.68501      5.89494      4.86014        -0.000152     -0.000704     -0.000178
      1.88475      2.60457      2.76799         0.000262     -0.000578      0.000071
      4.82396      4.47056      0.95272        -0.000421      0.000352     -0.000002
      7.73601      7.35436      6.99719         0.000458     -0.000275      0.000203
      4.78589      7.13812      2.18016         0.000471      0.000294      0.000163
      4.64146      2.60449      2.76746        -0.000391     -0.001017      0.000356
      4.72199      3.24801      5.65303         0.000917     -0.000110     -0.001183
      3.42421      5.12066      7.03331        -0.000998     -0.001606     -0.002074
      3.56269      2.57777      7.80147         0.001025     -0.000678      0.000830
      6.15431      8.08972      4.28740         0.001179      0.001315      0.000188
      7.49427      4.43615      0.94954         0.000894      0.000759      0.000991
      7.40278      7.12648      2.12467         0.000024     -0.000306     -0.000414
      3.26148      1.29372      2.56968        -0.000103      0.001000      0.000574
      6.14938      3.50279      1.85920        -0.000609     -0.002095     -0.000210
      4.90060      3.81327      7.27130        -0.001547      0.000412      0.002788
      3.27120      6.68712      5.78233        -0.001307     -0.000222     -0.001716
      3.27462      6.26024      0.57421        -0.002664     -0.000805      0.001041
 -----------------------------------------------------------------------------------
    total drift:                                0.001184      0.000516      0.013294
```

Strain 5 reversed is ε₅ = −1.5%.

```
the start, in the cell that it came from
   1 F= -.23199513E+03 E0= -.23199513E+03  d E =-.413103E-21  mag=     2.0000
point 1
DAV:  18    -0.231976717493E+03   -0.10898E-05   -0.35408E-06  8481   0.175E-02
   1 F= -.23197672E+03 E0= -.23197672E+03  d E =-.218240E-54  mag=     2.0000
  in kB      -8.77298    -5.88652    -5.72480     0.70431     0.42968    11.17547
  largest force 296.5 meV/Å
point 2
DAV:  22    -0.231987103975E+03    0.11881E-06   -0.23798E-06  5694   0.160E-02
   1 F= -.23198710E+03 E0= -.23198710E+03  d E =-.452326E-42  mag=     2.0000
  in kB      -7.38424    -5.54994    -6.64106     0.84215    -0.05682     1.94383
  largest force 82.7 meV/Å
point 3
DAV:  25    -0.231979629822E+03   -0.62204E-06   -0.20099E-06  6909   0.175E-02
   1 F= -.23197963E+03 E0= -.23197963E+03  d E =-.153723E-12  mag=     2.0000
  in kB      -8.00815    -8.04132    -5.38030    -0.47007     0.35741    -0.26101
  largest force 148.9 meV/Å
point 4
DAV:  24    -0.231990339429E+03   -0.41705E-06   -0.36062E-06  6603   0.176E-02
   1 F= -.23199034E+03 E0= -.23199034E+03  d E =-.315798E-46  mag=     2.0000
  in kB      -7.07240    -5.64022    -6.05830     0.61791     0.24452     2.59803
  largest force 20.2 meV/Å
point 5
DAV:  17    -0.231990630068E+03   -0.65665E-06   -0.79937E-06  8490   0.207E-02
   1 F= -.23199063E+03 E0= -.23199063E+03  d E =-.127848E-45  mag=     2.0000
  in kB      -7.53247    -6.50602    -5.87968     0.31819     0.18721     2.63376
  largest force 20.9 meV/Å
point 6
DAV:  14    -0.231990770898E+03   -0.71952E-06   -0.36332E-06  6015   0.173E-02
   1 F= -.23199077E+03 E0= -.23199077E+03  d E =-.592503E-46  mag=     2.0000
  in kB      -7.38127    -6.22737    -6.10437     0.45757     0.15459     2.55236
  largest force 6.5 meV/Å
point 7
DAV:  15    -0.231990788731E+03   -0.93646E-06   -0.84753E-06  8238   0.177E-02
   1 F= -.23199079E+03 E0= -.23199079E+03  d E =-.260268E-45  mag=     2.0000
  in kB      -7.24142    -6.17495    -6.03521     0.44722     0.16097     2.57995
  largest force 9.6 meV/Å
point 8
DAV:  14    -0.231990839858E+03    0.18505E-06   -0.23259E-06  7647   0.146E-02
   1 F= -.23199084E+03 E0= -.23199084E+03  d E =-.177864E-45  mag=     2.0000
  in kB      -7.31503    -6.26228    -6.06038     0.41719     0.14374     2.56628
  largest force 6.6 meV/Å
point 9
DAV:  14    -0.231990797106E+03   -0.25594E-06   -0.20107E-06  8007   0.121E-02
   1 F= -.23199080E+03 E0= -.23199080E+03  d E =-.289084E-45  mag=     2.0000
  in kB      -7.28199    -6.16943    -6.06075     0.41475     0.17976     2.60848
  largest force 5.1 meV/Å
point 10
DAV:  14    -0.231990821853E+03    0.17269E-06   -0.14313E-06  6159   0.135E-02
   1 F= -.23199082E+03 E0= -.23199082E+03  d E =-.734110E-45  mag=     2.0000
  in kB      -7.24544    -6.17166    -6.03954     0.47394     0.16809     2.60164
  largest force 10.5 meV/Å
point 11
DAV:  14    -0.231990842510E+03   -0.11221E-06   -0.67696E-07  5694   0.118E-02
   1 F= -.23199084E+03 E0= -.23199084E+03  d E =-.533607E-45  mag=     2.0000
  in kB      -7.25352    -6.21274    -6.05151     0.42516     0.18838     2.57310
  largest force 5.6 meV/Å
point 12
DAV:  14    -0.231990808499E+03   -0.50823E-06   -0.37719E-06  5946   0.148E-02
   1 F= -.23199081E+03 E0= -.23199081E+03  d E =-.313100E-45  mag=     2.0000
  in kB      -7.27469    -6.22763    -6.07495     0.45692     0.12961     2.59684
  largest force 8.3 meV/Å
point 13
DAV:  14    -0.231990835286E+03   -0.82095E-07   -0.23716E-06  7455   0.116E-02
   1 F= -.23199084E+03 E0= -.23199084E+03  d E =-.687050E-45  mag=     2.0000
  in kB      -7.26147    -6.16411    -6.05415     0.45638     0.16084     2.58632
  largest force 7.2 meV/Å
point 14
DAV:  14    -0.231990849716E+03   -0.45780E-06   -0.63751E-07  5832   0.999E-03
   1 F= -.23199085E+03 E0= -.23199085E+03  d E =-.452472E-45  mag=     2.0000
  in kB      -7.23933    -6.19888    -6.04807     0.43670     0.18936     2.57770
  largest force 4.0 meV/Å
point 15
DAV:  14    -0.231990850424E+03   -0.25710E-07   -0.96888E-08  5298   0.488E-03
   1 F= -.23199085E+03 E0= -.23199085E+03  d E =-.471246E-45  mag=     2.0000
  in kB      -7.23963    -6.19680    -6.06224     0.44034     0.18343     2.57456
  largest force 2.9 meV/Å
```

The last point's cell, positions and forces are:

```
  volume of cell :      349.33
      direct lattice vectors                 reciprocal lattice vectors
     5.767080400  0.001658800 -0.038952500     0.173351429 -0.069474716 -0.009848358
     2.844812200  7.098607900 -0.002184100    -0.000301961  0.140981796 -0.038702862
     1.424345400  2.344793500  8.530198700     0.000791519 -0.000281154  0.117175682

 POSITION                                       TOTAL-FORCE (eV/Angst)
 -----------------------------------------------------------------------------------
      6.11726      4.58664      3.09417        -0.000589      0.002460     -0.001320
      6.14972      2.02259      0.74455         0.000316      0.000369      0.000695
      8.99978      8.22181      4.59123         0.001084      0.000467      0.000305
      7.73950      5.73957      4.64800         0.000235      0.001992      0.000180
      6.08272      2.57604      7.62672        -0.000974     -0.001097      0.001028
      3.22189      1.82322      0.69440        -0.000355      0.000977      0.000267
      5.88528      5.09301      7.19267        -0.000235     -0.001432      0.000146
      4.49248      7.46764      6.94392         0.000137     -0.000921     -0.000499
      4.62048      5.90688      4.81647        -0.000359     -0.000198      0.000064
      1.88870      2.61824      2.74464         0.000367      0.000196      0.000308
      4.80858      4.46273      0.85985        -0.000169     -0.000321     -0.000336
      7.62760      7.35251      6.82074        -0.000108     -0.000266     -0.000119
      4.78143      7.13959      2.12551         0.000378      0.000521     -0.000215
      4.64239      2.60568      2.69665        -0.000412     -0.000366      0.000120
      4.55076      3.23114      5.58557        -0.000065     -0.001305      0.000108
      3.29207      5.12415      6.96428         0.000178     -0.000566     -0.000699
      3.39873      2.57337      7.75046        -0.000176      0.001105     -0.000663
      6.14669      8.09411      4.20314        -0.000017     -0.001174     -0.000261
      7.47341      4.44493      0.84732         0.000922      0.000575     -0.000393
      7.39610      7.13384      2.02957        -0.000244      0.000148      0.000460
      3.26261      1.30101      2.52886        -0.000476      0.000630     -0.000122
      6.14155      3.50420      1.76418        -0.000137     -0.000774      0.002600
      4.74190      3.79554      7.20368         0.000510      0.001024     -0.001606
      3.19103      6.69975      5.71667         0.001233      0.000289      0.000074
      3.26027      6.26572      0.55000        -0.001045     -0.002334     -0.000122
 -----------------------------------------------------------------------------------
    total drift:                               -0.000491      0.002820      0.008312
```

Strain 6 is ε₆ = 1.5%.

```
the start, in the cell that it came from
   1 F= -.23199512E+03 E0= -.23199512E+03  d E =-.463944E-57  mag=     2.0000
point 1
DAV:  18    -0.231969617585E+03    0.15560E-06   -0.50613E-06  6924   0.181E-02
   1 F= -.23196962E+03 E0= -.23196962E+03  d E =-.581104E-15  mag=     2.0000
  in kB      -8.09047    -6.85104    -7.10812   -15.92042    -0.98988    -0.23609
  largest force 325.4 meV/Å
point 2
DAV:  20    -0.231980810774E+03   -0.51892E-06   -0.85458E-06  8733   0.208E-02
   1 F= -.23198081E+03 E0= -.23198081E+03  d E =-.117628E-55  mag=     2.0000
  in kB      -7.65617    -4.66222    -7.41734    -4.74776    -1.18764    -0.65858
  largest force 95.1 meV/Å
point 3
DAV:  30    -0.231970239449E+03    0.11612E-06   -0.93727E-07  6600   0.124E-02
   1 F= -.23197024E+03 E0= -.23197024E+03  d E =-.955020E-11  mag=     2.0000
  in kB      -9.21476    -6.82602    -5.29168    -1.51462     0.46376     1.29285
  largest force 251.4 meV/Å
point 4
DAV:  21    -0.231985831754E+03   -0.95542E-06   -0.40032E-06  6312   0.163E-02
   1 F= -.23198583E+03 E0= -.23198583E+03  d E =-.150084E-55  mag=     2.0000
  in kB      -7.81030    -5.15357    -6.65195    -5.70160    -0.45203     0.11196
  largest force 22.5 meV/Å
point 5
DAV:  14    -0.231986044497E+03   -0.47360E-06   -0.19090E-06  6528   0.194E-02
   1 F= -.23198604E+03 E0= -.23198604E+03  d E =-.888670E-59  mag=     2.0000
  in kB      -8.33944    -5.77747    -6.68112    -5.83133    -0.48198     0.13764
  largest force 8.5 meV/Å
point 6
DAV:  14    -0.231985715523E+03   -0.20207E-06   -0.54079E-06  8124   0.182E-02
   1 F= -.23198572E+03 E0= -.23198572E+03  d E =-.172040E-59  mag=     2.0000
  in kB      -8.58350    -6.15569    -6.71980    -5.84125    -0.49069     0.11423
  largest force 20.7 meV/Å
point 7
DAV:  14    -0.231986107050E+03   -0.12248E-06   -0.17529E-06  6564   0.166E-02
   1 F= -.23198611E+03 E0= -.23198611E+03  d E =-.281477E-57  mag=     2.0000
  in kB      -8.28995    -5.76982    -6.68572    -5.76504    -0.49452     0.11486
  largest force 9.0 meV/Å
point 8
DAV:  14    -0.231986151129E+03    0.21755E-06   -0.66833E-07  6576   0.113E-02
   1 F= -.23198615E+03 E0= -.23198615E+03  d E =-.922019E-56  mag=     2.0000
  in kB      -8.14622    -5.70318    -6.79329    -5.71977    -0.51445     0.09316
  largest force 8.6 meV/Å
point 9
DAV:  14    -0.231986152391E+03   -0.94774E-06   -0.92770E-07  6588   0.118E-02
   1 F= -.23198615E+03 E0= -.23198615E+03  d E =-.451124E-55  mag=     2.0000
  in kB      -8.15060    -5.67855    -6.69330    -5.76569    -0.47248     0.07571
  largest force 5.9 meV/Å
point 10
DAV:  14    -0.231986146758E+03   -0.28294E-06   -0.10916E-06  6579   0.104E-02
   1 F= -.23198615E+03 E0= -.23198615E+03  d E =-.170186E-54  mag=     2.0000
  in kB      -8.12433    -5.63050    -6.63652    -5.79560    -0.48713     0.11497
  largest force 7.1 meV/Å
point 11
DAV:  14    -0.231986184634E+03   -0.13095E-06   -0.89059E-07  6654   0.117E-02
   1 F= -.23198618E+03 E0= -.23198618E+03  d E =-.726984E-54  mag=     2.0000
  in kB      -8.08370    -5.63957    -6.72622    -5.75030    -0.52866     0.08596
  largest force 5.5 meV/Å
point 12
DAV:  14    -0.231986163833E+03    0.64992E-07   -0.49434E-07  5997   0.119E-02
   1 F= -.23198616E+03 E0= -.23198616E+03  d E =-.287638E-53  mag=     2.0000
  in kB      -8.01384    -5.53217    -6.77192    -5.69933    -0.44385     0.08201
  largest force 6.6 meV/Å
point 13
DAV:  14    -0.231986172534E+03    0.40836E-07   -0.68214E-07  6324   0.105E-02
   1 F= -.23198617E+03 E0= -.23198617E+03  d E =-.164521E-52  mag=     2.0000
  in kB      -8.10212    -5.63427    -6.66801    -5.76351    -0.51297     0.08625
  largest force 6.2 meV/Å
point 14
DAV:  14    -0.231986159014E+03   -0.31132E-06   -0.23012E-06  5688   0.146E-02
   1 F= -.23198616E+03 E0= -.23198616E+03  d E =-.391207E-52  mag=     2.0000
  in kB      -8.02891    -5.53731    -6.73667    -5.77655    -0.48070     0.08091
  largest force 8.1 meV/Å
point 15
DAV:  14    -0.231986176971E+03    0.50749E-06   -0.11618E-06  5718   0.136E-02
   1 F= -.23198618E+03 E0= -.23198618E+03  d E =-.116850E-51  mag=     2.0000
  in kB      -8.02520    -5.57206    -6.77761    -5.71082    -0.46961     0.08478
  largest force 4.6 meV/Å
point 16
DAV:  14    -0.231986143461E+03   -0.73500E-06   -0.67445E-07  5709   0.123E-02
   1 F= -.23198614E+03 E0= -.23198614E+03  d E =-.143922E-51  mag=     2.0000
  in kB      -8.01841    -5.64331    -6.74235    -5.73063    -0.49765     0.11947
  largest force 9.3 meV/Å
point 17
DAV:  14    -0.231986184777E+03   -0.58127E-06   -0.70082E-07  5670   0.115E-02
   1 F= -.23198618E+03 E0= -.23198618E+03  d E =-.166169E-50  mag=     2.0000
  in kB      -7.98797    -5.55894    -6.71040    -5.72693    -0.50321     0.05838
  largest force 5.4 meV/Å
point 18
DAV:  14    -0.231986185302E+03   -0.41036E-08   -0.10292E-07  5250   0.546E-03
   1 F= -.23198619E+03 E0= -.23198619E+03  d E =-.381469E-50  mag=     2.0000
  in kB      -8.00321    -5.57210    -6.73010    -5.72773    -0.50141     0.05785
  largest force 3.4 meV/Å
```

The last point's cell, positions and forces are:

```
  volume of cell :      349.33
      direct lattice vectors                 reciprocal lattice vectors
     5.767125100  0.044912100  0.004300800     0.173956136 -0.070779386 -0.011148495
     2.898195400  7.119945100  0.019153100    -0.001069112  0.140989814 -0.038700597
     1.505991600  2.355956500  8.541361700    -0.000085194 -0.000280515  0.117169746

 POSITION                                       TOTAL-FORCE (eV/Angst)
 -----------------------------------------------------------------------------------
      6.13729      4.62892      3.14453         0.000571      0.001853     -0.002029
      6.18738      2.06958      0.78940        -0.000041     -0.000323      0.000113
      9.07615      8.28507      4.65328         0.000836      0.000313      0.000755
      7.82301      5.80028      4.72667        -0.000683      0.001068     -0.000250
      6.17907      2.62273      7.66830        -0.000783     -0.000565     -0.000315
      3.24896      1.84763      0.71834         0.000366      0.000263      0.000585
      5.98091      5.13790      7.22940        -0.000692     -0.000566     -0.000321
      4.58296      7.49883      6.96659        -0.001866     -0.000033     -0.001401
      4.70539      5.93717      4.84747         0.001114     -0.000836      0.000140
      1.90608      2.62467      2.76962         0.000108     -0.000204     -0.000275
      4.85197      4.49006      0.88727        -0.000134      0.000279     -0.000692
      7.71382      7.42724      6.89293         0.001286     -0.000632     -0.000156
      4.86780      7.17550      2.14185         0.000657      0.000537      0.000529
      4.65997      2.63668      2.72254        -0.000710     -0.001005     -0.000441
      4.64754      3.27422      5.62164         0.002017      0.000479      0.000715
      3.38358      5.16033      7.00069        -0.000126      0.000103      0.000103
      3.49371      2.61329      7.77818         0.002267      0.001374     -0.001987
      6.21919      8.13577      4.24714        -0.000525      0.001306      0.001100
      7.51611      4.50155      0.91621        -0.000836      0.001471      0.000626
      7.48408      7.18010      2.08994        -0.000613      0.000133     -0.000296
      3.28606      1.31923      2.55071         0.000489     -0.001053     -0.000349
      6.17909      3.54675      1.81423         0.000021     -0.000894     -0.000842
      4.83849      3.83877      7.23945        -0.000104     -0.001265      0.000126
      3.27492      6.72736      5.74535        -0.000495     -0.000916      0.002091
      3.33067      6.28435      0.56155        -0.002124     -0.000888      0.002473
 -----------------------------------------------------------------------------------
    total drift:                               -0.000295      0.005081      0.014114
```

Strain 6 reversed is ε₆ = −1.5%.

```
the start, in the cell that it came from
   1 F= -.23199513E+03 E0= -.23199513E+03  d E =-.432272E-43  mag=     2.0000
point 1
DAV:  18    -0.231968097090E+03   -0.76921E-06   -0.13850E-06  6840   0.135E-02
   1 F= -.23196810E+03 E0= -.23196810E+03  d E =-.625894E-13  mag=     2.0000
  in kB      -7.41885    -5.60114    -5.64649    16.45045     0.61207     0.74828
  largest force 350.5 meV/Å
point 2
DAV:  22    -0.231979370699E+03   -0.14254E-07   -0.12718E-06  6690   0.140E-02
   1 F= -.23197937E+03 E0= -.23197937E+03  d E =-.248958E-13  mag=     2.0000
  in kB      -8.92550    -8.71073    -6.06639     5.10386     0.20220     1.19591
  largest force 112.5 meV/Å
point 3
DAV:  31    -0.231963633102E+03    0.23524E-06   -0.19012E-06  6636   0.210E-02
   1 F= -.23196363E+03 E0= -.23196363E+03  d E =-.278841E-37  mag=     2.0000
  in kB      -6.16866    -5.25161    -7.59672     1.12735    -0.92207    -0.71967
  largest force 255.4 meV/Å
point 4
DAV:  34    -0.231984622289E+03    0.65647E-06   -0.63198E-06  7953   0.251E-02
   1 F= -.23198462E+03 E0= -.23198462E+03  d E =-.485568E-58  mag=     2.0000
  in kB      -8.45043    -7.73982    -6.02505     6.07506     0.17839     0.39103
  largest force 23.0 meV/Å
point 5
DAV:  16    -0.231984791493E+03   -0.10247E-05   -0.96579E-06  6780   0.256E-02
   1 F= -.23198479E+03 E0= -.23198479E+03  d E =-.317989E-53  mag=     2.0000
  in kB      -8.05072    -7.38425    -6.24081     6.07853    -0.00776     0.36777
  largest force 18.3 meV/Å
point 6
DAV:  15    -0.231984918030E+03   -0.95865E-06   -0.27912E-06  6513   0.205E-02
   1 F= -.23198492E+03 E0= -.23198492E+03  d E =-.172633E-54  mag=     2.0000
  in kB      -8.10488    -7.39683    -6.38024     6.03571     0.00373     0.56320
  largest force 11.5 meV/Å
point 7
DAV:  16    -0.231984915917E+03    0.43759E-06   -0.65053E-06  6267   0.184E-02
   1 F= -.23198492E+03 E0= -.23198492E+03  d E =-.331845E-55  mag=     2.0000
  in kB      -8.23099    -7.45300    -6.27827     6.11302     0.07239     0.41417
  largest force 8.8 meV/Å
point 8
DAV:  14    -0.231984877118E+03   -0.52505E-06   -0.19577E-06  6024   0.143E-02
   1 F= -.23198488E+03 E0= -.23198488E+03  d E =-.693213E-55  mag=     2.0000
  in kB      -8.20760    -7.51014    -6.12211     6.11704     0.06742     0.33671
  largest force 9.1 meV/Å
point 9
DAV:  14    -0.231984950849E+03   -0.34088E-06   -0.13417E-06  5754   0.139E-02
   1 F= -.23198495E+03 E0= -.23198495E+03  d E =-.581510E-54  mag=     2.0000
  in kB      -8.05187    -7.37267    -6.13812     6.08110     0.01724     0.42050
  largest force 8.9 meV/Å
point 10
DAV:  14    -0.231984897813E+03   -0.12301E-05   -0.42457E-06  6345   0.162E-02
   1 F= -.23198490E+03 E0= -.23198490E+03  d E =-.652362E-55  mag=     2.0000
  in kB      -8.12037    -7.35194    -6.33161     6.09932     0.01694     0.45072
  largest force 10.4 meV/Å
point 11
DAV:  14    -0.231984962267E+03   -0.57629E-07   -0.20972E-06  5895   0.147E-02
   1 F= -.23198496E+03 E0= -.23198496E+03  d E =-.102257E-54  mag=     2.0000
  in kB      -8.16542    -7.45866    -6.17274     6.08581     0.06530     0.40069
  largest force 8.8 meV/Å
point 12
DAV:  14    -0.231984959562E+03   -0.11590E-05   -0.17350E-06  6849   0.142E-02
   1 F= -.23198496E+03 E0= -.23198496E+03  d E =-.542202E-54  mag=     2.0000
  in kB      -8.00553    -7.26105    -6.22136     6.10890     0.01791     0.41041
  largest force 7.1 meV/Å
point 13
DAV:  14    -0.231984972051E+03    0.46369E-06   -0.18907E-06  7473   0.144E-02
   1 F= -.23198497E+03 E0= -.23198497E+03  d E =-.174675E-54  mag=     2.0000
  in kB      -8.12051    -7.43695    -6.24217     6.07784    -0.01604     0.46184
  largest force 6.4 meV/Å
point 14
DAV:  14    -0.231984962402E+03   -0.14579E-06   -0.43591E-07  5460   0.117E-02
   1 F= -.23198496E+03 E0= -.23198496E+03  d E =-.887345E-55  mag=     2.0000
  in kB      -8.14274    -7.37080    -6.27387     6.10458     0.03762     0.43776
  largest force 6.5 meV/Å
point 15
DAV:  14    -0.231984986722E+03   -0.16367E-06   -0.87379E-07  6012   0.112E-02
   1 F= -.23198499E+03 E0= -.23198499E+03  d E =-.208786E-54  mag=     2.0000
  in kB      -8.09836    -7.34621    -6.27037     6.08812     0.01456     0.42204
  largest force 7.3 meV/Å
point 16
DAV:  14    -0.231984987267E+03   -0.17634E-06   -0.35987E-07  5670   0.959E-03
   1 F= -.23198499E+03 E0= -.23198499E+03  d E =-.173374E-54  mag=     2.0000
  in kB      -8.09609    -7.40906    -6.23243     6.09551    -0.00340     0.47210
  largest force 3.7 meV/Å
point 17
DAV:  14    -0.231984987470E+03   -0.16535E-07   -0.77236E-08  5226   0.462E-03
   1 F= -.23198499E+03 E0= -.23198499E+03  d E =-.171475E-54  mag=     2.0000
  in kB      -8.10828    -7.42080    -6.24232     6.09755    -0.00569     0.47447
  largest force 3.2 meV/Å
```

The last point's cell, positions and forces are:

```
  volume of cell :      349.33
      direct lattice vectors                 reciprocal lattice vectors
     5.767100300 -0.041594500  0.004300800     0.172913955 -0.068177859 -0.011148492
     2.791716200  7.077270700  0.019153100     0.001045731  0.140989640 -0.038700598
     1.470819600  2.333630500  8.541361700    -0.000089412 -0.000281825  0.117169746

 POSITION                                       TOTAL-FORCE (eV/Angst)
 -----------------------------------------------------------------------------------
      6.12838      4.54645      3.13512         0.000444     -0.001381      0.001915
      6.12770      1.97932      0.78792         0.000582      0.001541     -0.000504
      8.96562      8.13017      4.65877         0.000533     -0.000307      0.000369
      7.71647      5.65255      4.75936        -0.001275      0.001159     -0.000183
      6.15030      2.55585      7.66219         0.000116      0.001412     -0.001595
      3.21715      1.80374      0.71537         0.000121     -0.000327     -0.000141
      5.92947      5.08038      7.23434        -0.000527      0.001606     -0.000220
      4.50653      7.44505      6.95528         0.000438     -0.000358      0.000256
      4.60570      5.86476      4.83220        -0.000997     -0.000687     -0.000615
      1.86544      2.59973      2.74510         0.000690      0.000716     -0.000540
      4.78216      4.44239      0.91989        -0.000133     -0.000778      0.000545
      7.65005      7.27861      6.92160         0.000253      0.000619      0.001031
      4.69759      7.10343      2.16653         0.000340      0.000868      0.000296
      4.62129      2.57677      2.74140         0.000362     -0.001615      0.000822
      4.62373      3.20224      5.61754        -0.000990      0.001274     -0.000014
      3.33385      5.08438      6.99733        -0.000439      0.000079      0.000205
      3.46539      2.53803      7.77374         0.001724     -0.000393      0.000282
      6.08107      8.05069      4.24476         0.001203     -0.000345      0.000320
      7.45267      4.37602      0.87877        -0.000096      0.001478     -0.000004
      7.31259      7.08158      2.06642         0.000702     -0.000432      0.000270
      3.23631      1.27758      2.54916        -0.000544     -0.000793     -0.000838
      6.11101      3.46106      1.80764        -0.000534      0.000095     -0.000749
      4.80317      3.76906      7.23555        -0.000301     -0.001882      0.000782
      3.19078      6.65958      5.75338        -0.000240      0.000590      0.000198
      3.20307      6.24439      0.56392        -0.001431     -0.002141     -0.001888
 -----------------------------------------------------------------------------------
    total drift:                               -0.005088      0.006476      0.006311
```

### From the stresses to their changes

With a finite basis, VASP's normal stresses carry an offset, which its energies don't, and which falls as one over the volume. It can be read from any strain that changes the volume, provided that both its cells settled and stayed in the same state. Between the two signs, Simpson's rule gives the work per volume as (σ₊ + 4σ₀ + σ₋)·ε/3, and the excess of that over the rise in energy per volume, divided by the change in relative volume, is the offset.

| strain | work (MPa) | rise in energy (MPa) | change in relative volume | offset (GPa) |
| --- | --- | --- | --- | --- |
| 1 | 16.30 | 3.15 | 0.020 | 0.657 |
| 2 | 12.85 | -0.78 | 0.020 | 0.681 |
| 3 | 13.01 | -0.46 | 0.020 | 0.673 |

Their median, 0.673 GPa, times the unstrained volume over the cell's own, is taken off every normal stress from here on. The values span 0.024 GPa. That leaves the unstrained cell with a stress of 0.145 -0.014 -0.014 0.017 -0.027 -0.024 GPa.

Strain 1. Less the offset, the relaxed stress is 0.824 0.343 0.150 -0.030 0.026 -0.020 GPa, and the opposite strain's -0.557 -0.389 -0.171 0.077 -0.077 -0.021. Half their difference is 0.691 0.366 0.161 -0.054 0.052 0.001 GPa. From the first points, with the atoms clamped, it is 1.952 1.039 0.712 0.041 -0.054 0.030 GPa. The atoms relaxed away from where the strain put them. Taking half the difference between the two signs, the root mean square and the largest shift of each element are, in mÅ: F 21.0 and 42.8; V 12.0 and 14.3; Sb 13.0 and 13.0; Ce 12.3 and 12.3.

Strain 2. Less the offset, the relaxed stress is 0.490 0.429 0.139 -0.034 -0.007 -0.079 GPa, and the opposite strain's -0.246 -0.559 -0.186 0.075 -0.036 0.029. Half their difference is 0.368 0.494 0.163 -0.054 0.015 -0.054 GPa. From the first points, with the atoms clamped, it is 1.045 1.879 0.847 0.024 0.035 0.043 GPa. The atoms relaxed away from where the strain put them. Taking half the difference between the two signs, the root mean square and the largest shift of each element are, in mÅ: F 20.7 and 37.7; V 8.5 and 13.0; Sb 11.3 and 11.3; Ce 5.3 and 5.3.

Strain 3. Less the offset, the relaxed stress is 0.292 0.135 0.250 0.047 0.001 -0.012 GPa, and the opposite strain's -0.030 -0.196 -0.334 -0.010 -0.055 -0.039. Half their difference is 0.161 0.166 0.292 0.028 0.028 0.013 GPa. From the first points, with the atoms clamped, it is 0.727 0.843 2.301 0.190 0.044 0.049 GPa. The atoms relaxed away from where the strain put them. Taking half the difference between the two signs, the root mean square and the largest shift of each element are, in mÅ: F 18.5 and 39.7; V 15.1 and 21.2; Sb 9.5 and 9.5; Ce 7.6 and 7.6.

Strain 4. Less the offset, the relaxed stress is 0.061 -0.097 0.013 0.309 0.012 0.010 GPa, and the opposite strain's 0.218 0.055 -0.068 -0.271 -0.062 -0.053. Half their difference is -0.078 -0.076 0.040 0.290 0.037 0.031 GPa. From the first points, with the atoms clamped, it is 0.067 0.038 0.288 1.264 0.055 0.080 GPa. The atoms relaxed away from where the strain put them. Taking half the difference between the two signs, the root mean square and the largest shift of each element are, in mÅ: F 19.6 and 33.3; V 17.3 and 24.0; Sb 20.6 and 20.6; Ce 5.2 and 5.2.

Strain 5. Less the offset, the relaxed stress is 0.217 0.000 0.016 0.054 0.207 -0.002 GPa, and the opposite strain's 0.050 -0.054 -0.067 -0.018 -0.257 -0.044. Half their difference is 0.083 0.027 0.042 0.036 0.232 0.021 GPa. From the first points, with the atoms clamped, it is -0.080 0.051 0.069 0.056 1.093 0.048 GPa. The atoms relaxed away from where the strain put them. Taking half the difference between the two signs, the root mean square and the largest shift of each element are, in mÅ: F 23.0 and 44.3; V 20.2 and 26.7; Sb 11.1 and 11.1; Ce 13.0 and 13.0.

Strain 6. Less the offset, the relaxed stress is 0.127 -0.116 0.000 0.050 -0.006 0.573 GPa, and the opposite strain's 0.137 0.069 -0.049 0.001 -0.047 -0.610. Half their difference is -0.005 -0.092 0.024 0.025 0.021 0.591 GPa. From the first points, with the atoms clamped, it is 0.034 0.062 0.073 0.080 0.049 1.619 GPa. The atoms relaxed away from where the strain put them. Taking half the difference between the two signs, the root mean square and the largest shift of each element are, in mÅ: F 20.3 and 34.9; V 12.2 and 15.6; Sb 13.3 and 13.3; Ce 17.5 and 17.5.

### Checks

The energies give a second estimate of each strain's stiffness, ε·Cε/|ε|², which owes nothing to the stresses. It can be much noisier, since the number of plane waves changes in steps with the cell, and so is only a check against gross errors. The sag is the work done on a cell, by the trapezoid rule, less its rise in energy, as a mean over the two signs. It is near zero if the response is linear, and large if the atoms or electrons fell into another state.

| strain | stiffness from the stresses (GPa) | from the energies (GPa) | mean sag (meV/atom) | largest shift of an atom (mÅ) | largest stress that the fit misses (GPa) |
| --- | --- | --- | --- | --- | --- |
| 1 | 69.1 | 65.6 | 0.015 | 43.9 | 0.003 |
| 2 | 49.4 | 44.6 | 0.021 | 40.1 | 0.005 |
| 3 | 29.2 | 25.9 | 0.014 | 41.1 | 0.002 |
| 4 | 19.4 | 17.5 | 0.018 | 34.6 | 0.003 |
| 5 | 15.5 | 14.3 | 0.011 | 45.6 | 0.002 |
| 6 | 39.4 | 38.8 | 0.006 | 36.5 | 0.003 |

To test the k-mesh, strain 1's relaxed cells were calculated again on a 5×4×3 mesh, without relaxing further. Less the offset, the stress came out, in GPa, as:

```
strain 1          0.8248 0.3419 0.1478 -0.0317 0.0274 -0.0204
strain 1 reversed -0.5538 -0.3861 -0.1757 0.0759 -0.0787 -0.0187
```

Divided by the strain's smallest component, 1%, the change in half their difference moves a constant by at most 0.18 GPa.

To test the strain's size, strain 6 was repeated at half of it.

For ε₆ = 0.75%, the points were:

```
the start, in the cell that it came from
   1 F= -.23199512E+03 E0= -.23199512E+03  d E =-.349780E-11  mag=     2.0000
point 1
DAV:  19    -0.231989036063E+03   -0.10463E-05   -0.67737E-07  6861   0.120E-02
   1 F= -.23198904E+03 E0= -.23198904E+03  d E =-.143958E-15  mag=     2.0000
  in kB      -8.25686    -6.82098    -6.89751    -7.84708    -0.56853     0.02001
  largest force 166.6 meV/Å
point 2
DAV:  18    -0.231991103349E+03    0.12132E-06   -0.11110E-05  7806   0.231E-02
   1 F= -.23199110E+03 E0= -.23199110E+03  d E =-.328073E-56  mag=     2.0000
  in kB      -7.84441    -5.44663    -6.96886    -2.11161    -0.73203    -0.36401
  largest force 64.4 meV/Å
point 3
DAV:  23    -0.231985269195E+03   -0.11011E-05   -0.41144E-06  6312   0.168E-02
   1 F= -.23198527E+03 E0= -.23198527E+03  d E =-.303718E-17  mag=     2.0000
  in kB      -9.01824    -7.03941    -5.87610     0.53388     0.30276     1.12095
  largest force 182.9 meV/Å
point 4
DAV:  15    -0.231993017958E+03   -0.22258E-06   -0.97680E-06 10704   0.232E-02
   1 F= -.23199302E+03 E0= -.23199302E+03  d E =-.269843E-51  mag=     2.0000
  in kB      -8.09964    -6.04017    -6.83847    -2.93892    -0.36409     0.22013
  largest force 12.6 meV/Å
point 5
DAV:  14    -0.231992987109E+03    0.12635E-07   -0.23814E-06  5850   0.192E-02
   1 F= -.23199299E+03 E0= -.23199299E+03  d E =-.241732E-53  mag=     2.0000
  in kB      -8.45544    -6.42696    -6.61172    -2.83815    -0.34216     0.24824
  largest force 17.4 meV/Å
point 6
DAV:  16    -0.231993084925E+03    0.16910E-06   -0.76534E-06  7803   0.217E-02
   1 F= -.23199308E+03 E0= -.23199308E+03  d E =-.293559E-51  mag=     2.0000
  in kB      -8.13385    -6.02885    -6.76959    -2.72859    -0.28863     0.16714
  largest force 10.5 meV/Å
point 7
DAV:  14    -0.231993084274E+03   -0.94840E-06   -0.21180E-06  5715   0.185E-02
   1 F= -.23199308E+03 E0= -.23199308E+03  d E =-.365437E-50  mag=     2.0000
  in kB      -8.10454    -6.14468    -6.67006    -2.84701    -0.38699     0.26028
  largest force 9.3 meV/Å
point 8
DAV:  14    -0.231992859367E+03    0.81649E-06   -0.22438E-06  5700   0.172E-02
   1 F= -.23199286E+03 E0= -.23199286E+03  d E =-.195095E-50  mag=     2.0000
  in kB      -8.17409    -6.24481    -6.62745    -2.90985    -0.47120     0.25018
  largest force 6.7 meV/Å
point 9
DAV:  14    -0.231993080010E+03    0.28276E-06   -0.10652E-06  5694   0.149E-02
   1 F= -.23199308E+03 E0= -.23199308E+03  d E =-.258330E-50  mag=     2.0000
  in kB      -8.13716    -6.13827    -6.70021    -2.81403    -0.41379     0.23971
  largest force 7.7 meV/Å
point 10
DAV:  14    -0.231993095613E+03   -0.50089E-06   -0.61737E-07  5676   0.129E-02
   1 F= -.23199310E+03 E0= -.23199310E+03  d E =-.151828E-50  mag=     2.0000
  in kB      -8.18925    -6.15168    -6.72401    -2.79204    -0.39195     0.17738
  largest force 13.8 meV/Å
point 11
DAV:  14    -0.231993117418E+03   -0.43214E-06   -0.77458E-07  5700   0.122E-02
   1 F= -.23199312E+03 E0= -.23199312E+03  d E =-.173896E-49  mag=     2.0000
  in kB      -8.17532    -6.19822    -6.66189    -2.73364    -0.26838     0.13467
  largest force 5.4 meV/Å
point 12
DAV:  14    -0.231993117627E+03   -0.34997E-07   -0.10527E-07  5586   0.606E-03
   1 F= -.23199312E+03 E0= -.23199312E+03  d E =-.201086E-49  mag=     2.0000
  in kB      -8.17214    -6.19282    -6.66216    -2.73587    -0.26777     0.13412
  largest force 5.2 meV/Å
```

For ε₆ = −0.75%, the points were:

```
the start, in the cell that it came from
   1 F= -.23199512E+03 E0= -.23199512E+03  d E =-.608516E-25  mag=     2.0000
point 1
DAV:  18    -0.231988416159E+03   -0.87533E-07   -0.13035E-06  6906   0.132E-02
   1 F= -.23198842E+03 E0= -.23198842E+03  d E =-.357343E-13  mag=     2.0000
  in kB      -7.91014    -6.17445    -6.18871     8.33963     0.22984     0.51628
  largest force 172.9 meV/Å
point 2
DAV:  18    -0.231990995691E+03   -0.46307E-06   -0.58642E-06  8571   0.193E-02
   1 F= -.23199100E+03 E0= -.23199100E+03  d E =-.201631E-12  mag=     2.0000
  in kB      -8.67241    -7.78448    -6.41265     2.61670     0.09784     0.79098
  largest force 62.3 meV/Å
point 3
DAV:  23    -0.231985230074E+03    0.17012E-06   -0.73969E-06  9084   0.242E-02
   1 F= -.23198523E+03 E0= -.23198523E+03  d E =-.178748E-42  mag=     2.0000
  in kB      -7.01999    -5.64467    -7.21579     0.23079    -0.64733    -0.32788
  largest force 148.4 meV/Å
point 4
DAV:  16    -0.231992507037E+03   -0.81965E-06   -0.84602E-06 12054   0.258E-02
   1 F= -.23199251E+03 E0= -.23199251E+03  d E =-.183957E-55  mag=     2.0000
  in kB      -8.46768    -7.31491    -6.43426     3.19093     0.03595     0.33820
  largest force 15.8 meV/Å
point 5
DAV:  19    -0.231991584844E+03   -0.11356E-05   -0.56169E-06  8292   0.189E-02
   1 F= -.23199158E+03 E0= -.23199158E+03  d E =-.720774E-49  mag=     2.0000
  in kB      -7.60377    -6.10093    -6.72254     3.31752    -0.25040     0.21956
  largest force 24.2 meV/Å
point 6
DAV:  16    -0.231992629625E+03   -0.14086E-06   -0.92134E-06  7959   0.229E-02
   1 F= -.23199263E+03 E0= -.23199263E+03  d E =-.915177E-53  mag=     2.0000
  in kB      -8.11188    -6.91502    -6.47585     3.15785    -0.06394     0.36719
  largest force 5.2 meV/Å
point 7
DAV:  14    -0.231992612828E+03   -0.50146E-07   -0.31809E-06  7128   0.132E-02
   1 F= -.23199261E+03 E0= -.23199261E+03  d E =-.478802E-52  mag=     2.0000
  in kB      -8.12330    -6.89060    -6.43891     3.23906    -0.03497     0.33077
  largest force 8.3 meV/Å
point 8
DAV:  14    -0.231992637864E+03    0.15167E-06   -0.82869E-07  5694   0.131E-02
   1 F= -.23199264E+03 E0= -.23199264E+03  d E =-.219730E-52  mag=     2.0000
  in kB      -8.12359    -6.91052    -6.45480     3.21534    -0.05170     0.40237
  largest force 10.4 meV/Å
point 9
DAV:  14    -0.231992596942E+03    0.17273E-07   -0.14542E-06  6384   0.151E-02
   1 F= -.23199260E+03 E0= -.23199260E+03  d E =-.205334E-52  mag=     2.0000
  in kB      -8.12214    -6.93883    -6.55633     3.18893    -0.06851     0.31925
  largest force 8.8 meV/Å
point 10
DAV:  14    -0.231992610893E+03   -0.28489E-06   -0.31585E-06  7629   0.147E-02
   1 F= -.23199261E+03 E0= -.23199261E+03  d E =-.302541E-52  mag=     2.0000
  in kB      -8.10400    -6.92008    -6.34383     3.19382    -0.00525     0.35062
  largest force 7.6 meV/Å
point 11
DAV:  14    -0.231992623096E+03   -0.23148E-06   -0.61304E-07  6066   0.106E-02
   1 F= -.23199262E+03 E0= -.23199262E+03  d E =-.297156E-52  mag=     2.0000
  in kB      -8.15368    -6.95481    -6.37972     3.22014    -0.02748     0.36890
  largest force 6.4 meV/Å
point 12
DAV:  14    -0.231992632771E+03   -0.53227E-07   -0.12179E-06  6312   0.130E-02
   1 F= -.23199263E+03 E0= -.23199263E+03  d E =-.283020E-52  mag=     2.0000
  in kB      -8.14611    -6.92884    -6.48530     3.22592    -0.03735     0.36794
  largest force 4.8 meV/Å
point 13
DAV:  14    -0.231992637729E+03   -0.18666E-06   -0.18885E-06  5700   0.152E-02
   1 F= -.23199264E+03 E0= -.23199264E+03  d E =-.360006E-52  mag=     2.0000
  in kB      -8.17144    -7.01241    -6.42898     3.18549    -0.05508     0.35407
  largest force 7.9 meV/Å
point 14
DAV:  14    -0.231992613113E+03   -0.45190E-06   -0.13814E-06  7143   0.119E-02
   1 F= -.23199261E+03 E0= -.23199261E+03  d E =-.915608E-53  mag=     2.0000
  in kB      -8.19918    -6.97481    -6.42760     3.20629    -0.04607     0.36489
  largest force 7.8 meV/Å
point 15
DAV:  14    -0.231992631185E+03    0.57584E-06   -0.43658E-07  5688   0.110E-02
   1 F= -.23199263E+03 E0= -.23199263E+03  d E =-.520219E-52  mag=     2.0000
  in kB      -8.12782    -6.92086    -6.45643     3.22284    -0.06894     0.36852
  largest force 8.0 meV/Å
point 16
DAV:  14    -0.231992639819E+03    0.59321E-07   -0.11067E-06  5628   0.121E-02
   1 F= -.23199264E+03 E0= -.23199264E+03  d E =-.186438E-52  mag=     2.0000
  in kB      -8.17511    -6.97300    -6.44170     3.19098    -0.06905     0.37076
  largest force 6.1 meV/Å
point 17
DAV:  14    -0.231992640483E+03    0.57615E-07   -0.15990E-06  6924   0.135E-02
   1 F= -.23199264E+03 E0= -.23199264E+03  d E =-.251869E-52  mag=     2.0000
  in kB      -8.16604    -6.93252    -6.45602     3.19808    -0.02037     0.37352
  largest force 8.1 meV/Å
point 18
DAV:  14    -0.231992630245E+03   -0.13887E-06   -0.15071E-06  6243   0.133E-02
   1 F= -.23199263E+03 E0= -.23199263E+03  d E =-.428534E-52  mag=     2.0000
  in kB      -8.15194    -6.99156    -6.43257     3.22495    -0.09013     0.37745
  largest force 9.7 meV/Å
point 19
DAV:  14    -0.231992633631E+03   -0.12412E-06   -0.75624E-07  5838   0.106E-02
   1 F= -.23199263E+03 E0= -.23199263E+03  d E =-.299027E-52  mag=     2.0000
  in kB      -8.13868    -6.92322    -6.47620     3.22680    -0.04129     0.37528
  largest force 6.0 meV/Å
point 20
DAV:  14    -0.231992634724E+03   -0.36383E-07   -0.11189E-07  5232   0.544E-03
   1 F= -.23199263E+03 E0= -.23199263E+03  d E =-.310638E-52  mag=     2.0000
  in kB      -8.14893    -6.93076    -6.47904     3.22148    -0.04020     0.37311
  largest force 4.1 meV/Å
```

Less the offset, the relaxed stress is 0.144 -0.054 -0.007 0.027 -0.013 0.274 GPa, and the opposite strain's 0.141 0.020 -0.026 0.004 -0.037 -0.322. Half their difference is 0.001 -0.037 0.009 0.011 0.012 0.298 GPa. Doubled, that is 0.002 -0.074 0.018 0.023 0.024 0.596 GPa, against the whole strain's -0.005 -0.092 0.024 0.025 0.021 0.591. The difference has a part of 0.0067 GPa that is common to the three normal stresses, and at most 0.0128 GPa besides. The first is read as noise in the pressure, which any strain would have, and over a normal strain of 1% it is 0.67 GPa in a constant. The second holds noise as well as any curvature, and over the whole strain's smallest component, 1.5%, it is 0.85 GPa.

### The tensor

A least-squares fit of a tensor with the crystal's symmetry to all these stresses has 15 to spare. It leaves at most 0.51 GPa unexplained in a constant, and a standard deviation of 0.24 GPa. With the atoms relaxed it is, in GPa:

```
    69.1     36.7     16.1     -5.3      5.4     -0.2
    36.7     49.4     16.4     -5.2      1.7     -5.9
    16.1     16.4     29.2      2.7      2.8      1.5
    -5.3     -5.2      2.7     19.4      2.4      1.9
     5.4      1.7      2.8      2.4     15.5      1.4
    -0.2     -5.9      1.5      1.9      1.4     39.4
```

With the atoms clamped it is:

```
   195.2    104.2     72.0      4.4     -5.4      2.5
   104.2    187.9     84.5      2.5      3.4      4.2
    72.0     84.5    230.1     19.1      4.5      4.9
     4.4      2.5     19.1     84.3      3.7      5.3
    -5.4      3.4      4.5      3.7     72.9      3.2
     2.5      4.2      4.9      5.3      3.2    107.9
```

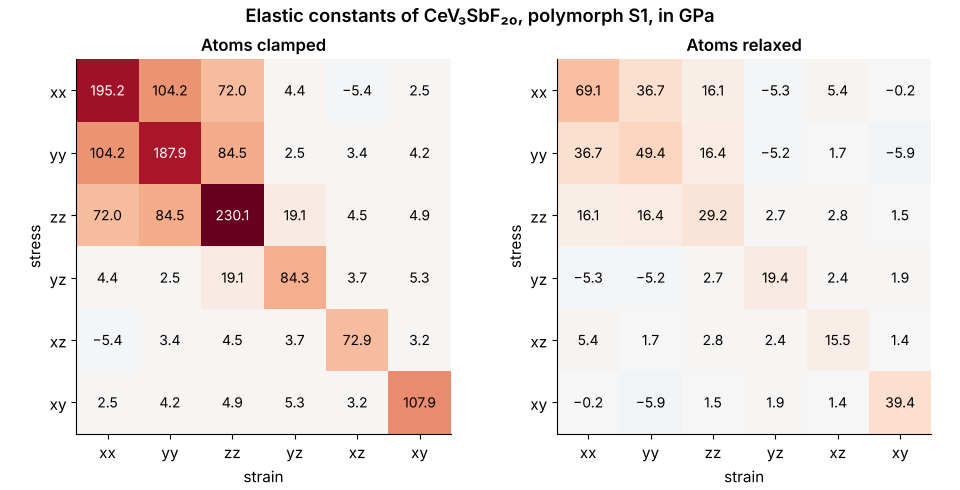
The elastic constants of polymorph S1 in GPa, with the atoms carried along by the strain (left) and after they relax (right). The atoms' own relaxation lowers the six diagonal constants by 63 to 87%.

The error bar of a constant is taken as the root of the summed squares of the fit's scatter, the change with the mesh and the change with the size of the strain, which is √(0.24² + 0.18² + 0.85²) = 0.90 GPa. A constant with an index of 1, 2 or 3 also has the noise in the pressure, which makes √(0.90² + 0.67²) = 1.13 GPa. It covers those alone, as far as the runs here test them. It leaves out the cutoff, the Fourier grids, the limit on forces, the stress left in the unstrained cell, the functional's error and the effect of temperature.

A crystal is mechanically stable if every strain costs energy, which needs all six eigenvalues to be positive in Kelvin's form, where each shear's row and column is multiplied by √2. They are 16.4, 22.7, 28.4, 42.2, 79.6 and 106.9 GPa. It is mechanically stable, since the tensor's least eigenvalue is 16.4 GPa, for a strain in the proportions ε₁ = −0.38, ε₂ = 1, ε₃ = −0.98, ε₄ = 0.45, ε₅ = 0.24, ε₆ = 0.2. This tests uniform strains only. The atoms relax within each strained cell's own size and symmetry, so an unstable vibration need not show.

The f shell of Ce has several self-consistent fillings. The unstrained cell's is what an unconstrained start gave, and is not the lowest, since an earlier point of its relaxation lay 2.4 meV per cell lower. Spin–orbit coupling would change both it and its coupling to strain.

### A polycrystal's moduli

The compliance is the tensor's inverse. In 1/TPa it is:

```
   25.29   -17.08    -3.93     3.90    -6.73    -2.23
  -17.08    38.73   -13.56     6.79     2.62     5.85
   -3.93   -13.56    45.50   -10.41    -3.36    -3.22
    3.90     6.79   -10.41    57.24    -9.14    -0.95
   -6.73     2.62    -3.36    -9.14    68.80    -1.50
   -2.23     5.85    -3.22    -0.95    -1.50    26.46
```

Voigt's bound gives every grain the same strain. With A = C₁₁ + C₂₂ + C₃₃ = 147.7, B = C₁₂ + C₁₃ + C₂₃ = 69.2 and D = C₄₄ + C₅₅ + C₆₆ = 74.3 GPa, the bulk modulus is (A + 2B)/9 = 31.8 GPa and the shear modulus (A − B + 3D)/15 = 20.1 GPa. Reuss's bound gives every grain the same stress. The same sums of the compliance are A′ = 109.52, B′ = -34.58 and D′ = 152.50 per TPa, so the bulk modulus is 1/(A′ + 2B′) = 24.8 GPa and the shear modulus 15/(4A′ − 4B′ + 3D′) = 14.5 GPa.

Hill's means of the two bounds are K = 28.3 GPa and G = 17.3 GPa. Young's modulus is then 9KG/(3K + G) = 43.1 GPa, and Poisson's ratio (3K − 2G)/(6K + 2G) = 0.246. The universal index of anisotropy comes from the ratios of the bounds, as 5 × 20.089/14.509 + 31.785/24.775 − 6 = 2.21, where an isotropic solid has 0. The bounds are so far apart that the means are only a rough guide.

Pugh's ratio K/G is 1.63. The larger it is, the more easily the crystal shears for its resistance to compression.

### How it depends on direction

Written with four indices, C_ijkl is the entry of Voigt's matrix, and S_ijkl is that of the compliance above, halved for each of its two pairs of indices that is a shear. Along a unit vector n, Young's modulus is 1/(S_ijkl n_i n_j n_k n_l), and the linear compressibility, by which a pressure shortens that direction, is S_ijkk n_i n_j. The shear modulus and Poisson's ratio also depend on a second direction at right angles, so the table has their ranges. The squares of the three sound speeds are the eigenvalues of C_ijkl n_j n_l over the density. The directions are those of the conventional cell.

| direction | Young's modulus (GPa) | linear compressibility (1/TPa) | shear modulus (GPa) | Poisson's ratio | sound speeds (km/s) |
| --- | --- | --- | --- | --- | --- |
| [1 0 0] | 39.6 | 4.27 | 14.5 to 37.9 | 0.14 to 0.69 | 1.98, 3.23, 4.29 |
| [0 1 0] | 31.6 | 7.69 | 17.3 to 21.1 | 0.33 to 0.43 | 2.21, 2.55, 4.14 |
| [0 0 1] | 29.0 | 24.90 | 11.6 to 15.4 | 0.11 to 0.16 | 1.78, 2.08, 3.37 |
| [1 1 0] | 69.1 | 6.00 | 10.0 to 18.7 | -0.12 to 0.70 | 1.71, 2.27, 4.70 |
| [1 −1 0] | 40.6 | 7.40 | 14.2 to 15.4 | 0.22 to 0.48 | 2.01, 2.12, 4.63 |
| [1 0 1] | 40.3 | 14.21 | 12.6 to 17.1 | 0.09 to 0.34 | 1.93, 2.46, 4.03 |
| [1 0 −1] | 25.9 | 25.21 | 12.5 to 16.4 | 0.06 to 0.28 | 2.00, 2.23, 3.12 |
| [0 1 1] | 43.3 | 14.43 | 9.6 to 20.6 | 0.01 to 0.37 | 1.74, 2.43, 3.98 |
| [0 1 −1] | 26.1 | 23.72 | 11.8 to 15.7 | 0.18 to 0.20 | 1.81, 2.21, 3.37 |
| [1 1 1] | 60.3 | 9.92 | 10.3 to 17.5 | -0.04 to 0.44 | 1.75, 2.27, 4.43 |
| [1 1 −1] | 33.5 | 19.79 | 11.7 to 13.3 | 0.08 to 0.26 | 1.80, 1.93, 3.85 |
| [1 −1 1] | 28.9 | 17.44 | 14.7 to 16.2 | 0.21 to 0.29 | 1.96, 2.23, 3.93 |
| [1 −1 −1] | 36.3 | 17.56 | 9.0 to 23.7 | 0.00 to 0.36 | 1.71, 2.85, 3.46 |

Over all directions, given as Cartesian unit vectors, Young's modulus runs from 21.2 GPa along (-0.04, -0.14, 0.99) to 87.1 GPa along (0.73, -0.68, 0.13), and the linear compressibility runs from 3.69 per TPa along (0.99, -0.05, 0.15) to 28.58 per TPa along (-0.15, 0.00, 0.99). The shear modulus runs from 8.5 to 39.7 GPa, and Poisson's ratio from -0.12 to 0.73. For some directions of pull it widens sideways, with a negative Poisson's ratio.

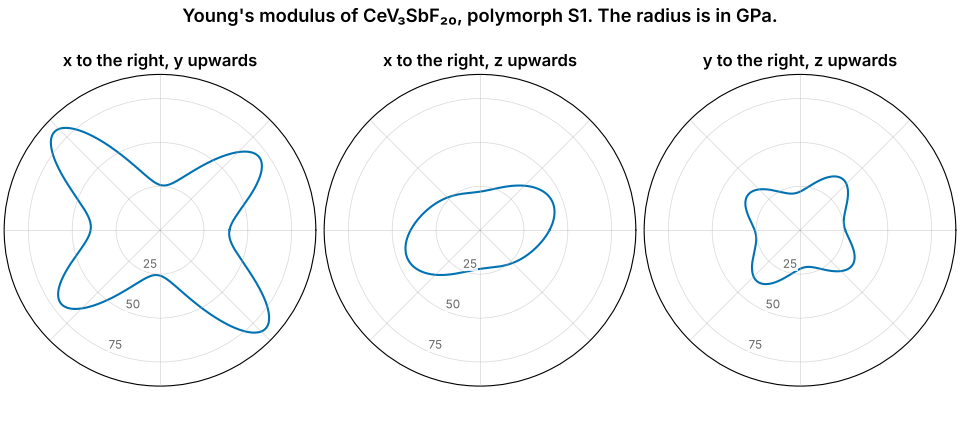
Young's modulus of polymorph S1 along each direction in the three Cartesian planes. An isotropic solid would give three equal circles. Over all directions, in these planes or not, it runs from 21.2 to 87.1 GPa.

### Sound and the Debye temperature

With the standard atomic masses, the cell's 794.67 u in 349.35 Å³ make a density ρ of 3.777 g/cm³. In a polycrystal the longitudinal speed is √((K + 4G/3)/ρ) = 3.687 km/s and the transverse √(G/ρ) = 2.140 km/s. With these as v_l and v_t, Debye's mean speed is v = [(2/v_t³ + 1/v_l³)/3]^(−1/3) = 2.375 km/s. Averaging the single crystal's own 1/v³ over directions gives 2.273 km/s instead. With 25 atoms in the cell, Debye's wave number is k_D = (6π² N/V)^(1/3) = 1.6182 per Å, and the Debye temperature is ħ k_D v/k_B = 294 K. It governs the lattice's heat capacity at low temperatures, and ignores the optical branches.

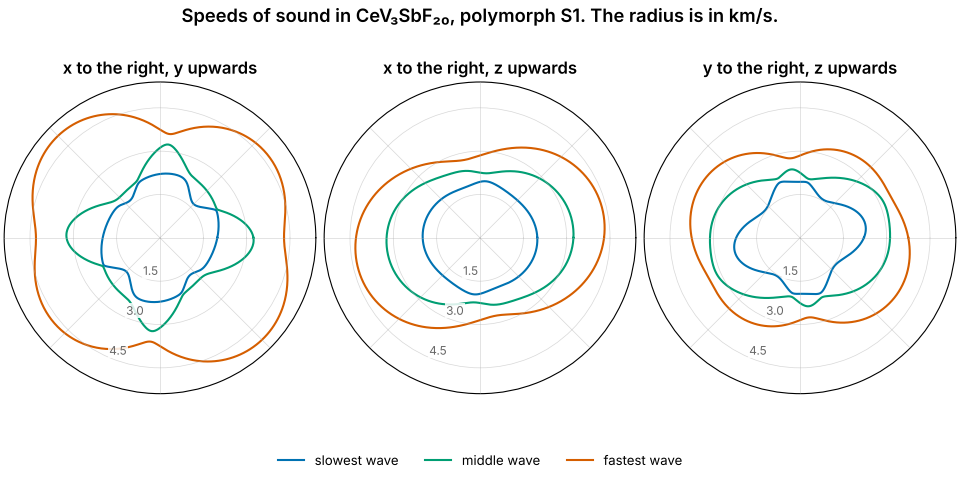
The phase speeds of the three sound waves of polymorph S1 along each direction in the three Cartesian planes. In these planes the slowest falls to 1.54 km/s, and the fastest reaches 4.99 km/s.

For error bars, the working above was repeated on 1,000 tensors. In each, every independent constant was shifted by a Gaussian draw with a standard deviation of 0.90 GPa. The noise in the pressure, 0.67 GPa, was drawn once for all the constants whose indices are both at most 3, and separately for each that has one such index. Half the range that holds the middle 68% of the results gives K = 28.3 ± 0.8 GPa, G = 17.3 ± 0.4 GPa, a Young's modulus of 43.1 ± 0.9 GPa, a Poisson's ratio of 0.246 ± 0.008, a longitudinal speed of 3.69 ± 0.04 km/s, a transverse speed of 2.14 ± 0.02 km/s and a Debye temperature of 294 ± 3 K. These leave out the uncertainty of Hill's mean itself, which the bounds put within ±3.5 GPa for K and ±2.8 GPa for G.

### Films

A film that is held to a substrate has an equal strain e in its plane and no stress on its faces. Its energy per volume is M e², where M is the plane's biaxial modulus, and its strain along the normal is proportional to e. The tensor gives these for the low-index planes:

| plane | biaxial modulus (GPa) | normal strain over e | energy at a misfit of 2% (meV/atom) |
| --- | --- | --- | --- |
| (1 0 0) | 41.6 | -0.64 | 1.5 |
| (0 1 0) | 40.1 | -0.97 | 1.4 |
| (0 0 1) | 71.9 | -1.15 | 2.5 |
| (1 1 0) | 48.0 | -0.63 | 1.7 |
| (1 0 1) | 43.8 | -0.65 | 1.5 |
| (1 0 −1) | 52.1 | -0.77 | 1.8 |
| (1 −1 0) | 69.2 | -0.24 | 2.4 |
| (0 1 1) | 44.8 | -0.94 | 1.6 |
| (0 1 −1) | 61.4 | -0.77 | 2.1 |
| (1 1 1) | 48.3 | -0.52 | 1.7 |
| (1 1 −1) | 60.5 | -0.76 | 2.1 |
| (1 −1 1) | 61.6 | -0.48 | 2.1 |
| (1 −1 −1) | 73.5 | -0.31 | 2.6 |

### How far to trust it

These are the constants of a perfect crystal at 0 K without vibrations. Warming usually softens a crystal, and pores soften a polycrystal much more. No error bar here covers the functional's own error. The cell has no centre of inversion, so a strain may polarise it. These constants are at zero electric field, and the sound speeds leave out the stiffening that such a polarisation would bring.

## Compression and biaxial strain of CeV3SbF20, polymorph S1

The elastic constants hold for small strains. These calculations go further, to see how the crystal stiffens under pressure, which of its bonds give way, and what it would cost to hold it to a substrate. They also follow its gap.

### The set-up

The settings and the unstrained structure are those of the elastic constants: VASP with plane waves up to 600 eV and r²SCAN+rVV10 with a Hubbard U of 3.5 eV on Ce's f shell (fitted to HSE06's moment) and 3.7 eV on V's d shell (fitted to HSE06's gap), in a cell of 25 atoms with a 4×3×3 k-mesh. To keep one filling of the open shells, each distorted cell's run starts in the cell that it came from, where it must give that cell's energy to 0.1 meV per atom, if need be by restarting from that cell's on-site density matrices. It then carries those orbitals over. There is no spin–orbit coupling. The spins are in the lowest collinear order that was found for this structure. Normal stresses first have the finite basis's offset taken off, which the strained cells put at 0.673 GPa, with tension positive, times the unstrained volume over the cell's own. The unstrained cell keeps a stress of 0.145 -0.014 -0.014 0.017 -0.027 -0.024 GPa, with tension positive and in the order xx, yy, zz, yz, xz, xy. All pressures, stresses and energies here are counted from the unstrained cell's. A gap is the least over the k-mesh and the two k-points at which an earlier k-mesh had its band edges, so an edge that moved elsewhere, or to another k-point that was equivalent before the strain, would be missed. That earlier run had no U, so the true gap may be smaller even at rest. The k-points are in the calculated cell's reciprocal vectors. A relaxation starts from a guess in the open learned potential PET-OMat, as far as that stays near the start, and DFT takes it to forces under 10 meV/Å, or 20 after eight points. One that doesn't get there may end by repeating its best geometry. For each point the listings have VASP's last cycle, its energy in eV and its stress, and then the largest force. The stress is in kbar, in the order xx, yy, zz, xy, yz, zx, and is positive in compression, so a tenth of the mean of the first three is a pressure in GPa. The unstrained cell's last point was:

```
DAV:  16    -0.231995101948E+03    0.74826E-07   -0.67439E-07  6225   0.973E-03
   1 F= -.23199510E+03 E0= -.23199510E+03  d E =-.438051E-51  mag=     2.0000
  in kB      -8.18814    -6.59282    -6.59403     0.23786    -0.16707     0.26795
```

The levels, in eV, are:

```
on the mesh  k = 0.5000 -0.3333 0.3333  spin 1  highest filled 0.4153  lowest empty 2.0809
on the mesh  k = 0.5000 0.0000 0.3333  spin 1  highest filled 0.4139  lowest empty 2.0796
at an edge   k = 0.0000 0.0000 0.3333  spin 1  highest filled 0.4120  lowest empty 2.1067
at an edge   k = 0.0000 0.0000 0.0000  spin 1  highest filled 0.4119  lowest empty 2.1045
at an edge   k = 0.0000 0.0000 0.3333  spin 2  highest filled -1.3190  lowest empty 2.3061
at an edge   k = 0.0000 0.0000 0.0000  spin 2  highest filled -1.3222  lowest empty 2.3057
```

The gap is 2.0796 − 0.4153 = 1.6643 eV.

### Under pressure

At each pressure the cell and the atoms relax to the least enthalpy, E + PV. The cell keeps its atoms and whatever symmetry it has, so a transition that needs a larger or less symmetric one would not show. Space groups are those found within 0.01 Å.

At a target of 1.50 GPa the points were:

```
the start, in the cell that it came from
   1 F= -.23199513E+03 E0= -.23199513E+03  d E =-.605528E-15  mag=     2.0000
point 1
DAV:  30    -0.231785014994E+03   -0.82216E-06   -0.92040E-06  7785   0.241E-02
   1 F= -.23178501E+03 E0= -.23178501E+03  d E =-.129664E-41  mag=     2.0000
  in kB       1.49054     1.60490     0.67420     0.15987    -3.66977     3.66597
  largest force 443.6 meV/Å
point 2
DAV:  31    -0.231867135402E+03   -0.11039E-05   -0.85593E-07  6381   0.134E-02
   1 F= -.23186714E+03 E0= -.23186714E+03  d E =-.449424E-37  mag=     2.0000
  in kB       3.59278     7.65831     5.32800     0.01293    -0.13411    -0.05256
  largest force 260.9 meV/Å
point 3
DAV:  21    -0.231896440835E+03   -0.10333E-05   -0.20950E-06  6969   0.159E-02
   1 F= -.23189644E+03 E0= -.23189644E+03  d E =-.997582E-24  mag=     2.0000
  in kB       3.32048     6.39746     6.16809    -0.01970    -0.50382    -0.41335
  largest force 328.5 meV/Å
point 4
DAV:  25    -0.231912351813E+03   -0.10819E-05   -0.71143E-06  9201   0.192E-02
   1 F= -.23191235E+03 E0= -.23191235E+03  d E =-.705468E-39  mag=     2.0000
  in kB       4.79832     5.61041     6.43235    -0.19377     0.53552    -0.66457
  largest force 274.0 meV/Å
point 5
DAV:  22    -0.231925124909E+03   -0.10462E-05   -0.76367E-06  7752   0.180E-02
   1 F= -.23192512E+03 E0= -.23192512E+03  d E =-.870416E-40  mag=     2.0000
  in kB       5.52749     7.01417     8.79313     0.44772    -0.79769     0.93256
  largest force 183.2 meV/Å
point 6
DAV:  20    -0.231919748647E+03   -0.10746E-05   -0.23539E-06  6555   0.145E-02
   1 F= -.23191975E+03 E0= -.23191975E+03  d E =-.279167E-52  mag=     2.0000
  in kB       7.94692     8.60547     7.41053     0.45271    -1.61885    -0.29452
  largest force 190.3 meV/Å
point 7
DAV:  20    -0.231925855418E+03   -0.98514E-06   -0.73158E-06  7575   0.210E-02
   1 F= -.23192586E+03 E0= -.23192586E+03  d E =-.153495E-44  mag=     2.0000
  in kB       7.01939     8.28341     7.98702     0.12576    -0.64169    -0.01309
  largest force 87.9 meV/Å
point 8
DAV:  21    -0.231925927314E+03   -0.11434E-05   -0.23576E-06  6717   0.147E-02
   1 F= -.23192593E+03 E0= -.23192593E+03  d E =-.380667E-46  mag=     2.0000
  in kB       6.50880     7.85732     8.04200    -0.05970    -0.51579     0.11040
  largest force 47.0 meV/Å
point 9
DAV:  14    -0.231927643698E+03   -0.77405E-06   -0.18665E-06  5715   0.153E-02
   1 F= -.23192764E+03 E0= -.23192764E+03  d E =-.112555E-44  mag=     2.0000
  in kB       6.28612     7.94374     7.90868     0.21473    -0.54110     0.33262
  largest force 27.4 meV/Å
point 10
DAV:  14    -0.231928655077E+03   -0.10791E-05   -0.33557E-06  6735   0.169E-02
   1 F= -.23192866E+03 E0= -.23192866E+03  d E =-.200689E-49  mag=     2.0000
  in kB       6.97469     8.44427     8.41291     0.20335    -0.16382     0.31558
  largest force 35.7 meV/Å
point 11
DAV:  18    -0.231929040592E+03   -0.10928E-05   -0.34492E-06  7809   0.185E-02
   1 F= -.23192904E+03 E0= -.23192904E+03  d E =-.320816E-43  mag=     2.0000
  in kB       5.51008     7.83784     7.66234     0.18611    -0.62476     0.32369
  largest force 84.2 meV/Å
point 12
DAV:  11    -0.231929280537E+03   -0.43721E-06   -0.30276E-06  7167   0.233E-02
   1 F= -.23192928E+03 E0= -.23192928E+03  d E =-.546308E-44  mag=     2.0000
  in kB       6.29686     8.02878     8.30575     0.19809    -0.11622     0.31285
  largest force 27.4 meV/Å
point 13
DAV:  12    -0.231929809876E+03    0.48367E-07   -0.53371E-06 11229   0.182E-02
   1 F= -.23192981E+03 E0= -.23192981E+03  d E =-.252619E-48  mag=     2.0000
  in kB       7.10091     8.22493     8.32047     0.25691     0.16684     0.22946
  largest force 63.8 meV/Å
point 14
DAV:  24    -0.231916685282E+03   -0.10595E-05   -0.23010E-06  7842   0.190E-02
   1 F= -.23191669E+03 E0= -.23191669E+03  d E =-.179617E-11  mag=     2.0000
  in kB       9.21078     8.91934     7.29977     0.47661     0.41013     0.12758
  largest force 281.4 meV/Å
point 15
DAV:  27    -0.231928763823E+03   -0.93128E-06   -0.32463E-06  7491   0.196E-02
   1 F= -.23192876E+03 E0= -.23192876E+03  d E =-.311655E-50  mag=     2.0000
  in kB       7.49169     8.48982     8.33761     0.22952     0.10963     0.12367
  largest force 77.0 meV/Å
point 16
DAV:  12    -0.231929706345E+03   -0.84656E-08   -0.30975E-06  9258   0.178E-02
   1 F= -.23192971E+03 E0= -.23192971E+03  d E =-.225071E-48  mag=     2.0000
  in kB       6.86760     8.31058     8.02250     0.25861    -0.14318     0.29087
  largest force 28.1 meV/Å
point 17
DAV:   8    -0.231930092347E+03   -0.15033E-06   -0.22105E-06  7917   0.201E-02
   1 F= -.23193009E+03 E0= -.23193009E+03  d E =-.260118E-47  mag=     2.0000
  in kB       6.74100     8.12792     8.03073     0.18104    -0.14301     0.16646
  largest force 22.6 meV/Å
point 18
DAV:  11    -0.231930038524E+03   -0.22314E-06   -0.39836E-06  9885   0.205E-02
   1 F= -.23193004E+03 E0= -.23193004E+03  d E =-.141593E-43  mag=     2.0000
  in kB       6.37022     7.89141     8.21458     0.10684    -0.22570     0.12464
  largest force 35.1 meV/Å
point 19
DAV:   8    -0.231930070203E+03    0.56786E-06   -0.89539E-06 11352   0.329E-02
   1 F= -.23193007E+03 E0= -.23193007E+03  d E =-.420702E-44  mag=     2.0000
  in kB       6.74913     8.28632     8.53839     0.22145    -0.08462     0.26080
  largest force 21.2 meV/Å
point 20
DAV:   8    -0.231930975788E+03   -0.46023E-06   -0.90048E-06 11079   0.314E-02
   1 F= -.23193098E+03 E0= -.23193098E+03  d E =-.483718E-44  mag=     2.0000
  in kB       5.97263     7.63429     7.80224     0.28919    -0.15464     0.28320
  largest force 19.1 meV/Å
```

The last point's cell, positions and forces are:

```
  volume of cell :      333.68
      direct lattice vectors                 reciprocal lattice vectors
     5.725400939  0.000000782  0.028323091     0.174721093 -0.070132634 -0.012295896
     2.822017239  7.025667186  0.027439604     0.000196493  0.142411458 -0.039724246
     1.513913400  2.315143839  8.307281308    -0.000596348 -0.000231284  0.120549460

 POSITION                                       TOTAL-FORCE (eV/Angst)
 -----------------------------------------------------------------------------------
      6.09811      4.56770      3.09184         0.005271     -0.005918     -0.007322
      6.12595      1.94741      0.80315        -0.000051     -0.000139      0.000431
      8.93001      8.12658      4.50104         0.001232     -0.001756      0.003803
      7.65488      5.65488      4.65522         0.000557      0.000402     -0.004038
      6.21040      2.57683      7.39837         0.002264     -0.000385     -0.000688
      3.24284      1.79716      0.72265        -0.001318     -0.000537      0.001741
      5.96471      5.09203      7.00308         0.000343      0.001682      0.002617
      4.56247      7.39242      6.73162        -0.004067     -0.009742     -0.014796
      4.57643      5.81162      4.62914        -0.010425      0.000127      0.005813
      1.88687      2.60118      2.74464        -0.002496      0.001434     -0.000416
      4.78126      4.39637      0.88023         0.004085     -0.000328     -0.001479
      7.64816      7.30775      6.79408        -0.000613      0.001949      0.000046
      4.75875      7.05013      2.15640         0.000849      0.000281      0.002617
      4.61338      2.58820      2.73201         0.000830     -0.003618     -0.000734
      4.64120      3.22423      5.39208        -0.005070     -0.003881     -0.011514
      3.35318      5.06200      6.82740         0.000564      0.003401     -0.006273
      3.52856      2.52713      7.54138        -0.001005      0.000927     -0.001563
      6.09263      8.01515      4.26885         0.003291     -0.001094      0.000708
      7.45339      4.36413      0.87249        -0.002310      0.001983      0.001512
      7.35329      7.02921      2.11325         0.001959     -0.000206     -0.000437
      3.24730      1.27741      2.56056        -0.005872      0.010973     -0.003103
      6.11038      3.45386      1.79428        -0.008266      0.001450      0.017132
      4.84626      3.77372      7.01180         0.004866      0.006447      0.012672
      3.19726      6.62465      5.58254         0.014797     -0.002460     -0.002754
      3.25314      6.20371      0.56035         0.000582     -0.000992      0.006025
 -----------------------------------------------------------------------------------
    total drift:                                0.004954      0.002869     -0.000628
```

The levels, in eV, are:

```
on the mesh  k = 0.5000 0.3333 0.3333  spin 1  highest filled 0.9420  lowest empty 2.4953
on the mesh  k = 0.5000 0.0000 0.3333  spin 1  highest filled 0.9404  lowest empty 2.4909
at an edge   k = 0.0000 0.0000 0.3333  spin 1  highest filled 0.9378  lowest empty 2.5180
at an edge   k = 0.0000 0.0000 0.0000  spin 1  highest filled 0.9377  lowest empty 2.5160
at an edge   k = 0.0000 0.0000 0.3333  spin 2  highest filled -0.8883  lowest empty 2.7163
at an edge   k = 0.0000 0.0000 0.0000  spin 2  highest filled -0.8925  lowest empty 2.7157
```

The gap is 2.4909 − 0.9420 = 1.5489 eV.

At a target of 4.00 GPa the points were:

```
the start, in the cell that it came from
   1 F= -.23199514E+03 E0= -.23199514E+03  d E =-.616506E-17  mag=     2.0000
point 1
DAV:  38    -0.231634452809E+03   -0.53066E-06   -0.34712E-06  8526   0.172E-02
   1 F= -.23163445E+03 E0= -.23163445E+03  d E =-.390094E-14  mag=     2.0000
  in kB      21.31827    21.86464    26.73559     0.42716    -5.47920     2.60015
  largest force 303.6 meV/Å
point 2
DAV:  29    -0.231637337833E+03   -0.94945E-06   -0.14823E-06  6651   0.128E-02
   1 F= -.23163734E+03 E0= -.23163734E+03  d E =-.409296E-25  mag=     2.0000
  in kB      28.32522    32.43444    27.93071     0.54822    -1.45875     0.85352
  largest force 244.8 meV/Å
point 3
DAV:  29    -0.231626812682E+03    0.10502E-05   -0.11911E-06  6312   0.132E-02
   1 F= -.23162681E+03 E0= -.23162681E+03  d E =-.814601E-16  mag=     2.0000
  in kB      28.42553    31.69315    31.92554     0.42187    -0.12093    -0.42747
  largest force 252.3 meV/Å
point 4
DAV:  25    -0.231634630639E+03   -0.54485E-06   -0.16625E-06  6540   0.127E-02
   1 F= -.23163463E+03 E0= -.23163463E+03  d E =-.149997E-28  mag=     2.0000
  in kB      30.79161    32.25888    33.45847     0.34695     0.28502    -0.22798
  largest force 85.8 meV/Å
point 5
DAV:  30    -0.231647558174E+03    0.66950E-06   -0.15539E-06  6618   0.138E-02
   1 F= -.23164756E+03 E0= -.23164756E+03  d E =-.768785E-27  mag=     2.0000
  in kB      31.34308    31.99717    33.42644     0.01244     0.23527    -0.28569
  largest force 105.1 meV/Å
point 6
DAV:  22    -0.231665501660E+03   -0.12452E-05   -0.30039E-06  8751   0.159E-02
   1 F= -.23166550E+03 E0= -.23166550E+03  d E =-.420640E-24  mag=     2.0000
  in kB      29.64036    31.22438    30.98165     0.17511    -1.30116     0.78068
  largest force 156.8 meV/Å
point 7
DAV:  26    -0.231661210783E+03   -0.96103E-06   -0.13448E-06  7905   0.144E-02
   1 F= -.23166121E+03 E0= -.23166121E+03  d E =-.277146E-31  mag=     2.0000
  in kB      32.26223    33.01733    31.52761     0.19883    -0.53840     0.14734
  largest force 84.5 meV/Å
point 8
DAV:  17    -0.231655215791E+03   -0.11618E-05   -0.48729E-06  8634   0.139E-02
   1 F= -.23165522E+03 E0= -.23165522E+03  d E =-.412544E-29  mag=     2.0000
  in kB      31.37247    32.98280    33.58950     0.06497     0.02135     0.34930
  largest force 41.6 meV/Å
point 9
DAV:  22    -0.231660016145E+03    0.46443E-06   -0.13975E-06  6321   0.129E-02
   1 F= -.23166002E+03 E0= -.23166002E+03  d E =-.425092E-29  mag=     2.0000
  in kB      30.62301    32.22460    32.17812     0.21600    -0.51360     0.23689
  largest force 37.8 meV/Å
point 10
DAV:  18    -0.231661185665E+03   -0.12273E-05   -0.11926E-06  6267   0.150E-02
   1 F= -.23166119E+03 E0= -.23166119E+03  d E =-.176628E-29  mag=     2.0000
  in kB      31.26502    32.72934    32.58424     0.19622    -0.30330     0.28723
  largest force 14.2 meV/Å
```

The last point's cell, positions and forces are:

```
  volume of cell :      317.20
      direct lattice vectors                 reciprocal lattice vectors
     5.649742891 -0.001133663  0.045669128     0.177092466 -0.071002136 -0.013299821
     2.783324162  6.937562797  0.024358279     0.000356040  0.144142083 -0.040467670
     1.519480266  2.271687605  8.104908957    -0.000998942 -0.000033122  0.123578577

 POSITION                                       TOTAL-FORCE (eV/Angst)
 -----------------------------------------------------------------------------------
      6.03236      4.56315      3.01134        -0.009307      0.000877     -0.005187
      6.05686      1.86672      0.81176        -0.000071     -0.002118     -0.000150
      8.79181      8.02056      4.36119         0.001960      0.001660     -0.003781
      7.48464      5.55438      4.58412         0.008316      0.007643      0.003744
      6.21567      2.54865      7.14357         0.000460      0.008827     -0.002166
      3.23117      1.76414      0.72895         0.001059     -0.000679     -0.001481
      5.93238      5.05931      6.81483         0.009462      0.001561      0.000239
      4.54900      7.27592      6.52348        -0.002192     -0.003793     -0.007774
      4.46575      5.68928      4.44337         0.002520      0.002364      0.002633
      1.87197      2.59227      2.74277         0.000740     -0.001330      0.001608
      4.71198      4.31500      0.84113         0.002508     -0.003924      0.000536
      7.55630      7.24618      6.68520         0.010751     -0.006539     -0.005076
      4.70183      6.94657      2.14486        -0.001649     -0.001836     -0.000903
      4.55481      2.57577      2.72506        -0.001621      0.002386      0.000552
      4.60157      3.19486      5.19777         0.004363     -0.004554      0.002174
      3.30860      4.97803      6.67620        -0.006003     -0.000164      0.005257
      3.53983      2.46874      7.33884        -0.001034     -0.000339     -0.000606
      6.00524      7.91193      4.27765        -0.001850      0.003521     -0.002663
      7.38634      4.26705      0.82874         0.000873     -0.003275      0.001261
      7.27015      6.91427      2.13866        -0.000075     -0.004826      0.002024
      3.21066      1.25666      2.57143        -0.000876      0.002978     -0.002661
      6.03781      3.39913      1.76800         0.000111     -0.001186     -0.000632
      4.83134      3.72989      6.81718        -0.010457     -0.009589      0.000924
      3.13551      6.52950      5.43401        -0.008131      0.002223      0.009225
      3.21313      6.12564      0.54456         0.000143      0.010112      0.002902
 -----------------------------------------------------------------------------------
    total drift:                               -0.000237      0.002799     -0.004151
```

The levels, in eV, are:

```
on the mesh  k = 0.5000 0.3333 0.3333  spin 1  highest filled 1.5817  lowest empty 2.9689
on the mesh  k = 0.5000 0.0000 0.3333  spin 1  highest filled 1.5795  lowest empty 2.9643
at an edge   k = 0.0000 0.0000 0.3333  spin 1  highest filled 1.5757  lowest empty 2.9869
at an edge   k = 0.0000 0.0000 0.0000  spin 1  highest filled 1.5757  lowest empty 2.9828
at an edge   k = 0.0000 0.0000 0.3333  spin 2  highest filled -0.3913  lowest empty 3.2032
at an edge   k = 0.0000 0.0000 0.0000  spin 2  highest filled -0.3965  lowest empty 3.2025
```

The gap is 2.9643 − 1.5817 = 1.3826 eV.

At a target of 7.00 GPa the points were:

```
the start, in the cell that it came from
   1 F= -.23199417E+03 E0= -.23199417E+03  d E =-.109104E-37  mag=     2.0000
point 1
DAV:  43    -0.231192085247E+03   -0.97262E-06   -0.40511E-06  6645   0.134E-02
   1 F= -.23119209E+03 E0= -.23119209E+03  d E =-.186754E-14  mag=     2.0000
  in kB      52.39911    51.28397    57.11299     0.20428    -0.56269     0.86526
  largest force 443.4 meV/Å
point 2
DAV:  28    -0.231179939175E+03   -0.97236E-06   -0.19784E-06  6699   0.119E-02
   1 F= -.23117994E+03 E0= -.23117994E+03  d E =-.374731E-31  mag=     2.0000
  in kB      58.20266    61.36946    57.23758     0.04463    -0.87432     1.84698
  largest force 241.1 meV/Å
point 3
DAV:  27    -0.231184641723E+03   -0.84419E-07   -0.88931E-07  6609   0.109E-02
   1 F= -.23118464E+03 E0= -.23118464E+03  d E =-.124513E-20  mag=     2.0000
  in kB      54.68968    59.96233    55.83264    -1.02410    -1.51883     0.46956
  largest force 272.9 meV/Å
point 4
DAV:  36    -0.231133011732E+03    0.22658E-06   -0.13260E-06  6267   0.121E-02
   1 F= -.23113301E+03 E0= -.23113301E+03  d E =-.907276E-16  mag=     2.0000
  in kB      61.99002    63.83834    66.11429     1.04830     0.98077    -1.15583
  largest force 171.6 meV/Å
point 5
DAV:  13    -0.231190339065E+03   -0.52323E-06   -0.13627E-06  8184   0.150E-02
   1 F= -.23119034E+03 E0= -.23119034E+03  d E =-.324863E-18  mag=     2.0000
  in kB      62.85927    63.02938    63.17605     0.14800    -0.14026     0.44015
  largest force 78.4 meV/Å
point 6
DAV:  28    -0.231209981061E+03   -0.11752E-05   -0.73464E-07  6393   0.119E-02
   1 F= -.23120998E+03 E0= -.23120998E+03  d E =-.121065E-20  mag=     2.0000
  in kB      59.46753    61.12628    60.41279     0.31989    -0.56797     0.14562
  largest force 96.9 meV/Å
point 7
DAV:  25    -0.231192400194E+03   -0.10796E-05   -0.11436E-06  6852   0.124E-02
   1 F= -.23119240E+03 E0= -.23119240E+03  d E =-.275266E-17  mag=     2.0000
  in kB      59.83511    62.09090    62.72279     0.04859    -0.04927     0.29095
  largest force 48.5 meV/Å
point 8
DAV:  18    -0.231188913558E+03   -0.84254E-06   -0.10902E-06  7071   0.110E-02
   1 F= -.23118891E+03 E0= -.23118891E+03  d E =-.278024E-19  mag=     2.0000
  in kB      61.59117    62.71644    62.86149     0.23548    -0.26533     0.17288
  largest force 21.3 meV/Å
point 9
DAV:   9    -0.231196547555E+03    0.94985E-06   -0.33061E-06 10128   0.221E-02
   1 F= -.23119655E+03 E0= -.23119655E+03  d E =-.231980E-19  mag=     2.0000
  in kB      60.73358    62.36591    62.30504     0.32400    -0.12052     0.21997
  largest force 17.7 meV/Å
```

The last point's cell, positions and forces are:

```
  volume of cell :      303.26
      direct lattice vectors                 reciprocal lattice vectors
     5.550664102 -0.002832651  0.048821687     0.180243604 -0.071693935 -0.013821452
     2.732293639  6.867658955  0.007883044     0.000432738  0.145484646 -0.040758081
     1.495966731  2.226066073  7.961753589    -0.001105687  0.000295583  0.125725580

 POSITION                                       TOTAL-FORCE (eV/Angst)
 -----------------------------------------------------------------------------------
      5.93087      4.58366      2.89754         0.006055      0.006151      0.015471
      5.95359      1.80131      0.80309        -0.000570     -0.002925     -0.002945
      8.62571      7.93774      4.26368        -0.000419     -0.001741      0.002029
      7.27249      5.48804      4.52428         0.009410      0.002148      0.005382
      6.16556      2.50717      6.92156        -0.001949     -0.001142     -0.001042
      3.19567      1.72474      0.72711         0.002861      0.001950      0.003202
      5.85826      5.00562      6.67420         0.003897      0.008013      0.009436
      4.51183      7.15522      6.37174        -0.001941     -0.003162     -0.004114
      4.33971      5.57859      4.30423        -0.003755      0.002113      0.007764
      1.82822      2.58438      2.74876        -0.002765     -0.002182      0.003615
      4.62504      4.24932      0.77374        -0.002572      0.001049     -0.002397
      7.43399      7.18637      6.61399         0.005735     -0.002344     -0.003796
      4.61705      6.85540      2.12314         0.000184     -0.001247     -0.000637
      4.46180      2.58421      2.70043        -0.001097     -0.001166      0.000216
      4.50538      3.15576      5.05587        -0.003760     -0.001163      0.002620
      3.22239      4.89299      6.55906        -0.000143      0.002315     -0.001532
      3.49381      2.41040      7.19615        -0.002948     -0.001627      0.000066
      5.89197      7.83533      4.26651         0.001458     -0.003531     -0.003085
      1.76143      4.16573      0.73691        -0.000651     -0.000021      0.000431
      7.16495      6.83681      2.15512         0.000059      0.002264     -0.004410
      3.14992      1.24321      2.57704        -0.003670      0.001429      0.006096
      5.93283      3.35653      1.72435        -0.002169     -0.006041     -0.007892
      4.76239      3.67753      6.67177         0.003832     -0.001870     -0.015188
      3.05741      6.44601      5.32661        -0.003531     -0.001074     -0.002884
      3.13529      6.06505      0.51749        -0.001549      0.003803     -0.006406
 -----------------------------------------------------------------------------------
    total drift:                               -0.002328      0.006346     -0.014608
```

The levels, in eV, are:

```
on the mesh  k = 0.5000 0.0000 0.3333  spin 1  highest filled 2.1690  lowest empty 3.4003
on the mesh  k = 0.5000 -0.3333 0.3333  spin 1  highest filled 2.1669  lowest empty 3.3998
at an edge   k = 0.0000 0.0000 0.3333  spin 1  highest filled 2.1607  lowest empty 3.4108
at an edge   k = 0.0000 0.0000 0.0000  spin 1  highest filled 2.1603  lowest empty 3.4066
at an edge   k = 0.0000 0.0000 0.3333  spin 2  highest filled 0.0812  lowest empty 3.6640
at an edge   k = 0.0000 0.0000 0.0000  spin 2  highest filled 0.0743  lowest empty 3.6633
```

The gap is 3.3998 − 2.1690 = 1.2308 eV.

Together, the points are:

| pressure (GPa) | volume (Å³/atom) | energy (meV/atom) | a, b, c (Å) | space group | gap (eV) | cell's moment (μB) | largest atom's moment (μB) | Ce–F (Å) | Sb–F (Å) | V–F (Å) |
| --- | --- | --- | --- | --- | --- | --- | --- | --- | --- | --- |
| 0.000 | 13.974 | 0.00 | 5.7671, 7.6475, 8.9816 | P1 | 1.664 | 2.00 | 0.94 | 2.4400 | 1.9048 | 1.8702 |
| 1.458 | 13.347 | 2.57 | 5.7255, 7.5713, 8.7557 | P1 | 1.549 | 2.00 | 0.94 | 2.4199 | 1.9010 | 1.8657 |
| 4.000 | 12.688 | 13.36 | 5.6499, 7.4751, 8.5533 | P1 | 1.383 | 2.00 | 0.94 | 2.3950 | 1.8957 | 1.8589 |
| 6.995 | 12.130 | 31.94 | 5.5509, 7.3912, 8.4014 | P1 | 1.231 | 2.00 | 0.94 | 2.3720 | 1.8908 | 1.8518 |

By 7.00 GPa the crystal's lengths have changed by -4.61% on average, and its mean bond lengths by -2.79% for Ce–F, -0.74% for Sb–F and -0.98% for V–F. The columns of bonds follow the same pairs of atoms at every pressure, those that at rest are within 1.2 times an atom's nearest distance and under 1 Å longer than the sum of the covalent radii, or else under 1.1 times that sum, counting only a cation's distances to anions. No kind of bond shortens nearly as much as the cell, so the volume is lost largely by bending or from the spaces between the polyhedra.

The Birch–Murnaghan equation of third order is P = (3K/2)(x⁷ − x⁵)[1 + (3/4)(K′ − 4)(x² − 1)], with x = (V₀/V)^(1/3). With V₀ held at 13.974 Å³/atom, a fit to 4 points gives K = 26.5 ± 1.3 GPa and K′ = 9.48 ± 1.04, where the error bars are the standard errors of the fit. It returns the pressures 0.000 1.505 3.957 7.009 GPa, and misses none by more than 0.048. A single crystal under pressure has the same stress everywhere, so K should equal Reuss's bound from the elastic tensor, which is 24.8 GPa.

The parabola through the three points nearest to zero pressure gives the gap a slope of -84.2 ± 2.2 meV/GPa. Against the logarithm of the volume the slope, which is the gap's deformation potential, is +2.15 ± 0.30 eV. The error bar is the largest change as further points join the fit.

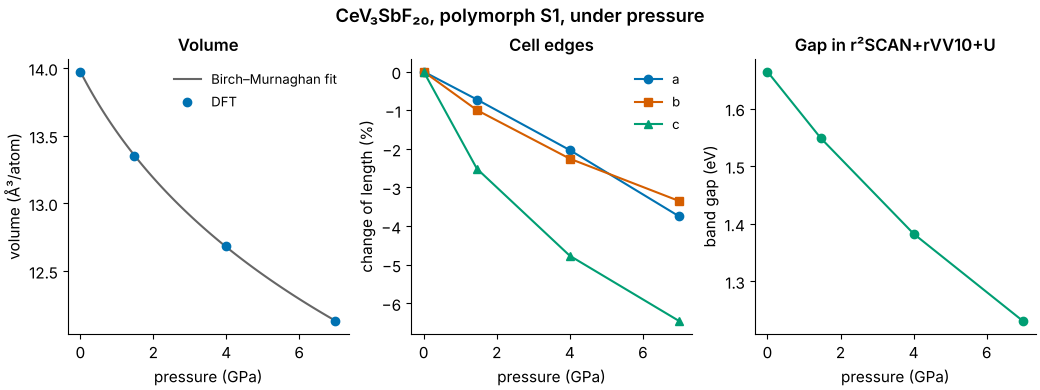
The volume of polymorph S1 against pressure (left), and the change in its cell's edges (middle) and its gap in DFT (right). That is the conventional P1 cell of these runs, whose a, b and c at rest are 5.77, 7.65 and 8.98 Å. At 7.00 GPa the volume is 13.2% smaller than at rest.

### As a strained film

The (0 0 1) planes are the lattice's most widely spaced, with the normal (0.00, 0.00, 1.00), and are the one orientation tried for a film. That plane is stretched or squeezed equally in all directions, as a substrate would hold it, with a positive misfit for a stretch, while the atoms, the thickness and the tilt of the cell's third axis relax. The cell is bulk crystal, with no surface or interface.

At a misfit of -3.0% the points were:

```
the start, in the cell that it came from
   1 F= -.23199512E+03 E0= -.23199512E+03  d E =-.133041E-12  mag=     2.0000
point 1
DAV:  25    -0.231373096880E+03   -0.11468E-05   -0.43507E-06  7410   0.186E-02
   1 F= -.23137310E+03 E0= -.23137310E+03  d E =-.102400E-12  mag=     2.0000
  in kB      96.48236    95.10437    48.92775     2.44632     1.95039    -0.36671
  largest force 1938.3 meV/Å
point 2
DAV:  26    -0.231791946818E+03   -0.12264E-05   -0.18542E-06  7149   0.133E-02
   1 F= -.23179195E+03 E0= -.23179195E+03  d E =-.457836E-31  mag=     2.0000
  in kB      38.92049    36.39969     5.92233    -1.40643    -2.97074     0.21457
  largest force 299.4 meV/Å
point 3
DAV:  49    -0.231822207248E+03   -0.44830E-06   -0.16637E-06  6726   0.131E-02
   1 F= -.23182221E+03 E0= -.23182221E+03  d E =-.242762E-53  mag=     2.0000
  in kB      20.15013    16.57220    -6.47121    -1.74881    -1.12565     2.26952
  largest force 361.4 meV/Å
point 4
DAV:  30    -0.231821411599E+03   -0.89946E-06   -0.13493E-06  7086   0.142E-02
   1 F= -.23182141E+03 E0= -.23182141E+03  d E =-.918131E-18  mag=     2.0000
  in kB       9.05087     8.37308   -10.15284    -2.66986     0.98052    -0.29129
  largest force 379.8 meV/Å
point 5
DAV:  26    -0.231844374168E+03   -0.93165E-06   -0.45820E-06  7329   0.190E-02
   1 F= -.23184437E+03 E0= -.23184437E+03  d E =-.965833E-29  mag=     2.0000
  in kB      19.90504    17.78121    -5.31598    -1.87360    -0.64468     0.60368
  largest force 39.9 meV/Å
point 6
DAV:  22    -0.231849894268E+03   -0.67213E-06   -0.53512E-06  6699   0.191E-02
   1 F= -.23184989E+03 E0= -.23184989E+03  d E =-.191638E-19  mag=     2.0000
  in kB      17.94714    16.00246    -6.16908    -1.84268    -0.28204     0.48161
  largest force 74.1 meV/Å
point 7
DAV:  22    -0.231851005859E+03   -0.11706E-05   -0.49660E-06  7266   0.169E-02
   1 F= -.23185101E+03 E0= -.23185101E+03  d E =-.391064E-19  mag=     2.0000
  in kB      16.53801    14.23498    -6.87398    -2.30721    -0.25415     0.08340
  largest force 81.2 meV/Å
point 8
DAV:  22    -0.231852507369E+03   -0.96104E-06   -0.25793E-06  7932   0.155E-02
   1 F= -.23185251E+03 E0= -.23185251E+03  d E =-.979941E-17  mag=     2.0000
  in kB      17.79679    14.38790    -6.89700    -1.85757    -0.17148     0.30401
  largest force 41.6 meV/Å
point 9
DAV:  20    -0.231852053721E+03   -0.11330E-05   -0.76675E-06  7644   0.210E-02
   1 F= -.23185205E+03 E0= -.23185205E+03  d E =-.137390E-18  mag=     2.0000
  in kB      18.17252    15.32933    -6.63827    -2.29202    -0.70498     0.39397
  largest force 59.0 meV/Å
point 10
DAV:  18    -0.231853373459E+03   -0.91038E-06   -0.48000E-06  6891   0.194E-02
   1 F= -.23185337E+03 E0= -.23185337E+03  d E =-.328028E-17  mag=     2.0000
  in kB      17.89198    15.00095    -7.04457    -1.84713    -0.31847     0.34378
  largest force 11.4 meV/Å
point 11
DAV:  11    -0.231853657272E+03   -0.12494E-05   -0.35200E-06  6690   0.232E-02
   1 F= -.23185366E+03 E0= -.23185366E+03  d E =-.829802E-18  mag=     2.0000
  in kB      17.64504    14.96440    -6.96112    -2.22228    -0.40210     0.31048
  largest force 25.5 meV/Å
point 12
DAV:  10    -0.231853828119E+03   -0.63489E-06   -0.21728E-06  9039   0.177E-02
   1 F= -.23185383E+03 E0= -.23185383E+03  d E =-.887343E-17  mag=     2.0000
  in kB      17.60386    15.14316    -7.03340    -2.13858    -0.28676     0.38706
  largest force 12.8 meV/Å
```

The last point's cell, positions and forces are:

```
  volume of cell :      341.35
      direct lattice vectors                 reciprocal lattice vectors
     5.594081313  0.001551070  0.028313699     0.178843572 -0.071806045 -0.012506507
     2.759674368  6.885866345 -0.071707111     0.000137856  0.144803517 -0.035169442
     1.480206056  2.146427029  8.843308830    -0.000571487  0.001404060  0.112834712

 POSITION                                       TOTAL-FORCE (eV/Angst)
 -----------------------------------------------------------------------------------
      5.97782      4.59549      3.07096         0.003758      0.003139     -0.002260
      5.97931      1.87686      0.86239         0.001242      0.000049      0.002282
      8.74520      7.83808      4.73230        -0.002725     -0.001834     -0.003263
      7.49197      5.34932      4.97907         0.000811      0.006390      0.008894
      6.07462      2.43570      7.93105        -0.001112      0.003857     -0.001160
      3.17125      1.74574      0.79413         0.002927     -0.003356     -0.002753
      5.82586      4.95243      7.56617         0.002518      0.002278      0.011582
      4.44831      7.18543      7.06550        -0.002509     -0.000938     -0.004490
      4.56105      5.55928      5.01645        -0.002974     -0.006917     -0.000426
      1.82684      2.54922      2.84781         0.001928      0.000892     -0.002397
      4.64190      4.26817      0.89000         0.003112     -0.001632     -0.001292
      7.42186      7.10674      7.04142         0.004506      0.000236      0.002074
      4.60980      6.85710      2.13399         0.004630     -0.000221      0.001358
      4.54043      2.52721      2.86317        -0.000675     -0.000156      0.002559
      4.58216      3.05441      5.90111         0.002541     -0.005272      0.005412
      3.23997      4.88626      7.23161         0.000894      0.003656     -0.000584
      3.42977      2.38706      8.05582         0.000047      0.004669      0.002150
      5.96245      7.77164      4.22855        -0.003600      0.003866     -0.004793
      7.27534      4.22832      0.82036        -0.001438      0.001381     -0.001132
      7.21657      6.82979      2.08521        -0.001576      0.000893      0.003996
      3.17202      1.21225      2.62682        -0.004418     -0.001401     -0.002771
      5.96944      3.38706      1.85666        -0.002862     -0.004154      0.000086
      4.72424      3.62635      7.52155        -0.002909     -0.004431     -0.011711
      3.13267      6.38606      5.88052        -0.004495     -0.001209      0.000064
      3.16817      6.05635      0.44651         0.002379      0.000214     -0.001424
 -----------------------------------------------------------------------------------
    total drift:                               -0.003586      0.007412     -0.002300
```

The levels, in eV, are:

```
on the mesh  k = 0.5000 0.3333 0.3333  spin 1  highest filled 0.8094  lowest empty 2.2728
on the mesh  k = 0.5000 0.0000 0.3333  spin 1  highest filled 0.8077  lowest empty 2.2696
at an edge   k = 0.0000 0.0000 0.3333  spin 1  highest filled 0.8044  lowest empty 2.2978
at an edge   k = 0.0000 0.0000 0.0000  spin 1  highest filled 0.8046  lowest empty 2.2917
at an edge   k = 0.0000 0.0000 0.3333  spin 2  highest filled -1.1567  lowest empty 2.4729
at an edge   k = 0.0000 0.0000 0.0000  spin 2  highest filled -1.1597  lowest empty 2.4727
```

The gap is 2.2696 − 0.8094 = 1.4602 eV.

At a misfit of -1.5% the points were:

```
the start, in the cell that it came from
   1 F= -.23199513E+03 E0= -.23199513E+03  d E =-.116366E-28  mag=     2.0000
point 1
DAV:  20    -0.231848395661E+03    0.18245E-06   -0.12467E-05  8913   0.247E-02
   1 F= -.23184840E+03 E0= -.23184840E+03  d E =-.692062E-12  mag=     2.0000
  in kB      40.22499    40.51489    18.98928     1.28027     0.90274    -0.00709
  largest force 903.0 meV/Å
point 2
DAV:  29    -0.231954570080E+03   -0.61387E-06   -0.11185E-06  6636   0.128E-02
   1 F= -.23195457E+03 E0= -.23195457E+03  d E =-.174136E-42  mag=     2.0000
  in kB       8.64327     6.64449    -3.41331    -0.57022    -1.59093     0.12908
  largest force 164.7 meV/Å
point 3
DAV:  19    -0.231952359995E+03   -0.49208E-06   -0.78173E-06  9867   0.222E-02
   1 F= -.23195236E+03 E0= -.23195236E+03  d E =-.188439E-30  mag=     2.0000
  in kB       3.58275     4.17744    -9.16249    -0.70622     0.35573     1.00548
  largest force 131.3 meV/Å
point 4
DAV:  21    -0.231959809437E+03   -0.11561E-05   -0.44759E-06  7608   0.171E-02
   1 F= -.23195981E+03 E0= -.23195981E+03  d E =-.193664E-36  mag=     2.0000
  in kB       6.27321     5.10403    -4.92548    -0.79492    -0.89518     0.34553
  largest force 18.0 meV/Å
point 5
DAV:  12    -0.231962166665E+03   -0.19131E-06   -0.23276E-06  9123   0.251E-02
   1 F= -.23196217E+03 E0= -.23196217E+03  d E =-.713506E-35  mag=     2.0000
  in kB       5.39643     4.50429    -5.79124    -0.75059    -0.50400     0.41885
  largest force 19.7 meV/Å
point 6
DAV:  24    -0.231962472809E+03   -0.10655E-05   -0.19942E-06  6537   0.169E-02
   1 F= -.23196247E+03 E0= -.23196247E+03  d E =-.112409E-28  mag=     2.0000
  in kB       4.15707     3.13692    -7.22785    -0.84458     0.16957     0.15454
  largest force 41.8 meV/Å
point 7
DAV:  19    -0.231963097132E+03   -0.10964E-05   -0.10145E-05  8535   0.196E-02
   1 F= -.23196310E+03 E0= -.23196310E+03  d E =-.228514E-33  mag=     2.0000
  in kB       4.15851     3.13361    -7.31005    -0.98492     0.05627     0.44790
  largest force 30.3 meV/Å
point 8
DAV:  12    -0.231963318360E+03    0.94574E-06   -0.14206E-06  7131   0.187E-02
   1 F= -.23196332E+03 E0= -.23196332E+03  d E =-.210208E-32  mag=     2.0000
  in kB       4.45277     3.53832    -6.73512    -0.84978    -0.32522     0.27393
  largest force 15.0 meV/Å
point 9
DAV:  17    -0.231963523610E+03    0.41473E-07   -0.50221E-06  9822   0.211E-02
   1 F= -.23196352E+03 E0= -.23196352E+03  d E =-.984092E-31  mag=     2.0000
  in kB       4.60596     3.70520    -6.50899    -0.88273    -0.31173     0.29772
  largest force 10.2 meV/Å
```

The last point's cell, positions and forces are:

```
  volume of cell :      344.87
      direct lattice vectors                 reciprocal lattice vectors
     5.680597084  0.001605186  0.016202807     0.176091292 -0.070603393 -0.011748006
     2.802309005  6.992217382 -0.018050511     0.000065627  0.142893906 -0.037164620
     1.483874848  2.256711180  8.679428387    -0.000328592  0.000428978  0.115159601

 POSITION                                       TOTAL-FORCE (eV/Angst)
 -----------------------------------------------------------------------------------
      6.05565      4.60002      3.09379        -0.000055      0.000492     -0.000327
      6.06691      1.94387      0.82546         0.000317      0.000405      0.004039
      8.89108      8.03669      4.69209        -0.002186     -0.003959     -0.000588
      7.62500      5.55762      4.85863        -0.001350      0.003220      0.000825
      6.11682      2.51974      7.79081        -0.002398      0.001379      0.003201
      3.20184      1.78600      0.75546         0.000194     -0.000451      0.001991
      5.89183      5.03947      7.39084         0.001023      0.002781     -0.001145
      4.49818      7.33886      7.01148         0.000605     -0.002011     -0.003045
      4.60462      5.73620      4.92719        -0.005383     -0.002826     -0.005585
      1.85323      2.58027      2.80070        -0.000295      0.002556      0.001313
      4.72920      4.36278      0.88680         0.004439      0.000336      0.002344
      7.55271      7.24607      6.97322         0.003386      0.002479      0.002167
      4.69957      6.99613      2.15477        -0.000718     -0.001534     -0.001172
      4.58878      2.57106      2.79604         0.001237      0.000940     -0.001377
      4.60985      3.15241      5.75264         0.004133      0.007142     -0.003319
      3.29749      5.01374      7.11006        -0.000162      0.000460     -0.000100
      3.45243      2.49196      7.90483        -0.000399      0.000979      0.000092
      6.05821      7.93977      4.24704        -0.000564     -0.000622     -0.002359
      7.38179      4.32961      0.85318        -0.000457     -0.000852      0.001281
      7.30710      6.97985      2.09484        -0.000805      0.003342     -0.004665
      3.21636      1.25652      2.58903         0.003161     -0.004144      0.000677
      6.05630      3.44297      1.82855         0.001131      0.001432     -0.004175
      4.77214      3.72509      7.37103        -0.003613     -0.008705      0.003981
      3.18225      6.55325      5.81361        -0.003158     -0.002731      0.005948
      3.21792      6.15972      0.51602         0.001918     -0.000108      0.000000
 -----------------------------------------------------------------------------------
    total drift:                               -0.004403      0.001507      0.010738
```

The levels, in eV, are:

```
on the mesh  k = 0.5000 0.3333 0.3333  spin 1  highest filled 0.6328  lowest empty 2.1797
on the mesh  k = 0.5000 0.0000 0.3333  spin 1  highest filled 0.6312  lowest empty 2.1762
at an edge   k = 0.0000 0.0000 0.3333  spin 1  highest filled 0.6286  lowest empty 2.2045
at an edge   k = 0.0000 0.0000 0.0000  spin 1  highest filled 0.6286  lowest empty 2.2002
at an edge   k = 0.0000 0.0000 0.3333  spin 2  highest filled -1.2299  lowest empty 2.3940
at an edge   k = 0.0000 0.0000 0.0000  spin 2  highest filled -1.2334  lowest empty 2.3938
```

The gap is 2.1762 − 0.6328 = 1.5434 eV.

At a misfit of +1.5% the points were:

```
the start, in the cell that it came from
   1 F= -.23199512E+03 E0= -.23199512E+03  d E =-.432209E-15  mag=     2.0000
point 1
DAV:  22    -0.231852658527E+03   -0.11088E-05   -0.36259E-06  8148   0.184E-02
   1 F= -.23185266E+03 E0= -.23185266E+03  d E =-.542639E-55  mag=     2.0000
  in kB     -49.30412   -46.74577   -28.07022    -0.64941    -1.28938     0.45198
  largest force 783.6 meV/Å
point 2
DAV:  21    -0.231952041944E+03   -0.87613E-06   -0.19609E-06  6771   0.132E-02
   1 F= -.23195204E+03 E0= -.23195204E+03  d E =-.104060E-10  mag=     2.0000
  in kB     -22.40362   -16.90112    -9.04523     0.78407    -0.15478     0.36614
  largest force 165.0 meV/Å
point 3
DAV:  21    -0.231955100939E+03   -0.10941E-05   -0.48043E-06  8382   0.183E-02
   1 F= -.23195510E+03 E0= -.23195510E+03  d E =-.132379E-17  mag=     2.0000
  in kB     -20.44199   -14.78492    -4.93128     0.74928     0.14190    -0.18605
  largest force 121.4 meV/Å
point 4
DAV:  20    -0.231956732302E+03   -0.87255E-06   -0.48370E-06  6366   0.182E-02
   1 F= -.23195673E+03 E0= -.23195673E+03  d E =-.601081E-17  mag=     2.0000
  in kB     -19.71176   -14.59644    -5.81387     1.02492    -0.35468     0.29768
  largest force 37.3 meV/Å
point 5
DAV:  17    -0.231957056084E+03    0.20104E-06   -0.64321E-06  9651   0.179E-02
   1 F= -.23195706E+03 E0= -.23195706E+03  d E =-.248618E-16  mag=     2.0000
  in kB     -19.76642   -14.55403    -6.91936     1.06174    -0.33559     0.27245
  largest force 36.2 meV/Å
point 6
DAV:  18    -0.231957311022E+03   -0.96994E-06   -0.98800E-07  7224   0.119E-02
   1 F= -.23195731E+03 E0= -.23195731E+03  d E =-.342366E-17  mag=     2.0000
  in kB     -19.78432   -14.38435    -6.76968     1.00967    -0.28847     0.24021
  largest force 18.6 meV/Å
point 7
DAV:   9    -0.231957353367E+03    0.69227E-07   -0.69448E-06  9579   0.269E-02
   1 F= -.23195735E+03 E0= -.23195735E+03  d E =-.248900E-17  mag=     2.0000
  in kB     -19.43505   -14.30527    -6.30987     1.06374    -0.15346     0.28540
  largest force 15.8 meV/Å
point 8
DAV:   9    -0.231957284954E+03    0.19690E-06   -0.21539E-06  7269   0.215E-02
   1 F= -.23195728E+03 E0= -.23195728E+03  d E =-.927448E-17  mag=     2.0000
  in kB     -19.75146   -14.53844    -6.61615     1.11065    -0.18478     0.31147
  largest force 7.2 meV/Å
point 9
DAV:   9    -0.231957320415E+03    0.14899E-06   -0.22555E-06  6834   0.205E-02
   1 F= -.23195732E+03 E0= -.23195732E+03  d E =-.125363E-16  mag=     2.0000
  in kB     -19.29213   -14.28643    -6.13517     1.09908    -0.10770     0.30378
  largest force 23.2 meV/Å
point 10
DAV:  10    -0.231957369290E+03   -0.93894E-06   -0.76294E-07  5763   0.171E-02
   1 F= -.23195737E+03 E0= -.23195737E+03  d E =-.470965E-17  mag=     2.0000
  in kB     -19.60060   -14.42985    -6.52500     1.04832    -0.19504     0.24570
  largest force 8.7 meV/Å
```

The last point's cell, positions and forces are:

```
  volume of cell :      353.79
      direct lattice vectors                 reciprocal lattice vectors
     5.853632582  0.001726154 -0.013327098     0.170830367 -0.068401195 -0.010495217
     2.887611982  7.205028650  0.043757577    -0.000132151  0.139088022 -0.040029323
     1.485123414  2.419752281  8.402897545     0.000271627 -0.000832778  0.119198373

 POSITION                                       TOTAL-FORCE (eV/Angst)
 -----------------------------------------------------------------------------------
      6.21495      4.56150      3.20286        -0.005592     -0.002029     -0.000111
      6.24704      2.13056      0.74091        -0.000568     -0.006231      0.000485
      9.15848      8.36873      4.60705         0.003693      0.005311      0.005486
      7.92162      5.88747      4.58510         0.003364      0.002124     -0.005452
      6.19909      2.64066      7.53304        -0.002780     -0.002463      0.002734
      3.26339      1.86761      0.67165        -0.002359      0.000626     -0.000584
      6.00535      5.15610      7.05324         0.001914     -0.003607      0.000080
      4.57940      7.58086      6.90667        -0.001901     -0.003511      0.007679
      4.71171      6.05485      4.73951         0.002350      0.003566      0.001709
      1.92238      2.64817      2.71314         0.001802      0.000271      0.002767
      4.90193      4.58386      0.93915         0.003026     -0.001556     -0.000097
      7.80186      7.43133      6.81215        -0.001297     -0.002140     -0.002538
      4.86147      7.29222      2.13436         0.002779      0.001827     -0.005747
      4.69166      2.64550      2.66554        -0.000896     -0.001422      0.001962
      4.64710      3.29064      5.47954        -0.000474      0.002737     -0.001579
      3.40785      5.20837      6.85876        -0.000820     -0.000112     -0.002239
      3.48940      2.64876      7.64492        -0.002765      0.001844     -0.003430
      6.24659      8.23594      4.22357         0.000788     -0.002424     -0.000670
      7.57842      4.56268      0.94951        -0.002718      0.001057      0.002941
      7.49462      7.29153      2.04143         0.001109     -0.000254     -0.003200
      3.30636      1.34455      2.50452         0.000577     -0.000851     -0.001282
      6.23259      3.57411      1.80039        -0.000935      0.000867      0.000319
      4.85607      3.86180      7.09175        -0.000678      0.000394      0.001021
      3.28190      6.81691      5.66541         0.003348      0.004974      0.000298
      3.31062      6.36819      0.60082        -0.000967      0.001003     -0.000551
 -----------------------------------------------------------------------------------
    total drift:                               -0.006548     -0.011299     -0.001331
```

The levels, in eV, are:

```
on the mesh  k = 0.5000 -0.3333 0.3333  spin 1  highest filled 0.2079  lowest empty 2.0044
on the mesh  k = 0.5000 0.0000 0.3333  spin 1  highest filled 0.2067  lowest empty 2.0030
at an edge   k = 0.0000 0.0000 0.3333  spin 1  highest filled 0.2049  lowest empty 2.0280
at an edge   k = 0.0000 0.0000 0.0000  spin 1  highest filled 0.2048  lowest empty 2.0268
at an edge   k = 0.0000 0.0000 0.3333  spin 2  highest filled -1.4025  lowest empty 2.2305
at an edge   k = 0.0000 0.0000 0.0000  spin 2  highest filled -1.4042  lowest empty 2.2299
```

The gap is 2.0030 − 0.2079 = 1.7951 eV.

At a misfit of +3.0% the points were:

```
the start, in the cell that it came from
   1 F= -.23199513E+03 E0= -.23199513E+03  d E =-.119919E-11  mag=     2.0000
point 1
DAV:  26    -0.231454888439E+03    0.14668E-06   -0.20127E-06  7518   0.171E-02
   1 F= -.23145489E+03 E0= -.23145489E+03  d E =-.913839E-13  mag=     2.0000
  in kB     -84.30287   -81.07515   -46.25699    -1.38391    -2.44721     0.56337
  largest force 1459.0 meV/Å
point 2
DAV:  30    -0.231808633930E+03   -0.10628E-06   -0.44125E-07  6537   0.876E-03
   1 F= -.23180863E+03 E0= -.23180863E+03  d E =-.513630E-71  mag=     2.0000
  in kB     -39.64618   -32.21965   -10.82838     1.96894     1.40413    -0.20775
  largest force 220.3 meV/Å
point 3
DAV:  31    -0.231843006469E+03   -0.34993E-06   -0.80830E-07  6249   0.115E-02
   1 F= -.23184301E+03 E0= -.23184301E+03  d E =-.173666E-16  mag=     2.0000
  in kB     -35.05529   -24.62834    -7.04818     0.18590    -0.84113    -0.18635
  largest force 273.3 meV/Å
point 4
DAV:  30    -0.231843156631E+03   -0.35787E-06   -0.74857E-07  6528   0.111E-02
   1 F= -.23184316E+03 E0= -.23184316E+03  d E =-.159747E-16  mag=     2.0000
  in kB     -27.52879   -20.85510    -6.82621     1.80329    -1.22084     1.19467
  largest force 290.4 meV/Å
point 5
DAV:  20    -0.231855690092E+03   -0.33218E-07   -0.35024E-06  6927   0.213E-02
   1 F= -.23185569E+03 E0= -.23185569E+03  d E =-.730306E-20  mag=     2.0000
  in kB     -29.52802   -18.81157    -4.27495     1.82909    -0.18034     1.01771
  largest force 304.5 meV/Å
point 6
DAV:  23    -0.231859819475E+03   -0.94634E-06   -0.18170E-06  7869   0.150E-02
   1 F= -.23185982E+03 E0= -.23185982E+03  d E =-.447225E-19  mag=     2.0000
  in kB     -31.26371   -20.73495    -8.67016     0.64881    -0.72773    -0.92709
  largest force 153.0 meV/Å
point 7
DAV:  18    -0.231862026425E+03   -0.10808E-05   -0.22327E-06  6441   0.143E-02
   1 F= -.23186203E+03 E0= -.23186203E+03  d E =-.468553E-12  mag=     2.0000
  in kB     -30.31292   -19.70977    -6.81473     1.82952    -0.22170     0.70249
  largest force 82.4 meV/Å
point 8
DAV:  20    -0.231862477744E+03   -0.20577E-06   -0.50959E-06  7563   0.187E-02
   1 F= -.23186248E+03 E0= -.23186248E+03  d E =-.266245E-13  mag=     2.0000
  in kB     -29.26553   -19.16675    -5.56237     1.31425    -0.12812     0.49207
  largest force 95.9 meV/Å
point 9
DAV:  13    -0.231863205330E+03   -0.98244E-06   -0.37926E-06  5790   0.224E-02
   1 F= -.23186321E+03 E0= -.23186321E+03  d E =-.346742E-14  mag=     2.0000
  in kB     -29.59717   -19.23064    -6.78577     1.39931    -0.44546     0.24915
  largest force 17.2 meV/Å
```

The last point's cell, positions and forces are:

```
  volume of cell :      358.05
      direct lattice vectors                 reciprocal lattice vectors
     5.940156607  0.001806852 -0.036516317     0.168306023 -0.067377827 -0.009793026
     2.930277218  7.311478235  0.056345105    -0.000294896  0.137206799 -0.041181956
     1.474607880  2.482752412  8.261279634     0.000745954 -0.001233625  0.121284213

 POSITION                                       TOTAL-FORCE (eV/Angst)
 -----------------------------------------------------------------------------------
      6.30131      4.52958      3.27838         0.001112     -0.007061     -0.015005
      6.33532      2.27175      0.68486         0.000938      0.007189      0.003003
      9.30798      8.52067      4.55102        -0.000875     -0.009498      0.007074
      8.11430      6.03466      4.36680         0.009876      0.008926      0.010974
      6.20766      2.65810      7.39169         0.007896     -0.006893      0.007091
      3.28488      1.90997      0.61568        -0.001474     -0.000465     -0.001158
      6.04863      5.16089      6.85139         0.000238      0.002099      0.002658
      4.60262      7.66013      6.85877        -0.004053     -0.000622     -0.003244
      4.79698      6.20810      4.63625        -0.002614      0.002993      0.008870
      1.96030      2.69734      2.66894         0.000409     -0.001554     -0.006329
      4.98748      4.72275      0.99022        -0.005627      0.006172     -0.001250
      7.91032      7.46640      6.67542         0.004734     -0.000021     -0.012178
      4.92923      7.46041      2.10362        -0.004358     -0.004510     -0.005737
      4.73642      2.69791      2.59089        -0.001819     -0.003738     -0.004462
      4.63310      3.30287      5.33088         0.004604      0.002919      0.008442
      3.44901      5.26863      6.68415         0.002659     -0.001129     -0.001079
      3.47367      2.70803      7.50917         0.001126      0.000993      0.000802
      6.34642      8.37791      4.17911         0.000885     -0.007451      0.000000
      7.66310      4.70309      1.00903         0.004003      0.004049      0.000558
      7.58833      7.46951      1.98404         0.009347     -0.009428     -0.007376
      3.34680      1.40235      2.45193         0.000448      0.013418      0.002945
      6.31689      3.66233      1.79749        -0.000699     -0.001449      0.015733
      4.87397      3.89009      6.93180        -0.007592      0.001367     -0.008227
      3.34134      6.92177      5.56139        -0.007884     -0.000750     -0.009760
      3.34609      6.47519      0.63729        -0.011277      0.004444      0.007655
 -----------------------------------------------------------------------------------
    total drift:                               -0.009918      0.007299      0.013969
```

The levels, in eV, are:

```
on the mesh  k = 0.5000 -0.3333 0.3333  spin 1  highest filled 0.0134  lowest empty 1.9463
on the mesh  k = 0.5000 0.0000 0.3333  spin 1  highest filled 0.0119  lowest empty 1.9450
at an edge   k = 0.0000 0.0000 0.3333  spin 1  highest filled 0.0113  lowest empty 1.9677
at an edge   k = 0.0000 0.0000 0.0000  spin 1  highest filled 0.0111  lowest empty 1.9653
at an edge   k = 0.0000 0.0000 0.3333  spin 2  highest filled -1.4808  lowest empty 2.1643
at an edge   k = 0.0000 0.0000 0.0000  spin 2  highest filled -1.4805  lowest empty 2.1633
```

The gap is 1.9450 − 0.0134 = 1.9316 eV.

The stress that the unstrained cell keeps does work on any strain, which would favour one sign. So the strain energy is the energy less V₀ σ₀:ε, where ε is the whole strain of the relaxed cell. Together, the points are:

| misfit (%) | energy (meV/atom) | strain energy (meV/atom) | from the elastic tensor (meV/atom) | mean tension in the plane (GPa) | strain along the normal (%) | space group | gap (eV) | cell's moment (μB) | largest atom's moment (μB) |
| --- | --- | --- | --- | --- | --- | --- | --- | --- | --- |
| -3.0 | 5.65 | 6.10 | 5.65 | -2.392 | 3.85 | P1 | 1.460 | 2.00 | 0.94 |
| -1.5 | 1.26 | 1.48 | 1.41 | -1.163 | 1.75 | P1 | 1.543 | 2.00 | 0.94 |
| 0.0 | 0.00 | 0.00 | 0.00 | 0.000 | 0.00 | P1 | 1.664 | 2.00 | 0.94 |
| 1.5 | 1.51 | 1.29 | 1.41 | 0.971 | -1.70 | P1 | 1.795 | 2.00 | 0.95 |
| 3.0 | 5.28 | 4.84 | 5.65 | 1.719 | -3.39 | P1 | 1.932 | 2.00 | 0.95 |

The elastic tensor gives this plane a biaxial modulus M of 71.9 GPa, an energy of M e² per volume, and a strain along the normal of -1.15 e. The strain energies depart from that as the response stops being linear.

A strain can split a band edge or change which band it is, so the gap's slope is given for each side, from the unstrained point and the nearest other. For each 1% by which the misfit rises it is +81 ± 13 meV when squeezed and +87 ± 2 meV when stretched. The error bar is the change when the further point is used instead.

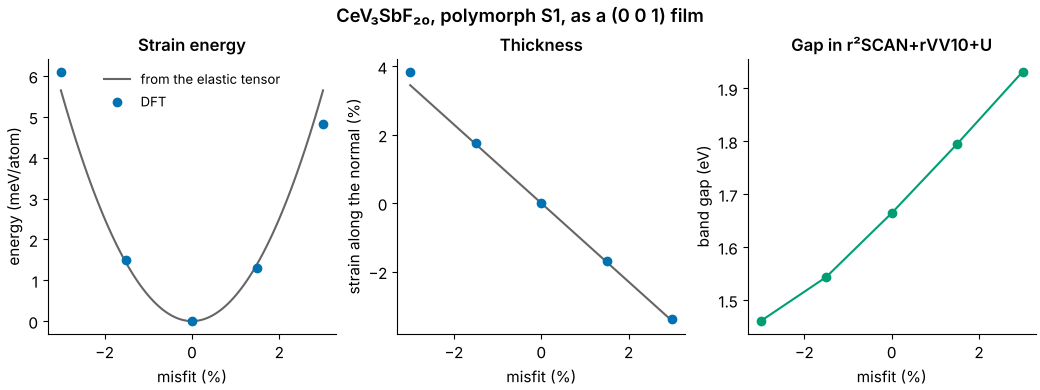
The strain energy of polymorph S1 when its (0 0 1) plane is stretched or squeezed equally in all directions (left), and its strain along the normal (middle) and its gap in DFT (right). The grey lines are what the elastic tensor predicts.

The f shell of Ce has several self-consistent fillings. The unstrained cell's is what an unconstrained start gave, and is not the lowest, since an earlier point of its relaxation lay 2.4 meV per cell lower. Spin–orbit coupling would change both it and its coupling to strain.

The relaxation at 7 GPa missed the energy of the cell that it came from by 0.9 meV when it started there, and by its on-site density matrices it ended with a shell filled in another way.

### Runs that are left out

The relaxation at -1.5 GPa did not finish, and is left out. Under that tension the cell had swollen by 42%. Its last point was:

```
DAV:  86    -0.231472198755E+03    0.79672E-08   -0.99804E-06 10935   0.293E-02
   1 F= -.23147220E+03 E0= -.23147220E+03  d E =-.203730E-53  mag=     2.0000
  in kB     -20.96793   -19.30528   -11.08368     0.50728     0.19350     0.90415
```

The last point's cell, positions and forces are:

```
  volume of cell :      495.24
      direct lattice vectors                 reciprocal lattice vectors
     5.781756000  0.002055500 -0.055004800     0.172919242 -0.066289425 -0.006533876
     2.852605700  7.434776100  0.064798400    -0.000329869  0.134887876 -0.029633040
     1.409313300  2.538755800 11.540580800     0.000826021 -0.001073322  0.086785994

 POSITION                                       TOTAL-FORCE (eV/Angst)
 -----------------------------------------------------------------------------------
      6.16727      4.63315      3.38592         0.008355     -0.050131     -0.116014
      6.16644      2.41110      0.72055         0.002190      0.012307     -0.015935
      8.98080      8.65341      7.63660         0.001133     -0.006219      0.110225
      7.77395      6.12972      7.55483        -0.021289     -0.020466      0.012250
      6.01598      2.77128     10.63510         0.009808     -0.004912      0.014500
      3.21421      1.93933      0.65595         0.007021      0.022416     -0.024396
      5.89225      5.30618     10.15439        -0.009431     -0.019781      0.000025
      4.44272      7.82777      9.99502         0.037752      0.025413      0.073696
      4.68447      6.37381      7.77892        -0.015371     -0.001511      0.091220
      1.88912      2.66008      2.78768        -0.004120      0.000958     -0.080353
      4.82689      4.77628      1.11463        -0.024229      0.014887     -0.019072
      7.64728      7.64157      9.80902         0.000751      0.004864      0.049241
      4.77436      7.55498      2.06143        -0.006705     -0.015524      0.011580
      4.65311      2.67035      2.72847         0.000977     -0.005497     -0.053244
      4.53362      3.46059      8.55534        -0.008808     -0.004314      0.032176
      3.33087      5.43019      9.86493         0.011898      0.016948      0.001790
      3.32233      2.85694     10.73812         0.003628      0.002016     -0.010282
      6.17233      8.34012      4.16318        -0.007629     -0.020143     -0.078627
      7.49485      4.75540      1.09676         0.010348      0.015711      0.017951
      7.44882      7.56356      1.97915         0.014624     -0.016282     -0.045398
      3.27063      1.35775      2.45267        -0.010461      0.031466     -0.026380
      6.16080      3.71176      1.91674        -0.004699      0.006934     -0.007826
      4.71279      4.04184     10.16054         0.007206      0.030938      0.029266
      3.19908      7.06624      8.66910        -0.012415     -0.032060      0.030202
      3.25418      6.51188      0.52825         0.009466      0.011983      0.003400
 -----------------------------------------------------------------------------------
    total drift:                                0.006941      0.007173      0.101098
```

The relaxation at 10 GPa is left out, since its atoms were still moving when it stopped, with a force of 263 meV/Å. By then one Ce–F contact had come from 3.81 Å at rest to a bond's 2.51, so the structure was rearranging. Its last point was:

```
DAV:  55    -0.230232961288E+03    0.97929E-06   -0.44950E-06  7392   0.172E-02
   1 F= -.23023296E+03 E0= -.23023296E+03  d E =-.848015E-72  mag=     2.0000
  in kB      91.21494    92.16650    91.64712     1.50692     0.93276     1.25219
```

The last point's cell, positions and forces are:

```
  volume of cell :      274.54
      direct lattice vectors                 reciprocal lattice vectors
     5.540249573 -0.046395156  0.204509447     0.180802033 -0.079369647 -0.026261634
     2.674903734  6.277463069 -0.556400804     0.002296847  0.155941863 -0.026845514
     1.709295336  1.315986938  7.790629306    -0.004582140  0.013220757  0.127131435

 POSITION                                       TOTAL-FORCE (eV/Angst)
 -----------------------------------------------------------------------------------
      5.96720      4.36401      2.93188        -0.033654     -0.027713     -0.039936
      6.08476      1.58370      0.75006        -0.005285      0.033924      0.022910
      8.35442      6.65613      4.02982        -0.002826      0.044274     -0.068484
      6.84476      4.53535      5.11127         0.034798      0.050797      0.107543
      6.69169      1.87401      6.59378        -0.135896      0.034115     -0.034343
      2.94425      1.01240      0.57148         0.017837     -0.014671      0.048131
      5.51103      4.15199      7.06321         0.061318      0.040012     -0.042601
      4.81660      5.66483      5.19478        -0.021215     -0.053142     -0.051781
      3.35459      4.17464      3.27103        -0.046608      0.158606      0.204834
      1.69448      2.20706      2.78029        -0.034255     -0.076201      0.023809
      5.10065      4.13227      0.62027         0.012407     -0.047595     -0.015640
      8.35217      6.01354      6.70555         0.018249     -0.068267     -0.070750
      4.33683      6.09331      1.74731        -0.143893     -0.130369      0.056796
      4.38796      2.29680      2.31795         0.108377      0.022740     -0.083887
      5.15722      2.73662      4.65375        -0.009944     -0.018465     -0.106535
      3.32504      3.62148      6.02082         0.038489     -0.067657     -0.026677
      3.87745      1.21694      6.40588        -0.017861     -0.051783     -0.033451
      3.25451      0.77686      4.13881        -0.015165      0.070875      0.020341
      2.13218      3.65301      0.82511        -0.079222      0.036898      0.058422
      7.15605      6.05169      1.47262        -0.082260      0.018797      0.053321
      3.09649      0.94187      2.46686         0.188313      0.161925      0.001565
      6.06869      3.10262      1.77399         0.013039      0.045645     -0.016053
      5.04426      2.62603      6.37043         0.084711      0.037885      0.076459
      3.04168      5.15421      4.81291         0.042028     -0.190816     -0.077654
      3.29045      5.42792     -0.27757         0.008516     -0.009815     -0.006340
 -----------------------------------------------------------------------------------
    total drift:                               -0.002310     -0.000712      0.004307
```

### How far to trust it

The error bars are those of the fits, and leave out the functional's error and the effect of temperature. These runs follow this polymorph alone, in its own cell and symmetry, so they would miss most transitions. A U was fitted to HSE06's gap or a share of it, and is held fixed under strain, so the gap at rest is no independent result, and only its changes are.

## Ideal strength of CeV3SbF20, polymorph S1

The ideal strength is the highest stress that a perfect crystal bears before it gives way. A real one fails at its flaws far sooner, but the ideal strength sets the limit, and shows which bonds go first and whether shear or tension is the easier way to fail.

The settings and the unstrained structure are those of the elastic constants: VASP with plane waves up to 600 eV and r²SCAN+rVV10 with a Hubbard U of 3.5 eV on Ce's f shell (fitted to HSE06's moment) and 3.7 eV on V's d shell (fitted to HSE06's gap), in a cell of 25 atoms with a 4×3×3 k-mesh. To keep one filling of the open shells, each distorted cell's run starts in the cell that it came from, where it must give that cell's energy to 0.1 meV per atom, if need be by restarting from that cell's on-site density matrices. It then carries those orbitals over. There is no spin–orbit coupling. The spins are in the lowest collinear order that was found for this structure. A load is applied in steps, each to the last one's relaxed cell. One strain is imposed, and the other five and the atoms relax until those stresses match the unstrained cell's, to forces under 10 meV/Å, or 20 after eight points. A relaxation starts from a guess in the open learned potential PET-OMat, where that stays near the start. That guess could break a bond too soon, so where the stress falls by over 3% straight after its highest, the step is done again without it. A load ends once its stress has fallen by about 2% from its highest, or after twelve steps, or at a step that doesn't settle. So only the first peak is found, which may be a slip or a change of structure rather than a fracture. The first pull is across the most widely spaced planes. The shear slides the most widely spaced planes along their shortest repeat, in one sense only. The cell keeps whatever symmetry the load leaves it, so a weaker way of failing that breaks that symmetry, or needs a larger cell, would be missed. The numbers of k-points and of points in the Fourier grids stay as they were, so along a stretch the k-mesh gets finer and the grids coarser.

For each point the listings have VASP's last cycle, its energy in eV and its stress, and then the largest force. The stress is in kbar, in the order xx, yy, zz, xy, yz, zx, and is positive in compression. In the tables it is multiplied by −0.1 and resolved on the load. It is the true stress, and the strain is the engineering one. Normal stresses first have the finite basis's offset taken off, which is 0.673 GPa, with tension positive, times the unstrained volume over the cell's own. The unstrained cell keeps a stress of 0.145 -0.014 -0.014 0.017 -0.027 -0.024 GPa, with tension positive and in the order xx, yy, zz, yz, xz, xy. Indices are the conventional cell's, and Cartesian directions refer to the frame that has x along a and y in the plane of a and b. The unstrained cell's last point was:

```
DAV:  16    -0.231995101948E+03    0.74826E-07   -0.67439E-07  6225   0.973E-03
   1 F= -.23199510E+03 E0= -.23199510E+03  d E =-.438051E-51  mag=     2.0000
  in kB      -8.18814    -6.59282    -6.59403     0.23786    -0.16707     0.26795
```

Gaps are followed on the k-mesh alone, whose points are in the calculated cell's reciprocal vectors, so the true one may be smaller.

The levels, in eV, are:

```
on the mesh  k = 0.5000 -0.3333 0.3333  spin 1  highest filled 0.4153  lowest empty 2.0809
on the mesh  k = 0.5000 0.0000 0.3333  spin 1  highest filled 0.4139  lowest empty 2.0796
```

The gap is 2.0796 − 0.4153 = 1.6643 eV.

### The pull across (0 0 1)

In Cartesian axes the pull is along (0.00, 0.00, 1.00). Each step adds a strain of 3% to the last cell. Step 4, where the stress falls, started without a guess.

Step 1:

```
the start, in the cell that it came from
   1 F= -.23199417E+03 E0= -.23199417E+03  d E =-.215419E-17  mag=     2.0000
point 1
DAV:  24    -0.231786072001E+03   -0.39312E-06   -0.50114E-06  7527   0.223E-02
   1 F= -.23178607E+03 E0= -.23178607E+03  d E =-.121216E-12  mag=     2.0000
  in kB     -28.09772   -29.44808   -68.57412    -1.31045    -5.19164    -0.50784
  largest force 1506.9 meV/Å
point 2
DAV:  29    -0.231970371996E+03   -0.87248E-06   -0.16082E-06  6951   0.141E-02
   1 F= -.23197037E+03 E0= -.23197037E+03  d E =-.156797E-18  mag=     2.0000
  in kB      -5.89659    -4.73591    -7.18720     0.50815    -0.64087     0.39480
  largest force 190.8 meV/Å
point 3
DAV:  21    -0.231976015134E+03    0.46077E-06   -0.12245E-05  9678   0.237E-02
   1 F= -.23197602E+03 E0= -.23197602E+03  d E =-.344192E-15  mag=     2.0000
  in kB      -7.53533    -5.48624   -10.44307     0.15621     0.42390     0.64652
  largest force 146.7 meV/Å
point 4
DAV:  22    -0.231979440356E+03   -0.87104E-06   -0.81269E-06  6243   0.218E-02
   1 F= -.23197944E+03 E0= -.23197944E+03  d E =-.284404E-47  mag=     2.0000
  in kB      -8.01835    -6.57484   -12.46176     0.22998    -0.06679     0.14195
  largest force 27.9 meV/Å
point 5
DAV:  10    -0.231979331444E+03    0.79014E-06   -0.26892E-06  8562   0.217E-02
   1 F= -.23197933E+03 E0= -.23197933E+03  d E =-.259002E-44  mag=     2.0000
  in kB      -8.12953    -6.54431   -11.78145     0.20200    -0.18922     0.22635
  largest force 20.5 meV/Å
point 6
DAV:  11    -0.231979486400E+03   -0.10286E-05   -0.10035E-06  5781   0.186E-02
   1 F= -.23197949E+03 E0= -.23197949E+03  d E =-.570946E-44  mag=     2.0000
  in kB      -8.08016    -6.49712   -11.72089     0.15896    -0.12732     0.25055
  largest force 6.9 meV/Å
```

The last point's cell, positions and forces are:

```
  volume of cell :      356.23
      direct lattice vectors                 reciprocal lattice vectors
     5.758197818 -0.005617993 -0.010322675     0.173578187 -0.069886154 -0.010640867
     2.831595652  7.035049530 -0.014032429     0.000072175  0.142042469 -0.037044411
     1.460674039  2.290333481  8.784862123     0.000204079  0.000144770  0.113760503

 POSITION                                       TOTAL-FORCE (eV/Angst)
 -----------------------------------------------------------------------------------
      6.12997      4.58556      3.11949         0.000510      0.000999      0.000231
      6.13541      1.98137      0.79773        -0.000384      0.001447      0.000161
      9.01263      8.10410      4.78198         0.002662      0.001422      0.001014
      7.76620      5.61795      4.87467         0.004416      0.002637     -0.001780
      6.09496      2.51356      7.91496        -0.004448      0.003127     -0.004297
      3.21358      1.80655      0.73335         0.000322      0.002126     -0.001481
      5.90678      5.03810      7.48185        -0.001453     -0.002718     -0.004110
      4.50074      7.39505      7.14496         0.000131     -0.000309      0.001353
      4.66623      5.81257      5.03850        -0.000536     -0.000194      0.001010
      1.86136      2.57696      2.78713         0.003512      0.004545     -0.001507
      4.81229      4.41819      0.88228        -0.002236     -0.003006      0.002434
      7.63274      7.26182      7.02048         0.002954     -0.000760     -0.002643
      4.76614      7.04208      2.14497        -0.003000      0.001165      0.004936
      4.62880      2.59169      2.75457         0.004798     -0.002120      0.001140
      4.60033      3.15976      5.85745        -0.001938      0.000418     -0.001123
      3.31710      5.05526      7.19019        -0.001533      0.000419     -0.001562
      3.41972      2.52995      8.01913         0.002816      0.000994      0.000535
      6.14015      7.99500      4.22304         0.002048     -0.004369      0.004162
      7.47187      4.37438      0.87404        -0.003553     -0.000361     -0.002048
      7.38680      7.05788      2.05708        -0.004601     -0.001677      0.001936
      3.24884      1.27523      2.56364         0.000684      0.000567     -0.004726
      6.12592      3.46939      1.81478        -0.000455     -0.001079     -0.000834
      4.76729      3.73918      7.47273        -0.001916     -0.000733      0.002581
      3.21797      6.60885      5.90586         0.002030      0.000217      0.000444
      3.23199      6.20771      0.53687        -0.000829     -0.002757      0.004175
 -----------------------------------------------------------------------------------
    total drift:                               -0.011142     -0.003510      0.003988
```

The levels, in eV, are:

```
on the mesh  k = 0.5000 0.0000 0.3333  spin 1  highest filled 0.2494  lowest empty 1.9005
```

The gap is 1.9005 − 0.2494 = 1.6511 eV.

Step 2:

```
the start, in the cell that it came from
   1 F= -.23197951E+03 E0= -.23197951E+03  d E =-.422141E-21  mag=     2.0000
point 1
DAV:  25    -0.231739798039E+03   -0.56543E-06   -0.35812E-06  6312   0.218E-02
   1 F= -.23173980E+03 E0= -.23173980E+03  d E =-.731228E-59  mag=     2.0000
  in kB     -27.32921   -28.87577   -71.33946    -1.09734    -4.81488    -1.16356
  largest force 1512.5 meV/Å
point 2
DAV:  23    -0.231926391071E+03   -0.69824E-06   -0.12252E-05  8679   0.251E-02
   1 F= -.23192639E+03 E0= -.23192639E+03  d E =-.219592E-72  mag=     2.0000
  in kB      -6.45733    -4.69945   -10.56734     0.31846    -0.46304     0.07932
  largest force 165.5 meV/Å
point 3
DAV:  26    -0.231927957202E+03   -0.69631E-06   -0.15514E-06  6867   0.137E-02
   1 F= -.23192796E+03 E0= -.23192796E+03  d E =-.637896E-49  mag=     2.0000
  in kB      -7.05680    -5.38428   -14.48919     0.07266     0.40236     0.59453
  largest force 164.0 meV/Å
point 4
DAV:  22    -0.231931913516E+03   -0.33742E-06   -0.29475E-06  5853   0.183E-02
   1 F= -.23193191E+03 E0= -.23193191E+03  d E =-.674420E-35  mag=     2.0000
  in kB      -8.09812    -6.66616   -16.11701     0.24645    -0.14202     0.16952
  largest force 56.1 meV/Å
point 5
DAV:  12    -0.231932203714E+03   -0.79130E-07   -0.61353E-06  9447   0.280E-02
   1 F= -.23193220E+03 E0= -.23193220E+03  d E =-.495576E-20  mag=     2.0000
  in kB      -7.91848    -6.34198   -15.18976     0.20341    -0.06971     0.21784
  largest force 68.1 meV/Å
point 6
DAV:  13    -0.231932806984E+03   -0.49778E-06   -0.20606E-06  7122   0.170E-02
   1 F= -.23193281E+03 E0= -.23193281E+03  d E =-.348847E-27  mag=     2.0000
  in kB      -7.79291    -6.22882   -14.81115     0.17510    -0.18965     0.20348
  largest force 25.4 meV/Å
point 7
DAV:  12    -0.231932835144E+03   -0.98463E-06   -0.15424E-06  6630   0.214E-02
   1 F= -.23193284E+03 E0= -.23193284E+03  d E =-.378227E-30  mag=     2.0000
  in kB      -7.88257    -6.19314   -15.22548     0.24947    -0.05961     0.29158
  largest force 20.6 meV/Å
point 8
DAV:  12    -0.231932777872E+03    0.18770E-06   -0.19348E-06  5862   0.196E-02
   1 F= -.23193278E+03 E0= -.23193278E+03  d E =-.171492E-28  mag=     2.0000
  in kB      -8.03042    -6.43877   -15.28862     0.17665    -0.06573     0.25386
  largest force 9.1 meV/Å
point 9
DAV:   8    -0.231932975571E+03   -0.31690E-07   -0.27154E-06  9354   0.189E-02
   1 F= -.23193298E+03 E0= -.23193298E+03  d E =-.163684E-26  mag=     2.0000
  in kB      -7.74280    -6.23655   -14.96727     0.13287    -0.16614     0.24072
  largest force 16.0 meV/Å
```

The last point's cell, positions and forces are:

```
  volume of cell :      364.48
      direct lattice vectors                 reciprocal lattice vectors
     5.747682956 -0.010693872 -0.021669446     0.173814222 -0.070098609 -0.010213995
     2.820166243  6.998857686 -0.041628120     0.000131410  0.142616208 -0.035525461
     1.438593402  2.250117637  9.038370726     0.000417324  0.000488788  0.110451302

 POSITION                                       TOTAL-FORCE (eV/Angst)
 -----------------------------------------------------------------------------------
      6.12538      4.57972      3.12416         0.000643     -0.002028     -0.007909
      6.11383      1.96473      0.80538         0.000489      0.003765      0.000922
      8.99951      8.03214      4.94203        -0.004394     -0.004275     -0.000990
      7.76482      5.53636      5.03252        -0.002831     -0.004276      0.009888
      6.04443      2.46914      8.17401        -0.009078      0.003613     -0.002883
      3.19492      1.79809      0.74332         0.000059      0.000045      0.002986
      5.86570      4.99842      7.74340         0.001931     -0.004001     -0.000807
      4.45741      7.34487      7.35219         0.000646      0.001192     -0.003793
      4.67825      5.75835      5.25786        -0.002596     -0.001696     -0.000106
      1.84747      2.55592      2.81256        -0.000189      0.001282     -0.003045
      4.79623      4.39219      0.88863         0.003753     -0.001155     -0.001397
      7.58652      7.19843      7.16334         0.000508      0.000861      0.004346
      4.73887      6.99199      2.12521         0.008086      0.005712      0.002418
      4.62091      2.57279      2.77577        -0.000405      0.002976     -0.003218
      4.58400      3.11256      6.10229        -0.000221     -0.000057      0.004617
      3.28368      5.01004      7.39683         0.002269     -0.000549      0.004877
      3.37620      2.49781      8.26171         0.010812      0.009943     -0.006429
      6.12358      7.91889      4.19651        -0.001081      0.000880     -0.007462
      7.45063      4.33757      0.86333        -0.001911     -0.002694     -0.000401
      7.36446      7.00722      2.02784        -0.005686      0.006058      0.003426
      3.23736      1.25728      2.56917         0.000531     -0.005650      0.001075
      6.10905      3.45027      1.82781         0.001560      0.003797      0.001209
      4.72758      3.69938      7.71658        -0.003195     -0.005594      0.004765
      3.20404      6.54936      6.08621         0.002976      0.005147     -0.003009
      3.21193      6.17139      0.50596        -0.002676     -0.013294      0.000921
 -----------------------------------------------------------------------------------
    total drift:                               -0.006082     -0.004188     -0.004139
```

The levels, in eV, are:

```
on the mesh  k = 0.5000 0.0000 0.3333  spin 1  highest filled 0.0634  lowest empty 1.6980
```

The gap is 1.6980 − 0.0634 = 1.6346 eV.

Step 3:

```
the start, in the cell that it came from
   1 F= -.23193295E+03 E0= -.23193295E+03  d E =-.960124E-12  mag=     2.0000
point 1
DAV:  30    -0.231669275997E+03   -0.90690E-06   -0.19728E-06  7816   0.134E-02
   1 F= -.23166928E+03 E0= -.23166928E+03  d E =-.318177E-57  mag=     2.0000
  in kB     -26.60987   -28.43253   -72.65098    -1.15431    -4.51622    -1.37449
  largest force 1517.6 meV/Å
point 2
DAV:  31    -0.231857286563E+03   -0.93061E-06   -0.20295E-06  7806   0.131E-02
   1 F= -.23185729E+03 E0= -.23185729E+03  d E =-.143888E-19  mag=     2.0000
  in kB      -6.99776    -4.62011   -11.46998     0.32792    -0.24630     0.23503
  largest force 235.1 meV/Å
point 3
DAV:  27    -0.231853260170E+03    0.83885E-07   -0.96427E-06 12256   0.395E-02
   1 F= -.23185326E+03 E0= -.23185326E+03  d E =-.455179E-21  mag=     2.0000
  in kB      -5.82676    -4.50621   -14.33759    -0.03013     0.39636     0.69510
  largest force 267.5 meV/Å
point 4
DAV:  22    -0.231866130294E+03    0.90227E-06   -0.24779E-06  6960   0.289E-02
   1 F= -.23186613E+03 E0= -.23186613E+03  d E =-.182014E-15  mag=     2.0000
  in kB      -7.94733    -6.61317   -18.01108     0.24090    -0.07792     0.12689
  largest force 72.9 meV/Å
point 5
DAV:  22    -0.231866728010E+03    0.35749E-06   -0.11571E-06  6656   0.181E-02
   1 F= -.23186673E+03 E0= -.23186673E+03  d E =-.122212E-11  mag=     2.0000
  in kB      -7.47725    -5.80006   -16.91363     0.23772     0.07282     0.31044
  largest force 69.4 meV/Å
point 6
DAV:  11    -0.231867512635E+03    0.41556E-06   -0.27812E-06 10328   0.286E-02
   1 F= -.23186751E+03 E0= -.23186751E+03  d E =-.185277E-11  mag=     2.0000
  in kB      -7.59147    -6.01425   -16.12045     0.12849    -0.14639     0.22380
  largest force 22.2 meV/Å
point 7
DAV:   9    -0.231867807284E+03    0.64463E-06   -0.44643E-06  9216   0.296E-02
   1 F= -.23186781E+03 E0= -.23186781E+03  d E =-.647516E-12  mag=     2.0000
  in kB      -7.79462    -6.13840   -16.59705     0.23151    -0.08316     0.25910
  largest force 23.8 meV/Å
point 8
DAV:   9    -0.231867761642E+03    0.11489E-07   -0.28213E-06  8680   0.225E-02
   1 F= -.23186776E+03 E0= -.23186776E+03  d E =-.529605E-12  mag=     2.0000
  in kB      -7.65614    -6.06333   -16.56886     0.20905    -0.11990     0.25601
  largest force 11.5 meV/Å
point 9
DAV:   8    -0.231867801481E+03    0.29860E-06   -0.51055E-06 10526   0.240E-02
   1 F= -.23186780E+03 E0= -.23186780E+03  d E =-.187832E-11  mag=     2.0000
  in kB      -7.88690    -6.37220   -16.68163     0.18024    -0.11228     0.25763
  largest force 14.8 meV/Å
```

The last point's cell, positions and forces are:

```
  volume of cell :      373.80
      direct lattice vectors                 reciprocal lattice vectors
     5.737919187 -0.016003347 -0.036423025     0.174022888 -0.070128621 -0.009566469
     2.808921150  6.978132345 -0.057516268     0.000180752  0.142949074 -0.034333368
     1.411178821  2.232703992  9.303428752     0.000682419  0.000609195  0.107237542

 POSITION                                       TOTAL-FORCE (eV/Angst)
 -----------------------------------------------------------------------------------
      6.12967      4.56813      3.12817         0.000037     -0.000920     -0.002984
      6.09626      1.95358      0.80382         0.001185      0.001402      0.002242
      8.96955      8.00230      5.14374        -0.001042     -0.000152     -0.000102
      7.73790      5.49846      5.23032        -0.000784     -0.000000      0.000439
      5.99284      2.44976      8.43681        -0.000217      0.003972     -0.003520
      3.18211      1.79447      0.74792         0.000385      0.000490      0.001141
      5.82368      4.98410      8.01217        -0.003108      0.001982     -0.000364
      4.41288      7.32472      7.58526        -0.000873      0.001458     -0.000666
      4.66611      5.74011      5.49676        -0.001876     -0.000178     -0.000467
      1.84106      2.53700      2.82962         0.001134      0.001197     -0.001090
      4.78225      4.37434      0.89789        -0.000618      0.000632     -0.000134
      7.53803      7.16870      7.35270        -0.001072      0.000536      0.000857
      4.71780      6.95928      2.10417         0.004003      0.002227      0.003438
      4.61729      2.55321      2.78913         0.001079     -0.000189     -0.001265
      4.55481      3.09555      6.35877        -0.000496     -0.000180      0.001356
      3.24684      4.99441      7.62824        -0.002225     -0.001291      0.002199
      3.33169      2.49111      8.51683         0.005661      0.000087     -0.001882
      6.10400      7.85641      4.17352        -0.001633     -0.000319     -0.001757
      7.43238      4.30965      0.85085        -0.000517      0.000828     -0.000815
      7.34585      6.97355      1.99882        -0.004814      0.001698      0.003685
      3.23071      1.23993      2.56712         0.001305     -0.000727      0.001089
      6.09684      3.43349      1.83367         0.002086     -0.001384     -0.000688
      4.68524      3.68610      7.97180         0.001169      0.002188      0.003605
      3.17612      6.52585      6.30203        -0.002470     -0.000729      0.002385
      3.19478      6.14544      0.48119         0.003700     -0.012627     -0.006703
 -----------------------------------------------------------------------------------
    total drift:                                0.011569     -0.004995      0.006852
```

The levels, in eV, are:

```
on the mesh  k = 0.5000 0.0000 0.0000  spin 1  highest filled -0.1427  lowest empty 1.4895
on the mesh  k = 0.5000 0.0000 0.3333  spin 1  highest filled -0.1427  lowest empty 1.4869
```

The gap is 1.4869 − (-0.1427) = 1.6296 eV.

Step 4:

```
the start, in the cell that it came from
   1 F= -.23186780E+03 E0= -.23186780E+03  d E =-.438249E-16  mag=     2.0000
point 1
DAV:  32    -0.231592232038E+03   -0.31951E-06   -0.15532E-06  7512   0.127E-02
   1 F= -.23159223E+03 E0= -.23159223E+03  d E =-.792815E-73  mag=     2.0000
  in kB     -25.70654   -27.65891   -72.12811    -1.14351    -4.17713    -1.37007
  largest force 1508.3 meV/Å
point 2
DAV:  27    -0.231786621192E+03   -0.11070E-05   -0.24916E-06  6536   0.241E-02
   1 F= -.23178662E+03 E0= -.23178662E+03  d E =-.334482E-18  mag=     2.0000
  in kB      -6.55033    -4.54804   -12.00088     0.29440     0.05524     0.30189
  largest force 245.2 meV/Å
point 3
DAV:  32    -0.231783207843E+03    0.43392E-06   -0.81951E-07  6344   0.147E-02
   1 F= -.23178321E+03 E0= -.23178321E+03  d E =-.179425E-19  mag=     2.0000
  in kB      -6.00754    -4.58814   -14.88163    -0.11402     0.09619     0.53200
  largest force 288.4 meV/Å
point 4
DAV:  39    -0.231794255599E+03    0.16862E-07   -0.69501E-06 12112   0.376E-02
   1 F= -.23179426E+03 E0= -.23179426E+03  d E =-.620339E-73  mag=     2.0000
  in kB      -7.44142    -6.03045   -16.89511     0.30428     0.18652     0.24281
  largest force 52.5 meV/Å
point 5
DAV:  14    -0.231794827810E+03    0.31645E-06   -0.62629E-06 11264   0.356E-02
   1 F= -.23179483E+03 E0= -.23179483E+03  d E =-.220007E-73  mag=     2.0000
  in kB      -7.30049    -5.76568   -16.84978     0.13517     0.00602     0.30324
  largest force 61.3 meV/Å
point 6
DAV:  16    -0.231795819299E+03   -0.39036E-06   -0.26037E-06  8288   0.227E-02
   1 F= -.23179582E+03 E0= -.23179582E+03  d E =-.125857E-70  mag=     2.0000
  in kB      -7.75675    -6.11243   -16.05827     0.16718    -0.17432     0.26129
  largest force 33.7 meV/Å
point 7
DAV:  20    -0.231794337320E+03   -0.46392E-07   -0.26736E-06  7536   0.215E-02
   1 F= -.23179434E+03 E0= -.23179434E+03  d E =-.124782E-18  mag=     2.0000
  in kB      -8.77067    -6.53159   -14.97741     0.41527    -0.31178     0.37995
  largest force 59.2 meV/Å
point 8
DAV:  22    -0.231796577666E+03   -0.59003E-06   -0.90081E-07  6400   0.148E-02
   1 F= -.23179658E+03 E0= -.23179658E+03  d E =-.224401E-69  mag=     2.0000
  in kB      -7.55056    -5.95007   -15.51756     0.22014    -0.05718     0.24406
  largest force 13.2 meV/Å
point 9
DAV:  10    -0.231796632628E+03    0.85558E-06   -0.18502E-06  6840   0.231E-02
   1 F= -.23179663E+03 E0= -.23179663E+03  d E =-.672860E-70  mag=     2.0000
  in kB      -7.65862    -6.01452   -15.80440     0.20334    -0.14351     0.26430
  largest force 9.8 meV/Å
```

The last point's cell, positions and forces are:

```
  volume of cell :      384.86
      direct lattice vectors                 reciprocal lattice vectors
     5.728876955 -0.020059070 -0.047142224     0.174236832 -0.069904783 -0.008832974
     2.799756472  6.984374614 -0.047605438     0.000223158  0.142857811 -0.033667317
     1.391394197  2.256838394  9.585482902     0.000858020  0.000365693  0.104113779

 POSITION                                       TOTAL-FORCE (eV/Angst)
 -----------------------------------------------------------------------------------
      6.14517      4.55500      3.14119         0.002298      0.003446     -0.001687
      6.09514      1.95954      0.79586        -0.000253      0.000770      0.000127
      8.88232      8.03024      5.42438         0.002723     -0.002665      0.004691
      7.64411      5.52382      5.54339         0.000761      0.003398      0.002179
      5.98728      2.49641      8.69453        -0.005386     -0.001904     -0.000755
      3.18949      1.79868      0.74277        -0.002006      0.000696      0.000006
      5.79307      5.03370      8.29110         0.001064     -0.009038     -0.003690
      4.37937      7.35693      7.85386        -0.000150     -0.003444      0.002295
      4.59658      5.77660      5.75811        -0.004703      0.000978      0.002041
      1.85218      2.52328      2.83359        -0.000026      0.000998     -0.000696
      4.77801      4.37275      0.91559         0.000751      0.000704      0.000926
      7.50149      7.20269      7.66530         0.002458     -0.003755      0.000584
      4.71387      6.95692      2.08887         0.003093      0.003952      0.002348
      4.62679      2.53416      2.79536         0.002033      0.002021     -0.000920
      4.53035      3.14027      6.63281        -0.000652     -0.002899     -0.005005
      3.21740      5.02537      7.91617         0.000037     -0.002009     -0.001739
      3.32498      2.51694      8.79342        -0.000596      0.004231     -0.002843
      6.09139      7.82058      4.16469         0.002682      0.002781     -0.001528
      7.42808      4.30599      0.85098         0.001164     -0.000210      0.000003
      7.34262      6.96909      1.98155         0.000039      0.002211      0.001363
      3.23780      1.22463      2.55399         0.000118      0.000934     -0.003106
      6.09751      3.42711      1.83805        -0.000091      0.000933     -0.002228
      4.66636      3.72527      8.24554         0.000398     -0.000034      0.002772
      3.11904      6.55709      6.59045        -0.000514     -0.001969      0.003138
      3.19331      6.14045      0.46559        -0.005243     -0.000128      0.001726
 -----------------------------------------------------------------------------------
    total drift:                               -0.002890     -0.003949      0.014689
```

The levels, in eV, are:

```
on the mesh  k = 0.5000 0.0000 0.0000  spin 1  highest filled -0.3772  lowest empty 1.2505
on the mesh  k = 0.5000 0.0000 0.3333  spin 1  highest filled -0.3772  lowest empty 1.2486
```

The gap is 1.2486 − (-0.3772) = 1.6258 eV.

The table follows the longest of each kind of bond that the unstrained crystal has, which are the contacts within 1.2 times an atom's nearest distance and under 1 Å longer than the sum of the covalent radii, or else under 1.1 times that sum, counting only a cation's distances to anions. Together, the steps are:

| strain (%) | stress (GPa) | energy (meV/atom) | volume (Å³/atom) | space group | gap on the mesh (eV) | cell's moment (μB) | largest atom's moment (μB) | longest Ce–F (Å) | longest Sb–F (Å) | longest V–F (Å) |
| --- | --- | --- | --- | --- | --- | --- | --- | --- | --- | --- |
| 0.00 | -0.014 | 0.00 | 13.974 | P1 | 1.664 | 2.00 | 0.94 | 2.870 | 2.011 | 2.056 |
| 3.00 | 0.512 | 0.62 | 14.249 | P1 | 1.651 | 2.00 | 0.94 | 2.826 | 2.018 | 2.079 |
| 6.09 | 0.851 | 2.49 | 14.579 | P1 | 1.635 | 2.00 | 0.94 | 2.817 | 2.023 | 2.096 |
| 9.28 | 1.039 | 5.09 | 14.952 | P1 | 1.630 | 2.00 | 0.94 | 2.819 | 2.027 | 2.109 |
| 12.55 | 0.969 | 7.94 | 15.394 | P1 | 1.626 | 2.00 | 0.94 | 2.843 | 2.028 | 2.110 |

In the relaxed steps the other five stresses stay within 0.022 GPa of the unstrained cell's. The first step's rise in stress over its strain is 17.5 GPa, where the elastic tensor, calculated separately, gives 22.0 for a very small one. The work of a step is the mean of stress times volume at its two ends, times its logarithmic strain, summed over the components. Up to step 3 that comes to 5.0 meV per atom, against a rise in energy of 5.1.

The highest stress is 1.04 GPa, at step 3, so the peak lies at a strain between 6.1 and 12.6%. If the curve bends downwards, no step rises by more than the one before it, so the peak is at most 2 × 1.039 − 0.851 = 1.23 GPa. The strength is then 1.04 to 1.23 GPa. At step 4 the bond that has stretched most in proportion, which need not be the longest, is V–F, from 2.06 Å at rest to 2.11.

### The pull along [0 1 0]

In Cartesian axes the pull is along (0.37, 0.93, 0.00). Each step adds a strain of 3% to the last cell. Step 3, where the stress falls, started without a guess.

Step 1:

```
the start, in the cell that it came from
   1 F= -.23199514E+03 E0= -.23199514E+03  d E =-.335893E-24  mag=     2.0000
point 1
DAV:  24    -0.231789628825E+03    0.29018E-06   -0.13839E-06  6897   0.158E-02
   1 F= -.23178963E+03 E0= -.23178963E+03  d E =-.494558E-36  mag=     2.0000
  in kB     -39.49553   -55.56525   -29.79662   -20.71291    -2.26193    -1.17749
  largest force 1206.6 meV/Å
point 2
DAV:  54    -0.231964624613E+03   -0.40690E-06   -0.17183E-06  8409   0.142E-02
   1 F= -.23196462E+03 E0= -.23196462E+03  d E =-.668047E-53  mag=     2.0000
  in kB     -10.20166   -12.05040    -7.41800    -2.71534     0.35528     0.59015
  largest force 216.7 meV/Å
point 3
DAV:  21    -0.231964017129E+03   -0.10642E-05   -0.92091E-06  8544   0.199E-02
   1 F= -.23196402E+03 E0= -.23196402E+03  d E =-.171503E-18  mag=     2.0000
  in kB      -6.66568   -11.94536    -4.88909    -1.74050    -0.35554    -0.24476
  largest force 249.6 meV/Å
point 4
DAV:  27    -0.231972263940E+03   -0.71762E-06   -0.10132E-06  6492   0.141E-02
   1 F= -.23197226E+03 E0= -.23197226E+03  d E =-.506480E-57  mag=     2.0000
  in kB      -9.67843   -13.73417    -6.82757    -2.87731     0.10389     0.52040
  largest force 62.2 meV/Å
point 5
DAV:  19    -0.231973211934E+03   -0.16906E-07   -0.12737E-06  6564   0.126E-02
   1 F= -.23197321E+03 E0= -.23197321E+03  d E =-.127989E-55  mag=     2.0000
  in kB      -8.97357   -13.05173    -6.59364    -2.41896    -0.32723     0.04665
  largest force 35.6 meV/Å
point 6
DAV:  23    -0.231973158766E+03    0.56375E-06   -0.11421E-06  6762   0.158E-02
   1 F= -.23197316E+03 E0= -.23197316E+03  d E =-.458969E-57  mag=     2.0000
  in kB      -9.17862   -12.89206    -6.78544    -2.14912    -0.17860     0.33575
  largest force 52.6 meV/Å
point 7
DAV:  17    -0.231973652680E+03   -0.12034E-05   -0.29909E-06  7689   0.158E-02
   1 F= -.23197365E+03 E0= -.23197365E+03  d E =-.114867E-55  mag=     2.0000
  in kB      -9.07221   -12.81521    -6.41470    -2.29590    -0.08057     0.29948
  largest force 14.9 meV/Å
point 8
DAV:   8    -0.231973603961E+03   -0.84529E-06   -0.49495E-06 10578   0.245E-02
   1 F= -.23197360E+03 E0= -.23197360E+03  d E =-.744448E-54  mag=     2.0000
  in kB      -9.32199   -13.17890    -6.56930    -2.39410    -0.14470     0.25479
  largest force 13.4 meV/Å
point 9
DAV:  12    -0.231973434267E+03   -0.34376E-06   -0.65289E-07  5748   0.148E-02
   1 F= -.23197343E+03 E0= -.23197343E+03  d E =-.349591E-53  mag=     2.0000
  in kB      -9.06106   -13.05971    -6.54910    -2.41703    -0.25900     0.19961
  largest force 11.8 meV/Å
```

The last point's cell, positions and forces are:

```
  volume of cell :      352.29
      direct lattice vectors                 reciprocal lattice vectors
     5.707204909  0.034191290  0.003399313     0.175632185 -0.068184748 -0.011043832
     2.853109135  7.342446275  0.041193923    -0.000795507  0.136725841 -0.039628956
     1.483871153  2.455078829  8.440603058    -0.000066851 -0.000639823  0.118672802

 POSITION                                       TOTAL-FORCE (eV/Angst)
 -----------------------------------------------------------------------------------
      6.06759      4.66560      3.21890         0.001244     -0.001321     -0.007850
      6.12489      2.24549      0.74209        -0.002654     -0.000254      0.000887
      8.94452      8.51665      4.65296         0.007734      0.005679      0.002603
      7.69314      6.03600      4.67149        -0.009307      0.002077      0.001042
      6.10598      2.71869      7.55332        -0.001631     -0.001380     -0.001788
      3.21469      1.90166      0.68566        -0.001999     -0.002404      0.003140
      5.94282      5.25273      7.09533        -0.002806     -0.006124     -0.004099
      4.54083      7.70343      6.91803         0.001239     -0.001774      0.000090
      4.63746      6.16776      4.76167         0.005072      0.001471     -0.001888
      1.88673      2.68455      2.74799        -0.002228     -0.004656      0.003841
      4.78294      4.65805      0.94733         0.004565     -0.008944      0.002423
      7.62612      7.61111      6.88830         0.001989      0.000620      0.004205
      4.78268      7.44563      2.12002         0.006365      0.008306     -0.002750
      4.60507      2.69206      2.69924        -0.006429     -0.009846      0.001356
      4.56622      3.40992      5.50991         0.003696      0.004900     -0.003474
      3.35623      5.33490      6.90452        -0.000905      0.001821     -0.001980
      3.42836      2.74357      7.67027         0.005247      0.006873     -0.005413
      6.13287      8.38535      4.23128        -0.001883     -0.002361      0.001269
      7.44806      4.66685      0.98517        -0.002014     -0.001664      0.000544
      7.40245      7.45343      2.06056        -0.002173     -0.000402     -0.001141
      3.24775      1.36766      2.51621         0.001702      0.001185     -0.000273
      6.10890      3.65757      1.82768        -0.001149      0.006495      0.006162
      4.78425      3.96768      7.12622         0.000184     -0.002856      0.002021
      3.22266      6.93729      5.70115        -0.000873      0.001187     -0.003330
      3.28320      6.45690      0.56510        -0.002989      0.003369      0.004401
 -----------------------------------------------------------------------------------
    total drift:                                0.002442      0.007114      0.003008
```

The levels, in eV, are:

```
on the mesh  k = 0.5000 -0.3333 0.3333  spin 1  highest filled 0.3098  lowest empty 2.0235
on the mesh  k = 0.5000 0.0000 0.3333  spin 1  highest filled 0.3088  lowest empty 2.0230
```

The gap is 2.0230 − 0.3098 = 1.7132 eV.

Step 2:

```
the start, in the cell that it came from
   1 F= -.23197350E+03 E0= -.23197350E+03  d E =-.154749E-17  mag=     2.0000
point 1
DAV:  22    -0.231721275429E+03   -0.77231E-07   -0.20785E-06  7644   0.176E-02
   1 F= -.23172128E+03 E0= -.23172128E+03  d E =-.294984E-15  mag=     2.0000
  in kB     -39.59679   -60.61986   -29.07185   -22.75291    -1.81239    -1.29957
  largest force 1197.6 meV/Å
point 2
DAV:  39    -0.231903243667E+03   -0.63024E-06   -0.27069E-06  6714   0.139E-02
   1 F= -.23190324E+03 E0= -.23190324E+03  d E =-.107536E-10  mag=     2.0000
  in kB     -10.97764   -18.94943    -8.17719    -5.75353    -0.26200     0.30251
  largest force 185.6 meV/Å
point 3
DAV:  28    -0.231911708307E+03   -0.47007E-06   -0.24589E-06  6969   0.138E-02
   1 F= -.23191171E+03 E0= -.23191171E+03  d E =-.784460E-54  mag=     2.0000
  in kB      -9.37184   -18.00091    -6.52737    -3.78173    -0.12261    -0.46212
  largest force 87.5 meV/Å
point 4
DAV:  33    -0.231910528697E+03   -0.59250E-06   -0.34555E-06  6735   0.147E-02
   1 F= -.23191053E+03 E0= -.23191053E+03  d E =-.142500E-43  mag=     2.0000
  in kB      -9.97363   -16.97561    -7.26291    -3.53153     0.09508     0.74233
  largest force 189.2 meV/Å
point 5
DAV:  44    -0.231915590810E+03    0.41475E-06   -0.88405E-06  9885   0.182E-02
   1 F= -.23191559E+03 E0= -.23191559E+03  d E =-.356615E-48  mag=     2.0000
  in kB      -9.63198   -16.93260    -6.55286    -3.91407    -0.41886     0.23444
  largest force 40.9 meV/Å
point 6
DAV:  23    -0.231916419848E+03    0.72050E-06   -0.16106E-06  6621   0.115E-02
   1 F= -.23191642E+03 E0= -.23191642E+03  d E =-.449116E-45  mag=     2.0000
  in kB      -9.64204   -16.39444    -7.10517    -3.76650    -0.32802     0.15695
  largest force 45.8 meV/Å
point 7
DAV:  15    -0.231916694420E+03   -0.60077E-06   -0.27972E-06  7176   0.166E-02
   1 F= -.23191669E+03 E0= -.23191669E+03  d E =-.512332E-44  mag=     2.0000
  in kB      -9.57356   -15.64921    -6.49490    -3.37087    -0.07567     0.26867
  largest force 13.7 meV/Å
point 8
DAV:  24    -0.231915522606E+03   -0.10974E-05   -0.74027E-07  6159   0.117E-02
   1 F= -.23191552E+03 E0= -.23191552E+03  d E =-.323590E-39  mag=     2.0000
  in kB      -9.59676   -14.32834    -6.44638    -2.60386    -0.03603     0.35009
  largest force 34.6 meV/Å
point 9
DAV:  23    -0.231916948132E+03   -0.99862E-06   -0.12214E-06  6492   0.120E-02
   1 F= -.23191695E+03 E0= -.23191695E+03  d E =-.158780E-43  mag=     2.0000
  in kB      -9.37057   -15.03306    -6.41791    -3.15008    -0.12449     0.26844
  largest force 7.5 meV/Å
```

The last point's cell, positions and forces are:

```
  volume of cell :      355.33
      direct lattice vectors                 reciprocal lattice vectors
     5.663660647  0.050501634 -0.017511687     0.177123358 -0.066298954 -0.010370902
     2.847887823  7.600233785  0.052059890    -0.001305982  0.132343193 -0.040720767
     1.447008621  2.567686033  8.298615765     0.000381957 -0.000970135  0.120735594

 POSITION                                       TOTAL-FORCE (eV/Angst)
 -----------------------------------------------------------------------------------
      6.02890      4.70339      3.34095        -0.000020     -0.002065      0.005617
      6.09751      2.54544      0.65280        -0.000603      0.001541     -0.000440
      8.89382      8.84476      4.63611         0.000489      0.003570     -0.001594
      7.63538      6.37241      4.49112        -0.000103     -0.001262     -0.000502
      5.97085      2.78445      7.38696         0.000124     -0.001283      0.000257
      3.19414      1.97813      0.61794        -0.001147     -0.000416      0.000061
      5.91081      5.31553      6.84233         0.003454      0.003835      0.000853
      4.51856      7.90001      6.86374         0.000875      0.000532      0.000594
      4.61769      6.46448      4.62109         0.001648     -0.001266     -0.000060
      1.88546      2.76403      2.71472        -0.000870     -0.000193      0.000425
      4.75444      4.90521      1.04428         0.000438      0.000483     -0.001094
      7.56718      7.81167      6.80771        -0.000085      0.000205     -0.000492
      4.75954      7.78799      2.05751         0.002387      0.002093      0.001132
      4.57614      2.77985      2.63348        -0.000441     -0.001467      0.000708
      4.41888      3.51754      5.33969        -0.000325     -0.000432     -0.001671
      3.33273      5.52329      6.71479         0.000204      0.000136     -0.000303
      3.30069      2.91285      7.51805        -0.004894     -0.004441      0.003528
      6.11265      8.69669      4.17320         0.001279      0.002088     -0.001963
      7.40972      4.92632      1.09985         0.003830      0.005574     -0.001365
      7.39385      7.80892      1.99708        -0.000133     -0.001435     -0.001025
      3.23226      1.44995      2.45219        -0.000822     -0.000153      0.000668
      6.07540      3.83733      1.85508        -0.000403     -0.001580     -0.007282
      4.69733      4.08668      6.94229         0.000939     -0.000661      0.000751
      3.20694      7.18484      5.60507        -0.001303     -0.002155      0.003368
      3.26515      6.66936      0.57098        -0.004515     -0.001250     -0.000171
 -----------------------------------------------------------------------------------
    total drift:                                0.004081     -0.002273      0.002640
```

The levels, in eV, are:

```
on the mesh  k = 0.5000 -0.3333 0.3333  spin 1  highest filled 0.2169  lowest empty 1.9779
on the mesh  k = 0.5000 0.0000 0.3333  spin 1  highest filled 0.2159  lowest empty 1.9778
```

The gap is 1.9778 − 0.2169 = 1.7609 eV.

Step 3:

```
the start, in the cell that it came from
   1 F= -.23191708E+03 E0= -.23191708E+03  d E =-.105806E-21  mag=     2.0000
point 1
DAV:  28    -0.231649416319E+03    0.12422E-05   -0.86094E-07  6312   0.120E-02
   1 F= -.23164942E+03 E0= -.23164942E+03  d E =-.552416E-49  mag=    -0.0000
  in kB     -39.58928   -61.71293   -28.32454   -22.83972    -0.58001    -1.05419
  largest force 1160.8 meV/Å
point 2
DAV:  29    -0.231828676534E+03    0.18754E-06   -0.37858E-07  6296   0.985E-03
   1 F= -.23182868E+03 E0= -.23182868E+03  d E =-.354224E-11  mag=     0.0000
  in kB     -12.15595   -22.87385    -8.07189    -7.77707    -0.29286     0.21755
  largest force 136.7 meV/Å
point 3
DAV:  60    -0.231844438817E+03   -0.45457E-06   -0.71824E-07  6456   0.834E-03
   1 F= -.23184444E+03 E0= -.23184444E+03  d E =-.140768E-11  mag=     0.0000
  in kB     -10.23522   -18.92712   -10.18240    -4.05116    -1.36253    -0.38845
  largest force 379.7 meV/Å
point 4
DAV:  33    -0.231854484757E+03    0.72553E-06   -0.54315E-07  6576   0.110E-02
   1 F= -.23185448E+03 E0= -.23185448E+03  d E =-.417124E-53  mag=    -0.0000
  in kB     -10.97583   -16.44377    -9.47286    -2.41264     0.21470     0.42275
  largest force 211.0 meV/Å
point 5
DAV:  28    -0.231858974139E+03    0.41866E-07   -0.56229E-07  6576   0.938E-03
   1 F= -.23185897E+03 E0= -.23185897E+03  d E =-.181020E-16  mag=     0.0000
  in kB      -8.29003   -13.22334    -4.05115    -2.09189    -0.05136     0.50469
  largest force 158.1 meV/Å
point 6
DAV:  33    -0.231865513504E+03    0.92457E-06   -0.11343E-05  6624   0.148E-02
   1 F= -.23186551E+03 E0= -.23186551E+03  d E =-.127208E-16  mag=     0.0000
  in kB     -10.33606   -13.63971    -7.51692    -2.63387    -0.85671     0.24392
  largest force 77.8 meV/Å
point 7
DAV:  30    -0.231867670601E+03   -0.21150E-06   -0.59548E-07  6488   0.103E-02
   1 F= -.23186767E+03 E0= -.23186767E+03  d E =-.237234E-15  mag=    -0.0000
  in kB     -10.69687   -13.16414    -7.36759    -2.22926     0.03554     0.42973
  largest force 89.3 meV/Å
point 8
DAV:  34    -0.231869508765E+03    0.12697E-06   -0.23640E-06  6624   0.135E-02
   1 F= -.23186951E+03 E0= -.23186951E+03  d E =-.112903E-13  mag=    -0.0000
  in kB      -9.84219   -11.80074    -7.82616    -1.48351    -0.37824     0.34079
  largest force 108.9 meV/Å
point 9
DAV:  35    -0.231871022832E+03    0.10016E-05   -0.98467E-07  6176   0.121E-02
   1 F= -.23187102E+03 E0= -.23187102E+03  d E =-.442591E-15  mag=    -0.0000
  in kB      -9.34913    -9.96304    -6.98040    -1.09510    -0.73105     0.21064
  largest force 71.8 meV/Å
point 10
DAV:  29    -0.231872584806E+03   -0.96417E-06   -0.25904E-06  8504   0.142E-02
   1 F= -.23187258E+03 E0= -.23187258E+03  d E =-.451838E-12  mag=    -0.0000
  in kB     -10.59147    -8.58085    -8.26383    -0.55690    -0.93094     0.82945
  largest force 182.7 meV/Å
point 11
DAV:  30    -0.231872623190E+03    0.33927E-06   -0.25242E-06  7768   0.166E-02
   1 F= -.23187262E+03 E0= -.23187262E+03  d E =-.123966E-17  mag=     0.0000
  in kB      -5.71102    -7.00803    -5.64026     0.17498     0.36862     0.52910
  largest force 161.0 meV/Å
point 12
DAV:  81    -0.231871204714E+03    0.28558E-08   -0.11125E-06  6906   0.107E-02
   1 F= -.23187120E+03 E0= -.23187120E+03  d E =-.244608E-24  mag=     2.0000
  in kB      -5.75966    -7.05876    -5.70412     0.10935     0.32697     0.47161
  largest force 160.8 meV/Å
point 13
DAV:  28    -0.231871462113E+03   -0.82720E-07   -0.23986E-06  6555   0.176E-02
   1 F= -.23187146E+03 E0= -.23187146E+03  d E =-.657194E-14  mag=     2.0000
  in kB      -8.95770    -7.42174    -6.77467    -0.38525    -0.39562    -0.44083
  largest force 130.4 meV/Å
point 14
DAV:  33    -0.231877057849E+03    0.88550E-06   -0.30536E-06  6495   0.144E-02
   1 F= -.23187706E+03 E0= -.23187706E+03  d E =-.822117E-17  mag=     2.0000
  in kB      -8.34728    -7.49045    -6.63828    -0.22155    -0.22506     0.45934
  largest force 29.9 meV/Å
point 15
DAV:  20    -0.231878177846E+03   -0.40588E-06   -0.71744E-07  6459   0.108E-02
   1 F= -.23187818E+03 E0= -.23187818E+03  d E =-.232608E-16  mag=     2.0000
  in kB      -8.85453    -7.39246    -6.89654    -0.15192    -0.10023     0.39959
  largest force 35.9 meV/Å
point 16
DAV:  22    -0.231879087030E+03    0.63998E-06   -0.14658E-06  6747   0.142E-02
   1 F= -.23187909E+03 E0= -.23187909E+03  d E =-.311488E-15  mag=     2.0000
  in kB      -8.97661    -6.76353    -7.28167     0.12196    -0.26597     0.33498
  largest force 66.4 meV/Å
point 17
DAV:  27    -0.231880439663E+03    0.32052E-06   -0.83189E-06  8328   0.191E-02
   1 F= -.23188044E+03 E0= -.23188044E+03  d E =-.619355E-15  mag=     2.0000
  in kB      -8.34323    -6.16381    -6.84967     0.37110    -0.26178     0.36575
  largest force 42.8 meV/Å
point 18
DAV:  27    -0.231880690930E+03   -0.15739E-06   -0.39491E-07  6051   0.114E-02
   1 F= -.23188069E+03 E0= -.23188069E+03  d E =-.229125E-13  mag=     2.0000
  in kB      -8.66512    -4.17897    -6.67137     1.49271     0.16551     0.43958
  largest force 46.9 meV/Å
point 19
DAV:  24    -0.231881446023E+03    0.19144E-06   -0.39817E-06  7284   0.155E-02
   1 F= -.23188145E+03 E0= -.23188145E+03  d E =-.107906E-17  mag=     2.0000
  in kB      -7.15457    -4.31648    -6.24441     1.04612    -0.02546     0.26935
  largest force 42.1 meV/Å
point 20
DAV:  42    -0.231882338140E+03   -0.70516E-06   -0.10720E-05  8502   0.183E-02
   1 F= -.23188234E+03 E0= -.23188234E+03  d E =-.911588E-17  mag=     2.0000
  in kB      -7.93950    -4.67942    -6.72711     0.94197    -0.25281     0.21964
  largest force 14.2 meV/Å
```

The last point's cell, positions and forces are:

```
  volume of cell :      355.54
      direct lattice vectors                 reciprocal lattice vectors
     5.637595377  0.022515523 -0.088184740     0.177502744 -0.062710670 -0.008202296
     2.789036262  7.889935555  0.033946647    -0.001173377  0.127341386 -0.042500191
     1.318946476  2.685574470  8.010249949     0.001959098 -0.001230041  0.124929862

 POSITION                                       TOTAL-FORCE (eV/Angst)
 -----------------------------------------------------------------------------------
      5.98810      4.73828      3.48696         0.000017     -0.001460     -0.002560
      5.95654      3.06321      0.47506        -0.000036      0.008271      0.003091
      8.95620      9.12270      4.43953        -0.002278      0.000021     -0.000453
      2.53842      6.61996      3.70590         0.005251      0.003959      0.008140
      5.42354      2.57348      7.23355        -0.002130     -0.000918      0.001283
      2.98095      2.08172      0.48301        -0.001810     -0.000464      0.000640
      5.80905      5.00554      6.46703         0.001698      0.000013     -0.002939
      4.22123      8.07649      6.84858        -0.003932     -0.002000     -0.003478
      4.97072      6.87892      4.62455        -0.003913      0.000146      0.000758
      1.68914      2.81766      2.64394         0.000712     -0.000435     -0.001653
      4.76034      5.38005      1.17366        -0.001269      0.001405     -0.003116
      7.33015      7.68359      6.08066         0.009822     -0.000388     -0.005960
      4.71926      8.14731      2.00210        -0.007379     -0.004792     -0.002988
      4.33406      3.11847      2.43801        -0.001149     -0.001727     -0.002241
      4.09802      3.38761      5.05325        -0.006357     -0.006626     -0.004127
      3.26490      5.60983      6.17004         0.000717      0.002301     -0.001210
      2.81963      3.11661      7.23301        -0.004885     -0.003611      0.003336
      6.11997      9.10472      3.99794        -0.001023      0.006502     -0.002643
      7.36293      5.18266      1.27419         0.004502      0.003413      0.002851
      7.37795      8.48895      1.81840        -0.001851      0.004694     -0.000597
      3.13755      1.65048      2.33021         0.009136     -0.002591      0.000233
      5.95013      4.10979      1.87506        -0.001512     -0.005081     -0.003436
      4.39872      4.02424      6.62441         0.004851      0.002215      0.004899
      3.30190      7.38397      5.27047        -0.005031     -0.004181      0.000390
      3.08215      6.96392      0.72578         0.007848      0.001332      0.011781
 -----------------------------------------------------------------------------------
    total drift:                               -0.002683     -0.010666      0.003545
```

The levels, in eV, are:

```
on the mesh  k = 0.0000 0.3333 0.3333  spin 1  highest filled 0.2813  lowest empty 2.0432
on the mesh  k = 0.0000 0.3333 0.0000  spin 1  highest filled 0.2811  lowest empty 2.0273
```

The gap is 2.0273 − 0.2813 = 1.7460 eV.

The table follows the longest of each kind of bond that the unstrained crystal has, which are the contacts within 1.2 times an atom's nearest distance and under 1 Å longer than the sum of the covalent radii, or else under 1.1 times that sum, counting only a cation's distances to anions. Together, the steps are:

| strain (%) | stress (GPa) | energy (meV/atom) | volume (Å³/atom) | space group | gap on the mesh (eV) | cell's moment (μB) | largest atom's moment (μB) | longest Ce–F (Å) | longest Sb–F (Å) | longest V–F (Å) |
| --- | --- | --- | --- | --- | --- | --- | --- | --- | --- | --- |
| 0.00 | -0.009 | 0.00 | 13.974 | P1 | 1.664 | 2.00 | 0.94 | 2.870 | 2.011 | 2.056 |
| 3.00 | 0.750 | 0.87 | 14.092 | P1 | 1.713 | 2.00 | 0.94 | 3.104 | 2.008 | 2.039 |
| 6.10 | 0.980 | 3.13 | 14.213 | P1 | 1.761 | 2.00 | 0.95 | 3.429 | 2.002 | 2.028 |
| 9.33 | -0.214 | 4.51 | 14.222 | P1 | 1.746 | 2.00 | 0.95 | 3.969 | 1.990 | 2.014 |

In the relaxed steps the other five stresses stay within 0.025 GPa of the unstrained cell's. The first step's rise in stress over its strain is 25.3 GPa, where the elastic tensor, calculated separately, gives 31.6 for a very small one. The work of a step is the mean of stress times volume at its two ends, times its logarithmic strain, summed over the components. Up to step 2 that comes to 3.0 meV per atom, against a rise in energy of 3.1.

The highest stress is 0.98 GPa, at step 2, so the peak lies at a strain between 3.0 and 9.3%. If the curve bends downwards, no step rises by more than the one before it, so the peak is at most 2 × 0.750 − (-0.009) = 1.51 GPa. The strength is then 0.98 to 1.51 GPa. At step 3 the bond that has stretched most in proportion, which need not be the longest, is Ce–F, from 2.87 Å at rest to 3.97.

### The pull along [1 0 0]

In Cartesian axes the pull is along (1.00, 0.00, 0.00). Each step adds a strain of 3% to the last cell.

Step 1:

```
the start, in the cell that it came from
   1 F= -.23199513E+03 E0= -.23199513E+03  d E =-.501233E-40  mag=     2.0000
point 1
DAV:  24    -0.231803779752E+03    0.87233E-06   -0.23293E-06  7464   0.136E-02
   1 F= -.23180378E+03 E0= -.23180378E+03  d E =-.462580E-49  mag=     2.0000
  in kB     -62.29447   -34.30851   -26.24982    -0.50152    -1.40514     1.58318
  largest force 840.8 meV/Å
point 2
DAV:  25    -0.231940092586E+03   -0.39572E-06   -0.41773E-06  8058   0.172E-02
   1 F= -.23194009E+03 E0= -.23194009E+03  d E =-.568372E-24  mag=     2.0000
  in kB     -22.27025    -8.59122    -6.93970     0.11608     0.04655     0.05460
  largest force 139.4 meV/Å
point 3
DAV:  30    -0.231939857840E+03    0.73116E-07   -0.76064E-07  6744   0.126E-02
   1 F= -.23193986E+03 E0= -.23193986E+03  d E =-.877692E-15  mag=     2.0000
  in kB     -19.35786    -4.65279    -5.12420     0.21953    -0.28536     0.24143
  largest force 161.1 meV/Å
point 4
DAV:  25    -0.231945722034E+03   -0.47973E-06   -0.12118E-06  6780   0.135E-02
   1 F= -.23194572E+03 E0= -.23194572E+03  d E =-.247636E-19  mag=     2.0000
  in kB     -20.26758    -6.24722    -6.09825     0.18121    -0.09692    -0.00955
  largest force 44.7 meV/Å
point 5
DAV:  22    -0.231946254867E+03   -0.10547E-05   -0.22962E-06  8088   0.148E-02
   1 F= -.23194625E+03 E0= -.23194625E+03  d E =-.444485E-71  mag=     2.0000
  in kB     -20.35705    -6.94680    -7.27774     0.23206    -0.38752     0.44202
  largest force 63.7 meV/Å
point 6
DAV:  21    -0.231946446023E+03   -0.62938E-06   -0.58636E-06  7485   0.190E-02
   1 F= -.23194645E+03 E0= -.23194645E+03  d E =-.225763E-17  mag=     2.0000
  in kB     -20.04931    -6.42046    -6.38120     0.25696    -0.17742     0.16124
  largest force 13.7 meV/Å
point 7
DAV:  17    -0.231946760989E+03   -0.10169E-05   -0.30326E-06  7905   0.149E-02
   1 F= -.23194676E+03 E0= -.23194676E+03  d E =-.453891E-18  mag=     2.0000
  in kB     -19.98290    -6.55486    -6.83125     0.21879    -0.22169     0.25605
  largest force 20.2 meV/Å
point 8
DAV:  12    -0.231946806822E+03   -0.10168E-05   -0.11460E-06  5754   0.162E-02
   1 F= -.23194681E+03 E0= -.23194681E+03  d E =-.158398E-16  mag=     2.0000
  in kB     -20.05472    -6.70700    -6.71856     0.18682    -0.25866     0.26188
  largest force 12.1 meV/Å
point 9
DAV:  15    -0.231946973992E+03    0.49808E-06   -0.80125E-06  7824   0.237E-02
   1 F= -.23194697E+03 E0= -.23194697E+03  d E =-.126926E-15  mag=     2.0000
  in kB     -19.99508    -6.74294    -6.66455     0.20864    -0.26015     0.27350
  largest force 16.5 meV/Å
point 10
DAV:  21    -0.231946447848E+03   -0.84688E-06   -0.36943E-06  8292   0.176E-02
   1 F= -.23194645E+03 E0= -.23194645E+03  d E =-.113505E-14  mag=     2.0000
  in kB     -19.81410    -6.69501    -6.50733     0.20363    -0.23873     0.31481
  largest force 27.5 meV/Å
point 11
DAV:  13    -0.231946740822E+03   -0.43935E-06   -0.27945E-06  6204   0.168E-02
   1 F= -.23194674E+03 E0= -.23194674E+03  d E =-.407642E-16  mag=     2.0000
  in kB     -19.51894    -6.40495    -6.31482     0.21769    -0.09618     0.33442
  largest force 10.7 meV/Å
```

The last point's cell, positions and forces are:

```
  volume of cell :      351.37
      direct lattice vectors                 reciprocal lattice vectors
     5.940148678 -0.005886866 -0.022916304     0.168236121 -0.070615851 -0.010329897
     2.921255783  6.957458308  0.014898872    -0.000008133  0.143817693 -0.039052917
     1.490995638  2.308570002  8.501313260     0.000453515 -0.000442399  0.117669481

 POSITION                                       TOTAL-FORCE (eV/Angst)
 -----------------------------------------------------------------------------------
      6.30202      4.50058      3.13233         0.000929      0.004328      0.009775
      6.32265      1.94389      0.77849         0.000332     -0.000979     -0.001591
      9.32770      8.09432      4.58779        -0.004139      0.003414     -0.001200
      8.12330      5.59999      4.56411        -0.006491     -0.005226      0.000563
      6.24968      2.50399      7.66370         0.001723      0.001644     -0.002031
      3.28754      1.81199      0.69902        -0.002216      0.001525     -0.000804
      6.02925      5.00057      7.18654         0.004097     -0.000595     -0.003172
      4.59881      7.34591      6.95875         0.001513      0.003252      0.002017
      4.80913      5.80318      4.83162         0.000999     -0.004784     -0.003076
      1.93878      2.58735      2.72659        -0.000465      0.000387     -0.002972
      4.97665      4.40487      0.88372         0.000651      0.000581     -0.000806
      7.89335      7.17400      6.75797        -0.003523      0.001147      0.002446
      4.92636      6.99447      2.15716        -0.003406     -0.002059     -0.000420
      4.75651      2.57427      2.68158         0.001581      0.000809      0.002229
      4.72158      3.10770      5.59279         0.001561     -0.000845     -0.002718
      3.42441      4.99578      6.92870        -0.002119     -0.000441     -0.000405
      3.53520      2.48704      7.75967        -0.006597     -0.002379      0.003157
      6.32909      7.95622      4.22394         0.005557      0.001711      0.002878
      7.64663      4.37405      0.86442        -0.002258     -0.002815     -0.000497
      7.55844      6.99111      2.04292        -0.001633     -0.000316      0.005145
      3.34184      1.29149      2.53133         0.003516     -0.001153     -0.003062
      6.30950      3.44726      1.78435         0.004625      0.000517     -0.008231
      4.89498      3.69331      7.20473         0.001995      0.000008     -0.000386
      3.34055      6.57293      5.68725        -0.000736      0.001351      0.004565
      3.33584      6.17011      0.60379         0.004503      0.000917     -0.001403
 -----------------------------------------------------------------------------------
    total drift:                               -0.004581      0.003480     -0.001738
```

The levels, in eV, are:

```
on the mesh  k = 0.5000 -0.3333 0.3333  spin 1  highest filled 0.2978  lowest empty 2.0584
on the mesh  k = 0.5000 0.0000 0.3333  spin 1  highest filled 0.2962  lowest empty 2.0566
```

The gap is 2.0566 − 0.2978 = 1.7588 eV.

Step 2:

```
the start, in the cell that it came from
   1 F= -.23194523E+03 E0= -.23194523E+03  d E =-.826085E-16  mag=     1.9999
point 1
DAV:  28    -0.231675515060E+03    0.91295E-07   -0.13730E-06  6321   0.129E-02
   1 F= -.23167552E+03 E0= -.23167552E+03  d E =-.163009E-55  mag=     2.0000
  in kB     -74.18368   -33.00563   -25.79042     0.12468    -1.31237     2.17376
  largest force 892.8 meV/Å
point 2
DAV:  28    -0.231800360191E+03   -0.60375E-06   -0.69367E-07  6537   0.117E-02
   1 F= -.23180036E+03 E0= -.23180036E+03  d E =-.543841E-26  mag=     2.0000
  in kB     -32.17069    -7.39763    -7.88096    -0.35661     0.12599    -0.38177
  largest force 328.0 meV/Å
point 3
DAV:  33    -0.231789706737E+03   -0.81043E-06   -0.24788E-06  7122   0.143E-02
   1 F= -.23178971E+03 E0= -.23178971E+03  d E =-.578219E-37  mag=     2.0000
  in kB     -26.37608    -1.60947    -1.18402     0.29915     0.28115     0.10559
  largest force 307.9 meV/Å
point 4
DAV:  28    -0.231814284839E+03    0.77972E-06   -0.92267E-07  5862   0.115E-02
   1 F= -.23181428E+03 E0= -.23181428E+03  d E =-.419418E-22  mag=     2.0000
  in kB     -34.40285    -7.44763    -6.70330     0.75357     0.72285    -0.31363
  largest force 88.5 meV/Å
point 5
DAV:  25    -0.231814327285E+03    0.68498E-06   -0.12624E-06  6744   0.138E-02
   1 F= -.23181433E+03 E0= -.23181433E+03  d E =-.266946E-20  mag=     2.0000
  in kB     -32.65667    -6.29428    -5.90971    -0.02124    -0.21227     0.78963
  largest force 86.7 meV/Å
point 6
DAV:  19    -0.231817104323E+03   -0.12755E-06   -0.29037E-06  8229   0.154E-02
   1 F= -.23181710E+03 E0= -.23181710E+03  d E =-.152986E-22  mag=     2.0000
  in kB     -32.32643    -6.23914    -6.45634     0.01568    -0.62723     0.21071
  largest force 41.4 meV/Å
point 7
DAV:  21    -0.231817322771E+03   -0.89640E-06   -0.95613E-07  5727   0.130E-02
   1 F= -.23181732E+03 E0= -.23181732E+03  d E =-.180923E-20  mag=     2.0000
  in kB     -32.80636    -6.69485    -6.53439     0.28774    -0.05846     0.13483
  largest force 31.5 meV/Å
point 8
DAV:  13    -0.231817673867E+03   -0.93240E-06   -0.60801E-06  8202   0.205E-02
   1 F= -.23181767E+03 E0= -.23181767E+03  d E =-.134385E-21  mag=     2.0000
  in kB     -32.65787    -6.58372    -6.66754     0.27672    -0.11139     0.29795
  largest force 11.0 meV/Å
point 9
DAV:  12    -0.231817568048E+03   -0.57617E-06   -0.35448E-06  7914   0.202E-02
   1 F= -.23181757E+03 E0= -.23181757E+03  d E =-.948203E-21  mag=     2.0000
  in kB     -32.44492    -6.64885    -6.69143     0.06903    -0.37180     0.26506
  largest force 29.3 meV/Å
point 10
DAV:   9    -0.231817799487E+03   -0.63313E-06   -0.98161E-06 12702   0.288E-02
   1 F= -.23181780E+03 E0= -.23181780E+03  d E =-.931695E-21  mag=     2.0000
  in kB     -32.33424    -6.58279    -6.63437     0.16499    -0.26321     0.30859
  largest force 10.2 meV/Å
```

The last point's cell, positions and forces are:

```
  volume of cell :      353.39
      direct lattice vectors                 reciprocal lattice vectors
     6.118471939 -0.016538185 -0.042394351     0.163178197 -0.071596667 -0.009782027
     2.996663734  6.827998269  0.013112221     0.000122598  0.146477756 -0.039447755
     1.504453896  2.274367639  8.449877731     0.000818500 -0.000586511  0.118357043

 POSITION                                       TOTAL-FORCE (eV/Angst)
 -----------------------------------------------------------------------------------
      6.48589      4.41131      3.14288        -0.000408     -0.001307     -0.004441
      6.49483      1.87630      0.77327         0.000254      0.000023      0.000634
      9.63276      7.98678      4.53011        -0.002352      0.000332      0.001874
      8.47940      5.48169      4.40000         0.002711      0.005931      0.007808
      6.35512      2.42293      7.65772        -0.001278      0.001924     -0.003745
      3.34783      1.80521      0.68058         0.001912      0.000158     -0.000231
      6.11792      4.89609      7.12879        -0.000489      0.000194     -0.001223
      4.66495      7.22586      6.94196        -0.001315     -0.000102     -0.001131
      4.95413      5.71072      4.80316        -0.005327      0.000432      0.001040
      1.99664      2.56473      2.69400         0.000661     -0.001654     -0.001316
      5.14403      4.35108      0.87692        -0.000642      0.000392     -0.001303
      8.12917      6.99769      6.62438         0.001779      0.001061      0.002260
      5.07105      6.86389      2.14979         0.000308     -0.000733     -0.002412
      4.87566      2.54237      2.63782        -0.000002     -0.000793     -0.000729
      4.83053      2.97797      5.55975         0.000790      0.000152     -0.000455
      3.50904      4.87166      6.84679        -0.000231      0.002049      0.000796
      3.60137      2.40641      7.73545         0.003070      0.001588     -0.000914
      6.49668      7.82872      4.20143         0.000077     -0.003911     -0.004606
      7.81356      4.31254      0.83947        -0.000983     -0.001451      0.000239
      7.72279      6.86427      2.01155         0.003418     -0.002037     -0.002220
      3.42491      1.28530      2.50977        -0.001481      0.003063      0.004189
      6.47927      3.39800      1.76880         0.002108     -0.002145      0.004320
      4.98712      3.58373      7.16553         0.002399      0.000330     -0.001701
      3.45291      6.45710      5.62162        -0.006281     -0.002785     -0.004564
      3.40351      6.08087      0.64060         0.001303     -0.000710      0.007830
 -----------------------------------------------------------------------------------
    total drift:                                0.002209     -0.003586      0.003603
```

The levels, in eV, are:

```
on the mesh  k = 0.5000 0.3333 0.3333  spin 1  highest filled 0.1386  lowest empty 2.0541
on the mesh  k = 0.5000 0.0000 0.3333  spin 1  highest filled 0.1372  lowest empty 2.0498
```

The gap is 2.0498 − 0.1386 = 1.9112 eV.

Step 3:

```
the start, in the cell that it came from
   1 F= -.23181782E+03 E0= -.23181782E+03  d E =-.128667E-41  mag=     2.0000
point 1
DAV:  27    -0.231459456284E+03   -0.48604E-06   -0.56553E-07  6312   0.125E-02
   1 F= -.23145946E+03 E0= -.23145946E+03  d E =-.693469E-17  mag=     2.0000
  in kB     -86.94674   -31.57294   -25.45466     0.37576    -1.46924     2.57720
  largest force 939.1 meV/Å
point 2
DAV:  36    -0.231575949591E+03    0.11480E-05   -0.26792E-06  7312   0.136E-02
   1 F= -.23157595E+03 E0= -.23157595E+03  d E =-.399800E-73  mag=     2.0000
  in kB     -41.17480    -5.05099    -7.96555    -0.72271    -0.39306     0.31547
  largest force 440.5 meV/Å
point 3
DAV:  50    -0.231557675247E+03   -0.64490E-07   -0.35853E-06  8880   0.202E-02
   1 F= -.23155768E+03 E0= -.23155768E+03  d E =-.132479E-31  mag=     2.0000
  in kB     -38.34746    -0.36797    -1.16435     0.76802    -0.06872    -0.56795
  largest force 351.3 meV/Å
point 4
DAV:  31    -0.231596151614E+03   -0.93058E-06   -0.11486E-06  6512   0.131E-02
   1 F= -.23159615E+03 E0= -.23159615E+03  d E =-.223828E-13  mag=     2.0000
  in kB     -47.14492    -7.21552    -6.75803     1.09531     0.75525    -0.20810
  largest force 90.1 meV/Å
point 5
DAV:  22    -0.231599426905E+03   -0.95140E-06   -0.60192E-06  8256   0.241E-02
   1 F= -.23159943E+03 E0= -.23159943E+03  d E =-.340791E-17  mag=     2.0000
  in kB     -46.84923    -6.15794    -6.08333     0.34870     0.02802     0.50188
  largest force 84.6 meV/Å
point 6
DAV:  26    -0.231599983288E+03   -0.42106E-06   -0.11274E-06  6248   0.134E-02
   1 F= -.23159998E+03 E0= -.23159998E+03  d E =-.182188E-17  mag=     2.0000
  in kB     -46.16950    -5.76807    -6.40948    -0.09538    -0.94001     0.44683
  largest force 78.6 meV/Å
point 7
DAV:  19    -0.231601586230E+03   -0.78102E-06   -0.49671E-06  9464   0.241E-02
   1 F= -.23160159E+03 E0= -.23160159E+03  d E =-.183670E-16  mag=     2.0000
  in kB     -46.55630    -6.77757    -6.79614    -0.04970    -0.44362     0.13455
  largest force 37.7 meV/Å
point 8
DAV:  24    -0.231601956595E+03    0.90608E-06   -0.95058E-07  6448   0.127E-02
   1 F= -.23160196E+03 E0= -.23160196E+03  d E =-.181540E-17  mag=     2.0000
  in kB     -46.68862    -6.84068    -6.93471     0.40989    -0.04979     0.35368
  largest force 24.9 meV/Å
point 9
DAV:  19    -0.231602331953E+03    0.11532E-05   -0.76589E-07  6336   0.139E-02
   1 F= -.23160233E+03 E0= -.23160233E+03  d E =-.762322E-17  mag=     2.0000
  in kB     -46.34621    -6.38530    -6.38512     0.23400    -0.11217     0.29937
  largest force 17.8 meV/Å
```

The last point's cell, positions and forces are:

```
  volume of cell :      355.23
      direct lattice vectors                 reciprocal lattice vectors
     6.302210052 -0.033882617 -0.057611331     0.158199188 -0.072283522 -0.009483026
     3.067471946  6.712871548  0.004384384     0.000436427  0.148794092 -0.039767805
     1.522352873  2.233347431  8.372936386     0.001088286 -0.000575273  0.119387988

 POSITION                                       TOTAL-FORCE (eV/Angst)
 -----------------------------------------------------------------------------------
      6.68036      4.32502      3.15577        -0.001167     -0.000125      0.017744
      6.66859      1.81229      0.77559        -0.000030      0.007066     -0.001095
      9.94740      7.87937      4.46452         0.000408     -0.000198      0.001280
      8.85646      5.37128      4.20005         0.004990      0.004301      0.001292
      6.46870      2.33102      7.62307        -0.003445      0.000317     -0.003739
      3.40950      1.80444      0.65947         0.000548      0.000211     -0.001990
      6.21580      4.78069      7.04395        -0.001548      0.002788      0.004848
      4.73272      7.10041      6.90320        -0.000092      0.000321     -0.000613
      5.10729      5.62212      4.75091        -0.000071      0.001137      0.002959
      2.05949      2.54930      2.66262        -0.001130      0.001031      0.000247
      5.31244      4.29861      0.87314         0.002587     -0.000288      0.000789
      8.37791      6.80472      6.46484         0.002549     -0.001086     -0.004444
      5.20253      6.75356      2.12661        -0.000532     -0.001070     -0.000775
      4.99271      2.51125      2.60060         0.000345     -0.000498      0.001172
      4.95237      2.84263      5.50215        -0.000188     -0.006484      0.000636
      3.60147      4.74091      6.72759         0.000973      0.001144     -0.000787
      3.66747      2.32628      7.68593        -0.004419     -0.002793      0.000344
      6.65208      7.70323      4.16572        -0.003741     -0.000228      0.002972
      7.97678      4.24987      0.81697         0.002891      0.002375     -0.000810
      7.87530      6.75230      1.96610        -0.001430      0.001083      0.001571
      3.50321      1.28193      2.48493         0.001967     -0.001242     -0.000668
      6.64573      3.35183      1.75845        -0.003471      0.005203     -0.016670
      5.08718      3.46494      7.10315         0.005464      0.003784     -0.002209
      3.57227      6.33921      5.52866        -0.005761     -0.002905     -0.003369
      3.46131      5.99910      0.67055         0.004303     -0.013846      0.001316
 -----------------------------------------------------------------------------------
    total drift:                               -0.019531      0.005733     -0.001396
```

The levels, in eV, are:

```
on the mesh  k = 0.5000 0.3333 0.0000  spin 1  highest filled -0.0559  lowest empty 2.0723
on the mesh  k = 0.5000 -0.3333 0.3333  spin 2  highest filled -1.3820  lowest empty 1.9808
```

The gap is 1.9808 − (-0.0559) = 2.0367 eV.

Step 4:

```
the start, in the cell that it came from
   1 F= -.23160211E+03 E0= -.23160211E+03  d E =-.200667E-15  mag=     2.0000
point 1
DAV:  23    -0.231146465303E+03    0.75241E-06   -0.23608E-06  7316   0.194E-02
   1 F= -.23114647E+03 E0= -.23114647E+03  d E =-.406525E-11  mag=     2.0000
  in kB    -100.79948   -29.74485   -24.54369     0.71020    -1.19685     3.11568
  largest force 978.8 meV/Å
point 2
DAV:  31    -0.231265096460E+03    0.62892E-06   -0.17755E-06  7320   0.138E-02
   1 F= -.23126510E+03 E0= -.23126510E+03  d E =-.471145E-56  mag=     2.0000
  in kB     -54.91407    -5.06352    -8.27595    -1.37633    -0.45153     1.32450
  largest force 494.8 meV/Å
point 3
DAV:  27    -0.231246981702E+03    0.95175E-06   -0.40643E-06  6944   0.150E-02
   1 F= -.23124698E+03 E0= -.23124698E+03  d E =-.138232E-70  mag=     2.0000
  in kB     -53.69689    -1.51131    -0.28181    -0.44500     0.21605    -1.17613
  largest force 415.9 meV/Å
point 4
DAV:  22    -0.231287155791E+03    0.48787E-06   -0.61492E-06  7960   0.221E-02
   1 F= -.23128716E+03 E0= -.23128716E+03  d E =-.115639E-51  mag=     2.0000
  in kB     -61.45815    -7.44289    -7.60115     0.52864     0.63992     0.30680
  largest force 130.2 meV/Å
point 5
DAV:  24    -0.231292327732E+03   -0.90017E-06   -0.26682E-06  8112   0.175E-02
   1 F= -.23129233E+03 E0= -.23129233E+03  d E =-.170625E-50  mag=     2.0000
  in kB     -60.84942    -6.80386    -6.72062     0.22381     0.06875     0.07064
  largest force 100.6 meV/Å
point 6
DAV:  27    -0.231296499129E+03   -0.34061E-06   -0.26112E-06  6800   0.152E-02
   1 F= -.23129650E+03 E0= -.23129650E+03  d E =-.345874E-51  mag=     2.0000
  in kB     -57.34869    -5.15495    -7.11325    -0.69800    -1.66490     0.44911
  largest force 176.4 meV/Å
point 7
DAV:  48    -0.231306640383E+03    0.12389E-05   -0.31154E-06  6152   0.157E-02
   1 F= -.23130664E+03 E0= -.23130664E+03  d E =-.104784E-47  mag=     2.0000
  in kB     -57.68749    -6.39334    -8.71814    -0.10679    -1.80051     0.66831
  largest force 167.8 meV/Å
point 8
DAV:  22    -0.231318143896E+03   -0.45551E-06   -0.12486E-06  6688   0.174E-02
   1 F= -.23131814E+03 E0= -.23131814E+03  d E =-.900511E-38  mag=     2.0000
  in kB     -58.47177    -7.57365    -9.09529     0.30818    -0.44924     0.43685
  largest force 190.0 meV/Å
point 9
DAV:  21    -0.231331672817E+03   -0.46355E-06   -0.46958E-06  7528   0.195E-02
   1 F= -.23133167E+03 E0= -.23133167E+03  d E =-.320201E-31  mag=     2.0000
  in kB     -56.38474    -8.81621    -8.25633     1.02141     1.22302     0.09906
  largest force 215.3 meV/Å
point 10
DAV:  22    -0.231341110634E+03   -0.97127E-06   -0.10365E-05  7784   0.160E-02
   1 F= -.23134111E+03 E0= -.23134111E+03  d E =-.196380E-34  mag=     2.0000
  in kB     -51.12760    -7.32192    -5.07455     1.89788     0.10536     0.07997
  largest force 203.2 meV/Å
point 11
DAV:  49    -0.231339051263E+03   -0.44094E-06   -0.86756E-07  7048   0.123E-02
   1 F= -.23133905E+03 E0= -.23133905E+03  d E =-.233291E-18  mag=     2.0000
  in kB     -48.34716    -4.82136    -3.73449     1.29580    -0.24363     0.06452
  largest force 293.3 meV/Å
point 12
DAV:  29    -0.231348889901E+03   -0.27499E-06   -0.11148E-06  6548   0.140E-02
   1 F= -.23134889E+03 E0= -.23134889E+03  d E =-.241697E-36  mag=     2.0000
  in kB     -51.70258    -7.18112    -6.79599     0.43981    -0.80269     0.42392
  largest force 110.1 meV/Å
point 13
DAV:  64    -0.231347298389E+03    0.54551E-07   -0.45429E-07  6816   0.955E-03
   1 F= -.23134730E+03 E0= -.23134730E+03  d E =-.805105E-40  mag=     2.0000
  in kB     -51.62828    -7.16104    -6.80814     0.45741    -0.82892     0.45059
  largest force 109.7 meV/Å
point 14
DAV:  30    -0.231354011571E+03   -0.12027E-05   -0.34054E-06  6776   0.138E-02
   1 F= -.23135401E+03 E0= -.23135401E+03  d E =-.534350E-43  mag=     2.0000
  in kB     -52.52124    -7.62883    -7.05935     0.25100    -0.98603     0.15580
  largest force 116.6 meV/Å
point 15
DAV:  33    -0.231349036701E+03   -0.42492E-07   -0.25842E-06  6680   0.131E-02
   1 F= -.23134904E+03 E0= -.23134904E+03  d E =-.396703E-54  mag=     2.0000
  in kB     -52.96846    -7.77737    -8.08642     0.15384    -0.50693     0.03207
  largest force 194.8 meV/Å
point 16
DAV:  30    -0.231359246855E+03   -0.55457E-06   -0.12593E-06  6272   0.133E-02
   1 F= -.23135925E+03 E0= -.23135925E+03  d E =-.299382E-44  mag=     2.0000
  in kB     -51.33249    -6.06397    -6.28638     0.03145     0.07220     0.01694
  largest force 35.1 meV/Å
point 17
DAV:  30    -0.231360814251E+03    0.39276E-07   -0.80195E-07  6512   0.128E-02
   1 F= -.23136081E+03 E0= -.23136081E+03  d E =-.138790E-40  mag=     2.0000
  in kB     -52.08911    -6.82797    -7.07877     0.23454    -0.47738     0.21417
  largest force 30.6 meV/Å
point 18
DAV:  11    -0.231361429088E+03    0.10222E-05   -0.40667E-06  8952   0.267E-02
   1 F= -.23136143E+03 E0= -.23136143E+03  d E =-.213223E-39  mag=     2.0000
  in kB     -52.05147    -6.85329    -6.66971     0.14257    -0.16944     0.22500
  largest force 11.1 meV/Å
```

The last point's cell, positions and forces are:

```
  volume of cell :      349.37
      direct lattice vectors                 reciprocal lattice vectors
     6.492648821 -0.100351014 -0.135983468     0.152738189 -0.071156544 -0.008706531
     3.089641936  6.645100372 -0.107512786     0.001472865  0.149158869 -0.039750759
     1.441932586  2.116732864  7.996155528     0.002617285  0.000795429  0.124377563

 POSITION                                       TOTAL-FORCE (eV/Angst)
 -----------------------------------------------------------------------------------
      6.90218      4.25898      3.06175        -0.002735     -0.007310     -0.002987
      6.74418      1.72877      0.74175         0.000976      0.001659      0.001142
     10.21695      7.65299      3.96051         0.002495     -0.003656      0.002030
      3.14974      5.26051      3.31162         0.000562      0.006988      0.004203
      6.39406      2.07721      7.41614        -0.003428      0.004059      0.000812
      3.38615      1.84630      0.61854        -0.007691     -0.002064      0.004061
      6.19411      4.53139      6.70393        -0.002093     -0.007624     -0.000230
      4.50964      6.87969      6.56423         0.001658     -0.005065     -0.004667
      5.41117      5.56366      4.48467        -0.009217      0.004709      0.000268
      2.05325      2.61574      2.56527        -0.003061      0.000933     -0.001677
      5.39300      4.27400      0.80483         0.005876     -0.000503      0.005661
      8.46438      6.22795      5.44956         0.007420     -0.003201     -0.001675
      5.25849      6.72681      1.96921        -0.000022      0.000119     -0.000966
      5.04065      2.54235      2.52332         0.000654      0.006551     -0.004577
      5.18908      2.51403      5.19297         0.001065      0.006522     -0.004467
      3.63088      4.43347      6.03211        -0.000871     -0.000941     -0.001641
      3.57221      2.18731      7.31780         0.007829      0.004531     -0.003870
      3.44592      1.15845      4.13631        -0.000943      0.008954     -0.001627
      8.02224      4.18506      0.65313        -0.001630      0.000154      0.004625
      7.89735      6.73742      1.90143        -0.004132      0.001212      0.000778
      3.50954      1.35358      2.44592         0.005592     -0.008028      0.002242
      6.72785      3.31352      1.65616        -0.001113      0.008351     -0.002410
      5.07383      3.21000      6.77063         0.002196     -0.008188      0.000450
      3.70879      6.10362      4.97007         0.000785      0.001525     -0.000986
      3.39634      5.92870      0.74839        -0.000174     -0.009686      0.005506
 -----------------------------------------------------------------------------------
    total drift:                                0.029577     -0.003100      0.005888
```

The levels, in eV, are:

```
on the mesh  k = 0.5000 0.0000 0.0000  spin 1  highest filled -0.0890  lowest empty 2.3841
on the mesh  k = 0.5000 -0.3333 0.3333  spin 2  highest filled -1.1567  lowest empty 2.1622
```

The gap is 2.1622 − (-0.0890) = 2.2512 eV.

Step 5:

```
the start, in the cell that it came from
   1 F= -.23136144E+03 E0= -.23136144E+03  d E =-.689934E-51  mag=     2.0000
point 1
DAV:  27    -0.230855610927E+03   -0.97108E-06   -0.16870E-06  7372   0.185E-02
   1 F= -.23085561E+03 E0= -.23085561E+03  d E =-.349490E-29  mag=     2.0000
  in kB    -111.68396   -28.36893   -22.38393     1.18556     0.28174     3.92122
  largest force 1253.1 meV/Å
point 2
DAV:  36    -0.230994101414E+03   -0.24063E-06   -0.30992E-06  7640   0.130E-02
   1 F= -.23099410E+03 E0= -.23099410E+03  d E =-.190291E-14  mag=     2.0000
  in kB     -56.97677    -4.75265    -6.80284    -1.65086    -1.26762     1.06226
  largest force 468.3 meV/Å
point 3
DAV:  26    -0.230989993811E+03   -0.17859E-07   -0.14331E-06  7320   0.127E-02
   1 F= -.23098999E+03 E0= -.23098999E+03  d E =-.359412E-20  mag=     2.0000
  in kB     -56.39446    -4.04950    -2.43060    -0.60033    -0.57587    -2.89224
  largest force 362.3 meV/Å
point 4
DAV:  25    -0.231017815989E+03   -0.76033E-06   -0.32864E-06  8304   0.164E-02
   1 F= -.23101782E+03 E0= -.23101782E+03  d E =-.131290E-16  mag=     2.0000
  in kB     -64.89011    -7.79419    -6.87269     0.28195     0.23607     0.92807
  largest force 138.7 meV/Å
point 5
DAV:  21    -0.231018094384E+03   -0.10292E-06   -0.39584E-06  7320   0.233E-02
   1 F= -.23101809E+03 E0= -.23101809E+03  d E =-.318579E-52  mag=     2.0000
  in kB     -60.13839    -5.90856    -6.92275    -1.83130    -1.27557     0.06622
  largest force 241.3 meV/Å
point 6
DAV:  26    -0.231022758104E+03   -0.74873E-07   -0.73687E-07  6492   0.127E-02
   1 F= -.23102276E+03 E0= -.23102276E+03  d E =-.191911E-14  mag=     2.0000
  in kB     -61.78403    -6.63421    -6.38258    -0.14011    -0.36316     0.55541
  largest force 33.5 meV/Å
point 7
DAV:  25    -0.231026998143E+03    0.91080E-06   -0.20505E-06  6608   0.138E-02
   1 F= -.23102700E+03 E0= -.23102700E+03  d E =-.324353E-11  mag=     2.0000
  in kB     -59.21663    -6.11604    -6.79018    -0.74090    -0.79285     0.42572
  largest force 77.7 meV/Å
point 8
DAV:  32    -0.231031771378E+03    0.11218E-05   -0.36990E-07  5720   0.966E-03
   1 F= -.23103177E+03 E0= -.23103177E+03  d E =-.154178E-53  mag=     2.0000
  in kB     -55.21886    -5.40736    -7.06731    -1.05972    -1.37157     0.06816
  largest force 166.3 meV/Å
point 9
DAV:  32    -0.231038877283E+03   -0.10636E-05   -0.64606E-07  5936   0.113E-02
   1 F= -.23103888E+03 E0= -.23103888E+03  d E =-.437680E-47  mag=     2.0000
  in kB     -51.80510    -5.11105    -8.07664    -0.94659    -0.92546    -0.06404
  largest force 193.8 meV/Å
point 10
DAV:  29    -0.231051842682E+03    0.10201E-07   -0.94034E-06  7624   0.165E-02
   1 F= -.23105184E+03 E0= -.23105184E+03  d E =-.338528E-31  mag=     2.0000
  in kB     -46.60140    -6.21880    -8.75221     0.42713    -0.56912    -0.06023
  largest force 219.4 meV/Å
point 11
DAV:  66    -0.231053454153E+03   -0.36100E-07   -0.67060E-06  9056   0.178E-02
   1 F= -.23105345E+03 E0= -.23105345E+03  d E =-.191699E-17  mag=     2.0000
  in kB     -41.03167    -9.15059   -12.62798     1.86974    -0.38443    -0.31802
  largest force 573.6 meV/Å
point 12
DAV:  31    -0.231052899271E+03   -0.13962E-06   -0.11637E-06  6528   0.158E-02
   1 F= -.23105290E+03 E0= -.23105290E+03  d E =-.432680E-35  mag=     2.0000
  in kB     -47.39981    -6.52358    -3.74385     2.44954     1.48741     1.00094
  largest force 423.6 meV/Å
point 13
DAV:  22    -0.231057370305E+03   -0.11304E-05   -0.80331E-06  9000   0.394E-02
   1 F= -.23105737E+03 E0= -.23105737E+03  d E =-.245951E-33  mag=     2.0000
  in kB     -45.52274    -5.20773    -6.52355     0.27820    -0.33541    -0.04016
  largest force 50.9 meV/Å
point 14
DAV:  11    -0.231059230072E+03   -0.76635E-06   -0.47218E-06  9720   0.340E-02
   1 F= -.23105923E+03 E0= -.23105923E+03  d E =-.732916E-31  mag=     2.0000
  in kB     -45.43783    -5.59762    -6.21079     0.63841     0.01654    -0.04888
  largest force 44.4 meV/Å
point 15
DAV:  27    -0.231061669698E+03    0.60435E-06   -0.22404E-06  6352   0.140E-02
   1 F= -.23106167E+03 E0= -.23106167E+03  d E =-.172460E-28  mag=     2.0000
  in kB     -45.00485    -6.25872    -6.80906     0.41214    -0.09710     0.12103
  largest force 43.2 meV/Å
point 16
DAV:  25    -0.231064514274E+03   -0.84942E-06   -0.13363E-06  5336   0.150E-02
   1 F= -.23106451E+03 E0= -.23106451E+03  d E =-.193163E-25  mag=     2.0000
  in kB     -43.79621    -6.37722    -7.26236     0.13867    -0.21078     0.23811
  largest force 67.4 meV/Å
point 17
DAV:  21    -0.231066651431E+03   -0.42368E-06   -0.11221E-05 11468   0.354E-02
   1 F= -.23106665E+03 E0= -.23106665E+03  d E =-.110924E-20  mag=     2.0000
  in kB     -43.01827    -7.43771    -7.85081     0.59740    -0.22419     0.19645
  largest force 62.7 meV/Å
point 18
DAV:  28    -0.231067122291E+03   -0.14477E-06   -0.25510E-06  7248   0.170E-02
   1 F= -.23106712E+03 E0= -.23106712E+03  d E =-.249800E-13  mag=     2.0000
  in kB     -41.63509    -7.59678    -8.10846     0.34669     0.15760     0.39166
  largest force 191.0 meV/Å
```

The last point's cell, positions and forces are:

```
  volume of cell :      354.96
      direct lattice vectors                 reciprocal lattice vectors
     6.688479810 -0.236982180 -0.084244182     0.146969346 -0.068128665 -0.010127929
     3.045459834  6.584800796 -0.101150500     0.004777991  0.149041896 -0.039917003
     1.501137370  2.065249471  7.890900996     0.001630309  0.001183163  0.126108433

 POSITION                                       TOTAL-FORCE (eV/Angst)
 -----------------------------------------------------------------------------------
      7.12172      3.94095      3.14699         0.016083      0.006335      0.028087
      6.92364      1.67151      0.84512         0.009333     -0.024478     -0.008320
      0.85004      1.13824      4.34381        -0.015164     -0.040919     -0.000216
      3.01194      5.36766      3.30529         0.013307      0.005604      0.030019
      6.60566      1.93719      7.19729        -0.001327     -0.001498      0.009964
      3.49639      1.73194      0.58533        -0.003100      0.018203      0.002736
      6.30920      4.38970      6.53983         0.000156      0.000557     -0.004850
      4.64434      6.68813      6.57947        -0.005994     -0.003997     -0.014520
      5.35093      5.32492      4.32409        -0.038379      0.009176      0.001651
      2.46850      2.64255      2.65505        -0.023493      0.017378     -0.001160
      5.44069      4.27976      0.80023        -0.027703      0.025819     -0.010410
      8.75404      6.04547      5.61561         0.006669     -0.003372      0.003272
      5.14275      6.71968      1.96312         0.010145      0.017146      0.016260
      5.10639      2.47823      2.48470         0.051802      0.011059     -0.012088
      5.25600      2.38176      5.04654         0.003245      0.008460      0.019802
      3.69696      4.30316      5.97760        -0.004959      0.005304      0.003319
      3.70987      2.06351      7.20161         0.004913      0.008919      0.005640
      6.80878      7.29208      3.94310        -0.010298      0.062721     -0.154472
      8.09830      4.03380      0.73770        -0.003978      0.002431     -0.005834
      7.94565      6.54893      1.77452        -0.025977      0.030328      0.005124
      3.58268      1.25904      2.43168         0.026950     -0.122279      0.144275
      6.66478      3.28497      1.65437        -0.000570     -0.023210      0.018664
      5.20479      3.05139      6.64495        -0.018302     -0.032037     -0.016005
      3.75562      6.00930      4.98103         0.028395      0.015874     -0.025949
      3.21932      5.96501      0.76328         0.008247      0.006476     -0.034990
 -----------------------------------------------------------------------------------
    total drift:                                0.009116     -0.000916      0.002107
```

The levels, in eV, are:

```
on the mesh  k = 0.5000 0.0000 0.0000  spin 1  highest filled -0.2257  lowest empty 2.4460
on the mesh  k = 0.5000 -0.3333 0.3333  spin 2  highest filled -1.2446  lowest empty 2.0251
```

The gap is 2.0251 − (-0.2257) = 2.2508 eV.

The table follows the longest of each kind of bond that the unstrained crystal has, which are the contacts within 1.2 times an atom's nearest distance and under 1 Å longer than the sum of the covalent radii, or else under 1.1 times that sum, counting only a cation's distances to anions. Together, the steps are:

| strain (%) | stress (GPa) | energy (meV/atom) | volume (Å³/atom) | space group | gap on the mesh (eV) | cell's moment (μB) | largest atom's moment (μB) | longest Ce–F (Å) | longest Sb–F (Å) | longest V–F (Å) |
| --- | --- | --- | --- | --- | --- | --- | --- | --- | --- | --- |
| 0.00 | 0.145 | 0.00 | 13.974 | P1 | 1.664 | 2.00 | 0.94 | 2.870 | 2.011 | 2.056 |
| 3.00 | 1.282 | 1.93 | 14.055 | P1 | 1.759 | 2.00 | 0.95 | 2.746 | 2.009 | 2.044 |
| 6.09 | 2.568 | 7.09 | 14.136 | P1 | 1.911 | 2.00 | 0.95 | 2.647 | 2.004 | 2.044 |
| 9.28 | 3.972 | 15.71 | 14.209 | P1 | 2.037 | 2.00 | 0.95 | 2.566 | 1.998 | 2.088 |
| 12.58 | 4.532 | 25.35 | 13.975 | P1 | 2.251 | 2.00 | 0.95 | 2.594 | 1.981 | 2.131 |
| 15.97 | 3.501 | 37.12 | 14.199 | P1 | 2.251 | 2.00 | 0.95 | 2.789 | 1.977 | 2.797 |

At step 5 the atoms were still moving when the relaxation stopped, with a force of 191 meV/Å, so that row is no relaxed state. In the relaxed steps the other five stresses stay within 0.026 GPa of the unstrained cell's. The first step's rise in stress over its strain is 37.9 GPa, where the elastic tensor, calculated separately, gives 39.6 for a very small one. The work of a step is the mean of stress times volume at its two ends, times its logarithmic strain, summed over the components. Up to step 4 that comes to 26.8 meV per atom, against a rise in energy of 25.3.

The stress was at its highest in the last relaxed step, and the next step did not settle, so that stress, 4.53 GPa at a strain of 12.6%, is only a lower bound on this path's strength. By the last relaxed step a new bond has formed, Ce–F, from 4.40 Å at rest to 2.66, so the structure is rearranging and not only stretching. A contact that was no bond at rest counts as a new one once it comes from beyond 1.25 to within 1.15 times its atom's nearest distance at rest, or from beyond 1.5 to within 1.2, if it is then under 1 Å longer than the sum of the covalent radii.

### The shear on (0 0 −1) along [1 0 0]

In Cartesian axes the plane's normal is (0.00, 0.00, -1.00), and the side that it faces slides along (1.00, 0.00, 0.00). Each step adds a strain of 4% to the last cell.

Step 1:

```
the start, in the cell that it came from
   1 F= -.23199417E+03 E0= -.23199417E+03  d E =-.193525E-18  mag=     2.0000
point 1
DAV:  25    -0.231862430313E+03   -0.78200E-06   -0.17640E-06  7977   0.152E-02
   1 F= -.23186243E+03 E0= -.23186243E+03  d E =-.178663E-71  mag=     2.0000
  in kB     -10.07751    -4.29308    -3.52215     1.03621     1.54968    29.42774
  largest force 751.5 meV/Å
point 2
DAV:  25    -0.231962074345E+03    0.10741E-05   -0.19951E-06  6033   0.160E-02
   1 F= -.23196207E+03 E0= -.23196207E+03  d E =-.130448E-48  mag=     2.0000
  in kB      -7.26627    -5.86207    -5.40297    -0.11971     0.27206     8.25143
  largest force 124.4 meV/Å
point 3
DAV:  46    -0.231955115169E+03   -0.11926E-05   -0.99551E-07  6789   0.122E-02
   1 F= -.23195512E+03 E0= -.23195512E+03  d E =-.117503E-15  mag=     2.0000
  in kB      -7.39631    -7.24211    -8.52516    -0.05009     0.10455     4.11877
  largest force 186.9 meV/Å
point 4
DAV:  26    -0.231967924148E+03    0.74058E-06   -0.28170E-06  8148   0.169E-02
   1 F= -.23196792E+03 E0= -.23196792E+03  d E =-.108874E-50  mag=     2.0000
  in kB      -7.62089    -6.32880    -5.89645     0.36655     0.02632     6.51146
  largest force 55.7 meV/Å
point 5
DAV:  20    -0.231969416954E+03   -0.29739E-06   -0.79398E-06  7557   0.222E-02
   1 F= -.23196942E+03 E0= -.23196942E+03  d E =-.144551E-48  mag=     2.0000
  in kB      -8.40376    -7.08714    -6.90135     0.16853    -0.26654     5.39116
  largest force 48.7 meV/Å
point 6
DAV:  17    -0.231969969746E+03   -0.61742E-06   -0.83176E-06  9741   0.203E-02
   1 F= -.23196997E+03 E0= -.23196997E+03  d E =-.162495E-50  mag=     2.0000
  in kB      -8.31788    -6.66199    -6.65249     0.39598    -0.23515     5.38223
  largest force 36.6 meV/Å
point 7
DAV:  13    -0.231970239555E+03    0.12491E-05   -0.11460E-05  7401   0.269E-02
   1 F= -.23197024E+03 E0= -.23197024E+03  d E =-.833832E-52  mag=     2.0000
  in kB      -7.98996    -6.52291    -6.53660     0.17925    -0.42110     5.47722
  largest force 38.0 meV/Å
point 8
DAV:  16    -0.231970692678E+03   -0.11943E-05   -0.46246E-06  7845   0.178E-02
   1 F= -.23197069E+03 E0= -.23197069E+03  d E =-.506340E-51  mag=     2.0000
  in kB      -8.11151    -6.59541    -6.81414     0.21902    -0.18293     5.50350
  largest force 22.6 meV/Å
point 9
DAV:  10    -0.231970683318E+03    0.10021E-05   -0.99651E-06  9843   0.276E-02
   1 F= -.23197068E+03 E0= -.23197068E+03  d E =-.435750E-51  mag=     2.0000
  in kB      -8.36595    -6.57496    -6.72251     0.14529    -0.15080     5.33737
  largest force 20.1 meV/Å
point 10
DAV:  10    -0.231970759355E+03   -0.41578E-06   -0.19345E-06  7635   0.204E-02
   1 F= -.23197076E+03 E0= -.23197076E+03  d E =-.264486E-50  mag=     2.0000
  in kB      -8.13373    -6.55927    -6.57702     0.17310    -0.13778     5.48620
  largest force 5.6 meV/Å
point 11
DAV:   9    -0.231970792578E+03    0.93896E-06   -0.65657E-06  8409   0.253E-02
   1 F= -.23197079E+03 E0= -.23197079E+03  d E =-.220093E-50  mag=     2.0000
  in kB      -8.07288    -6.42228    -6.32617     0.14552    -0.09741     5.40603
  largest force 26.4 meV/Å
point 12
DAV:  10    -0.231970775463E+03    0.93506E-06   -0.10757E-06  5700   0.179E-02
   1 F= -.23197078E+03 E0= -.23197078E+03  d E =-.635080E-50  mag=     2.0000
  in kB      -8.17017    -6.55868    -6.57293     0.19189    -0.14814     5.46759
  largest force 13.0 meV/Å
point 13
DAV:   7    -0.231970755588E+03    0.10196E-05   -0.34454E-06  9591   0.192E-02
   1 F= -.23197076E+03 E0= -.23197076E+03  d E =-.607158E-50  mag=     2.0000
  in kB      -8.08052    -6.45182    -6.47651     0.19927    -0.15672     5.41110
  largest force 8.1 meV/Å
```

The last point's cell, positions and forces are:

```
  volume of cell :      352.02
      direct lattice vectors                 reciprocal lattice vectors
     5.787367652  0.001082178  0.004314507     0.172806176 -0.069633425 -0.004059990
     2.854233321  7.081353522  0.032081251     0.000002415  0.141390310 -0.038703629
     1.150788641  2.354379230  8.600981275    -0.000086694 -0.000492449  0.116412203

 POSITION                                       TOTAL-FORCE (eV/Angst)
 -----------------------------------------------------------------------------------
      6.05850      4.58486      3.14713        -0.001200     -0.000637     -0.001495
      6.13467      2.00897      0.80956        -0.000395      0.000517     -0.000227
      8.92097      8.24758      4.71868         0.001527      0.003117     -0.001629
      7.67249      5.75303      4.67573         0.001094      0.000132     -0.003614
      5.77072      2.53085      7.76531        -0.000343      0.000509      0.000519
      3.18622      1.81511      0.72936        -0.000380     -0.000712      0.000243
      5.63935      5.04911      7.32109         0.001570      0.000785     -0.000688
      4.27128      7.46456      7.07805         0.000577     -0.000301      0.000069
      4.51135      5.92516      4.94607         0.001288      0.002807      0.000522
      1.82940      2.61145      2.77336        -0.002580      0.001091      0.002042
      4.81110      4.45550      0.87874         0.000209      0.000137     -0.000146
      7.42560      7.33743      6.85716        -0.000110     -0.000203      0.000283
      4.76737      7.10530      2.19657        -0.000922      0.000494      0.001628
      4.58930      2.61976      2.73332        -0.001871      0.000623      0.000013
      4.30529      3.21408      5.68691        -0.000329     -0.000676     -0.001144
      3.05721      5.13132      7.02590        -0.000271     -0.001076      0.001576
      3.08888      2.59138      7.84161         0.000160     -0.000889      0.001378
      6.08976      8.08321      4.27436        -0.000702     -0.004125      0.002102
      7.47025      4.43904      0.92952         0.000369      0.001121     -0.001081
      7.38571      7.13867      2.11990         0.001782     -0.002285     -0.002037
      3.21930      1.30627      2.56605        -0.001867      0.005327     -0.001305
      6.11529      3.50086      1.81881        -0.000089     -0.000894      0.005419
      4.46675      3.77879      7.30904        -0.001064      0.001905      0.001492
      3.03610      6.71222      5.77803        -0.001724     -0.003810      0.001489
      3.23183      6.26216      0.61853         0.005274     -0.002958     -0.005409
 -----------------------------------------------------------------------------------
    total drift:                                0.003111      0.004506     -0.012674
```

The levels, in eV, are:

```
on the mesh  k = 0.5000 0.0000 0.3333  spin 1  highest filled 0.3481  lowest empty 2.0151
```

The gap is 2.0151 − 0.3481 = 1.6670 eV.

Step 2:

```
the start, in the cell that it came from
   1 F= -.23197045E+03 E0= -.23197045E+03  d E =-.393109E-42  mag=     2.0001
point 1
DAV:  29    -0.231796756085E+03    0.43310E-06   -0.84204E-07  6195   0.117E-02
   1 F= -.23179676E+03 E0= -.23179676E+03  d E =-.368712E-24  mag=     2.0000
  in kB     -10.61152    -4.06058    -2.21687     1.09143     1.74267    33.94660
  largest force 742.0 meV/Å
point 2
DAV:  22    -0.231893141838E+03   -0.85107E-06   -0.98459E-06  7770   0.218E-02
   1 F= -.23189314E+03 E0= -.23189314E+03  d E =-.565372E-28  mag=     2.0000
  in kB      -7.40312    -5.48606    -4.85080    -0.20385     0.06318    12.87271
  largest force 119.4 meV/Å
point 3
DAV:  24    -0.231883348120E+03   -0.11897E-05   -0.61755E-06  7431   0.202E-02
   1 F= -.23188335E+03 E0= -.23188335E+03  d E =-.308180E-47  mag=     2.0000
  in kB      -7.07627    -6.82081    -8.01813     0.40733     0.34629     8.40742
  largest force 233.4 meV/Å
point 4
DAV:  21    -0.231899320274E+03   -0.25682E-06   -0.12268E-05  8166   0.242E-02
   1 F= -.23189932E+03 E0= -.23189932E+03  d E =-.120259E-28  mag=     2.0000
  in kB      -7.67089    -6.12460    -5.29547     0.18820     0.03486    11.13786
  largest force 27.6 meV/Å
point 5
DAV:  20    -0.231901886130E+03   -0.77486E-06   -0.97207E-06  7875   0.241E-02
   1 F= -.23190189E+03 E0= -.23190189E+03  d E =-.121930E-24  mag=     2.0000
  in kB      -8.48780    -7.20064    -6.85113     0.23149    -0.44685     9.43782
  largest force 76.1 meV/Å
point 6
DAV:  11    -0.231902878904E+03   -0.10989E-05   -0.90543E-06 10362   0.316E-02
   1 F= -.23190288E+03 E0= -.23190288E+03  d E =-.156422E-28  mag=     2.0000
  in kB      -8.20794    -6.59798    -6.48953     0.28497    -0.40181     9.35161
  largest force 27.7 meV/Å
point 7
DAV:  13    -0.231902868602E+03   -0.40727E-06   -0.97105E-06  7113   0.223E-02
   1 F= -.23190287E+03 E0= -.23190287E+03  d E =-.501429E-31  mag=     2.0000
  in kB      -8.02965    -6.48272    -6.53169     0.16676    -0.17449     9.66237
  largest force 33.6 meV/Å
point 8
DAV:  15    -0.231903180465E+03   -0.10859E-05   -0.45418E-06  8526   0.171E-02
   1 F= -.23190318E+03 E0= -.23190318E+03  d E =-.137716E-28  mag=     2.0000
  in kB      -8.08730    -6.56078    -6.55768     0.11778    -0.17641     9.75643
  largest force 9.5 meV/Å
```

The last point's cell, positions and forces are:

```
  volume of cell :      357.34
      direct lattice vectors                 reciprocal lattice vectors
     5.794837756  0.000145696  0.004316911     0.172566964 -0.069679129  0.002916622
     2.856245085  7.075573362  0.043284677     0.000025017  0.141555867 -0.038359513
     0.807576917  2.365442765  8.729581835    -0.000085461 -0.000667432  0.114741783

 POSITION                                       TOTAL-FORCE (eV/Angst)
 -----------------------------------------------------------------------------------
      5.98474      4.58785      3.16262        -0.001553     -0.004121      0.000725
      6.09530      2.00251      0.83655        -0.002307     -0.000252     -0.000518
      8.79734      8.29071      4.84134        -0.000679     -0.003237      0.000300
      7.57592      5.77898      4.66337         0.001191      0.003553      0.004088
      5.36337      2.48832      7.93828         0.000195     -0.002762      0.003929
      3.13085      1.81405      0.74494        -0.000844      0.000124      0.000740
      5.30655      5.00452      7.48803        -0.003012      0.000081      0.005275
      3.96987      7.47017      7.25680         0.001010     -0.000741     -0.000969
      4.36595      5.96510      5.12637        -0.001526      0.000391      0.001835
      1.77309      2.61667      2.79847         0.003937     -0.002418      0.000100
      4.77486      4.44757      0.88305        -0.002724      0.000447     -0.001851
      7.15044      7.33475      6.84876         0.003774     -0.002646     -0.003612
      4.71879      7.09678      2.23463        -0.000277      0.000192     -0.002021
      4.53730      2.62077      2.75121         0.000887      0.001810     -0.001604
      3.96865      3.20035      5.82402         0.003628     -0.000677      0.000023
      2.74697      5.15081      7.10840        -0.000371      0.001175     -0.001598
      2.69065      2.61701      7.97338        -0.001597      0.000396      0.002076
      6.01644      8.07213      4.29684        -0.002674      0.004522     -0.005150
      7.42773      4.43913      0.95322        -0.003396     -0.001793      0.002988
      7.34025      7.14166      2.14787        -0.006015      0.003620      0.002624
      3.16858      1.31121      2.58002         0.004883     -0.004660      0.006738
      6.07209      3.49924      1.83852         0.005375      0.006154      0.000467
      4.10147      3.76606      7.44936        -0.004093      0.001027     -0.005296
      2.83144      6.73656      5.86353         0.000254      0.000794     -0.007765
      3.19553      6.25792      0.66132         0.005933     -0.000979     -0.001522
 -----------------------------------------------------------------------------------
    total drift:                                0.000485     -0.001434      0.000297
```

The levels, in eV, are:

```
on the mesh  k = 0.5000 0.0000 0.3333  spin 1  highest filled 0.2249  lowest empty 1.8853
```

The gap is 1.8853 − 0.2249 = 1.6604 eV.

Step 3:

```
the start, in the cell that it came from
   1 F= -.23190317E+03 E0= -.23190317E+03  d E =-.294965E-42  mag=     2.0000
point 1
DAV:  19    -0.231692609021E+03   -0.67665E-06   -0.96456E-06  7904   0.203E-02
   1 F= -.23169261E+03 E0= -.23169261E+03  d E =-.140704E-28  mag=     2.0000
  in kB     -11.29016    -4.09068    -1.05010     0.60086     2.05671    37.25206
  largest force 723.3 meV/Å
point 2
DAV:  24    -0.231792614141E+03   -0.11069E-05   -0.27159E-06  7644   0.176E-02
   1 F= -.23179261E+03 E0= -.23179261E+03  d E =-.302368E-13  mag=     2.0000
  in kB      -7.31522    -5.28978    -4.03865    -0.16419    -0.31160    15.36193
  largest force 124.8 meV/Å
point 3
DAV:  30    -0.231785574762E+03   -0.70509E-06   -0.20785E-06  8416   0.162E-02
   1 F= -.23178557E+03 E0= -.23178557E+03  d E =-.110929E-16  mag=     2.0000
  in kB      -7.18108    -6.40866    -7.14474     0.33075     0.57656    10.96506
  largest force 215.6 meV/Å
point 4
DAV:  23    -0.231800083136E+03   -0.63111E-06   -0.35216E-06  9096   0.242E-02
   1 F= -.23180008E+03 E0= -.23180008E+03  d E =-.597718E-12  mag=     2.0000
  in kB      -7.47973    -6.13386    -4.94304     0.14971     0.00446    13.85188
  largest force 29.4 meV/Å
point 5
DAV:  20    -0.231804557726E+03   -0.12369E-06   -0.44625E-06  7376   0.249E-02
   1 F= -.23180456E+03 E0= -.23180456E+03  d E =-.248450E-11  mag=     2.0000
  in kB      -8.22286    -6.76789    -5.79337     0.17071    -0.31523    12.35750
  largest force 59.9 meV/Å
point 6
DAV:  24    -0.231805967629E+03   -0.89746E-06   -0.86898E-07  6216   0.177E-02
   1 F= -.23180597E+03 E0= -.23180597E+03  d E =-.108278E-10  mag=     2.0000
  in kB      -8.10972    -6.69569    -6.22396     0.25416    -0.43877    11.45377
  largest force 41.0 meV/Å
point 7
DAV:  12    -0.231806005611E+03   -0.11617E-05   -0.31143E-06  8184   0.229E-02
   1 F= -.23180601E+03 E0= -.23180601E+03  d E =-.471979E-13  mag=     2.0000
  in kB      -7.87850    -6.24022    -6.31247     0.13749    -0.16235    11.50152
  largest force 26.3 meV/Å
point 8
DAV:   9    -0.231806282034E+03    0.30259E-06   -0.11188E-05 14248   0.382E-02
   1 F= -.23180628E+03 E0= -.23180628E+03  d E =-.733674E-12  mag=     2.0000
  in kB      -7.95688    -6.32561    -6.41099     0.17624    -0.15684    11.69356
  largest force 10.6 meV/Å
point 9
DAV:   9    -0.231806286769E+03   -0.31623E-06   -0.29523E-06  9496   0.217E-02
   1 F= -.23180629E+03 E0= -.23180629E+03  d E =-.314765E-11  mag=     2.0000
  in kB      -7.74522    -6.23211    -6.06878     0.15207    -0.23266    11.72568
  largest force 20.1 meV/Å
point 10
DAV:   8    -0.231806296197E+03   -0.39254E-06   -0.38451E-06  9936   0.235E-02
   1 F= -.23180630E+03 E0= -.23180630E+03  d E =-.121659E-11  mag=     2.0000
  in kB      -8.29813    -6.73665    -6.60967     0.22584    -0.23228    11.57931
  largest force 10.7 meV/Å
```

The last point's cell, positions and forces are:

```
  volume of cell :      365.30
      direct lattice vectors                 reciprocal lattice vectors
     5.799624712 -0.007869205  0.004297924     0.172323119 -0.069739532  0.009722178
     2.847839179  7.045116823  0.059104220     0.000220841  0.142169309 -0.037701335
     0.455556237  2.374062195  8.955104373    -0.000084163 -0.000904855  0.111912322

 POSITION                                       TOTAL-FORCE (eV/Angst)
 -----------------------------------------------------------------------------------
      5.94578      4.57205      3.17712         0.000819     -0.001265     -0.000056
      6.05072      1.96616      0.86983        -0.000325     -0.001958      0.000955
      8.63552      8.30931      5.04519         0.003580      0.000298      0.000603
      7.44386      5.78082      4.76194         0.005337      0.006937      0.006165
      4.92333      2.43626      8.22196        -0.003207     -0.001309      0.002448
      3.08074      1.79800      0.77070        -0.002015     -0.000163      0.003287
      4.95391      4.95796      7.76422         0.000255     -0.000097     -0.002559
      3.63303      7.47184      7.51490        -0.001648     -0.002126     -0.005507
      4.18539      5.99344      5.40250        -0.003701      0.001730      0.005406
      1.72154      2.60073      2.82291         0.000074      0.000054     -0.002237
      4.73306      4.41804      0.90350         0.000890      0.001246      0.002197
      6.85483      7.32288      6.92228         0.004283      0.000178     -0.006479
      4.67047      7.04518      2.27464         0.000653     -0.000551     -0.000486
      4.49703      2.60123      2.78326        -0.000266      0.000377     -0.002835
      3.63193      3.17815      6.06133         0.000025     -0.000253      0.002972
      2.42325      5.16512      7.27862         0.001372      0.000215     -0.002161
      2.26640      2.65470      8.19231        -0.003156     -0.000291     -0.000354
      5.92948      8.03846      4.33646        -0.002481     -0.001165     -0.000575
      7.38359      4.40160      0.96346         0.001908     -0.000024      0.000489
      7.29254      7.09789      2.20205        -0.000728     -0.000660     -0.001521
      3.12509      1.29594      2.60257        -0.002447      0.000110     -0.000466
      6.03096      3.47235      1.86132        -0.002170      0.000228      0.000129
      3.71952      3.75187      7.68682         0.004650      0.001760     -0.001421
      2.59818      6.75167      6.03576         0.004655     -0.006843     -0.005258
      3.14854      6.23129      0.69765        -0.006359      0.003574      0.007265
 -----------------------------------------------------------------------------------
    total drift:                               -0.008721      0.002725      0.000262
```

The levels, in eV, are:

```
on the mesh  k = 0.5000 0.0000 0.3333  spin 1  highest filled 0.0345  lowest empty 1.7002
```

The gap is 1.7002 − 0.0345 = 1.6657 eV.

Step 4:

```
the start, in the cell that it came from
   1 F= -.23180626E+03 E0= -.23180626E+03  d E =-.617893E-17  mag=     2.0006
point 1
DAV:  24    -0.231580402421E+03   -0.11160E-05   -0.13525E-06  7200   0.182E-02
   1 F= -.23158040E+03 E0= -.23158040E+03  d E =-.248933E-35  mag=     2.0000
  in kB     -11.33740    -3.89964    -0.41875     0.19719     2.18342    37.79324
  largest force 692.1 meV/Å
point 2
DAV:  23    -0.231679939798E+03   -0.87838E-06   -0.21855E-06  7016   0.194E-02
   1 F= -.23167994E+03 E0= -.23167994E+03  d E =-.285499E-27  mag=     2.0000
  in kB      -7.51861    -5.18110    -3.69294    -0.16558    -0.14468    16.87719
  largest force 125.3 meV/Å
point 3
DAV:  65    -0.231681970721E+03    0.17450E-06   -0.32885E-07  5744   0.930E-03
   1 F= -.23168197E+03 E0= -.23168197E+03  d E =-.287404E-20  mag=     2.0000
  in kB      -7.09815    -6.81562    -6.38629    -0.10180     0.47931    12.24455
  largest force 181.4 meV/Å
point 4
DAV:  32    -0.231692700951E+03   -0.24372E-06   -0.80942E-07  6256   0.109E-02
   1 F= -.23169270E+03 E0= -.23169270E+03  d E =-.755476E-17  mag=     2.0000
  in kB      -7.63084    -6.90069    -6.07237    -0.01598    -0.67967    11.93663
  largest force 79.0 meV/Å
point 5
DAV:  24    -0.231693865140E+03   -0.12003E-05   -0.25380E-06  6976   0.155E-02
   1 F= -.23169387E+03 E0= -.23169387E+03  d E =-.298694E-14  mag=     2.0000
  in kB      -8.19543    -5.82623    -4.72136     0.35015    -0.31304    12.92736
  largest force 57.3 meV/Å
point 6
DAV:  27    -0.231696559697E+03   -0.55864E-06   -0.91864E-07  6384   0.141E-02
   1 F= -.23169656E+03 E0= -.23169656E+03  d E =-.339949E-19  mag=     2.0000
  in kB      -7.67705    -6.08617    -5.63021     0.12386     0.00651    12.40178
  largest force 35.9 meV/Å
point 7
DAV:  21    -0.231696574672E+03    0.43125E-06   -0.15402E-06  6880   0.139E-02
   1 F= -.23169657E+03 E0= -.23169657E+03  d E =-.165281E-68  mag=     2.0000
  in kB      -7.82002    -6.42769    -6.20986     0.07065    -0.13913    11.93571
  largest force 29.7 meV/Å
point 8
DAV:  20    -0.231697106087E+03   -0.69044E-06   -0.70862E-07  6384   0.110E-02
   1 F= -.23169711E+03 E0= -.23169711E+03  d E =-.372601E-19  mag=     2.0000
  in kB      -7.64518    -6.11943    -5.92392     0.23214    -0.24498    12.09896
  largest force 16.0 meV/Å
point 9
DAV:  23    -0.231696955832E+03   -0.76148E-06   -0.31254E-06  6864   0.190E-02
   1 F= -.23169696E+03 E0= -.23169696E+03  d E =-.103382E-68  mag=     2.0000
  in kB      -7.71144    -5.98301    -5.92773     0.08524    -0.06345    12.26453
  largest force 19.3 meV/Å
```

The last point's cell, positions and forces are:

```
  volume of cell :      373.95
      direct lattice vectors                 reciprocal lattice vectors
     5.798330501 -0.014883829  0.004270847     0.172272366 -0.069775382  0.016240778
     2.837039824  7.020092276  0.066872353     0.000393267  0.142640095 -0.036821557
     0.094479378  2.374482486  9.199327664    -0.000082837 -0.001004495  0.108963722

 POSITION                                       TOTAL-FORCE (eV/Angst)
 -----------------------------------------------------------------------------------
      5.91598      4.56200      3.18752         0.004559     -0.001278     -0.000497
      6.00312      1.93413      0.90279         0.000689      0.005162     -0.006795
      8.44951      8.31038      5.26283        -0.001746     -0.001483      0.005611
      7.26739      5.77310      4.90617        -0.006247     -0.015593     -0.009474
      4.46752      2.37768      8.51069         0.000538     -0.008250      0.004746
      3.04159      1.78519      0.79253         0.001381     -0.003996      0.000813
      4.59403      4.89973      8.04302         0.001853      0.002471     -0.008122
      3.28546      7.46825      7.77467         0.004848      0.006261      0.012180
      3.96708      5.99779      5.69296        -0.000732     -0.002994     -0.001462
      1.67666      2.58993      2.84082         0.003433     -0.000278     -0.002348
      4.68457      4.39334      0.92505        -0.001759      0.004212     -0.000797
      6.55154      7.32048      7.01949        -0.000877      0.002614      0.003234
      4.62505      7.00250      2.29526        -0.001326     -0.002157     -0.006230
      4.45924      2.58473      2.81664         0.001334      0.003574     -0.003485
      3.26376      3.15134      6.31409         0.000620      0.000399     -0.002044
      2.09041      5.17742      7.47527        -0.001154      0.003122      0.004680
      1.82916      2.69564      8.42967        -0.003833     -0.003779      0.002062
      5.84225      8.01059      4.36412        -0.002080      0.001814     -0.007376
      7.33672      4.36878      0.96746         0.000817      0.004517     -0.004775
      7.24699      7.05969      2.24912        -0.003804      0.001384      0.004132
      3.08366      1.28333      2.62121         0.006069     -0.000111      0.011583
      5.98648      3.45176      1.87994        -0.002289     -0.002270      0.007564
      3.32505      3.73313      7.93709         0.000337      0.006874     -0.004730
      2.34553      6.75626      6.22864        -0.006076      0.012717      0.007123
      3.09563      6.21407      0.71634         0.005445     -0.012930     -0.005591
 -----------------------------------------------------------------------------------
    total drift:                               -0.017985      0.000059      0.013135
```

The levels, in eV, are:

```
on the mesh  k = 0.5000 0.0000 0.0000  spin 1  highest filled -0.1750  lowest empty 1.5066
on the mesh  k = 0.5000 0.0000 0.3333  spin 1  highest filled -0.1750  lowest empty 1.5031
```

The gap is 1.5031 − (-0.1750) = 1.6781 eV.

Step 5:

```
the start, in the cell that it came from
   1 F= -.23169701E+03 E0= -.23169701E+03  d E =-.547948E-27  mag=     2.0000
point 1
DAV:  27    -0.231465671193E+03   -0.69418E-06   -0.12425E-06  7236   0.150E-02
   1 F= -.23146567E+03 E0= -.23146567E+03  d E =-.217036E-23  mag=     2.0000
  in kB     -10.83648    -3.53719    -0.06289    -0.32247     2.48861    37.21068
  largest force 695.2 meV/Å
point 2
DAV:  28    -0.231570834825E+03   -0.10489E-05   -0.25512E-06  7088   0.169E-02
   1 F= -.23157083E+03 E0= -.23157083E+03  d E =-.164267E-13  mag=     2.0000
  in kB      -7.63477    -5.36760    -3.67750    -0.55158    -0.15558    16.49730
  largest force 117.4 meV/Å
point 3
DAV:  30    -0.231565859419E+03    0.11344E-06   -0.70067E-06  7776   0.330E-02
   1 F= -.23156586E+03 E0= -.23156586E+03  d E =-.484781E-15  mag=     2.0000
  in kB      -7.93496    -6.51102    -5.40994     0.19552     0.84987    11.13410
  largest force 221.1 meV/Å
point 4
DAV:  23    -0.231578695268E+03   -0.16318E-06   -0.38128E-06  8928   0.256E-02
   1 F= -.23157870E+03 E0= -.23157870E+03  d E =-.116625E-70  mag=     2.0000
  in kB      -7.27474    -5.57403    -4.19958     0.06102    -0.11914    14.52053
  largest force 33.5 meV/Å
point 5
DAV:  19    -0.231584940077E+03   -0.50847E-06   -0.80843E-06  9144   0.269E-02
   1 F= -.23158494E+03 E0= -.23158494E+03  d E =-.567081E-18  mag=     2.0000
  in kB      -7.80561    -6.36686    -4.95199     0.23230    -0.22651    12.76521
  largest force 27.2 meV/Å
point 6
DAV:  19    -0.231588607949E+03   -0.33795E-06   -0.71622E-06  8216   0.274E-02
   1 F= -.23158861E+03 E0= -.23158861E+03  d E =-.365016E-16  mag=     2.0000
  in kB      -7.65145    -6.27244    -5.10415     0.32683    -0.28650    11.44265
  largest force 34.1 meV/Å
point 7
DAV:  41    -0.231589402691E+03   -0.43545E-06   -0.71981E-07  6416   0.106E-02
   1 F= -.23158940E+03 E0= -.23158940E+03  d E =-.401249E-16  mag=     2.0000
  in kB      -7.31591    -5.48457    -5.75953     0.06726    -0.05066    10.59328
  largest force 43.0 meV/Å
point 8
DAV:  18    -0.231590059214E+03    0.36867E-07   -0.42490E-06  8848   0.276E-02
   1 F= -.23159006E+03 E0= -.23159006E+03  d E =-.133044E-12  mag=     2.0000
  in kB      -7.17619    -5.53304    -5.87450     0.02504    -0.13898    10.60318
  largest force 34.5 meV/Å
point 9
DAV:  20    -0.231590591536E+03   -0.63677E-06   -0.13163E-06  7472   0.163E-02
   1 F= -.23159059E+03 E0= -.23159059E+03  d E =-.124875E-12  mag=     2.0000
  in kB      -7.73495    -6.19945    -5.99693     0.06624    -0.20884    10.86802
  largest force 36.3 meV/Å
point 10
DAV:  15    -0.231590981453E+03    0.94518E-06   -0.48622E-06  9476   0.256E-02
   1 F= -.23159098E+03 E0= -.23159098E+03  d E =-.503106E-13  mag=     2.0000
  in kB      -7.65327    -6.03623    -5.99875     0.26506    -0.28291    10.59720
  largest force 16.2 meV/Å
point 11
DAV:  21    -0.231592208888E+03    0.92557E-07   -0.32758E-06  7824   0.263E-02
   1 F= -.23159221E+03 E0= -.23159221E+03  d E =-.616330E-14  mag=     2.0000
  in kB      -8.22320    -6.10137    -6.33684     0.27122    -0.33298     9.89042
  largest force 33.8 meV/Å
point 12
DAV:  30    -0.231595397387E+03   -0.47591E-06   -0.11119E-06  6360   0.119E-02
   1 F= -.23159540E+03 E0= -.23159540E+03  d E =-.386231E-13  mag=     2.0000
  in kB      -9.29700    -6.66959    -6.73112     0.30358    -0.50185     9.41547
  largest force 78.3 meV/Å
point 13
DAV:  30    -0.231598609163E+03   -0.64604E-06   -0.16043E-06  6256   0.149E-02
   1 F= -.23159861E+03 E0= -.23159861E+03  d E =-.866547E-12  mag=     2.0000
  in kB      -9.93011    -7.26311    -6.92522     0.29898    -0.62348     8.92713
  largest force 114.1 meV/Å
point 14
DAV:  20    -0.231604499841E+03   -0.93618E-06   -0.91097E-06 11128   0.421E-02
   1 F= -.23160450E+03 E0= -.23160450E+03  d E =-.844838E-59  mag=     2.0000
  in kB      -9.43956    -6.92314    -6.30789     0.22548    -0.56613     7.93154
  largest force 120.6 meV/Å
point 15
DAV:  28    -0.231612119456E+03   -0.84482E-06   -0.74329E-07  6440   0.110E-02
   1 F= -.23161212E+03 E0= -.23161212E+03  d E =-.123605E-57  mag=     2.0000
  in kB      -7.64257    -5.74005    -5.24897    -0.09240    -0.71154     6.29985
  largest force 126.9 meV/Å
point 16
DAV:  56    -0.231618657535E+03   -0.49149E-06   -0.21756E-06  7904   0.142E-02
   1 F= -.23161866E+03 E0= -.23161866E+03  d E =-.373026E-11  mag=     2.0000
  in kB      -8.30523    -5.71378    -5.92955    -0.12062    -1.00852     4.54123
  largest force 162.2 meV/Å
point 17
DAV:  23    -0.231616319647E+03   -0.67258E-06   -0.93316E-06 11248   0.402E-02
   1 F= -.23161632E+03 E0= -.23161632E+03  d E =-.454256E-19  mag=     2.0000
  in kB      -2.77363    -3.06726    -3.71800    -0.17281     0.42790     2.37567
  largest force 287.4 meV/Å
point 18
DAV:  23    -0.231622858389E+03   -0.15355E-06   -0.20489E-06  7544   0.156E-02
   1 F= -.23162286E+03 E0= -.23162286E+03  d E =-.451677E-14  mag=     2.0000
  in kB      -6.83890    -5.40640    -5.24850     0.28256    -0.45395     4.44491
  largest force 88.5 meV/Å
```

The last point's cell, positions and forces are:

```
  volume of cell :      403.45
      direct lattice vectors                 reciprocal lattice vectors
     5.770318611 -0.027696079  0.004608974     0.172954299 -0.068858581  0.019846982
     2.806039084  7.020655437 -0.094933807     0.000704952  0.141737852 -0.030855746
    -0.277728688  2.158705814  9.909808604    -0.000073686  0.001389843  0.100605300

 POSITION                                       TOTAL-FORCE (eV/Angst)
 -----------------------------------------------------------------------------------
      6.10270      4.60635      3.11466        -0.005557     -0.004036      0.000145
      6.08488      1.98426      0.80411        -0.006347      0.006633     -0.006028
      7.63226      8.06036      6.05919         0.012648     -0.006031      0.016112
      6.21503      5.59344      5.78484        -0.004465      0.019494      0.031717
      4.31479      2.30572      9.04964         0.017640     -0.007055     -0.001604
      3.17620      1.80790      0.70416        -0.001097     -0.002131      0.006572
      4.17631      4.81254      8.56940         0.034115      0.018573      0.009071
      2.83017      7.12341      8.33783         0.010168      0.004499     -0.001511
      3.10091      5.67541      6.13455        -0.000315     -0.002426     -0.004054
      1.80774      2.61450      2.75260        -0.003957     -0.007630      0.002876
      4.73659      4.40212      0.89218         0.016327     -0.006469     -0.000590
      5.98064      7.04944      8.02975         0.005046     -0.012490      0.000392
      4.68431      7.04124      2.03338         0.003360      0.003314      0.000748
      4.59179      2.58219      2.78274         0.008349      0.009108     -0.015723
      2.87457      2.91546      6.94252         0.003233      0.001645     -0.017383
      1.59372      4.85202      8.16165        -0.017126      0.011652      0.008716
      1.64666      2.38180      9.12671        -0.024847     -0.009398      0.005489
      3.12396      0.93046      4.18481        -0.009737     -0.007724      0.045682
      7.39832      4.37016      0.84876        -0.012277     -0.010712      0.004216
      7.31166      7.05832      1.98901         0.007501      0.001127      0.003732
      3.19048      1.29695      2.52594         0.003942      0.012744     -0.087469
      6.06946      3.47763      1.81050        -0.001423     -0.004419     -0.003389
      3.01434      3.53845      8.53948        -0.006528     -0.004695      0.018630
      7.39016      6.44361      6.95247        -0.019011      0.001669     -0.036032
      3.16010      6.20517      0.46738        -0.009643     -0.005241      0.019683
 -----------------------------------------------------------------------------------
    total drift:                                0.000173      0.007408     -0.005776
```

The levels, in eV, are:

```
on the mesh  k = 0.5000 0.0000 0.0000  spin 1  highest filled -0.6778  lowest empty 0.8946
on the mesh  k = 0.5000 0.0000 0.3333  spin 1  highest filled -0.6778  lowest empty 0.8933
```

The gap is 0.8933 − (-0.6778) = 1.5711 eV.

The table follows the longest of each kind of bond that the unstrained crystal has, which are the contacts within 1.2 times an atom's nearest distance and under 1 Å longer than the sum of the covalent radii, or else under 1.1 times that sum, counting only a cation's distances to anions. Together, the steps are:

| strain (%) | stress (GPa) | energy (meV/atom) | volume (Å³/atom) | space group | gap on the mesh (eV) | cell's moment (μB) | largest atom's moment (μB) | longest Ce–F (Å) | longest Sb–F (Å) | longest V–F (Å) |
| --- | --- | --- | --- | --- | --- | --- | --- | --- | --- | --- |
| 0.00 | 0.027 | 0.00 | 13.974 | P1 | 1.664 | 2.00 | 0.94 | 2.870 | 2.011 | 2.056 |
| 4.01 | 0.541 | 0.97 | 14.081 | P1 | 1.667 | 2.00 | 0.94 | 2.836 | 2.014 | 2.063 |
| 8.05 | 0.976 | 3.68 | 14.293 | P1 | 1.660 | 2.00 | 0.94 | 2.828 | 2.018 | 2.073 |
| 12.15 | 1.158 | 7.55 | 14.612 | P1 | 1.666 | 2.00 | 0.94 | 2.798 | 2.023 | 2.090 |
| 16.33 | 1.227 | 11.93 | 14.958 | P1 | 1.678 | 2.00 | 0.94 | 2.767 | 2.028 | 2.107 |
| 20.53 | 0.445 | 14.89 | 16.138 | P1 | 1.571 | 2.00 | 0.94 | 2.838 | 2.024 | 2.121 |

At step 5 the atoms were still moving when the relaxation stopped, with a force of 88 meV/Å, so that row is no relaxed state. In the relaxed steps the other five stresses stay within 0.044 GPa of the unstrained cell's. The first step's rise in stress over its strain is 12.8 GPa, where the elastic tensor, calculated separately, gives 14.5 for a very small one. The work of a step is the mean of stress times volume at its two ends, times its logarithmic strain, summed over the components. Up to step 4 that comes to 11.9 meV per atom, against a rise in energy of 11.9.

The stress was at its highest in the last relaxed step, and the next step did not settle, so that stress, 1.23 GPa at a strain of 16.3%, is only a lower bound on this path's strength.

### All the loads

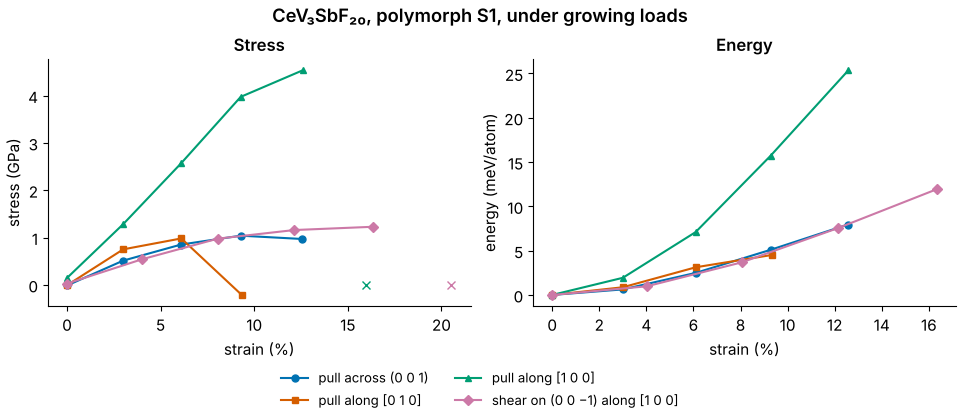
The stress (left) and the energy (right) of polymorph S1 along each load, with the other strains and the atoms relaxed at every step. A curve's peak, which lies near its highest point, is its ideal strength. A curve that ends without a peak gives only a lower bound on its strength. A cross at zero stress marks the strain of a further step, which isn't drawn since its atoms didn't settle.

The f shell of Ce has several self-consistent fillings. The unstrained cell's is what an unconstrained start gave, and is not the lowest, since an earlier point of its relaxation lay 2.4 meV per cell lower. Spin–orbit coupling would change both it and its coupling to strain. In the pull across (0 0 1), step 1 missed the energy of the cell that it came from by 0.9 meV when it started there, and by its on-site density matrices it ended with a shell filled in another way, from which the later steps go on. In the pull along [1 0 0], the atoms were still moving when the last step stopped, with a force of 191 meV/Å. By then one Ce–F contact had come from 4.40 Å at rest to a bond's 2.62, so the structure may have been changing into another. In the shear on (0 0 −1) along [1 0 0], step 1 missed the energy of the cell that it came from by 0.9 meV when it started there, and by its on-site density matrices it ended with a shell filled in another way, from which the later steps go on. In the shear on (0 0 −1) along [1 0 0], the atoms were still moving when the last step stopped, with a force of 88 meV/Å. By then the volume had changed by +7.9% in that step, so the structure may have been changing into another. These strengths are for a perfect crystal at 0 K, with its symmetry kept, and along these loads alone. The weakest direction may be another, and vibrations and flaws would lower them all. Their ranges come from the steps' size alone, and leave out the k-mesh and the functional's error.

## Vibrations at the zone centre, in DFT: polymorph S1 of CeV3SbF20

### The relaxed cell

A calculation with spin can converge on a state that isn't the lowest. With a U, here 4.28 eV on Ce and 5.24 eV on V, several fillings of a partly filled shell can each be self-consistent too. So a single point in r²SCAN+rVV10+U came before the relaxation, on a coarse k-mesh and with scf.lower_state_search set to standard. At that setting our DFT code can try other magnetic orders of the same cell and keep a lower one. It doesn't always try any, and no setting proves that a state is the lowest.

That run ended at an energy of -38030.5003 eV, with a net moment of 2.00 μB in its cell. The magnetic atoms kept the relative signs that they started with. The relaxed cell has a net moment of 2.00 μB, with opposed moments (2 V and 1 Ce up, 1 V down). The table has each atom that was given a starting moment or ended either run with at least 0.3 μB. These moments needn't add up to the cell's.

| Atom | Start (μB) | After the single point (μB) | Relaxed (μB) |
|---|---:|---:|---:|
| V1 | 0.78 | 0.77 | 0.77 |
| V2 | -0.78 | -0.78 | -0.78 |
| V3 | 0.78 | 0.78 | 0.78 |
| Ce1 | 0.94 | 0.94 | 0.94 |

Frequencies are curvatures of the energy at its minimum, and a low one moves a lot with a small error in the structure. So the cell and the atoms were relaxed again with the settings that give the forces: r²SCAN+rVV10 with a Hubbard U of 4.28 eV on Ce and 5.24 eV on V in our DFT code, with projector-augmented waves up to 500 eV and a mesh of 5×4×3 k-points through Γ. All the runs here are without spin–orbit coupling. Our DFT code's steps follow, between which the energy can also shift slightly as the basis follows the cell. The aim was forces under 0.004 eV/Å and stresses under 0.01 GPa.

| Step | Energy above the lowest (meV/atom) | Largest force component (eV/Å) | Pressure (GPa) |
| --- | --- | --- | --- |
| 1 | 0.880 | 0.0279 | -0.420 |
| 2 | 0.221 | 0.0553 | 0.027 |
| 3 | 0.068 | 0.0401 | 0.036 |
| 4 | 0.022 | 0.0318 | 0.008 |
| 5 | 0.007 | 0.0132 | -0.006 |
| 6 | 0.001 | 0.0081 | -0.004 |
| 7 | 0.001 | 0.0071 | -0.001 |
| 8 | 0.000 | 0.0015 | -0.001 |
| 9 | 0.333 | 0.0013 | 0.018 |
| 10 | 0.344 | 0.0019 | -0.009 |
| 11 | 0.343 | 0.0023 | 0.002 |
| 12 | 0.332 | 0.0023 | 0.001 |

The volume went from 14.290 to 13.965 Å³ per atom. The total energy at rest is -1521.2206 eV per atom, which compares only with runs of the same build and settings and the same U. The space group is P1 and the point group 1. The gap on this mesh is 2.14 eV. The primitive cell that it returned, averaged over that symmetry, has these vectors, as rows in Å. They fix the Cartesian axes x, y and z of every tensor below:

```
 5.7548  -0.0013   0.0092
 2.8356   7.1028   0.0082
 1.4930   2.3460   8.5442
```

| Atom | Fractional coordinates in the primitive cell | Moment (μB) |
| --- | --- | --- |
| F1 | 0.71069 0.52599 0.36448 | 0.06 |
| F2 | 0.91881 0.25389 0.09190 | 0.03 |
| F3 | 0.94419 0.97626 0.54251 | 0.00 |
| F4 | 0.89709 0.62510 0.55282 | 0.00 |
| F5 | 0.80464 0.06820 0.89481 | 0.01 |
| F6 | 0.42577 0.22966 0.08357 | -0.02 |
| F7 | 0.59753 0.43932 0.84643 | -0.04 |
| F8 | 0.19256 0.78426 0.81219 | 0.00 |
| F9 | 0.34481 0.64411 0.56519 | 0.00 |
| F10 | 0.11354 0.26107 0.32270 | 0.00 |
| F11 | 0.51598 0.59636 0.10251 | -0.01 |
| F12 | 0.74486 0.76956 0.80595 | 0.00 |
| F13 | 0.31066 0.92136 0.25029 | 0.00 |
| F14 | 0.59045 0.26401 0.31893 | 0.00 |
| F15 | 0.51387 0.23782 0.65745 | -0.03 |
| F16 | 0.14763 0.45252 0.81728 | 0.00 |
| F17 | 0.33619 0.06273 0.91119 | -0.01 |
| F18 | 0.45787 0.97734 0.49406 | -0.06 |
| F19 | 0.98250 0.59117 0.10317 | -0.01 |
| F20 | 0.76511 0.92663 0.23985 | 0.00 |
| V1 | 0.44596 0.08451 0.29843 | 0.77 |
| V2 | 0.80145 0.42501 0.20943 | -0.78 |
| V3 | 0.49149 0.25630 0.84562 | 0.78 |
| Sb1 | 0.03251 0.72139 0.67126 | 0.00 |
| Ce1 | 0.12322 0.86233 0.06397 | 0.94 |

The spins are collinear and not all parallel, with 2.0 μB in the cell: opposed moments (2 V and 1 Ce up, 1 V down); started from the lowest order of the magnetic calculations.

The U is the same as in the magnetic calculations, where it is calculated by linear response. A U belongs to its program's projectors, so this one is our DFT code's alone.

The tensors are averaged over the crystal's symmetry without its spins, which this order may break slightly.

### Displaced cells and force constants

Each atom that symmetry doesn't relate to an earlier one was moved by 0.015 Å, in as many directions as its site's symmetry needs, and in both senses unless symmetry turns one into the other. That takes 150 cells, where there would be 150 without symmetry. Our DFT code returned these energies in eV (at zero smearing) and forces along x, y and z in eV/Å, with the shifts in Å:

```
at rest; energy -38030.514148
F1 -0.00012 0.00164 0.00056
F2 -0.00030 0.00013 -0.00088
F3 0.00018 -0.00012 0.00048
F4 0.00024 -0.00025 0.00018
F5 -0.00080 0.00055 -0.00052
F6 0.00013 -0.00011 -0.00029
F7 -0.00022 -0.00089 -0.00014
F8 -0.00034 0.00008 -0.00126
F9 -0.00043 0.00007 0.00037
F10 -0.00076 0.00061 0.00025
F11 -0.00006 0.00012 0.00016
F12 0.00028 0.00040 -0.00033
F13 0.00033 -0.00010 0.00053
F14 0.00038 0.00053 0.00032
F15 0.00018 0.00018 -0.00006
F16 -0.00008 -0.00018 -0.00064
F17 0.00111 0.00072 -0.00039
F18 0.00016 -0.00014 0.00067
F19 -0.00021 -0.00023 0.00020
F20 -0.00048 0.00020 0.00051
V1 0.00032 -0.00055 -0.00018
V2 0.00052 -0.00233 0.00056
V3 -0.00015 0.00013 -0.00041
Sb1 0.00021 -0.00022 -0.00009
Ce1 -0.00012 -0.00017 0.00041

F1 moved by 0.01500 0.00000 0.00002; energy -38030.513814
F1 -0.04437 0.00008 -0.00269
F2 0.00283 0.00032 -0.00082
F3 0.00042 -0.00007 0.00050
F4 0.00567 0.00433 0.00626
F5 -0.00079 0.00071 -0.00053
F6 0.00092 -0.00013 -0.00041
F7 -0.00012 -0.00069 0.00000
F8 -0.00022 -0.00013 -0.00174
F9 0.00353 -0.00352 -0.00426
F10 0.01249 -0.01877 -0.00255
F11 0.00445 0.00123 0.01385
F12 0.00000 0.00078 0.00007
F13 0.00126 -0.00152 0.00114
F14 0.01373 0.01994 0.00307
F15 0.00028 0.00013 -0.00077
F16 0.00040 -0.00042 -0.00074
F17 0.00140 0.00077 -0.00053
F18 0.00072 -0.00012 0.00061
F19 0.00448 -0.00141 -0.01337
F20 0.00042 0.00160 -0.00019
V1 -0.00909 -0.00058 0.00012
V2 0.00889 -0.00192 0.00201
V3 -0.00060 0.00016 0.00033
Sb1 -0.00206 -0.00042 0.00012
Ce1 -0.00465 -0.00028 0.00050

F1 moved by -0.01500 0.00000 -0.00002; energy -38030.513818
F1 0.04405 0.00138 0.00106
F2 -0.00343 0.00034 -0.00077
F3 -0.00005 -0.00015 0.00045
F4 -0.00504 -0.00464 -0.00566
F5 -0.00079 0.00038 -0.00050
F6 -0.00065 -0.00010 -0.00019
F7 -0.00032 -0.00108 -0.00028
F8 -0.00045 0.00030 -0.00073
F9 -0.00446 0.00378 0.00516
F10 -0.01395 0.01959 0.00290
F11 -0.00449 -0.00111 -0.01380
F12 0.00055 0.00004 -0.00071
F13 -0.00061 0.00136 -0.00011
F14 -0.01304 -0.01930 -0.00259
F15 0.00008 0.00024 0.00068
F16 -0.00055 0.00003 -0.00049
F17 0.00079 0.00066 -0.00024
F18 -0.00039 -0.00011 0.00072
F19 -0.00496 0.00083 0.01350
F20 -0.00136 -0.00116 0.00116
V1 0.00974 -0.00065 -0.00043
V2 -0.00784 -0.00052 0.00212
V3 0.00028 0.00012 -0.00123
Sb1 0.00248 -0.00006 -0.00038
Ce1 0.00441 -0.00010 0.00032

F1 moved by 0.00556 0.01393 0.00002; energy -38030.512818
F1 -0.01749 -0.18461 -0.19550
F2 0.00066 0.02068 0.00796
F3 0.00026 0.00219 -0.00023
F4 0.00731 0.00526 0.00850
F5 0.00018 0.00068 0.00062
F6 0.00032 0.00111 0.00122
F7 0.00030 -0.00082 0.00115
F8 0.00045 0.00123 0.00095
F9 -0.00313 0.00239 0.00425
F10 -0.01513 0.01187 -0.00020
F11 0.00643 -0.00865 0.00515
F12 -0.00026 0.00145 0.00145
F13 0.00036 0.00562 -0.00074
F14 0.02482 0.02593 0.00218
F15 0.00031 0.00029 0.00172
F16 0.00068 -0.00243 0.00234
F17 0.00019 0.00075 0.00073
F18 0.00026 0.00176 -0.00245
F19 -0.00322 -0.00942 -0.00481
F20 0.00037 0.00708 -0.00129
V1 -0.00324 -0.01892 0.00278
V2 0.00370 0.14437 0.17608
V3 -0.00115 0.00089 -0.00696
Sb1 -0.00095 -0.00549 -0.00769
Ce1 -0.00203 -0.00315 0.00275

F1 moved by -0.00556 -0.01393 -0.00002; energy -38030.512753
F1 0.01594 0.19266 0.20622
F2 -0.00133 -0.02057 -0.00978
F3 0.00012 -0.00239 0.00118
F4 -0.00662 -0.00566 -0.00789
F5 -0.00180 0.00042 -0.00168
F6 -0.00005 -0.00133 -0.00183
F7 -0.00076 -0.00097 -0.00144
F8 -0.00113 -0.00108 -0.00347
F9 0.00228 -0.00230 -0.00352
F10 0.01369 -0.01062 0.00068
F11 -0.00651 0.00900 -0.00468
F12 0.00081 -0.00063 -0.00210
F13 0.00024 -0.00577 0.00177
F14 -0.02480 -0.02572 -0.00175
F15 0.00006 0.00005 -0.00190
F16 -0.00083 0.00205 -0.00359
F17 0.00204 0.00071 -0.00154
F18 0.00006 -0.00203 0.00380
F19 0.00273 0.00893 0.00530
F20 -0.00127 -0.00650 0.00224
V1 0.00401 0.01761 -0.00319
V2 -0.00085 -0.15309 -0.18472
V3 0.00086 -0.00060 0.00624
Sb1 0.00134 0.00503 0.00750
Ce1 0.00176 0.00288 -0.00187

F1 moved by 0.00249 0.00392 0.01426; energy -38030.511214
F1 -0.00946 -0.24617 -0.33865
F2 -0.00016 0.03743 0.01692
F3 0.00015 0.00225 0.00043
F4 0.00927 0.00769 0.01008
F5 0.00183 -0.00030 0.00238
F6 0.00005 0.00144 -0.00098
F7 0.00136 0.00034 0.00214
F8 0.00117 0.00202 0.00390
F9 -0.00609 0.00573 0.00775
F10 -0.00818 0.00445 -0.00767
F11 0.01813 -0.00696 0.01894
F12 -0.00074 0.00182 0.00342
F13 -0.00115 0.00220 -0.00253
F14 0.01305 0.01150 -0.00638
F15 -0.00003 0.00096 0.00651
F16 0.00069 -0.00286 0.00420
F17 -0.00198 -0.00074 0.00264
F18 0.00018 0.00159 -0.00315
F19 -0.01619 -0.00714 0.01327
F20 0.00157 0.00284 -0.00285
V1 -0.00165 -0.01174 0.00912
V2 0.00186 0.19800 0.28943
V3 -0.00184 0.00033 -0.01472
Sb1 -0.00071 -0.00679 -0.01510
Ce1 -0.00117 0.00217 0.00089

F1 moved by -0.00249 -0.00392 -0.01426; energy -38030.511056
F1 0.00809 0.26973 0.36175
F2 -0.00049 -0.03854 -0.01937
F3 0.00022 -0.00245 0.00049
F4 -0.00847 -0.00797 -0.00950
F5 -0.00346 0.00137 -0.00344
F6 0.00022 -0.00169 0.00052
F7 -0.00185 -0.00215 -0.00246
F8 -0.00185 -0.00186 -0.00643
F9 0.00511 -0.00550 -0.00696
F10 0.00655 -0.00295 0.00838
F11 -0.01887 0.00750 -0.01916
F12 0.00129 -0.00100 -0.00409
F13 0.00187 -0.00248 0.00367
F14 -0.01231 -0.01033 0.00727
F15 0.00038 -0.00063 -0.00669
F16 -0.00084 0.00250 -0.00549
F17 0.00423 0.00217 -0.00344
F18 0.00015 -0.00188 0.00446
F19 0.01617 0.00696 -0.01303
F20 -0.00261 -0.00250 0.00393
V1 0.00231 0.01071 -0.00961
V2 0.00051 -0.22290 -0.30965
V3 0.00158 -0.00001 0.01397
Sb1 0.00112 0.00639 0.01511
Ce1 0.00094 -0.00240 -0.00029

F2 moved by 0.01500 0.00000 0.00002; energy -38030.513732
F1 0.00300 0.00139 0.00010
F2 -0.05510 0.00281 0.00007
F3 0.00007 -0.00006 0.00048
F4 0.00025 -0.00010 0.00015
F5 0.00123 0.00242 0.00178
F6 0.01231 -0.00056 -0.00010
F7 0.00356 -0.00037 0.00315
F8 -0.00017 0.00025 -0.00131
F9 -0.00009 -0.00004 0.00011
F10 0.01139 0.00398 0.01667
F11 0.00176 -0.00642 -0.00058
F12 0.00012 0.00058 -0.00033
F13 0.00359 -0.00264 0.00290
F14 0.01340 -0.00301 -0.01619
F15 0.00051 0.00024 -0.00003
F16 0.00146 0.00064 -0.00313
F17 0.00417 -0.00143 -0.00322
F18 0.00138 -0.00012 0.00069
F19 0.00169 0.00703 0.00140
F20 0.00322 0.00309 -0.00209
V1 -0.01533 -0.00051 -0.00059
V2 0.01238 -0.00443 -0.00113
V3 -0.00732 -0.00130 -0.00007
Sb1 0.00020 -0.00129 0.00078
Ce1 0.00229 -0.00009 0.00046

F2 moved by -0.01500 0.00000 -0.00002; energy -38030.513742
F1 -0.00326 0.00175 0.00071
F2 0.05442 -0.00068 -0.00114
F3 0.00030 -0.00018 0.00048
F4 0.00022 -0.00040 0.00020
F5 -0.00284 -0.00139 -0.00287
F6 -0.01194 0.00026 -0.00044
F7 -0.00406 -0.00137 -0.00354
F8 -0.00051 -0.00010 -0.00119
F9 -0.00076 0.00017 0.00060
F10 -0.01288 -0.00260 -0.01577
F11 -0.00181 0.00672 0.00096
F12 0.00044 0.00022 -0.00034
F13 -0.00289 0.00235 -0.00178
F14 -0.01270 0.00423 0.01727
F15 -0.00015 0.00011 -0.00013
F16 -0.00162 -0.00096 0.00180
F17 -0.00194 0.00278 0.00238
F18 -0.00105 -0.00013 0.00069
F19 -0.00217 -0.00741 -0.00093
F20 -0.00422 -0.00279 0.00316
V1 0.01599 -0.00061 0.00005
V2 -0.01128 -0.00224 0.00107
V3 0.00702 0.00158 -0.00065
Sb1 0.00023 0.00085 -0.00092
Ce1 -0.00255 -0.00011 0.00030

F2 moved by 0.00556 0.01393 0.00002; energy -38030.512729
F1 0.00107 0.02248 0.03222
F2 -0.01811 -0.19800 -0.11760
F3 0.00018 0.00058 0.00036
F4 0.00136 0.00090 0.00178
F5 0.00532 0.00399 0.00517
F6 0.00415 -0.00192 -0.00455
F7 0.00093 -0.00254 0.00130
F8 0.00045 0.00160 0.00022
F9 -0.00125 0.00089 0.00194
F10 0.01427 -0.00936 0.01032
F11 -0.01654 0.01607 -0.00621
F12 0.00041 0.00102 -0.00048
F13 -0.00656 0.00303 -0.00472
F14 -0.00582 -0.01214 -0.00151
F15 0.00056 0.00068 0.00445
F16 0.00179 -0.00320 0.00006
F17 -0.00412 0.00293 0.00343
F18 0.00060 -0.00110 -0.00069
F19 0.01815 0.02155 -0.00504
F20 0.00992 0.00581 -0.00711
V1 -0.00544 0.01463 0.01484
V2 0.00292 0.16575 0.08353
V3 -0.00402 0.00635 -0.01090
Sb1 -0.00095 -0.00149 -0.00362
Ce1 0.00072 -0.03845 0.00276

F2 moved by -0.00556 -0.01393 -0.00002; energy -38030.512778
F1 -0.00114 -0.01864 -0.03046
F2 0.01892 0.18736 0.10652
F3 0.00019 -0.00080 0.00060
F4 -0.00086 -0.00139 -0.00138
F5 -0.00700 -0.00306 -0.00633
F6 -0.00399 0.00175 0.00382
F7 -0.00127 0.00080 -0.00152
F8 -0.00118 -0.00157 -0.00282
F9 0.00038 -0.00077 -0.00118
F10 -0.01591 0.01039 -0.00987
F11 0.01645 -0.01599 0.00655
F12 0.00013 -0.00023 -0.00017
F13 0.00751 -0.00314 0.00594
F14 0.00686 0.01304 0.00185
F15 -0.00019 -0.00030 -0.00453
F16 -0.00197 0.00277 -0.00125
F17 0.00639 -0.00149 -0.00432
F18 -0.00030 0.00103 0.00209
F19 -0.01838 -0.02168 0.00548
F20 -0.01120 -0.00554 0.00841
V1 0.00621 -0.01632 -0.01512
V2 -0.00346 -0.15944 -0.07344
V3 0.00373 -0.00632 0.00999
Sb1 0.00143 0.00116 0.00335
Ce1 -0.00136 0.03843 -0.00225

F2 moved by 0.00249 0.00392 0.01426; energy -38030.512615
F1 0.00036 0.01659 0.02527
F2 -0.00785 -0.17470 -0.16612
F3 0.00007 -0.00051 0.00198
F4 0.00141 0.00043 0.00272
F5 0.00442 0.00554 0.00369
F6 0.00157 -0.00019 -0.01032
F7 0.00698 -0.00036 0.00496
F8 -0.00001 0.00058 -0.00007
F9 -0.00146 0.00018 0.00296
F10 0.02366 -0.00103 0.01929
F11 -0.01077 0.00840 -0.00793
F12 0.00006 0.00044 0.00072
F13 -0.00225 -0.00193 -0.00309
F14 -0.02027 -0.00218 0.01370
F15 0.00067 0.00170 0.00657
F16 -0.00148 -0.00504 0.00558
F17 -0.00426 0.00507 0.00267
F18 0.00046 -0.00148 0.00112
F19 0.01121 0.01000 -0.00763
F20 0.00363 -0.00067 -0.00443
V1 -0.00241 0.01514 0.01594
V2 0.00044 0.15037 0.10259
V3 -0.00450 -0.00099 -0.01077
Sb1 -0.00009 0.00344 -0.01035
Ce1 0.00040 -0.02872 0.01092

F2 moved by -0.00249 -0.00392 -0.01426; energy -38030.512683
F1 -0.00055 -0.01309 -0.02361
F2 0.00782 0.16309 0.15873
F3 0.00030 0.00029 -0.00105
F4 -0.00092 -0.00091 -0.00236
F5 -0.00619 -0.00459 -0.00484
F6 -0.00136 -0.00002 0.00977
F7 -0.00760 -0.00137 -0.00537
F8 -0.00067 -0.00042 -0.00244
F9 0.00060 -0.00003 -0.00224
F10 -0.02450 0.00235 -0.01816
F11 0.01064 -0.00827 0.00814
F12 0.00049 0.00036 -0.00138
F13 0.00289 0.00179 0.00412
F14 0.02064 0.00322 -0.01286
F15 -0.00030 -0.00135 -0.00671
F16 0.00137 0.00473 -0.00691
F17 0.00659 -0.00370 -0.00348
F18 -0.00013 0.00125 0.00019
F19 -0.01160 -0.01053 0.00790
F20 -0.00454 0.00117 0.00539
V1 0.00305 -0.01620 -0.01603
V2 -0.00013 -0.14325 -0.09649
V3 0.00428 0.00121 0.00983
Sb1 0.00053 -0.00393 0.01021
Ce1 -0.00069 0.02827 -0.01035

F3 moved by 0.01500 0.00000 0.00002; energy -38030.513836
F1 0.00011 0.00163 0.00049
F2 -0.00041 0.00018 -0.00099
F3 -0.04181 -0.00022 0.00555
F4 -0.00022 0.01037 -0.00181
F5 -0.00171 0.00084 -0.00067
F6 0.00043 -0.00011 -0.00059
F7 -0.00030 -0.00137 -0.00009
F8 0.00094 -0.00315 0.01059
F9 0.00112 -0.01396 0.00344
F10 0.00055 0.00210 -0.00202
F11 0.00025 -0.00002 -0.00005
F12 0.00106 0.00561 -0.01079
F13 0.00140 0.00001 -0.00071
F14 0.00154 -0.00036 0.00171
F15 0.00138 -0.00335 -0.00238
F16 -0.00129 0.00011 -0.00076
F17 0.00195 0.00107 -0.00079
F18 0.01012 -0.00041 0.00067
F19 -0.00064 -0.00023 0.00010
F20 0.00019 0.00008 0.00143
V1 -0.00562 -0.00067 0.00034
V2 0.00151 -0.00254 0.00121
V3 0.00056 0.00164 0.00136
Sb1 0.02857 0.00411 -0.00383
Ce1 0.00033 -0.00129 -0.00145

F3 moved by -0.01500 0.00000 -0.00002; energy -38030.513831
F1 -0.00035 0.00167 0.00063
F2 -0.00018 0.00009 -0.00078
F3 0.04209 -0.00196 -0.00309
F4 0.00074 -0.01099 0.00218
F5 0.00010 0.00025 -0.00039
F6 -0.00016 -0.00011 -0.00004
F7 -0.00014 -0.00039 -0.00020
F8 -0.00164 0.00325 -0.01298
F9 -0.00199 0.01388 -0.00270
F10 -0.00208 -0.00082 0.00246
F11 -0.00037 0.00026 0.00035
F12 -0.00048 -0.00487 0.01027
F13 -0.00076 -0.00025 0.00174
F14 -0.00077 0.00145 -0.00112
F15 -0.00103 0.00378 0.00231
F16 0.00110 -0.00040 -0.00056
F17 0.00027 0.00037 0.00000
F18 -0.00980 0.00013 0.00045
F19 0.00022 -0.00022 0.00029
F20 -0.00112 0.00030 -0.00045
V1 0.00627 -0.00045 -0.00054
V2 -0.00047 -0.00217 -0.00006
V3 -0.00086 -0.00141 -0.00217
Sb1 -0.02804 -0.00232 0.00205
Ce1 -0.00057 0.00097 0.00232

F3 moved by 0.00556 0.01393 0.00002; energy -38030.512304
F1 0.00000 0.00391 0.00218
F2 -0.00028 0.00081 -0.00151
F3 -0.01540 -0.25655 0.16093
F4 0.00567 0.01456 -0.00348
F5 -0.00156 0.00119 0.00070
F6 0.00014 -0.00002 -0.00248
F7 0.00148 0.00185 -0.00067
F8 -0.00120 -0.00575 -0.00050
F9 -0.00791 0.00735 -0.00272
F10 0.00208 0.00357 -0.00491
F11 -0.00033 0.00080 -0.00073
F12 0.00184 -0.00103 -0.00756
F13 -0.00055 -0.00187 -0.00026
F14 -0.00079 0.00214 -0.00226
F15 -0.00238 0.00527 0.00521
F16 -0.00280 0.00688 -0.00612
F17 0.00070 0.00010 -0.00017
F18 0.00406 -0.00160 -0.00040
F19 0.00004 0.00043 -0.00073
F20 0.00092 -0.00153 0.00034
V1 -0.00243 0.00461 0.00570
V2 0.00100 -0.00957 0.00449
V3 0.00196 -0.00887 -0.00367
Sb1 0.01596 0.23092 -0.14228
Ce1 -0.00022 0.00243 0.00085

F3 moved by -0.00556 -0.01393 -0.00002; energy -38030.512246
F1 -0.00024 -0.00063 -0.00110
F2 -0.00031 -0.00056 -0.00025
F3 0.01467 0.26949 -0.17192
F4 -0.00548 -0.01567 0.00390
F5 -0.00004 -0.00011 -0.00172
F6 0.00013 -0.00022 0.00191
F7 -0.00192 -0.00362 0.00038
F8 0.00052 0.00599 -0.00212
F9 0.00730 -0.00731 0.00342
F10 -0.00349 -0.00231 0.00525
F11 0.00019 -0.00055 0.00103
F12 -0.00135 0.00197 0.00700
F13 0.00119 0.00167 0.00136
F14 0.00151 -0.00111 0.00288
F15 0.00269 -0.00488 -0.00527
F16 0.00264 -0.00722 0.00485
F17 0.00150 0.00132 -0.00061
F18 -0.00371 0.00129 0.00177
F19 -0.00045 -0.00088 0.00112
F20 -0.00185 0.00193 0.00069
V1 0.00302 -0.00557 -0.00615
V2 0.00006 0.00491 -0.00329
V3 -0.00225 0.00913 0.00276
Sb1 -0.01433 -0.24422 0.15411
Ce1 -0.00001 -0.00277 -0.00004

F3 moved by 0.00249 0.00392 0.01426; energy -38030.513571
F1 -0.00005 0.00156 0.00119
F2 -0.00030 0.00021 0.00049
F3 -0.00208 0.09579 -0.10715
F4 0.00225 0.00649 -0.00724
F5 -0.00102 0.00190 0.00155
F6 0.00011 -0.00055 0.00401
F7 -0.00053 -0.00155 0.00005
F8 0.00737 -0.00566 0.01468
F9 -0.00265 0.00195 -0.00631
F10 -0.00183 -0.00213 0.00296
F11 0.00103 -0.00107 0.00221
F12 -0.00630 -0.00741 0.00711
F13 -0.00057 0.00119 0.00448
F14 0.00134 -0.00210 0.00302
F15 -0.00139 0.00232 -0.00025
F16 0.00045 -0.00284 0.00002
F17 0.00089 0.00122 0.00089
F18 0.00199 -0.00065 0.00074
F19 -0.00131 -0.00135 0.00228
F20 0.00001 0.00132 0.00407
V1 -0.00013 0.00198 -0.00625
V2 0.00062 0.00200 -0.00608
V3 0.00077 -0.00139 -0.00295
Sb1 0.00213 -0.08654 0.09945
Ce1 -0.00082 -0.00462 -0.01298

F3 moved by -0.00249 -0.00392 -0.01426; energy -38030.513554
F1 -0.00019 0.00175 -0.00005
F2 -0.00029 0.00007 -0.00225
F3 0.00281 -0.09372 0.10817
F4 -0.00179 -0.00697 0.00764
F5 -0.00061 -0.00077 -0.00258
F6 0.00016 0.00033 -0.00461
F7 0.00008 -0.00023 -0.00035
F8 -0.00780 0.00560 -0.01681
F9 0.00177 -0.00170 0.00701
F10 0.00034 0.00340 -0.00249
F11 -0.00115 0.00130 -0.00190
F12 0.00668 0.00807 -0.00766
F13 0.00130 -0.00141 -0.00347
F14 -0.00063 0.00321 -0.00243
F15 0.00173 -0.00194 0.00009
F16 -0.00063 0.00255 -0.00136
F17 0.00134 0.00024 -0.00170
F18 -0.00170 0.00035 0.00067
F19 0.00089 0.00089 -0.00188
F20 -0.00102 -0.00093 -0.00312
V1 0.00079 -0.00311 0.00582
V2 0.00041 -0.00671 0.00719
V3 -0.00104 0.00161 0.00222
Sb1 -0.00204 0.08393 -0.10000
Ce1 0.00057 0.00427 0.01383

F4 moved by 0.01500 0.00000 0.00002; energy -38030.512543
F1 0.00517 0.00692 0.00737
F2 -0.00028 0.00131 0.00001
F3 -0.00034 0.00611 0.00095
F4 -0.21526 -0.13555 -0.14482
F5 -0.00033 0.00053 -0.00005
F6 0.00045 -0.00038 0.00105
F7 0.00267 0.00060 -0.00073
F8 0.00246 0.00257 0.00354
F9 0.02688 0.00414 0.00473
F10 -0.00049 0.00085 0.00028
F11 0.00073 -0.00048 0.00082
F12 -0.00484 -0.00291 -0.00432
F13 0.00135 0.00065 0.00048
F14 0.00040 0.00063 0.00012
F15 0.00049 -0.00002 0.00091
F16 0.00351 -0.00390 0.00741
F17 0.00093 0.00033 0.00008
F18 0.00223 -0.00276 0.00286
F19 -0.00091 -0.00054 0.00111
F20 -0.00082 -0.00038 0.00182
V1 -0.00184 0.00086 -0.00343
V2 -0.00030 -0.00528 -0.00320
V3 -0.00594 0.00125 -0.00305
Sb1 0.18347 0.12612 0.12817
Ce1 0.00063 -0.00061 -0.00212

F4 moved by -0.01500 0.00000 -0.00002; energy -38030.512572
F1 -0.00554 -0.00382 -0.00649
F2 -0.00031 -0.00107 -0.00178
F3 0.00063 -0.00625 -0.00004
F4 0.20850 0.12715 0.13693
F5 -0.00127 0.00055 -0.00099
F6 -0.00018 0.00015 -0.00164
F7 -0.00315 -0.00241 0.00047
F8 -0.00318 -0.00242 -0.00606
F9 -0.02674 -0.00389 -0.00390
F10 -0.00103 0.00037 0.00022
F11 -0.00086 0.00073 -0.00052
F12 0.00531 0.00365 0.00360
F13 -0.00070 -0.00086 0.00058
F14 0.00035 0.00042 0.00052
F15 -0.00013 0.00036 -0.00105
F16 -0.00372 0.00347 -0.00854
F17 0.00129 0.00110 -0.00087
F18 -0.00192 0.00254 -0.00157
F19 0.00051 0.00010 -0.00072
F20 -0.00011 0.00077 -0.00080
V1 0.00247 -0.00197 0.00310
V2 0.00134 0.00068 0.00438
V3 0.00569 -0.00093 0.00222
Sb1 -0.17639 -0.11865 -0.12000
Ce1 -0.00086 0.00027 0.00292

F4 moved by 0.00556 0.01393 0.00002; energy -38030.512337
F1 0.00592 0.00738 0.00889
F2 -0.00015 0.00165 -0.00022
F3 0.01011 0.01363 0.00244
F4 -0.20584 -0.17922 -0.15927
F5 -0.00117 0.00214 -0.00067
F6 0.00017 0.00030 -0.00123
F7 0.00164 0.00000 -0.00120
F8 0.00382 0.00165 0.00396
F9 0.00874 -0.00514 0.00168
F10 -0.00127 0.00243 -0.00006
F11 0.00076 -0.00081 0.00152
F12 -0.00028 0.00291 0.00990
F13 0.00059 -0.00018 0.00005
F14 0.00103 0.00190 -0.00020
F15 -0.00035 0.00086 -0.00030
F16 -0.00403 -0.00327 -0.00500
F17 0.00142 0.00200 -0.00071
F18 -0.00106 0.00178 -0.00233
F19 -0.00081 -0.00096 0.00165
F20 -0.00070 -0.00023 -0.00010
V1 0.00026 -0.00291 0.00372
V2 -0.00072 -0.00705 -0.00483
V3 -0.00111 -0.00397 0.00188
Sb1 0.18291 0.16572 0.14298
Ce1 0.00009 -0.00056 -0.00257

F4 moved by -0.00556 -0.01393 -0.00002; energy -38030.512393
F1 -0.00636 -0.00420 -0.00802
F2 -0.00044 -0.00142 -0.00156
F3 -0.00938 -0.01326 -0.00148
F4 0.19519 0.17215 0.14938
F5 -0.00045 -0.00105 -0.00036
F6 0.00009 -0.00053 0.00066
F7 -0.00211 -0.00177 0.00092
F8 -0.00451 -0.00152 -0.00649
F9 -0.00954 0.00509 -0.00103
F10 -0.00023 -0.00123 0.00054
F11 -0.00090 0.00106 -0.00122
F12 0.00069 -0.00210 -0.01036
F13 0.00007 -0.00003 0.00102
F14 -0.00029 -0.00087 0.00083
F15 0.00071 -0.00049 0.00020
F16 0.00376 0.00292 0.00365
F17 0.00080 -0.00056 -0.00007
F18 0.00138 -0.00208 0.00367
F19 0.00041 0.00051 -0.00126
F20 -0.00025 0.00061 0.00114
V1 0.00033 0.00192 -0.00412
V2 0.00178 0.00243 0.00602
V3 0.00088 0.00416 -0.00275
Sb1 -0.17132 -0.15989 -0.13270
Ce1 -0.00032 0.00021 0.00335

F4 moved by 0.00249 0.00392 0.01426; energy -38030.512165
F1 0.00742 0.00959 0.01034
F2 -0.00029 0.00226 0.00146
F3 0.00097 0.00102 -0.00530
F4 -0.20955 -0.16718 -0.19789
F5 0.00100 0.00030 0.00101
F6 0.00049 -0.00083 0.00393
F7 -0.00058 -0.00198 0.00042
F8 0.00394 0.00230 0.00258
F9 0.00224 -0.00158 -0.00612
F10 -0.00049 0.00134 0.00081
F11 0.00102 -0.00098 0.00265
F12 0.00208 0.01387 0.01386
F13 0.00070 -0.00012 0.00153
F14 0.00045 0.00096 0.00055
F15 0.00017 -0.00027 -0.00225
F16 0.01268 -0.00820 0.01017
F17 0.00000 0.00045 0.00119
F18 0.00090 -0.00108 0.00016
F19 -0.00105 -0.00089 0.00306
F20 0.00083 -0.00252 0.00444
V1 -0.00241 0.00263 -0.00324
V2 -0.00069 -0.00749 -0.01011
V3 -0.00518 0.00513 -0.00084
Sb1 0.18422 0.15393 0.17850
Ce1 0.00114 -0.00058 -0.01096

F4 moved by -0.00249 -0.00392 -0.01426; energy -38030.512223
F1 -0.00801 -0.00657 -0.00950
F2 -0.00031 -0.00202 -0.00323
F3 -0.00067 -0.00127 0.00611
F4 0.19692 0.15670 0.19016
F5 -0.00260 0.00081 -0.00206
F6 -0.00022 0.00060 -0.00452
F7 0.00015 0.00022 -0.00073
F8 -0.00465 -0.00218 -0.00517
F9 -0.00316 0.00160 0.00668
F10 -0.00103 -0.00014 -0.00030
F11 -0.00115 0.00122 -0.00235
F12 -0.00161 -0.01255 -0.01400
F13 -0.00002 -0.00007 -0.00045
F14 0.00029 0.00007 0.00010
F15 0.00020 0.00063 0.00209
F16 -0.01251 0.00757 -0.01108
F17 0.00223 0.00102 -0.00200
F18 -0.00055 0.00077 0.00127
F19 0.00064 0.00043 -0.00266
F20 -0.00184 0.00302 -0.00350
V1 0.00308 -0.00373 0.00274
V2 0.00176 0.00292 0.01123
V3 0.00480 -0.00490 0.00012
Sb1 -0.17036 -0.14426 -0.17080
Ce1 -0.00140 0.00020 0.01183

F5 moved by 0.01500 0.00000 0.00002; energy -38030.512954
F1 -0.00011 0.00270 0.00307
F2 0.00188 0.00562 0.00286
F3 -0.00073 -0.00055 0.00061
F4 0.00071 -0.00082 0.00221
F5 -0.15754 0.10754 -0.05269
F6 0.00386 -0.00370 -0.01552
F7 -0.01217 -0.00985 -0.00029
F8 -0.00017 -0.01459 -0.01066
F9 -0.00057 -0.00210 0.00127
F10 0.00067 -0.00017 0.00057
F11 0.00713 -0.00777 0.00131
F12 -0.00013 0.00206 0.00082
F13 0.00816 0.00561 0.00551
F14 -0.00071 0.00013 0.00116
F15 0.00557 -0.00057 0.01610
F16 0.01206 -0.01915 0.00771
F17 0.03670 0.01069 -0.01078
F18 0.00042 0.00025 0.00205
F19 -0.00378 -0.00441 0.00103
F20 -0.00540 0.00357 0.00404
V1 -0.00019 -0.00783 0.00372
V2 0.00022 -0.00127 -0.00580
V3 0.09224 -0.06692 0.02198
Sb1 0.00701 0.01430 -0.00266
Ce1 0.00486 -0.01271 0.02236

F5 moved by -0.01500 0.00000 -0.00002; energy -38030.512946
F1 -0.00013 0.00058 -0.00194
F2 -0.00240 -0.00553 -0.00452
F3 0.00109 0.00034 0.00041
F4 -0.00023 0.00034 -0.00181
F5 0.16180 -0.11296 0.05317
F6 -0.00355 0.00351 0.01484
F7 0.01199 0.00783 0.00004
F8 -0.00040 0.01443 0.00788
F9 -0.00029 0.00224 -0.00053
F10 -0.00217 0.00131 -0.00004
F11 -0.00657 0.00751 -0.00069
F12 0.00068 -0.00116 -0.00142
F13 -0.00670 -0.00565 -0.00390
F14 0.00151 0.00092 -0.00050
F15 -0.00514 0.00086 -0.01661
F16 -0.01239 0.01895 -0.00908
F17 -0.03493 -0.00918 0.00995
F18 -0.00007 -0.00042 -0.00059
F19 0.00343 0.00396 -0.00067
F20 0.00503 -0.00349 -0.00299
V1 0.00067 0.00650 -0.00411
V2 0.00064 -0.00314 0.00688
V3 -0.09882 0.07441 -0.02491
Sb1 -0.00640 -0.01496 0.00238
Ce1 -0.00666 0.01290 -0.02124

F5 moved by 0.00556 0.01393 0.00002; energy -38030.513606
F1 0.00003 0.00210 0.00063
F2 0.00226 0.00511 0.00440
F3 0.00012 0.00027 0.00160
F4 0.00041 0.00113 0.00022
F5 0.04320 -0.09525 0.01507
F6 -0.00400 0.00031 0.00800
F7 -0.00585 0.02504 -0.00482
F8 -0.00510 0.01109 0.00377
F9 -0.00091 0.00154 -0.00001
F10 -0.00061 0.00058 0.00070
F11 -0.00200 0.00369 -0.00030
F12 0.00322 0.01054 0.00457
F13 -0.00261 -0.00326 -0.00166
F14 0.00027 0.00033 0.00050
F15 -0.00025 -0.00316 -0.00146
F16 -0.00612 0.00877 -0.00197
F17 0.00282 -0.00900 0.00419
F18 0.00013 -0.00050 0.00098
F19 0.00181 0.00354 -0.00157
F20 0.00125 -0.00247 -0.00206
V1 0.00022 0.00495 -0.00358
V2 -0.00077 -0.00889 -0.00052
V3 -0.02874 0.05285 -0.01995
Sb1 0.00157 -0.01439 -0.00368
Ce1 -0.00036 0.00517 -0.00308

F5 moved by -0.00556 -0.01393 -0.00002; energy -38030.513602
F1 -0.00027 0.00118 0.00050
F2 -0.00274 -0.00486 -0.00602
F3 0.00025 -0.00049 -0.00065
F4 0.00008 -0.00164 0.00015
F5 -0.04321 0.09559 -0.01514
F6 0.00424 -0.00059 -0.00870
F7 0.00512 -0.02590 0.00430
F8 0.00466 -0.01119 -0.00648
F9 0.00004 -0.00142 0.00074
F10 -0.00090 0.00058 -0.00018
F11 0.00224 -0.00365 0.00074
F12 -0.00283 -0.01010 -0.00540
F13 0.00363 0.00310 0.00292
F14 0.00051 0.00069 0.00015
F15 0.00070 0.00349 0.00143
F16 0.00604 -0.00929 0.00081
F17 -0.00075 0.01050 -0.00504
F18 0.00020 0.00034 0.00041
F19 -0.00212 -0.00400 0.00198
F20 -0.00183 0.00269 0.00305
V1 0.00037 -0.00619 0.00323
V2 0.00174 0.00436 0.00157
V3 0.02742 -0.05267 0.01877
Sb1 -0.00112 0.01407 0.00357
Ce1 -0.00147 -0.00453 0.00327

F5 moved by 0.00249 0.00392 0.01426; energy -38030.513624
F1 -0.00009 0.00302 0.00334
F2 0.00286 0.00685 0.00339
F3 -0.00003 0.00124 0.00254
F4 0.00077 -0.00024 0.00190
F5 -0.04943 0.01669 -0.06923
F6 -0.00700 0.00661 -0.00047
F7 -0.00122 -0.00100 -0.00325
F8 -0.00497 0.00307 -0.00558
F9 -0.00084 -0.00069 0.00148
F10 -0.00080 0.00085 0.00178
F11 0.00494 -0.00549 0.00097
F12 0.00207 0.00561 0.00064
F13 0.00384 0.00279 0.00383
F14 0.00018 0.00074 0.00168
F15 0.01267 -0.00692 0.01253
F16 0.00620 -0.00545 -0.00109
F17 0.01134 0.00570 -0.00895
F18 0.00005 -0.00005 0.00500
F19 -0.00225 -0.00286 0.00032
F20 -0.00401 0.00289 0.00903
V1 0.00301 -0.00634 -0.00984
V2 0.00003 -0.00428 -0.00625
V3 0.00156 -0.00541 0.02734
Sb1 0.00233 -0.00143 -0.00515
Ce1 0.01878 -0.01583 0.03400

F5 moved by -0.00249 -0.00392 -0.01426; energy -38030.513640
F1 -0.00015 0.00027 -0.00220
F2 -0.00329 -0.00657 -0.00501
F3 0.00039 -0.00151 -0.00159
F4 -0.00028 -0.00026 -0.00149
F5 0.04687 -0.01463 0.06738
F6 0.00709 -0.00672 -0.00028
F7 0.00077 -0.00102 0.00297
F8 0.00439 -0.00306 0.00299
F9 -0.00003 0.00081 -0.00072
F10 -0.00077 0.00030 -0.00123
F11 -0.00475 0.00541 -0.00045
F12 -0.00158 -0.00492 -0.00127
F13 -0.00266 -0.00292 -0.00247
F14 0.00063 0.00027 -0.00102
F15 -0.01267 0.00759 -0.01287
F16 -0.00626 0.00488 -0.00006
F17 -0.00896 -0.00426 0.00807
F18 0.00027 0.00001 -0.00350
F19 0.00180 0.00235 0.00010
F20 0.00319 -0.00261 -0.00773
V1 -0.00233 0.00491 0.00944
V2 0.00093 -0.00025 0.00734
V3 -0.00132 0.00534 -0.02797
Sb1 -0.00187 0.00116 0.00482
Ce1 -0.01943 0.01552 -0.03328

F6 moved by 0.01500 0.00000 0.00002; energy -38030.513644
F1 0.00066 0.00154 0.00037
F2 0.01177 -0.00026 -0.00129
F3 0.00048 -0.00023 0.00044
F4 0.00056 -0.00033 0.00053
F5 0.00293 -0.00543 -0.00703
F6 -0.06724 -0.00539 0.00364
F7 0.00196 0.00184 -0.01215
F8 -0.00027 -0.00015 -0.00129
F9 -0.00060 0.00015 0.00026
F10 0.00579 -0.00352 -0.01147
F11 0.00101 0.00125 0.00047
F12 0.00036 0.00021 -0.00033
F13 0.00454 0.00840 -0.00709
F14 0.00770 0.00519 0.01200
F15 -0.00097 0.00115 -0.00109
F16 0.00040 -0.00180 0.00315
F17 0.00728 0.01199 0.01118
F18 0.00099 -0.00002 0.00053
F19 0.00107 -0.00191 -0.00025
F20 0.00486 -0.00994 0.00907
V1 0.01648 -0.00192 0.00187
V2 -0.00963 -0.00188 0.00135
V3 0.01736 0.00013 -0.00258
Sb1 -0.00027 0.00126 -0.00086
Ce1 -0.00722 -0.00025 0.00054

F6 moved by -0.01500 0.00000 -0.00002; energy -38030.513639
F1 -0.00090 0.00176 0.00077
F2 -0.01247 0.00066 -0.00036
F3 -0.00011 0.00000 0.00051
F4 -0.00008 -0.00016 -0.00017
F5 -0.00448 0.00637 0.00583
F6 0.06775 0.00501 -0.00378
F7 -0.00244 -0.00355 0.01166
F8 -0.00041 0.00030 -0.00123
F9 -0.00026 -0.00002 0.00047
F10 -0.00731 0.00478 0.01224
F11 -0.00113 -0.00098 -0.00015
F12 0.00019 0.00060 -0.00034
F13 -0.00378 -0.00874 0.00830
F14 -0.00693 -0.00412 -0.01109
F15 0.00136 -0.00080 0.00098
F16 -0.00056 0.00146 -0.00449
F17 -0.00507 -0.01076 -0.01220
F18 -0.00069 -0.00010 0.00072
F19 -0.00150 0.00150 0.00066
F20 -0.00590 0.01018 -0.00790
V1 -0.01586 0.00111 -0.00330
V2 0.01068 -0.00289 -0.00038
V3 -0.01776 0.00026 0.00228
Sb1 0.00071 -0.00171 0.00073
Ce1 0.00695 -0.00008 0.00022

F6 moved by 0.00556 0.01393 0.00002; energy -38030.513534
F1 0.00016 0.00283 0.00168
F2 0.00384 -0.00175 -0.00061
F3 0.00029 -0.00005 0.00001
F4 0.00011 0.00024 -0.00048
F5 -0.00282 0.00019 0.00367
F6 -0.02975 -0.07612 0.01929
F7 0.00388 -0.00134 -0.01511
F8 -0.00007 0.00115 -0.00123
F9 -0.00022 0.00065 -0.00051
F10 -0.00111 -0.00301 0.00434
F11 0.00135 0.00424 0.00060
F12 0.00011 0.00097 -0.00067
F13 0.01068 0.01224 -0.01057
F14 0.00622 0.00034 0.01326
F15 0.00105 -0.00057 -0.00061
F16 -0.00135 0.00063 -0.00356
F17 0.01268 0.01344 0.01647
F18 0.00028 0.00206 -0.00564
F19 -0.00144 0.00369 0.00068
F20 -0.00916 0.00701 -0.00581
V1 0.00574 0.02664 -0.02659
V2 -0.00290 -0.00459 -0.00349
V3 0.00553 0.02282 0.01340
Sb1 0.00030 -0.00326 0.00345
Ce1 -0.00340 -0.00836 -0.00202

F6 moved by -0.00556 -0.01393 -0.00002; energy -38030.513537
F1 -0.00039 0.00045 -0.00056
F2 -0.00438 0.00199 -0.00115
F3 0.00007 -0.00018 0.00095
F4 0.00037 -0.00073 0.00085
F5 0.00122 0.00094 -0.00474
F6 0.03007 0.07576 -0.01978
F7 -0.00427 -0.00052 0.01454
F8 -0.00061 -0.00100 -0.00129
F9 -0.00064 -0.00052 0.00125
F10 -0.00038 0.00410 -0.00393
F11 -0.00137 -0.00389 -0.00026
F12 0.00044 -0.00016 0.00000
F13 -0.01032 -0.01281 0.01208
F14 -0.00538 0.00061 -0.01239
F15 -0.00069 0.00093 0.00047
F16 0.00119 -0.00102 0.00229
F17 -0.01087 -0.01238 -0.01789
F18 0.00008 -0.00223 0.00694
F19 0.00095 -0.00409 -0.00027
F20 0.00828 -0.00661 0.00690
V1 -0.00489 -0.02715 0.02614
V2 0.00389 0.00004 0.00452
V3 -0.00572 -0.02224 -0.01394
Sb1 0.00014 0.00283 -0.00361
Ce1 0.00320 0.00794 0.00286

F6 moved by 0.00249 0.00392 0.01426; energy -38030.512648
F1 -0.00010 0.00355 -0.00037
F2 0.00180 -0.00489 -0.00974
F3 -0.00003 -0.00227 0.00529
F4 0.00149 -0.00160 0.00441
F5 -0.01522 0.01417 -0.00107
F6 -0.00873 -0.00080 -0.20861
F7 -0.01795 -0.01687 0.01254
F8 -0.00006 -0.00076 0.00010
F9 -0.00137 -0.00244 0.00476
F10 -0.02376 0.01569 0.01468
F11 -0.00327 0.00351 -0.00489
F12 -0.00010 -0.00007 0.00235
F13 -0.01532 -0.01517 -0.00611
F14 0.02662 0.01723 0.01785
F15 0.00647 0.00992 0.01848
F16 0.00666 -0.01065 0.00884
F17 0.03114 0.03357 0.00705
F18 0.00194 -0.00560 0.03964
F19 0.00316 0.00274 -0.00459
F20 0.01742 -0.01781 -0.00417
V1 0.00109 -0.01198 0.06108
V2 -0.00058 -0.01171 0.02505
V3 -0.00561 -0.00366 0.00815
Sb1 -0.00112 0.01242 -0.02138
Ce1 -0.00459 -0.00645 0.03066

F6 moved by -0.00249 -0.00392 -0.01426; energy -38030.512670
F1 -0.00014 -0.00031 0.00138
F2 -0.00235 0.00498 0.00790
F3 0.00041 0.00203 -0.00435
F4 -0.00101 0.00110 -0.00408
F5 0.01394 -0.01337 0.00029
F6 0.00867 0.00504 0.20440
F7 0.01831 0.01588 -0.01288
F8 -0.00063 0.00090 -0.00256
F9 0.00050 0.00258 -0.00407
F10 0.02161 -0.01428 -0.01387
F11 0.00316 -0.00340 0.00523
F12 0.00067 0.00089 -0.00300
F13 0.01619 0.01513 0.00684
F14 -0.02508 -0.01587 -0.01659
F15 -0.00620 -0.00970 -0.01882
F16 -0.00696 0.01041 -0.01017
F17 -0.02992 -0.03323 -0.00789
F18 -0.00150 0.00572 -0.03745
F19 -0.00357 -0.00333 0.00500
F20 -0.01845 0.01818 0.00487
V1 -0.00060 0.00704 -0.05201
V2 0.00156 0.00737 -0.02343
V3 0.00549 0.00283 -0.01563
Sb1 0.00155 -0.01288 0.02127
Ce1 0.00435 0.00635 -0.03043

F7 moved by 0.01500 0.00000 0.00002; energy -38030.512625
F1 -0.00002 0.00218 0.00210
F2 0.00354 -0.00021 0.00634
F3 0.00011 0.00177 -0.00035
F4 0.00317 0.00062 -0.00098
F5 -0.01289 -0.00049 0.00086
F6 0.00240 0.00338 -0.02074
F7 -0.20166 -0.18073 -0.00583
F8 -0.00039 -0.00106 -0.00115
F9 -0.00049 -0.00163 0.00203
F10 0.00151 -0.00070 0.00071
F11 -0.00024 0.00249 0.00353
F12 0.00470 0.00408 -0.00222
F13 0.00129 0.00080 0.00037
F14 -0.00155 -0.00066 0.00134
F15 0.00108 0.01241 0.02762
F16 0.02755 -0.00718 0.00748
F17 0.01015 0.00734 -0.00688
F18 0.00020 0.00044 -0.00032
F19 0.00089 0.00056 0.00031
F20 -0.00149 0.00107 0.00027
V1 0.00036 -0.00213 0.00628
V2 -0.00257 -0.00422 -0.00905
V3 0.17082 0.16391 -0.01334
Sb1 -0.00595 0.00240 0.00071
Ce1 -0.00048 -0.00435 0.00089

F7 moved by -0.01500 0.00000 -0.00002; energy -38030.512597
F1 -0.00022 0.00111 -0.00098
F2 -0.00407 0.00047 -0.00789
F3 0.00028 -0.00201 0.00131
F4 -0.00265 -0.00108 0.00128
F5 0.01125 0.00171 -0.00185
F6 -0.00203 -0.00364 0.01999
F7 0.20826 0.19061 0.00547
F8 -0.00023 0.00122 -0.00134
F9 -0.00028 0.00175 -0.00130
F10 -0.00303 0.00190 -0.00021
F11 0.00007 -0.00227 -0.00323
F12 -0.00407 -0.00315 0.00153
F13 -0.00056 -0.00098 0.00069
F14 0.00231 0.00167 -0.00071
F15 -0.00046 -0.01188 -0.02799
F16 -0.02862 0.00686 -0.00889
F17 -0.00819 -0.00599 0.00625
F18 0.00012 -0.00061 0.00165
F19 -0.00129 -0.00102 0.00009
F20 0.00048 -0.00063 0.00072
V1 0.00030 0.00093 -0.00645
V2 0.00365 -0.00050 0.01010
V3 -0.17730 -0.17558 0.01270
Sb1 0.00600 -0.00293 -0.00080
Ce1 0.00028 0.00411 -0.00015

F7 moved by 0.00556 0.01393 0.00002; energy -38030.511298
F1 0.00010 0.00184 0.00232
F2 0.00155 -0.00187 0.00264
F3 -0.00030 0.00351 -0.00122
F4 0.00272 0.00037 -0.00166
F5 -0.01321 0.02838 -0.00630
F6 0.00352 -0.00014 -0.02397
F7 -0.23825 -0.30809 0.00098
F8 -0.00634 0.00931 -0.00173
F9 -0.00361 -0.00011 -0.00279
F10 0.00195 -0.00114 0.00067
F11 0.00142 0.00491 0.00799
F12 0.00606 0.00673 -0.00250
F13 0.00117 0.00086 -0.00025
F14 -0.00191 -0.00105 0.00161
F15 0.00749 0.01439 0.03799
F16 0.01068 -0.01382 0.00567
F17 0.01791 0.01175 -0.01110
F18 0.00026 0.00071 -0.00083
F19 0.00086 0.00120 0.00092
F20 -0.00125 0.00096 -0.00054
V1 -0.00009 -0.00228 0.00847
V2 -0.00427 -0.00030 -0.01123
V3 0.21011 0.26091 -0.01576
Sb1 0.00085 -0.00377 0.00708
Ce1 0.00258 -0.01318 0.00352

F7 moved by -0.00556 -0.01393 -0.00002; energy -38030.511184
F1 -0.00033 0.00143 -0.00122
F2 -0.00221 0.00210 -0.00451
F3 0.00068 -0.00378 0.00215
F4 -0.00224 -0.00090 0.00200
F5 0.01201 -0.02821 0.00559
F6 -0.00317 0.00007 0.02320
F7 0.25908 0.32830 -0.00140
F8 0.00554 -0.00908 -0.00084
F9 0.00283 0.00017 0.00358
F10 -0.00350 0.00235 -0.00019
F11 -0.00148 -0.00468 -0.00750
F12 -0.00531 -0.00578 0.00177
F13 -0.00042 -0.00101 0.00134
F14 0.00270 0.00207 -0.00100
F15 -0.00692 -0.01397 -0.03909
F16 -0.01072 0.01354 -0.00689
F17 -0.01633 -0.01083 0.01088
F18 0.00005 -0.00087 0.00213
F19 -0.00131 -0.00172 -0.00049
F20 0.00021 -0.00049 0.00154
V1 0.00075 0.00103 -0.00859
V2 0.00531 -0.00418 0.01243
V3 -0.23185 -0.28203 0.01521
Sb1 -0.00061 0.00366 -0.00715
Ce1 -0.00275 0.01291 -0.00295

F7 moved by 0.00249 0.00392 0.01426; energy -38030.513545
F1 0.00008 0.00301 0.00309
F2 0.00372 -0.00031 0.00522
F3 0.00009 0.00047 0.00030
F4 0.00055 -0.00088 0.00051
F5 -0.00531 0.00391 -0.00397
F6 -0.01027 -0.01073 0.00956
F7 -0.08781 -0.09826 -0.04219
F8 -0.00204 0.00125 -0.00351
F9 0.00270 -0.00331 0.00381
F10 0.00017 0.00026 0.00144
F11 0.00170 0.00504 0.00671
F12 0.00171 0.00147 -0.00190
F13 -0.00004 -0.00061 0.00103
F14 -0.00024 0.00016 0.00172
F15 0.00954 0.01464 0.01536
F16 0.00629 -0.00383 -0.00098
F17 0.00956 0.00711 -0.00493
F18 0.00019 -0.00044 0.00323
F19 0.00033 0.00069 0.00032
F20 -0.00027 -0.00014 0.00055
V1 -0.00013 0.00111 -0.00696
V2 -0.00280 -0.00507 -0.00884
V3 0.07330 0.08562 0.01257
Sb1 -0.00179 0.00316 0.00495
Ce1 0.00073 -0.00426 0.00289

F7 moved by -0.00249 -0.00392 -0.01426; energy -38030.513569
F1 -0.00032 0.00029 -0.00196
F2 -0.00415 0.00050 -0.00680
F3 0.00028 -0.00072 0.00067
F4 -0.00006 0.00038 -0.00015
F5 0.00361 -0.00267 0.00286
F6 0.01027 0.01020 -0.00991
F7 0.08782 0.09674 0.03936
F8 0.00138 -0.00113 0.00099
F9 -0.00363 0.00350 -0.00319
F10 -0.00171 0.00094 -0.00092
F11 -0.00176 -0.00457 -0.00612
F12 -0.00115 -0.00067 0.00123
F13 0.00073 0.00041 0.00001
F14 0.00101 0.00085 -0.00107
F15 -0.00933 -0.01452 -0.01578
F16 -0.00640 0.00342 -0.00022
F17 -0.00720 -0.00551 0.00398
F18 0.00012 0.00024 -0.00183
F19 -0.00073 -0.00112 0.00007
F20 -0.00071 0.00054 0.00043
V1 0.00079 -0.00220 0.00656
V2 0.00378 0.00039 0.00987
V3 -0.07384 -0.08552 -0.01095
Sb1 0.00215 -0.00351 -0.00518
Ce1 -0.00098 0.00381 -0.00198

F8 moved by 0.01500 0.00000 0.00002; energy -38030.513005
F1 -0.00001 0.00244 0.00191
F2 -0.00010 0.00092 -0.00074
F3 0.00151 -0.00153 0.00859
F4 0.00308 0.00312 0.00328
F5 -0.00073 -0.00473 -0.00398
F6 0.00022 0.00012 -0.00013
F7 -0.00031 -0.00731 -0.00018
F8 -0.15102 -0.05073 -0.08253
F9 -0.00532 -0.00081 -0.00130
F10 -0.00112 0.00065 0.00086
F11 0.00415 -0.00260 0.00297
F12 0.03010 0.00262 0.00192
F13 0.00234 0.00116 0.00241
F14 0.00089 0.00048 0.00094
F15 -0.00004 -0.00021 -0.00230
F16 -0.00194 0.01322 -0.00203
F17 0.00707 0.00699 -0.00148
F18 0.00054 -0.00008 0.00086
F19 -0.00087 -0.00086 -0.00214
F20 -0.00317 0.00190 0.00266
V1 0.00039 -0.00232 -0.00243
V2 -0.00207 -0.00161 -0.00224
V3 0.00396 -0.00133 0.00469
Sb1 0.11019 0.04693 0.08004
Ce1 0.00225 -0.00638 -0.00966

F8 moved by -0.01500 0.00000 -0.00002; energy -38030.512987
F1 -0.00023 0.00084 -0.00080
F2 -0.00047 -0.00068 -0.00098
F3 -0.00108 0.00137 -0.00776
F4 -0.00256 -0.00361 -0.00293
F5 -0.00069 0.00571 0.00305
F6 0.00007 -0.00041 -0.00057
F7 -0.00014 0.00543 -0.00010
F8 0.15601 0.05520 0.08656
F9 0.00456 0.00100 0.00212
F10 -0.00046 0.00050 -0.00031
F11 -0.00409 0.00274 -0.00253
F12 -0.03066 -0.00191 -0.00266
F13 -0.00146 -0.00135 -0.00132
F14 -0.00007 0.00050 -0.00028
F15 0.00042 0.00057 0.00217
F16 0.00186 -0.01374 0.00080
F17 -0.00477 -0.00538 0.00071
F18 -0.00024 0.00009 0.00054
F19 0.00059 0.00048 0.00249
F20 0.00226 -0.00155 -0.00172
V1 0.00028 0.00109 0.00211
V2 0.00301 -0.00302 0.00333
V3 -0.00436 0.00160 -0.00551
Sb1 -0.11480 -0.05144 -0.08653
Ce1 -0.00297 0.00603 0.01007

F8 moved by 0.00556 0.01393 0.00002; energy -38030.513102
F1 -0.00028 0.00318 0.00266
F2 -0.00006 0.00193 -0.00076
F3 -0.00225 -0.00532 -0.00012
F4 0.00362 0.00169 0.00295
F5 -0.01425 0.01511 -0.00094
F6 -0.00003 0.00111 -0.00135
F7 -0.00126 0.00638 -0.00145
F8 -0.10369 -0.10782 -0.09759
F9 -0.00082 0.00631 0.01430
F10 -0.00130 0.00106 0.00063
F11 0.00363 -0.00340 0.00188
F12 0.01487 -0.00410 -0.00082
F13 0.00473 0.00270 0.00418
F14 0.00100 0.00098 0.00077
F15 -0.00038 0.00161 -0.00128
F16 0.00484 0.02827 -0.00256
F17 0.00949 0.00996 -0.00237
F18 0.00041 -0.00028 0.00157
F19 -0.00126 -0.00276 -0.00192
F20 -0.00475 0.00299 0.00350
V1 0.00047 -0.00399 -0.00289
V2 -0.00117 -0.00310 -0.00256
V3 0.00797 -0.02182 0.00822
Sb1 0.07972 0.06526 0.07005
Ce1 0.00072 0.00411 0.00587

F8 moved by -0.00556 -0.01393 -0.00002; energy -38030.513083
F1 0.00004 0.00011 -0.00153
F2 -0.00053 -0.00168 -0.00097
F3 0.00271 0.00512 0.00120
F4 -0.00310 -0.00213 -0.00255
F5 0.01246 -0.01394 -0.00001
F6 0.00032 -0.00139 0.00066
F7 0.00092 -0.00816 0.00117
F8 0.10842 0.11032 0.09999
F9 0.00008 -0.00620 -0.01383
F10 -0.00030 0.00009 -0.00006
F11 -0.00365 0.00356 -0.00157
F12 -0.01437 0.00507 0.00021
F13 -0.00392 -0.00287 -0.00314
F14 -0.00019 -0.00001 -0.00010
F15 0.00077 -0.00126 0.00112
F16 -0.00543 -0.02967 0.00132
F17 -0.00717 -0.00842 0.00163
F18 -0.00010 0.00029 -0.00008
F19 0.00082 0.00228 0.00234
F20 0.00369 -0.00256 -0.00248
V1 0.00022 0.00270 0.00245
V2 0.00219 -0.00154 0.00366
V3 -0.00848 0.02204 -0.00900
Sb1 -0.08447 -0.06769 -0.07566
Ce1 -0.00093 -0.00400 -0.00479

F8 moved by 0.00249 0.00392 0.01426; energy -38030.512531
F1 -0.00064 0.00458 0.00583
F2 -0.00028 0.00228 -0.00009
F3 0.01063 -0.00522 0.01547
F4 0.00594 0.00405 0.00331
F5 -0.01325 0.01299 -0.00608
F6 0.00006 0.00031 0.00069
F7 -0.00041 0.00039 -0.00265
F8 -0.11486 -0.10065 -0.17632
F9 0.00047 0.01819 0.02113
F10 -0.00036 -0.00030 0.00247
F11 0.00739 -0.00596 0.00485
F12 0.01141 -0.00196 -0.00911
F13 0.00903 0.00559 0.00864
F14 -0.00018 -0.00044 0.00254
F15 -0.00036 0.00013 -0.00546
F16 -0.00134 0.01492 -0.00881
F17 0.01112 0.01067 -0.00571
F18 0.00004 -0.00145 0.00807
F19 -0.00913 -0.00719 0.00718
F20 -0.00827 0.00556 0.00695
V1 0.00059 -0.00415 -0.01461
V2 0.00141 0.00160 -0.01259
V3 0.00675 -0.01445 0.01467
Sb1 0.08434 0.05240 0.11271
Ce1 -0.00011 0.00819 0.02689

F8 moved by -0.00249 -0.00392 -0.01426; energy -38030.512527
F1 0.00041 -0.00128 -0.00467
F2 -0.00030 -0.00199 -0.00166
F3 -0.01049 0.00520 -0.01475
F4 -0.00542 -0.00448 -0.00284
F5 0.01157 -0.01193 0.00487
F6 0.00021 -0.00054 -0.00146
F7 0.00002 -0.00195 0.00235
F8 0.12415 0.10522 0.17949
F9 -0.00124 -0.01867 -0.02102
F10 -0.00117 0.00148 -0.00193
F11 -0.00718 0.00595 -0.00440
F12 -0.01060 0.00288 0.00865
F13 -0.00793 -0.00561 -0.00734
F14 0.00097 0.00145 -0.00187
F15 0.00074 0.00025 0.00539
F16 0.00122 -0.01503 0.00766
F17 -0.00867 -0.00900 0.00472
F18 0.00029 0.00129 -0.00653
F19 0.00860 0.00661 -0.00674
F20 0.00721 -0.00508 -0.00584
V1 0.00005 0.00279 0.01406
V2 -0.00044 -0.00617 0.01363
V3 -0.00714 0.01437 -0.01539
Sb1 -0.09438 -0.05897 -0.12133
Ce1 -0.00046 -0.00674 -0.02306

F9 moved by 0.01500 0.00000 0.00002; energy -38030.512195
F1 0.00391 -0.00293 -0.00487
F2 0.00004 -0.00090 -0.00174
F3 0.00179 -0.00884 0.00025
F4 0.02657 -0.00113 -0.00146
F5 -0.00094 0.00008 -0.00080
F6 -0.00003 0.00018 -0.00132
F7 -0.00035 -0.00434 0.00418
F8 -0.00523 0.00154 0.00006
F9 -0.25799 0.11577 0.13653
F10 -0.00118 0.00084 0.00063
F11 -0.00045 0.00045 -0.00045
F12 0.00303 -0.00146 -0.00434
F13 -0.00046 0.00028 -0.00068
F14 0.00108 0.00069 0.00031
F15 -0.00084 -0.00156 0.00060
F16 -0.00179 0.00593 -0.01111
F17 0.00072 0.00075 -0.00064
F18 0.00316 0.00509 -0.00344
F19 0.00044 0.00013 -0.00057
F20 0.00067 -0.00062 0.00047
V1 -0.00128 -0.00285 0.00415
V2 -0.00091 0.00032 0.00378
V3 0.00743 0.00281 -0.00315
Sb1 0.22190 -0.11039 -0.11870
Ce1 0.00071 0.00022 0.00229

F9 moved by -0.01500 0.00000 -0.00002; energy -38030.512145
F1 -0.00409 0.00607 0.00580
F2 -0.00063 0.00113 -0.00003
F3 -0.00133 0.00879 0.00063
F4 -0.02707 0.00058 0.00178
F5 -0.00067 0.00101 -0.00025
F6 0.00030 -0.00040 0.00072
F7 -0.00013 0.00252 -0.00440
F8 0.00465 -0.00148 -0.00270
F9 0.26979 -0.12457 -0.14587
F10 -0.00034 0.00038 -0.00013
F11 0.00030 -0.00020 0.00075
F12 -0.00242 0.00226 0.00366
F13 0.00108 -0.00052 0.00177
F14 -0.00033 0.00037 0.00033
F15 0.00118 0.00196 -0.00078
F16 0.00174 -0.00642 0.00999
F17 0.00150 0.00069 -0.00015
F18 -0.00281 -0.00525 0.00470
F19 -0.00083 -0.00057 0.00096
F20 -0.00161 0.00102 0.00053
V1 0.00196 0.00176 -0.00447
V2 0.00195 -0.00492 -0.00260
V3 -0.00766 -0.00255 0.00243
Sb1 -0.23361 0.11897 0.12875
Ce1 -0.00096 -0.00054 -0.00145

F9 moved by 0.00556 0.01393 0.00002; energy -38030.513738
F1 -0.00202 0.00368 0.00364
F2 -0.00026 0.00062 -0.00132
F3 -0.01230 0.00918 0.00101
F4 0.01386 -0.00711 -0.00083
F5 -0.00284 0.00265 -0.00162
F6 0.00016 0.00055 -0.00330
F7 -0.00181 -0.00164 -0.00174
F8 -0.00308 0.00724 0.01572
F9 0.01279 -0.06364 -0.01660
F10 -0.00154 0.00192 -0.00028
F11 0.00039 -0.00034 0.00056
F12 -0.00074 -0.00102 0.00015
F13 0.00031 -0.00013 -0.00126
F14 0.00141 0.00212 -0.00029
F15 -0.00111 0.00760 -0.00551
F16 0.00506 0.00102 -0.01433
F17 0.00282 0.00283 -0.00182
F18 0.00492 0.00698 -0.00618
F19 -0.00071 -0.00076 0.00061
F20 -0.00003 -0.00044 0.00005
V1 -0.00086 -0.00367 0.00786
V2 0.00070 -0.00466 -0.00022
V3 0.00457 -0.00535 0.01000
Sb1 -0.01920 0.04415 0.01747
Ce1 -0.00049 -0.00173 -0.00180

F9 moved by -0.00556 -0.01393 -0.00002; energy -38030.513739
F1 0.00181 -0.00038 -0.00254
F2 -0.00032 -0.00036 -0.00045
F3 0.01240 -0.00926 -0.00007
F4 -0.01348 0.00673 0.00117
F5 0.00124 -0.00156 0.00058
F6 0.00011 -0.00078 0.00270
F7 0.00138 -0.00009 0.00143
F8 0.00232 -0.00705 -0.01800
F9 -0.01494 0.06482 0.01812
F10 0.00001 -0.00070 0.00078
F11 -0.00052 0.00058 -0.00025
F12 0.00133 0.00180 -0.00086
F13 0.00034 -0.00008 0.00232
F14 -0.00064 -0.00106 0.00092
F15 0.00152 -0.00761 0.00559
F16 -0.00530 -0.00130 0.01323
F17 -0.00062 -0.00139 0.00104
F18 -0.00435 -0.00695 0.00733
F19 0.00030 0.00030 -0.00022
F20 -0.00091 0.00083 0.00096
V1 0.00152 0.00259 -0.00818
V2 0.00033 0.00001 0.00136
V3 -0.00488 0.00552 -0.01093
Sb1 0.02110 -0.04609 -0.01868
Ce1 0.00025 0.00140 0.00264

F9 moved by 0.00249 0.00392 0.01426; energy -38030.513253
F1 -0.00480 0.00763 0.00759
F2 -0.00050 0.00189 0.00112
F3 -0.00022 -0.00242 -0.00539
F4 0.00988 -0.00251 -0.00722
F5 -0.00056 0.00041 0.00029
F6 0.00003 -0.00077 0.00346
F7 0.00095 -0.00524 0.00404
F8 -0.00310 0.01754 0.02116
F9 0.12368 -0.08272 -0.12478
F10 -0.00077 0.00084 0.00062
F11 0.00117 -0.00068 0.00206
F12 -0.00140 0.00044 -0.00082
F13 -0.00052 -0.00275 0.00524
F14 0.00011 0.00082 0.00077
F15 -0.00013 -0.00058 -0.00454
F16 -0.00805 -0.00861 0.01038
F17 0.00128 0.00055 0.00057
F18 0.00004 -0.00052 -0.00015
F19 -0.00170 -0.00112 0.00236
F20 -0.00124 0.00044 0.00183
V1 0.00286 0.00276 -0.00336
V2 0.00167 -0.00636 -0.00775
V3 -0.00184 0.00856 0.00119
Sb1 -0.11495 0.07519 0.10342
Ce1 -0.00187 -0.00268 -0.01211

F9 moved by -0.00249 -0.00392 -0.01426; energy -38030.513249
F1 0.00475 -0.00448 -0.00660
F2 -0.00009 -0.00164 -0.00289
F3 0.00068 0.00209 0.00631
F4 -0.00935 0.00198 0.00763
F5 -0.00107 0.00071 -0.00136
F6 0.00025 0.00054 -0.00405
F7 -0.00132 0.00339 -0.00421
F8 0.00233 -0.01675 -0.02296
F9 -0.12008 0.08101 0.12425
F10 -0.00075 0.00038 -0.00012
F11 -0.00128 0.00091 -0.00176
F12 0.00199 0.00034 0.00008
F13 0.00124 0.00266 -0.00426
F14 0.00065 0.00022 -0.00012
F15 0.00050 0.00099 0.00437
F16 0.00765 0.00806 -0.01145
F17 0.00097 0.00091 -0.00138
F18 0.00026 0.00019 0.00156
F19 0.00128 0.00066 -0.00196
F20 0.00027 -0.00002 -0.00081
V1 -0.00225 -0.00388 0.00288
V2 -0.00065 0.00177 0.00887
V3 0.00155 -0.00835 -0.00187
Sb1 0.11083 -0.07390 -0.10314
Ce1 0.00164 0.00229 0.01294

F10 moved by 0.01500 0.00000 0.00002; energy -38030.512945
F1 0.01303 -0.01885 -0.00371
F2 0.01182 0.01140 0.01900
F3 0.00151 0.00237 -0.00157
F4 0.00051 -0.00093 0.00060
F5 0.00059 0.00017 -0.00069
F6 0.00667 -0.00310 -0.02463
F7 0.00205 0.00113 -0.00011
F8 -0.00069 -0.00033 -0.00068
F9 -0.00086 -0.00060 0.00061
F10 -0.15973 0.10318 -0.02028
F11 0.01826 -0.01578 0.01156
F12 0.00056 0.00019 0.00042
F13 -0.01144 -0.00570 -0.00254
F14 0.03020 0.01127 -0.00471
F15 0.00042 0.00052 0.00027
F16 -0.00072 0.00029 -0.00031
F17 -0.00059 -0.00021 -0.00028
F18 0.00637 -0.01323 0.01334
F19 -0.00847 -0.00616 0.00367
F20 0.01946 -0.01956 -0.01291
V1 0.06208 -0.04390 0.00779
V2 0.01382 -0.00943 0.00826
V3 -0.00125 -0.00136 0.00519
Sb1 0.00044 0.00036 -0.00304
Ce1 -0.00404 0.00832 0.00471

F10 moved by -0.01500 0.00000 -0.00002; energy -38030.512974
F1 -0.01341 0.02275 0.00501
F2 -0.01244 -0.01139 -0.02119
F3 -0.00112 -0.00258 0.00252
F4 -0.00002 0.00042 -0.00024
F5 -0.00220 0.00092 -0.00037
F6 -0.00647 0.00284 0.02374
F7 -0.00250 -0.00293 -0.00018
F8 -0.00001 0.00048 -0.00185
F9 -0.00002 0.00074 0.00012
F10 0.15701 -0.09902 0.02422
F11 -0.01865 0.01634 -0.01150
F12 0.00001 0.00062 -0.00110
F13 0.01197 0.00572 0.00369
F14 -0.02915 -0.01029 0.00529
F15 -0.00006 -0.00017 -0.00043
F16 0.00055 -0.00066 -0.00096
F17 0.00281 0.00167 -0.00053
F18 -0.00612 0.01275 -0.01158
F19 0.00829 0.00552 -0.00309
F20 -0.02024 0.01970 0.01374
V1 -0.05619 0.03742 -0.00885
V2 -0.01681 0.00709 -0.00956
V3 0.00098 0.00163 -0.00595
Sb1 0.00000 -0.00084 0.00295
Ce1 0.00378 -0.00866 -0.00392

F10 moved by 0.00556 0.01393 0.00002; energy -38030.513566
F1 -0.01316 0.01234 0.00064
F2 0.00725 -0.00671 0.00740
F3 0.00200 0.00318 -0.00382
F4 0.00056 0.00125 0.00055
F5 -0.00092 0.00065 -0.00025
F6 -0.00136 -0.00320 0.00658
F7 -0.00058 -0.00140 0.00010
F8 -0.00039 0.00038 -0.00206
F9 -0.00038 0.00104 0.00031
F10 0.03370 -0.09735 -0.00384
F11 -0.00762 0.00370 -0.00182
F12 0.00045 0.00078 -0.00130
F13 -0.00210 0.01424 0.00707
F14 0.00174 -0.00829 0.00030
F15 0.00026 0.00014 0.00060
F16 0.00019 -0.00037 -0.00068
F17 0.00134 0.00083 -0.00009
F18 -0.00817 0.00161 -0.00641
F19 -0.00283 0.00995 -0.01119
F20 -0.01108 0.00549 0.00569
V1 -0.01261 0.05521 0.00080
V2 0.01606 0.01929 0.00423
V3 -0.00020 0.00071 -0.00349
Sb1 -0.00038 -0.00431 0.00265
Ce1 -0.00179 -0.00910 -0.00198

F10 moved by -0.00556 -0.01393 -0.00002; energy -38030.513558
F1 0.01265 -0.00895 0.00049
F2 -0.00785 0.00705 -0.00924
F3 -0.00169 -0.00346 0.00488
F4 -0.00008 -0.00174 -0.00018
F5 -0.00068 0.00044 -0.00078
F6 0.00154 0.00303 -0.00721
F7 0.00015 -0.00038 -0.00038
F8 -0.00028 -0.00023 -0.00045
F9 -0.00048 -0.00091 0.00042
F10 -0.03646 0.09894 0.00438
F11 0.00757 -0.00353 0.00219
F12 0.00011 0.00003 0.00065
F13 0.00302 -0.01500 -0.00623
F14 -0.00090 0.00925 0.00038
F15 0.00011 0.00022 -0.00072
F16 -0.00035 0.00000 -0.00058
F17 0.00086 0.00061 -0.00070
F18 0.00865 -0.00166 0.00798
F19 0.00227 -0.01024 0.01129
F20 0.01010 -0.00508 -0.00476
V1 0.01425 -0.05660 -0.00116
V2 -0.01470 -0.02390 -0.00291
V3 -0.00012 -0.00045 0.00265
Sb1 0.00080 0.00387 -0.00283
Ce1 0.00152 0.00873 0.00278

F10 moved by 0.00249 0.00392 0.01426; energy -38030.513429
F1 -0.00551 0.00391 -0.00744
F2 0.01758 0.00296 0.01718
F3 -0.00136 -0.00340 0.00342
F4 0.00037 -0.00018 0.00094
F5 -0.00046 0.00087 0.00092
F6 -0.01094 0.00745 0.01376
F7 0.00025 -0.00064 0.00096
F8 0.00018 0.00027 0.00064
F9 -0.00008 -0.00038 0.00086
F10 -0.02074 -0.01706 -0.09258
F11 0.00656 -0.00354 0.00201
F12 -0.00017 0.00041 0.00127
F13 -0.00291 0.00405 -0.00098
F14 0.00712 0.00076 -0.00546
F15 0.00072 0.00118 0.00318
F16 0.00034 -0.00101 0.00080
F17 0.00076 0.00081 0.00076
F18 0.00513 -0.00912 -0.00046
F19 0.00030 -0.00779 0.00383
F20 0.00158 -0.00287 -0.00192
V1 -0.01809 0.03240 0.02896
V2 0.02267 -0.00944 0.04537
V3 -0.00167 -0.00140 -0.00973
Sb1 -0.00067 0.00219 -0.00646
Ce1 -0.00097 -0.00036 0.00014

F10 moved by -0.00249 -0.00392 -0.01426; energy -38030.513417
F1 0.00524 -0.00067 0.00853
F2 -0.01895 -0.00296 -0.01974
F3 0.00170 0.00313 -0.00246
F4 0.00011 -0.00031 -0.00058
F5 -0.00112 0.00019 -0.00194
F6 0.01163 -0.00788 -0.01482
F7 -0.00070 -0.00114 -0.00125
F8 -0.00085 -0.00011 -0.00314
F9 -0.00077 0.00052 -0.00014
F10 0.02113 0.01706 0.09391
F11 -0.00672 0.00378 -0.00171
F12 0.00072 0.00040 -0.00193
F13 0.00370 -0.00434 0.00209
F14 -0.00637 0.00018 0.00612
F15 -0.00035 -0.00082 -0.00329
F16 -0.00050 0.00065 -0.00207
F17 0.00143 0.00062 -0.00153
F18 -0.00470 0.00884 0.00187
F19 -0.00072 0.00749 -0.00347
F20 -0.00281 0.00341 0.00303
V1 0.01843 -0.03286 -0.02873
V2 -0.02275 0.00585 -0.04448
V3 0.00139 0.00168 0.00888
Sb1 0.00108 -0.00264 0.00631
Ce1 0.00073 0.00003 0.00052

F11 moved by 0.01500 0.00000 0.00002; energy -38030.513115
F1 0.00428 0.00692 0.01800
F2 0.00155 -0.01851 -0.00734
F3 0.00048 -0.00053 0.00171
F4 0.00104 0.00033 0.00107
F5 0.00603 -0.00477 0.00497
F6 0.00121 0.00093 -0.00428
F7 -0.00030 0.00080 0.00130
F8 0.00393 0.00228 0.00481
F9 -0.00082 0.00070 0.00156
F10 0.01784 -0.01515 0.00840
F11 -0.13854 0.07675 -0.07032
F12 0.00140 0.00112 -0.00165
F13 -0.00459 -0.00597 -0.00339
F14 -0.00846 0.00022 -0.00175
F15 0.00047 0.00064 0.00288
F16 0.00120 -0.00071 -0.00029
F17 -0.00312 -0.00354 0.00206
F18 0.00070 -0.00115 0.00113
F19 0.03365 0.00891 -0.00429
F20 0.00689 -0.00459 -0.00501
V1 -0.00481 0.01194 0.00691
V2 0.08592 -0.04990 0.05021
V3 -0.00246 0.00294 -0.00371
Sb1 -0.00416 -0.00266 -0.00551
Ce1 0.00067 -0.00695 0.00251

F11 moved by -0.01500 0.00000 -0.00002; energy -38030.513135
F1 -0.00466 -0.00343 -0.01659
F2 -0.00215 0.01853 0.00558
F3 -0.00012 0.00029 -0.00073
F4 -0.00055 -0.00082 -0.00067
F5 -0.00729 0.00541 -0.00579
F6 -0.00093 -0.00119 0.00350
F7 -0.00005 -0.00249 -0.00153
F8 -0.00451 -0.00224 -0.00760
F9 -0.00004 -0.00058 -0.00082
F10 -0.01917 0.01610 -0.00772
F11 0.13410 -0.07314 0.06645
F12 -0.00090 -0.00029 0.00102
F13 0.00594 0.00577 0.00483
F14 0.00922 0.00099 0.00226
F15 -0.00007 -0.00025 -0.00292
F16 -0.00134 0.00032 -0.00097
F17 0.00545 0.00505 -0.00297
F18 -0.00035 0.00105 0.00033
F19 -0.03346 -0.00936 0.00469
F20 -0.00741 0.00475 0.00608
V1 0.00529 -0.01326 -0.00730
V2 -0.07951 0.04039 -0.04475
V3 0.00194 -0.00267 0.00280
Sb1 0.00474 0.00226 0.00530
Ce1 -0.00416 0.00888 -0.00251

F11 moved by 0.00556 0.01393 0.00002; energy -38030.513726
F1 0.00262 -0.00572 0.00223
F2 -0.00567 0.01165 0.00087
F3 0.00017 0.00046 -0.00041
F4 -0.00003 -0.00074 -0.00029
F5 -0.00508 0.00505 -0.00437
F6 0.00154 0.00387 0.00045
F7 0.00193 0.00361 0.00357
F8 -0.00128 -0.00160 -0.00363
F9 -0.00027 -0.00028 0.00013
F10 -0.00890 0.00447 -0.00038
F11 0.01921 -0.06833 0.02054
F12 0.00158 -0.00048 -0.00251
F13 0.00456 0.01048 0.00586
F14 0.00298 0.01283 -0.01012
F15 0.00026 0.00041 -0.00102
F16 -0.00014 -0.00051 -0.00022
F17 0.00455 0.00639 -0.00343
F18 0.00053 0.00143 -0.00009
F19 0.00342 -0.00978 0.00457
F20 -0.00428 0.00453 0.00420
V1 -0.00487 -0.01780 -0.00071
V2 -0.00150 0.03447 -0.01589
V3 -0.00320 -0.00890 -0.00081
Sb1 0.00029 0.00204 0.00231
Ce1 -0.00844 0.01253 -0.00087

F11 moved by -0.00556 -0.01393 -0.00002; energy -38030.513726
F1 -0.00288 0.00897 -0.00117
F2 0.00522 -0.01158 -0.00259
F3 0.00020 -0.00069 0.00137
F4 0.00051 0.00024 0.00065
F5 0.00363 -0.00408 0.00340
F6 -0.00132 -0.00421 -0.00114
F7 -0.00237 -0.00544 -0.00394
F8 0.00060 0.00167 0.00108
F9 -0.00059 0.00040 0.00059
F10 0.00721 -0.00316 0.00085
F11 -0.01859 0.06802 -0.02010
F12 -0.00103 0.00128 0.00185
F13 -0.00368 -0.01043 -0.00458
F14 -0.00213 -0.01204 0.01112
F15 0.00011 -0.00005 0.00092
F16 -0.00001 0.00014 -0.00104
F17 -0.00239 -0.00496 0.00259
F18 -0.00022 -0.00153 0.00154
F19 -0.00389 0.00919 -0.00411
F20 0.00335 -0.00416 -0.00313
V1 0.00557 0.01642 0.00024
V2 0.00234 -0.03858 0.01683
V3 0.00284 0.00918 0.00002
Sb1 0.00017 -0.00245 -0.00247
Ce1 0.00735 -0.01209 0.00122

F11 moved by 0.00249 0.00392 0.01426; energy -38030.513494
F1 0.01434 -0.00036 0.01934
F2 -0.00238 -0.00409 -0.00697
F3 0.00000 -0.00080 0.00262
F4 0.00085 0.00079 0.00219
F5 -0.00070 0.00051 -0.00035
F6 0.00090 0.00139 -0.00564
F7 0.00355 0.00698 0.00493
F8 0.00229 0.00044 0.00234
F9 -0.00098 0.00064 0.00221
F10 0.00904 -0.00575 0.00230
F11 -0.06913 0.03350 -0.08913
F12 -0.00277 0.00082 0.00433
F13 -0.00059 0.00243 -0.00025
F14 -0.00285 -0.00870 0.00360
F15 0.00055 0.00111 0.00341
F16 0.00029 -0.00010 0.00018
F17 0.00071 -0.00107 -0.00028
F18 0.00047 -0.00070 0.00195
F19 0.00729 0.00380 -0.00699
F20 0.00300 -0.00196 -0.00267
V1 -0.00200 0.00497 0.00519
V2 0.05067 -0.03496 0.06310
V3 -0.00418 -0.00492 -0.00313
Sb1 0.00053 -0.00309 -0.00985
Ce1 -0.00888 0.00918 0.00755

F11 moved by -0.00249 -0.00392 -0.01426; energy -38030.513488
F1 -0.01400 0.00359 -0.01741
F2 0.00185 0.00420 0.00525
F3 0.00036 0.00058 -0.00168
F4 -0.00037 -0.00129 -0.00182
F5 -0.00047 0.00021 -0.00040
F6 -0.00064 -0.00166 0.00492
F7 -0.00407 -0.00904 -0.00543
F8 -0.00293 -0.00032 -0.00501
F9 0.00011 -0.00051 -0.00148
F10 -0.01062 0.00696 -0.00179
F11 0.06683 -0.03101 0.08910
F12 0.00338 0.00001 -0.00506
F13 0.00171 -0.00250 0.00156
F14 0.00363 0.00960 -0.00293
F15 -0.00017 -0.00076 -0.00347
F16 -0.00043 -0.00031 -0.00142
F17 0.00146 0.00248 -0.00049
F18 -0.00013 0.00065 -0.00053
F19 -0.00768 -0.00418 0.00732
F20 -0.00369 0.00219 0.00366
V1 0.00261 -0.00630 -0.00555
V2 -0.04800 0.02851 -0.06182
V3 0.00382 0.00542 0.00219
Sb1 -0.00005 0.00269 0.00970
Ce1 0.00746 -0.00914 -0.00744

F12 moved by 0.01500 0.00000 0.00002; energy -38030.512447
F1 -0.00038 0.00118 -0.00033
F2 -0.00045 0.00035 -0.00113
F3 0.00090 0.00133 -0.00691
F4 -0.00491 0.00130 0.00266
F5 -0.00120 0.00395 0.00054
F6 0.00022 -0.00033 -0.00063
F7 0.00412 0.00341 -0.00060
F8 0.03057 0.00374 0.00406
F9 0.00225 -0.00212 -0.00129
F10 -0.00049 0.00069 -0.00029
F11 0.00110 0.00104 -0.00348
F12 -0.22885 0.08970 0.15877
F13 0.00102 0.00009 0.00022
F14 0.00006 0.00068 -0.00006
F15 0.00027 -0.00061 0.00085
F16 0.00685 -0.01327 0.00059
F17 0.00337 -0.00375 -0.00176
F18 0.00077 -0.00053 0.00259
F19 -0.00097 -0.00073 0.00204
F20 -0.00107 0.00044 0.00035
V1 -0.00018 -0.00039 -0.00080
V2 0.00302 -0.00377 0.00436
V3 -0.00446 0.00433 -0.00158
Sb1 0.19284 -0.08452 -0.15546
Ce1 -0.00440 -0.00216 -0.00274

F12 moved by -0.01500 0.00000 -0.00002; energy -38030.512485
F1 0.00016 0.00211 0.00145
F2 -0.00014 -0.00007 -0.00063
F3 -0.00062 -0.00148 0.00776
F4 0.00526 -0.00174 -0.00220
F5 -0.00042 -0.00287 -0.00158
F6 0.00005 0.00010 0.00007
F7 -0.00462 -0.00530 0.00033
F8 -0.03018 -0.00348 -0.00647
F9 -0.00319 0.00227 0.00203
F10 -0.00104 0.00054 0.00078
F11 -0.00120 -0.00085 0.00389
F12 0.22003 -0.08286 -0.14908
F13 -0.00035 -0.00028 0.00086
F14 0.00071 0.00037 0.00070
F15 0.00010 0.00095 -0.00101
F16 -0.00703 0.01270 -0.00182
F17 -0.00114 0.00531 0.00100
F18 -0.00044 0.00024 -0.00128
F19 0.00053 0.00027 -0.00166
F20 0.00011 -0.00004 0.00067
V1 0.00082 -0.00071 0.00042
V2 -0.00205 -0.00089 -0.00326
V3 0.00413 -0.00402 0.00080
Sb1 -0.18376 0.07804 0.14475
Ce1 0.00430 0.00175 0.00343

F12 moved by 0.00556 0.01393 0.00002; energy -38030.513792
F1 0.00012 0.00238 0.00130
F2 -0.00019 0.00077 -0.00111
F3 0.00536 -0.00306 -0.00977
F4 -0.00468 0.00402 0.01339
F5 0.00063 0.01172 0.00216
F6 -0.00001 0.00045 -0.00101
F7 0.00467 0.00556 -0.00119
F8 0.01306 -0.00407 -0.00057
F9 -0.00118 -0.00145 0.00030
F10 -0.00086 0.00110 -0.00003
F11 0.00102 -0.00067 -0.00061
F12 -0.00205 -0.05090 -0.01810
F13 0.00069 0.00001 0.00073
F14 0.00054 0.00094 0.00003
F15 -0.00017 0.00290 0.00160
F16 -0.01406 0.01333 -0.00191
F17 0.00033 0.00466 0.00015
F18 0.00020 -0.00027 0.00017
F19 -0.00105 -0.00170 0.00063
F20 -0.00071 0.00020 0.00101
V1 0.00010 -0.00101 0.00079
V2 0.00064 -0.00332 0.00132
V3 0.00442 -0.01549 -0.00014
Sb1 -0.00451 0.03425 0.01561
Ce1 -0.00234 -0.00026 -0.00477

F12 moved by -0.00556 -0.01393 -0.00002; energy -38030.513780
F1 -0.00036 0.00091 -0.00018
F2 -0.00040 -0.00050 -0.00064
F3 -0.00496 0.00278 0.01060
F4 0.00523 -0.00455 -0.01326
F5 -0.00205 -0.01028 -0.00305
F6 0.00028 -0.00067 0.00047
F7 -0.00528 -0.00750 0.00093
F8 -0.01367 0.00410 -0.00198
F9 0.00027 0.00162 0.00044
F10 -0.00067 0.00013 0.00053
F11 -0.00114 0.00090 0.00094
F12 0.00384 0.05059 0.01606
F13 -0.00003 -0.00021 0.00035
F14 0.00022 0.00011 0.00061
F15 0.00053 -0.00251 -0.00175
F16 0.01411 -0.01384 0.00065
F17 0.00183 -0.00317 -0.00090
F18 0.00013 -0.00003 0.00118
F19 0.00063 0.00124 -0.00025
F20 -0.00025 0.00021 0.00002
V1 0.00055 -0.00009 -0.00122
V2 0.00038 -0.00135 -0.00025
V3 -0.00463 0.01572 -0.00069
Sb1 0.00333 -0.03353 -0.01423
Ce1 0.00210 -0.00004 0.00557

F12 moved by 0.00249 0.00392 0.01426; energy -38030.512994
F1 0.00030 0.00349 0.00394
F2 -0.00027 0.00015 0.00013
F3 -0.00826 -0.00424 0.00720
F4 -0.00519 0.01266 0.01514
F5 0.00062 0.00863 -0.00026
F6 0.00010 -0.00031 0.00223
F7 -0.00031 -0.00022 -0.00132
F8 0.00744 -0.00224 -0.00965
F9 -0.00428 0.00155 -0.00008
F10 -0.00005 -0.00054 0.00197
F11 -0.00100 -0.00179 0.00515
F12 0.12828 -0.08283 -0.16068
F13 0.00115 0.00093 0.00254
F14 -0.00058 -0.00064 0.00165
F15 -0.00010 -0.00019 -0.00324
F16 -0.00271 0.00153 -0.00597
F17 0.00034 0.00568 -0.00039
F18 0.00080 -0.00126 0.00480
F19 0.00118 -0.00324 0.00831
F20 -0.00126 0.00106 0.00284
V1 0.00027 0.00088 -0.00859
V2 0.00139 0.00156 -0.01143
V3 0.00316 -0.00728 0.00531
Sb1 -0.11869 0.07105 0.14705
Ce1 -0.00233 -0.00432 -0.00665

F12 moved by -0.00249 -0.00392 -0.01426; energy -38030.512984
F1 -0.00054 -0.00020 -0.00282
F2 -0.00032 0.00009 -0.00190
F3 0.00880 0.00416 -0.00634
F4 0.00579 -0.01367 -0.01531
F5 -0.00219 -0.00736 -0.00082
F6 0.00017 0.00009 -0.00283
F7 -0.00012 -0.00152 0.00102
F8 -0.00821 0.00238 0.00706
F9 0.00340 -0.00139 0.00085
F10 -0.00147 0.00175 -0.00147
F11 0.00082 0.00199 -0.00474
F12 -0.13529 0.08657 0.16381
F13 -0.00049 -0.00112 -0.00147
F14 0.00132 0.00168 -0.00100
F15 0.00046 0.00053 0.00310
F16 0.00241 -0.00174 0.00474
F17 0.00186 -0.00414 -0.00043
F18 -0.00049 0.00098 -0.00347
F19 -0.00149 0.00269 -0.00768
F20 0.00030 -0.00064 -0.00183
V1 0.00038 -0.00198 0.00819
V2 -0.00032 -0.00612 0.01250
V3 -0.00340 0.00743 -0.00605
Sb1 0.12657 -0.07431 -0.15066
Ce1 0.00205 0.00394 0.00753

F13 moved by 0.01500 0.00000 0.00002; energy -38030.513077
F1 0.00083 0.00135 -0.00108
F2 0.00311 -0.00897 -0.00161
F3 0.00126 -0.00148 -0.00028
F4 0.00127 -0.00038 0.00046
F5 0.00688 -0.00629 0.00379
F6 0.00422 0.00956 -0.02060
F7 0.00073 -0.00045 -0.00082
F8 0.00178 0.00377 0.00594
F9 -0.00120 0.00033 -0.00052
F10 -0.01253 0.00232 -0.00171
F11 -0.00489 0.00629 -0.00153
F12 0.00095 0.00053 0.00039
F13 -0.14405 -0.09240 -0.05016
F14 0.02061 0.02057 -0.00356
F15 0.00043 0.00075 0.00257
F16 0.00012 0.00013 -0.00072
F17 -0.00604 -0.00493 0.00360
F18 0.00491 0.00565 0.01721
F19 0.00623 0.00639 -0.00372
F20 0.03576 -0.00855 -0.00716
V1 0.08344 0.05561 0.02893
V2 -0.00480 -0.00699 0.01691
V3 -0.00079 0.00579 0.00320
Sb1 -0.00363 -0.00107 -0.00227
Ce1 0.00536 0.01254 0.01270

F13 moved by -0.01500 0.00000 -0.00002; energy -38030.513083
F1 -0.00107 0.00198 0.00225
F2 -0.00362 0.00915 -0.00012
F3 -0.00088 0.00125 0.00125
F4 -0.00078 -0.00012 -0.00006
F5 -0.00800 0.00687 -0.00449
F6 -0.00411 -0.00977 0.01953
F7 -0.00117 -0.00138 0.00053
F8 -0.00240 -0.00387 -0.00872
F9 0.00037 -0.00021 0.00118
F10 0.01080 -0.00142 0.00221
F11 0.00531 -0.00636 0.00218
F12 -0.00041 0.00028 -0.00105
F13 0.14071 0.08675 0.05068
F14 -0.01963 -0.01932 0.00426
F15 -0.00004 -0.00038 -0.00261
F16 -0.00025 -0.00056 -0.00054
F17 0.00820 0.00629 -0.00438
F18 -0.00451 -0.00554 -0.01532
F19 -0.00670 -0.00693 0.00418
F20 -0.03563 0.00872 0.00828
V1 -0.07758 -0.05110 -0.02719
V2 0.00568 0.00243 -0.01591
V3 0.00040 -0.00527 -0.00411
Sb1 0.00408 0.00073 0.00216
Ce1 -0.00878 -0.01216 -0.01421

F13 moved by 0.00556 0.01393 0.00002; energy -38030.512675
F1 -0.00109 0.00777 0.00077
F2 -0.00127 0.00057 -0.00364
F3 0.00071 -0.00244 0.00191
F4 0.00134 -0.00065 0.00024
F5 0.00740 -0.00742 0.00451
F6 0.00972 0.01293 -0.02700
F7 0.00098 -0.00012 -0.00120
F8 0.00166 0.00372 0.00597
F9 -0.00034 -0.00001 -0.00262
F10 -0.01055 0.01816 0.00000
F11 -0.00711 0.01482 -0.00053
F12 0.00070 0.00049 0.00089
F13 -0.14010 -0.15777 -0.05125
F14 0.02685 0.02095 -0.00466
F15 0.00042 0.00088 0.00296
F16 0.00013 0.00051 -0.00124
F17 -0.00644 -0.00705 0.00475
F18 0.00920 0.00122 0.01895
F19 0.00623 0.00805 -0.00395
F20 0.02062 -0.01814 -0.00809
V1 0.08468 0.10933 0.04047
V2 0.00197 -0.02603 0.01619
V3 -0.00067 0.00739 0.00486
Sb1 -0.00454 0.00145 -0.00255
Ce1 -0.00052 0.01147 0.00422

F13 moved by -0.00556 -0.01393 -0.00002; energy -38030.512727
F1 0.00087 -0.00444 0.00038
F2 0.00083 -0.00071 0.00192
F3 -0.00031 0.00220 -0.00102
F4 -0.00083 0.00016 0.00014
F5 -0.00845 0.00797 -0.00521
F6 -0.00927 -0.01292 0.02544
F7 -0.00138 -0.00166 0.00091
F8 -0.00219 -0.00373 -0.00873
F9 -0.00051 0.00014 0.00333
F10 0.00876 -0.01666 0.00065
F11 0.00764 -0.01515 0.00106
F12 -0.00014 0.00032 -0.00156
F13 0.13213 0.14909 0.05007
F14 -0.02560 -0.01965 0.00533
F15 -0.00003 -0.00049 -0.00295
F16 -0.00027 -0.00092 -0.00002
F17 0.00862 0.00843 -0.00545
F18 -0.00858 -0.00130 -0.01688
F19 -0.00649 -0.00840 0.00428
F20 -0.02113 0.01786 0.00912
V1 -0.07422 -0.10188 -0.03709
V2 -0.00122 0.02162 -0.01499
V3 0.00027 -0.00684 -0.00577
Sb1 0.00499 -0.00186 0.00250
Ce1 -0.00345 -0.01110 -0.00548

F13 moved by 0.00249 0.00392 0.01426; energy -38030.513221
F1 0.00027 0.00185 -0.00224
F2 0.00197 -0.00688 -0.00385
F3 -0.00079 -0.00121 0.00515
F4 0.00056 -0.00085 0.00137
F5 0.00662 -0.00656 0.00497
F6 -0.00429 -0.00457 -0.01180
F7 0.00002 -0.00144 0.00028
F8 0.00227 0.00420 0.00781
F9 -0.00163 -0.00135 0.00482
F10 -0.00708 0.01357 -0.00316
F11 -0.00589 0.01113 -0.00192
F12 0.00013 0.00075 0.00203
F13 -0.09454 -0.08216 -0.09139
F14 0.02120 0.01721 -0.00426
F15 0.00048 0.00118 0.00533
F16 0.00073 -0.00175 0.00108
F17 -0.00580 -0.00710 0.01119
F18 0.01251 0.00759 0.01530
F19 0.00717 0.00817 -0.00484
F20 0.01488 -0.01176 -0.01101
V1 0.03456 0.04423 0.04488
V2 -0.00039 -0.01297 0.02212
V3 0.00117 0.00941 -0.00698
Sb1 -0.00056 0.00158 -0.01400
Ce1 0.01644 0.01780 0.02912

F13 moved by -0.00249 -0.00392 -0.01426; energy -38030.513193
F1 -0.00052 0.00149 0.00341
F2 -0.00247 0.00690 0.00219
F3 0.00114 0.00099 -0.00418
F4 -0.00008 0.00035 -0.00101
F5 -0.00772 0.00714 -0.00567
F6 0.00446 0.00423 0.01130
F7 -0.00047 -0.00038 -0.00056
F8 -0.00285 -0.00430 -0.01062
F9 0.00078 0.00143 -0.00408
F10 0.00562 -0.01236 0.00364
F11 0.00645 -0.01151 0.00260
F12 0.00042 0.00005 -0.00270
F13 0.09521 0.08033 0.09483
F14 -0.02032 -0.01614 0.00495
F15 -0.00008 -0.00080 -0.00539
F16 -0.00087 0.00134 -0.00233
F17 0.00809 0.00866 -0.01241
F18 -0.01179 -0.00750 -0.01338
F19 -0.00766 -0.00880 0.00535
F20 -0.01549 0.01190 0.01221
V1 -0.03103 -0.04274 -0.04539
V2 0.00127 0.00862 -0.02122
V3 -0.00170 -0.00907 0.00598
Sb1 0.00106 -0.00191 0.01399
Ce1 -0.02145 -0.01785 -0.03155

F14 moved by 0.01500 0.00000 0.00002; energy -38030.512918
F1 0.01333 0.02332 0.00578
F2 0.01279 -0.01201 -0.02158
F3 0.00133 -0.00182 0.00179
F4 0.00027 0.00046 0.00006
F5 -0.00197 0.00088 -0.00066
F6 0.00746 0.00320 0.02455
F7 -0.00216 -0.00261 0.00001
F8 0.00013 0.00052 -0.00206
F9 0.00027 0.00089 -0.00027
F10 0.02874 -0.00984 0.00499
F11 -0.00904 0.00631 -0.00335
F12 -0.00005 0.00070 -0.00136
F13 0.02030 0.01996 0.01317
F14 -0.16431 -0.10527 0.03072
F15 -0.00017 0.00003 -0.00004
F16 0.00068 -0.00067 -0.00119
F17 0.00329 0.00195 -0.00014
F18 0.00566 0.01322 -0.01282
F19 0.01917 0.01581 -0.01185
F20 -0.01175 0.00605 0.00411
V1 0.05381 0.03610 -0.00944
V2 0.02571 0.01185 -0.01347
V3 0.00142 0.00113 -0.00661
Sb1 -0.00038 -0.00115 0.00372
Ce1 -0.00454 -0.00893 -0.00406

F14 moved by -0.01500 0.00000 -0.00002; energy -38030.512904
F1 -0.01343 -0.01940 -0.00446
F2 -0.01332 0.01199 0.01937
F3 -0.00098 0.00160 -0.00083
F4 0.00023 -0.00095 0.00030
F5 0.00035 0.00022 -0.00039
F6 -0.00712 -0.00348 -0.02549
F7 0.00170 0.00081 -0.00030
F8 -0.00081 -0.00037 -0.00048
F9 -0.00114 -0.00076 0.00100
F10 -0.03056 0.01100 -0.00451
F11 0.00866 -0.00625 0.00383
F12 0.00060 0.00011 0.00069
F13 -0.01980 -0.02046 -0.01227
F14 0.16563 0.10885 -0.02646
F15 0.00052 0.00029 -0.00022
F16 -0.00083 0.00029 -0.00009
F17 -0.00104 -0.00048 -0.00069
F18 -0.00525 -0.01366 0.01458
F19 -0.01930 -0.01593 0.01198
F20 0.01093 -0.00542 -0.00305
V1 -0.05826 -0.04250 0.00855
V2 -0.02014 -0.01386 0.01193
V3 -0.00172 -0.00083 0.00594
Sb1 0.00082 0.00068 -0.00382
Ce1 0.00428 0.00858 0.00487

F14 moved by 0.00556 0.01393 0.00002; energy -38030.512483
F1 0.02356 0.02866 0.00499
F2 0.00100 -0.01565 -0.00728
F3 -0.00024 0.00126 -0.00205
F4 0.00036 0.00136 0.00019
F5 -0.00166 0.00068 -0.00030
F6 0.00716 -0.00067 0.02469
F7 -0.00201 -0.00264 0.00008
F8 -0.00019 0.00073 -0.00264
F9 -0.00004 0.00190 -0.00002
F10 0.02019 -0.01597 0.00409
F11 -0.00373 0.01508 -0.01365
F12 0.00031 0.00087 -0.00197
F13 0.02595 0.02005 0.01456
F14 -0.15787 -0.17546 0.01874
F15 0.00008 0.00023 0.00183
F16 0.00053 -0.00061 -0.00100
F17 0.00278 0.00177 0.00021
F18 0.01270 0.01255 -0.01709
F19 0.02180 0.01499 -0.01059
F20 -0.00656 0.01839 0.00963
V1 0.05151 0.08068 -0.00627
V2 0.00485 0.03094 -0.00762
V3 0.00124 0.00130 -0.00871
Sb1 -0.00022 -0.00470 0.00548
Ce1 -0.00150 -0.01569 -0.00532

F14 moved by -0.00556 -0.01393 -0.00002; energy -38030.512431
F1 -0.02284 -0.02429 -0.00360
F2 -0.00193 0.01579 0.00581
F3 0.00057 -0.00139 0.00294
F4 0.00015 -0.00185 0.00018
F5 0.00002 0.00045 -0.00077
F6 -0.00686 0.00060 -0.02567
F7 0.00158 0.00086 -0.00037
F8 -0.00051 -0.00059 0.00009
F9 -0.00086 -0.00178 0.00076
F10 -0.02180 0.01731 -0.00354
F11 0.00357 -0.01475 0.01368
F12 0.00026 -0.00006 0.00130
F13 -0.02582 -0.02070 -0.01382
F14 0.16350 0.18177 -0.01484
F15 0.00028 0.00010 -0.00206
F16 -0.00069 0.00022 -0.00025
F17 -0.00054 -0.00030 -0.00103
F18 -0.01277 -0.01302 0.01933
F19 -0.02197 -0.01530 0.01092
F20 0.00567 -0.01839 -0.00887
V1 -0.05969 -0.08990 0.00493
V2 0.00026 -0.03320 0.00618
V3 -0.00156 -0.00104 0.00802
Sb1 0.00067 0.00423 -0.00561
Ce1 0.00131 0.01533 0.00626

F14 moved by 0.00249 0.00392 0.01426; energy -38030.513412
F1 0.01000 0.01141 -0.00554
F2 -0.01476 -0.00046 0.01065
F3 0.00150 -0.00305 0.00324
F4 0.00008 -0.00020 0.00055
F5 -0.00032 0.00046 0.00080
F6 0.01322 0.00848 0.02083
F7 0.00015 -0.00053 0.00090
F8 0.00031 0.00051 0.00038
F9 -0.00028 0.00001 0.00083
F10 0.00224 -0.00284 -0.00383
F11 -0.00353 -0.00535 0.00245
F12 -0.00010 0.00040 0.00058
F13 0.00517 0.00322 0.00236
F14 -0.02729 -0.04949 -0.08533
F15 0.00075 0.00221 0.00774
F16 0.00015 -0.00085 0.00064
F17 0.00091 0.00103 0.00163
F18 -0.00388 -0.00607 -0.00331
F19 -0.00069 0.00145 -0.00176
F20 -0.00082 0.00599 0.00025
V1 0.03638 0.04520 0.02462
V2 -0.01798 -0.00805 0.04143
V3 -0.00052 -0.00200 -0.01427
Sb1 0.00017 0.00158 -0.00444
Ce1 -0.00085 -0.00298 -0.00142

F14 moved by -0.00249 -0.00392 -0.01426; energy -38030.513398
F1 -0.01008 -0.00800 0.00653
F2 0.01462 0.00061 -0.01272
F3 -0.00110 0.00276 -0.00224
F4 0.00040 -0.00029 -0.00020
F5 -0.00124 0.00060 -0.00181
F6 -0.01355 -0.00903 -0.02227
F7 -0.00055 -0.00122 -0.00118
F8 -0.00099 -0.00035 -0.00287
F9 -0.00058 0.00012 -0.00011
F10 -0.00376 0.00409 0.00437
F11 0.00345 0.00568 -0.00215
F12 0.00065 0.00041 -0.00123
F13 -0.00440 -0.00341 -0.00128
F14 0.02883 0.05136 0.08545
F15 -0.00038 -0.00182 -0.00766
F16 -0.00032 0.00051 -0.00191
F17 0.00124 0.00036 -0.00241
F18 0.00410 0.00588 0.00469
F19 0.00015 -0.00200 0.00222
F20 -0.00016 -0.00567 0.00078
V1 -0.03650 -0.04705 -0.02414
V2 0.01908 0.00358 -0.03971
V3 0.00017 0.00225 0.01344
Sb1 0.00027 -0.00202 0.00428
Ce1 0.00061 0.00271 0.00210

F15 moved by 0.01500 0.00000 0.00002; energy -38030.513852
F1 -0.00002 0.00173 0.00029
F2 0.00003 0.00041 -0.00051
F3 0.00140 -0.00336 -0.00051
F4 0.00055 -0.00093 0.00030
F5 0.00453 -0.00213 0.01275
F6 -0.00103 0.00128 0.00611
F7 0.00045 0.00656 0.00763
F8 -0.00056 -0.00045 -0.00165
F9 -0.00143 -0.00098 0.00050
F10 -0.00054 0.00059 0.00077
F11 0.00019 0.00010 0.00049
F12 0.00037 -0.00001 -0.00053
F13 0.00055 0.00005 0.00072
F14 0.00004 0.00054 0.00096
F15 -0.03937 -0.01350 -0.04075
F16 0.00184 -0.00928 -0.00724
F17 0.00281 0.00149 -0.01604
F18 0.00060 0.00082 0.00346
F19 -0.00019 -0.00037 0.00015
F20 -0.00073 0.00040 0.00109
V1 0.00037 -0.00037 -0.00572
V2 0.00022 -0.00221 -0.00016
V3 0.03314 0.01353 0.03947
Sb1 0.00024 0.00580 -0.00121
Ce1 -0.00349 0.00035 -0.00039

F15 moved by -0.01500 0.00000 -0.00002; energy -38030.513841
F1 -0.00022 0.00154 0.00078
F2 -0.00062 -0.00016 -0.00128
F3 -0.00100 0.00302 0.00145
F4 -0.00008 0.00045 0.00008
F5 -0.00613 0.00319 -0.01350
F6 0.00133 -0.00151 -0.00696
F7 -0.00109 -0.00836 -0.00783
F8 -0.00011 0.00061 -0.00084
F9 0.00059 0.00108 0.00026
F10 -0.00100 0.00061 -0.00029
F11 -0.00032 0.00014 -0.00018
F12 0.00018 0.00081 -0.00011
F13 0.00014 -0.00025 0.00033
F14 0.00073 0.00049 -0.00035
F15 0.04079 0.01485 0.04248
F16 -0.00198 0.00905 0.00612
F17 -0.00044 0.00001 0.01545
F18 -0.00029 -0.00107 -0.00219
F19 -0.00022 -0.00008 0.00024
F20 -0.00025 0.00001 -0.00011
V1 0.00030 -0.00076 0.00558
V2 0.00082 -0.00242 0.00138
V3 -0.03451 -0.01426 -0.04270
Sb1 0.00018 -0.00622 0.00094
Ce1 0.00321 -0.00072 0.00124

F15 moved by 0.00556 0.01393 0.00002; energy -38030.513478
F1 -0.00013 0.00183 0.00123
F2 -0.00011 0.00072 0.00063
F3 -0.00265 0.00509 0.00099
F4 0.00019 0.00023 -0.00040
F5 0.00045 -0.00343 -0.00183
F6 0.00059 -0.00071 0.01175
F7 0.01154 0.01173 0.01249
F8 -0.00079 0.00147 -0.00184
F9 -0.00244 0.00802 -0.00239
F10 -0.00037 0.00043 0.00142
F11 0.00043 0.00018 0.00111
F12 -0.00039 0.00321 -0.00146
F13 0.00091 0.00044 0.00132
F14 0.00014 0.00063 0.00252
F15 -0.02730 -0.08521 -0.12955
F16 -0.00462 0.00603 0.00275
F17 -0.00057 -0.00702 -0.01367
F18 0.00143 0.00160 0.00630
F19 -0.00056 -0.00029 0.00074
F20 -0.00097 0.00072 0.00132
V1 -0.00094 -0.00068 -0.01157
V2 0.00067 -0.00230 -0.00433
V3 0.02040 0.06892 0.11879
Sb1 0.00537 -0.01109 0.00462
Ce1 -0.00028 -0.00043 -0.00098

F15 moved by -0.00556 -0.01393 -0.00002; energy -38030.513464
F1 -0.00010 0.00147 -0.00011
F2 -0.00047 -0.00045 -0.00237
F3 0.00309 -0.00538 -0.00008
F4 0.00030 -0.00075 0.00075
F5 -0.00215 0.00463 0.00071
F6 -0.00031 0.00048 -0.01260
F7 -0.01161 -0.01316 -0.01249
F8 0.00011 -0.00131 -0.00067
F9 0.00157 -0.00772 0.00305
F10 -0.00118 0.00078 -0.00092
F11 -0.00054 0.00004 -0.00078
F12 0.00098 -0.00248 0.00081
F13 -0.00021 -0.00063 -0.00027
F14 0.00064 0.00040 -0.00189
F15 0.02841 0.08662 0.12722
F16 0.00441 -0.00642 -0.00389
F17 0.00267 0.00843 0.01315
F18 -0.00117 -0.00187 -0.00510
F19 0.00014 -0.00018 -0.00033
F20 -0.00002 -0.00030 -0.00034
V1 0.00161 -0.00051 0.01145
V2 0.00037 -0.00237 0.00541
V3 -0.02157 -0.07031 -0.11768
Sb1 -0.00502 0.01084 -0.00476
Ce1 0.00009 0.00007 0.00174

F15 moved by 0.00249 0.00392 0.01426; energy -38030.510883
F1 -0.00081 0.00386 0.00693
F2 -0.00017 0.00492 0.00500
F3 -0.00277 0.00747 -0.00094
F4 0.00121 -0.00080 -0.00214
F5 0.01549 -0.00857 0.01219
F6 -0.00087 -0.00041 0.02247
F7 0.03034 0.03277 0.00671
F8 -0.00262 0.00007 -0.00647
F9 -0.00038 -0.00384 -0.00335
F10 -0.00032 0.00107 0.00368
F11 0.00285 -0.00195 0.00399
F12 0.00100 0.00258 -0.00443
F13 0.00290 0.00212 0.00506
F14 0.00037 0.00245 0.00809
F15 -0.05088 -0.14596 -0.41489
F16 -0.00667 0.01156 -0.00447
F17 -0.02914 -0.02638 0.02172
F18 0.00181 0.00186 0.01101
F19 -0.00294 -0.00259 0.00285
F20 -0.00290 0.00256 0.00434
V1 -0.00373 -0.00563 -0.02860
V2 0.00192 -0.00561 -0.02088
V3 0.04036 0.12856 0.36227
Sb1 0.00130 -0.00796 0.02317
Ce1 0.00463 0.00791 -0.01332

F15 moved by -0.00249 -0.00392 -0.01426; energy -38030.511050
F1 0.00058 -0.00052 -0.00573
F2 -0.00039 -0.00462 -0.00667
F3 0.00316 -0.00767 0.00191
F4 -0.00069 0.00029 0.00249
F5 -0.01670 0.00931 -0.01284
F6 0.00106 0.00008 -0.02288
F7 -0.02927 -0.03300 -0.00736
F8 0.00188 0.00009 0.00385
F9 -0.00044 0.00378 0.00407
F10 -0.00123 0.00011 -0.00312
F11 -0.00290 0.00216 -0.00360
F12 -0.00044 -0.00170 0.00370
F13 -0.00215 -0.00229 -0.00397
F14 0.00041 -0.00148 -0.00754
F15 0.04772 0.13516 0.38335
F16 0.00638 -0.01190 0.00315
F17 0.03066 0.02711 -0.02211
F18 -0.00153 -0.00205 -0.00955
F19 0.00249 0.00211 -0.00241
F20 0.00188 -0.00214 -0.00331
V1 0.00441 0.00446 0.02807
V2 -0.00095 0.00089 0.02173
V3 -0.03820 -0.11758 -0.33215
Sb1 -0.00091 0.00755 -0.02302
Ce1 -0.00486 -0.00807 0.01392

F16 moved by 0.01500 0.00000 0.00002; energy -38030.513212
F1 0.00036 0.00228 0.00112
F2 0.00125 0.00156 -0.00298
F3 -0.00101 -0.00263 0.00196
F4 0.00385 -0.00588 0.01425
F5 0.01148 -0.01099 0.00712
F6 0.00060 -0.00169 0.00731
F7 0.02837 -0.00062 0.00157
F8 -0.00229 0.00633 -0.00405
F9 -0.00223 0.00634 -0.00932
F10 -0.00141 0.00116 0.00066
F11 0.00120 -0.00044 0.00046
F12 0.00720 -0.01739 0.00067
F13 0.00047 0.00004 0.00127
F14 0.00114 0.00088 0.00034
F15 0.00207 -0.00548 -0.00585
F16 -0.12524 0.04776 0.00319
F17 -0.00446 -0.00331 0.00183
F18 0.00038 -0.00063 0.00240
F19 -0.00121 -0.00116 -0.00069
F20 -0.00039 -0.00011 0.00173
V1 0.00018 0.00037 -0.00638
V2 -0.00126 -0.00317 0.00142
V3 0.05285 -0.03375 -0.00149
Sb1 0.02914 0.01720 -0.01312
Ce1 -0.00105 0.00341 -0.00345

F16 moved by -0.01500 0.00000 -0.00002; energy -38030.513234
F1 -0.00059 0.00103 0.00001
F2 -0.00184 -0.00128 0.00131
F3 0.00139 0.00229 -0.00095
F4 -0.00335 0.00543 -0.01411
F5 -0.01285 0.01184 -0.00795
F6 -0.00035 0.00145 -0.00775
F7 -0.02779 -0.00123 -0.00178
F8 0.00151 -0.00623 0.00146
F9 0.00130 -0.00620 0.00998
F10 -0.00013 0.00007 -0.00015
F11 -0.00131 0.00068 -0.00014
F12 -0.00667 0.01850 -0.00136
F13 0.00020 -0.00024 -0.00019
F14 -0.00038 0.00017 0.00030
F15 -0.00175 0.00576 0.00553
F16 0.12128 -0.04401 -0.00532
F17 0.00657 0.00475 -0.00260
F18 -0.00006 0.00035 -0.00102
F19 0.00081 0.00069 0.00106
F20 -0.00058 0.00052 -0.00070
V1 0.00048 -0.00145 0.00589
V2 0.00227 -0.00156 -0.00037
V3 -0.04986 0.03029 0.00127
Sb1 -0.02910 -0.01790 0.01330
Ce1 0.00079 -0.00364 0.00425

F16 moved by 0.00556 0.01393 0.00002; energy -38030.513065
F1 -0.00015 -0.00027 -0.00123
F2 0.00102 -0.00262 -0.00566
F3 -0.00002 0.00591 -0.00357
F4 -0.00183 -0.00414 -0.00115
F5 -0.01388 0.01235 -0.00411
F6 -0.00119 0.00076 -0.00794
F7 0.00363 -0.01182 0.00112
F8 0.01174 0.02688 0.00361
F9 0.00470 0.00118 -0.01212
F10 -0.00056 0.00045 -0.00039
F11 -0.00005 -0.00026 0.00052
F12 -0.00934 0.01224 -0.00130
F13 0.00078 0.00055 -0.00086
F14 0.00022 0.00042 -0.00020
F15 -0.00757 0.00769 0.00805
F16 -0.00326 -0.15479 0.07369
F17 0.00283 0.01894 -0.00893
F18 0.00019 0.00097 -0.00227
F19 -0.00090 0.00004 0.00287
F20 -0.00075 0.00074 -0.00065
V1 -0.00001 -0.00384 0.00863
V2 0.00135 0.00480 0.00437
V3 0.01263 0.01702 -0.00239
Sb1 0.00262 0.07792 -0.05030
Ce1 -0.00220 -0.01108 0.00018

F16 moved by -0.00556 -0.01393 -0.00002; energy -38030.513095
F1 -0.00008 0.00356 0.00234
F2 -0.00162 0.00291 0.00392
F3 0.00038 -0.00617 0.00452
F4 0.00231 0.00351 0.00158
F5 0.01225 -0.01128 0.00301
F6 0.00145 -0.00094 0.00731
F7 -0.00416 0.01006 -0.00141
F8 -0.01189 -0.02568 -0.00606
F9 -0.00548 -0.00120 0.01269
F10 -0.00098 0.00077 0.00088
F11 -0.00006 0.00047 -0.00019
F12 0.00961 -0.01125 0.00065
F13 -0.00009 -0.00074 0.00194
F14 0.00055 0.00063 0.00083
F15 0.00807 -0.00740 -0.00839
F16 0.00323 0.14931 -0.07041
F17 -0.00048 -0.01799 0.00837
F18 0.00013 -0.00124 0.00360
F19 0.00047 -0.00053 -0.00245
F20 -0.00022 -0.00032 0.00167
V1 0.00066 0.00270 -0.00896
V2 -0.00033 -0.00945 -0.00322
V3 -0.01252 -0.01725 0.00196
Sb1 -0.00322 -0.07317 0.04532
Ce1 0.00200 0.01074 0.00049

F16 moved by 0.00249 0.00392 0.01426; energy -38030.513529
F1 -0.00023 0.00422 0.00411
F2 -0.00221 0.00104 0.00389
F3 -0.00005 -0.00416 0.00168
F4 0.00729 -0.00901 0.01182
F5 0.00418 -0.00137 -0.00173
F6 0.00347 -0.00449 0.00820
F7 0.01040 -0.00062 -0.00238
F8 0.00154 0.00641 -0.00770
F9 -0.00903 -0.00922 0.01161
F10 -0.00044 0.00042 0.00153
F11 0.00032 0.00029 0.00092
F12 -0.00081 0.00081 -0.00559
F13 0.00034 -0.00050 0.00203
F14 -0.00014 0.00034 0.00160
F15 -0.00816 0.00780 -0.00244
F16 -0.00411 0.03095 -0.09377
F17 0.00020 -0.00317 -0.00047
F18 0.00026 -0.00128 0.00399
F19 -0.00176 0.00218 0.00510
F20 -0.00051 -0.00013 0.00206
V1 0.00037 0.00273 -0.01034
V2 0.00291 -0.00618 -0.00954
V3 -0.00982 0.00793 0.02119
Sb1 0.00665 -0.02431 0.05689
Ce1 -0.00066 -0.00058 -0.00269

F16 moved by -0.00249 -0.00392 -0.01426; energy -38030.513549
F1 -0.00001 -0.00093 -0.00299
F2 0.00156 -0.00080 -0.00557
F3 0.00041 0.00390 -0.00070
F4 -0.00711 0.00877 -0.01187
F5 -0.00585 0.00257 0.00065
F6 -0.00308 0.00413 -0.00864
F7 -0.01081 -0.00111 0.00202
F8 -0.00220 -0.00626 0.00513
F9 0.00845 0.00954 -0.01110
F10 -0.00109 0.00079 -0.00103
F11 -0.00046 -0.00004 -0.00062
F12 0.00136 -0.00005 0.00497
F13 0.00032 0.00029 -0.00097
F14 0.00090 0.00071 -0.00095
F15 0.00868 -0.00759 0.00237
F16 0.00448 -0.03351 0.09311
F17 0.00200 0.00463 -0.00037
F18 0.00006 0.00101 -0.00263
F19 0.00132 -0.00252 -0.00454
F20 -0.00045 0.00054 -0.00106
V1 0.00028 -0.00383 0.00993
V2 -0.00182 0.00153 0.01063
V3 0.00889 -0.00730 -0.02194
Sb1 -0.00629 0.02539 -0.05744
Ce1 0.00043 0.00021 0.00359

F17 moved by 0.01500 0.00000 0.00002; energy -38030.513120
F1 0.00019 0.00052 -0.00247
F2 0.00278 -0.00676 -0.00518
F3 0.00103 -0.00092 0.00032
F4 0.00006 0.00017 -0.00106
F5 0.03535 -0.01190 0.00729
F6 0.00625 0.01011 0.02802
F7 0.00899 0.01388 0.00293
F8 0.00556 0.00662 0.00621
F9 -0.00084 0.00209 0.00007
F10 -0.00249 0.00153 -0.00004
F11 -0.00431 0.00554 -0.00096
F12 0.00250 -0.00130 -0.00102
F13 -0.00671 -0.00532 -0.00413
F14 0.00259 0.00142 -0.00050
F15 0.00173 -0.00233 -0.03157
F16 -0.00564 0.00373 -0.00169
F17 -0.13869 -0.08931 0.05937
F18 -0.00009 -0.00066 0.00014
F19 0.00775 0.00884 -0.00123
F20 0.00785 -0.00679 -0.00394
V1 0.00162 0.00941 -0.00847
V2 -0.00176 -0.00384 0.00917
V3 0.06623 0.05283 -0.02370
Sb1 -0.00463 -0.00666 -0.00128
Ce1 0.01468 0.01917 -0.02630

F17 moved by -0.01500 0.00000 -0.00002; energy -38030.513102
F1 -0.00043 0.00276 0.00357
F2 -0.00336 0.00703 0.00346
F3 -0.00066 0.00066 0.00066
F4 0.00043 -0.00064 0.00145
F5 -0.03632 0.01283 -0.00834
F6 -0.00608 -0.01030 -0.02850
F7 -0.00925 -0.01558 -0.00333
F8 -0.00629 -0.00661 -0.00883
F9 -0.00004 -0.00194 0.00068
F10 0.00091 -0.00038 0.00058
F11 0.00437 -0.00537 0.00127
F12 -0.00201 0.00212 0.00040
F13 0.00758 0.00515 0.00508
F14 -0.00180 -0.00047 0.00114
F15 -0.00150 0.00251 0.03060
F16 0.00540 -0.00425 0.00050
F17 0.13797 0.08715 -0.05963
F18 0.00038 0.00065 0.00133
F19 -0.00826 -0.00939 0.00164
F20 -0.00891 0.00722 0.00495
V1 -0.00082 -0.01059 0.00820
V2 0.00281 -0.00072 -0.00802
V3 -0.06239 -0.04732 0.02129
Sb1 0.00514 0.00625 0.00098
Ce1 -0.01689 -0.02070 0.02884

F17 moved by 0.00556 0.01393 0.00002; energy -38030.512842
F1 0.00005 0.00121 -0.00204
F2 -0.00107 0.00046 0.00129
F3 0.00083 -0.00119 0.00105
F4 -0.00019 0.00134 -0.00089
F5 0.02180 -0.01768 0.00936
F6 0.01312 0.01245 0.03901
F7 0.00931 0.01349 0.00352
F8 0.00759 0.00941 0.00813
F9 -0.00056 0.00294 -0.00050
F10 -0.00229 0.00141 0.00028
F11 -0.00561 0.00938 -0.00324
F12 -0.00311 0.00537 0.00343
F13 -0.00741 -0.00767 -0.00643
F14 0.00238 0.00145 -0.00004
F15 0.00136 -0.00898 -0.03635
F16 -0.00599 0.02155 -0.00983
F17 -0.13511 -0.13599 0.05513
F18 -0.00005 -0.00116 0.00071
F19 0.00837 0.01089 -0.00194
F20 0.01000 -0.00939 -0.00578
V1 0.00171 0.01492 -0.01196
V2 -0.00038 -0.01137 0.00778
V3 0.07631 0.08454 -0.02772
Sb1 -0.00155 -0.01633 -0.00179
Ce1 0.01049 0.01901 -0.02120

F17 moved by -0.00556 -0.01393 -0.00002; energy -38030.512845
F1 -0.00029 0.00204 0.00309
F2 0.00056 -0.00045 -0.00320
F3 -0.00045 0.00094 -0.00009
F4 0.00067 -0.00182 0.00126
F5 -0.02335 0.01843 -0.01033
F6 -0.01254 -0.01249 -0.03889
F7 -0.00973 -0.01504 -0.00404
F8 -0.00838 -0.00940 -0.01076
F9 -0.00031 -0.00279 0.00122
F10 0.00069 -0.00025 0.00026
F11 0.00570 -0.00928 0.00363
F12 0.00364 -0.00453 -0.00405
F13 0.00826 0.00748 0.00736
F14 -0.00154 -0.00048 0.00067
F15 -0.00117 0.00888 0.03498
F16 0.00563 -0.02144 0.00835
F17 0.13134 0.13234 -0.05465
F18 0.00033 0.00114 0.00075
F19 -0.00881 -0.01139 0.00234
F20 -0.01104 0.00982 0.00680
V1 -0.00087 -0.01602 0.01166
V2 0.00137 0.00696 -0.00648
V3 -0.06850 -0.07799 0.02463
Sb1 0.00209 0.01579 0.00156
Ce1 -0.01331 -0.02039 0.02390

F17 moved by 0.00249 0.00392 0.01426; energy -38030.513667
F1 -0.00020 0.00268 0.00239
F2 -0.00304 0.00487 0.00165
F3 0.00003 -0.00008 0.00189
F4 0.00057 -0.00029 0.00146
F5 -0.00214 0.00335 -0.00644
F6 0.01549 0.01749 0.01450
F7 -0.00323 -0.00477 0.00013
F8 0.00116 0.00141 -0.00270
F9 -0.00072 -0.00039 0.00150
F10 -0.00118 0.00116 0.00128
F11 0.00055 -0.00101 -0.00008
F12 -0.00183 0.00273 0.00063
F13 0.00147 0.00112 0.00857
F14 0.00133 0.00138 0.00201
F15 -0.01412 -0.01005 0.01456
F16 0.00007 -0.00366 -0.00096
F17 0.01179 -0.00883 -0.06700
F18 0.00067 -0.00041 0.00548
F19 -0.00268 -0.00311 0.00036
F20 -0.00078 0.00071 0.00180
V1 -0.00314 -0.00297 -0.01464
V2 0.00097 -0.00487 -0.00310
V3 0.01458 0.01508 0.01670
Sb1 0.00080 0.00026 -0.00485
Ce1 -0.01644 -0.01175 0.02483

F17 moved by -0.00249 -0.00392 -0.01426; energy -38030.513668
F1 -0.00004 0.00061 -0.00127
F2 0.00237 -0.00454 -0.00338
F3 0.00033 -0.00016 -0.00092
F4 -0.00008 -0.00020 -0.00109
F5 0.00040 -0.00224 0.00539
F6 -0.01470 -0.01711 -0.01475
F7 0.00273 0.00290 -0.00048
F8 -0.00192 -0.00136 0.00019
F9 -0.00014 0.00051 -0.00076
F10 -0.00038 0.00003 -0.00076
F11 -0.00062 0.00122 0.00038
F12 0.00241 -0.00197 -0.00129
F13 -0.00076 -0.00133 -0.00724
F14 -0.00053 -0.00035 -0.00135
F15 0.01495 0.01077 -0.01491
F16 -0.00020 0.00319 -0.00024
F17 -0.00942 0.01038 0.06605
F18 -0.00035 0.00027 -0.00408
F19 0.00225 0.00262 0.00007
F20 -0.00017 -0.00033 -0.00082
V1 0.00374 0.00176 0.01426
V2 0.00007 0.00023 0.00423
V3 -0.01584 -0.01571 -0.01745
Sb1 -0.00036 -0.00062 0.00464
Ce1 0.01626 0.01151 -0.02445

F18 moved by 0.01500 0.00000 0.00002; energy -38030.513885
F1 0.00044 0.00150 0.00049
F2 0.00094 0.00012 -0.00075
F3 0.01016 0.00008 0.00067
F4 0.00234 -0.00244 0.00118
F5 -0.00057 0.00043 -0.00063
F6 0.00091 -0.00041 0.00166
F7 -0.00018 -0.00080 -0.00012
F8 0.00005 0.00020 -0.00144
F9 0.00253 0.00378 -0.00130
F10 0.00545 -0.01097 0.00738
F11 0.00045 0.00031 0.00034
F12 0.00089 0.00019 0.00033
F13 0.00511 0.00756 0.01031
F14 0.00575 0.01210 -0.00803
F15 0.00064 0.00143 0.00133
F16 0.00015 -0.00026 -0.00053
F17 0.00087 0.00063 0.00022
F18 -0.03525 -0.00119 -0.01571
F19 0.00032 -0.00049 0.00019
F20 0.00238 -0.00653 -0.00909
V1 0.01238 -0.00301 0.01620
V2 -0.00704 -0.00186 0.00022
V3 0.00050 -0.00034 -0.00207
Sb1 -0.00493 0.00034 -0.00066
Ce1 -0.00432 -0.00027 -0.00019

F18 moved by -0.01500 0.00000 -0.00002; energy -38030.513883
F1 -0.00069 0.00174 0.00060
F2 -0.00153 0.00014 -0.00097
F3 -0.00976 -0.00033 0.00039
F4 -0.00182 0.00186 -0.00080
F5 -0.00100 0.00065 -0.00037
F6 -0.00066 0.00013 -0.00197
F7 -0.00027 -0.00099 -0.00015
F8 -0.00072 -0.00004 -0.00099
F9 -0.00343 -0.00380 0.00207
F10 -0.00699 0.01225 -0.00704
F11 -0.00056 -0.00009 0.00000
F12 -0.00033 0.00060 -0.00094
F13 -0.00427 -0.00772 -0.00940
F14 -0.00502 -0.01103 0.00848
F15 -0.00026 -0.00103 -0.00138
F16 -0.00030 -0.00014 -0.00070
F17 0.00132 0.00082 -0.00098
F18 0.03513 0.00172 0.01369
F19 -0.00076 0.00003 0.00024
F20 -0.00355 0.00703 0.00997
V1 -0.01123 0.00113 -0.01283
V2 0.00812 -0.00270 0.00083
V3 -0.00083 0.00058 0.00107
Sb1 0.00533 -0.00064 0.00036
Ce1 0.00406 -0.00010 0.00082

F18 moved by 0.00556 0.01393 0.00002; energy -38030.513798
F1 0.00008 0.00347 0.00169
F2 0.00016 -0.00088 -0.00189
F3 0.00362 -0.00138 0.00045
F4 -0.00142 0.00184 -0.00073
F5 -0.00043 -0.00006 -0.00047
F6 0.00049 0.00185 -0.00553
F7 0.00028 -0.00026 -0.00070
F8 -0.00027 -0.00012 -0.00250
F9 0.00534 0.00634 -0.00276
F10 -0.01053 0.00270 -0.00550
F11 -0.00089 0.00213 -0.00084
F12 0.00015 0.00035 -0.00112
F13 0.00731 0.00196 0.01077
F14 0.01505 0.01270 -0.01316
F15 0.00125 0.00207 0.00185
F16 -0.00046 0.00108 -0.00198
F17 0.00042 -0.00019 -0.00008
F18 -0.01423 -0.04437 0.07110
F19 0.00104 0.00157 -0.00092
F20 -0.00438 -0.00332 0.00405
V1 0.00239 0.02249 -0.06015
V2 -0.00248 -0.00813 0.00346
V3 0.00026 0.00012 0.00120
Sb1 -0.00123 -0.00020 0.00498
Ce1 -0.00151 -0.00170 -0.00122

F18 moved by -0.00556 -0.01393 -0.00002; energy -38030.513791
F1 -0.00033 -0.00022 -0.00061
F2 -0.00075 0.00114 0.00013
F3 -0.00326 0.00116 0.00050
F4 0.00195 -0.00239 0.00111
F5 -0.00115 0.00115 -0.00054
F6 -0.00019 -0.00214 0.00527
F7 -0.00073 -0.00153 0.00044
F8 -0.00041 0.00028 0.00004
F9 -0.00649 -0.00657 0.00363
F10 0.00898 -0.00156 0.00600
F11 0.00078 -0.00190 0.00117
F12 0.00040 0.00046 0.00048
F13 -0.00659 -0.00204 -0.00988
F14 -0.01399 -0.01141 0.01327
F15 -0.00081 -0.00162 -0.00186
F16 0.00030 -0.00148 0.00076
F17 0.00177 0.00165 -0.00070
F18 0.01488 0.04574 -0.07219
F19 -0.00146 -0.00204 0.00133
F20 0.00338 0.00381 -0.00295
V1 -0.00218 -0.02517 0.06247
V2 0.00351 0.00354 -0.00237
V3 -0.00057 0.00011 -0.00220
Sb1 0.00169 -0.00024 -0.00524
Ce1 0.00124 0.00135 0.00190

F18 moved by 0.00249 0.00392 0.01426; energy -38030.511334
F1 -0.00008 -0.00100 -0.00202
F2 -0.00010 -0.00150 -0.00028
F3 0.00191 -0.00161 0.00075
F4 0.00198 -0.00368 0.00009
F5 0.00048 0.00018 0.00355
F6 0.00010 -0.00595 0.03793
F7 -0.00099 -0.00182 0.00269
F8 -0.00018 0.00080 0.00543
F9 -0.00241 -0.00322 0.00060
F10 0.00862 -0.01161 -0.00068
F11 0.00011 -0.00026 0.00130
F12 0.00214 -0.00090 0.00364
F13 0.01781 0.01295 0.01211
F14 -0.00824 -0.00891 -0.00174
F15 0.00319 0.00555 0.00901
F16 0.00143 -0.00344 0.00297
F17 0.00031 0.00067 0.00456
F18 -0.01928 0.06239 -0.40454
F19 -0.00031 -0.00074 0.00147
F20 -0.01644 0.01056 0.01010
V1 0.01564 -0.05523 0.36661
V2 -0.00013 0.00498 0.00102
V3 -0.00250 -0.00403 -0.02759
Sb1 -0.00233 0.01160 -0.01184
Ce1 -0.00072 -0.00571 -0.01515

F18 moved by -0.00249 -0.00392 -0.01426; energy -38030.511181
F1 -0.00016 0.00433 0.00319
F2 -0.00049 0.00183 -0.00141
F3 -0.00146 0.00139 0.00009
F4 -0.00153 0.00322 0.00020
F5 -0.00203 0.00087 -0.00459
F6 0.00012 0.00582 -0.03995
F7 0.00060 0.00010 -0.00301
F8 -0.00054 -0.00068 -0.00799
F9 0.00164 0.00343 0.00002
F10 -0.01034 0.01280 0.00148
F11 -0.00019 0.00047 -0.00095
F12 -0.00153 0.00167 -0.00430
F13 -0.01744 -0.01340 -0.01139
F14 0.00899 0.00976 0.00279
F15 -0.00279 -0.00514 -0.00918
F16 -0.00162 0.00315 -0.00432
F17 0.00184 0.00072 -0.00536
F18 0.01978 -0.07058 0.43594
F19 -0.00016 0.00026 -0.00103
F20 0.01574 -0.01046 -0.00924
V1 -0.01501 0.06246 -0.39606
V2 0.00124 -0.00964 -0.00010
V3 0.00219 0.00430 0.02717
Sb1 0.00269 -0.01206 0.01209
Ce1 0.00047 0.00546 0.01588

F19 moved by 0.01500 0.00000 0.00002; energy -38030.513103
F1 0.00467 -0.00334 -0.01573
F2 0.00169 0.01896 0.00561
F3 -0.00025 0.00031 -0.00071
F4 -0.00046 -0.00062 -0.00047
F5 -0.00445 0.00404 -0.00299
F6 0.00142 -0.00196 0.00347
F7 0.00088 -0.00012 0.00003
F8 -0.00102 -0.00072 -0.01035
F9 0.00019 -0.00072 -0.00108
F10 -0.00913 0.00123 0.00207
F11 0.03322 -0.00931 0.00478
F12 -0.00046 -0.00020 0.00141
F13 0.00681 0.00422 0.00596
F14 0.01955 0.01626 -0.00777
F15 0.00020 -0.00020 -0.00285
F16 -0.00112 -0.00046 -0.00196
F17 0.00923 0.00678 -0.00606
F18 0.00068 0.00113 0.00023
F19 -0.13848 -0.07253 0.06697
F20 -0.00573 0.00546 0.00431
V1 -0.00512 -0.01293 -0.00736
V2 0.08213 0.03887 -0.04490
V3 -0.00171 -0.00349 0.00287
Sb1 0.00524 0.00192 0.00756
Ce1 0.00201 0.00746 -0.00305

F19 moved by -0.01500 0.00000 -0.00002; energy -38030.513082
F1 -0.00479 0.00683 0.01713
F2 -0.00220 -0.01883 -0.00742
F3 0.00061 -0.00055 0.00169
F4 0.00095 0.00013 0.00086
F5 0.00282 -0.00308 0.00196
F6 -0.00115 0.00164 -0.00422
F7 -0.00132 -0.00164 -0.00032
F8 0.00031 0.00082 0.00769
F9 -0.00107 0.00086 0.00183
F10 0.00760 0.00008 -0.00166
F11 -0.03359 0.00942 -0.00438
F12 0.00102 0.00101 -0.00201
F13 -0.00585 -0.00437 -0.00486
F14 -0.01895 -0.01552 0.00860
F15 0.00016 0.00057 0.00274
F16 0.00092 0.00015 0.00075
F17 -0.00692 -0.00529 0.00516
F18 -0.00039 -0.00108 0.00125
F19 0.14340 0.07581 -0.07105
F20 0.00479 -0.00521 -0.00338
V1 0.00588 0.01168 0.00704
V2 -0.08701 -0.04841 0.05051
V3 0.00141 0.00370 -0.00368
Sb1 -0.00468 -0.00234 -0.00789
Ce1 -0.00195 -0.00631 0.00363

F19 moved by 0.00556 0.01393 0.00002; energy -38030.512964
F1 0.00067 -0.00889 -0.00986
F2 0.00704 0.02582 0.00519
F3 0.00001 0.00068 -0.00123
F4 -0.00032 -0.00100 -0.00048
F5 -0.00606 0.00719 -0.00479
F6 -0.00097 0.00374 0.00306
F7 0.00094 0.00061 0.00036
F8 -0.00120 -0.00251 -0.01072
F9 0.00011 -0.00089 -0.00091
F10 -0.00927 0.01307 -0.00885
F11 0.02090 -0.01622 0.00781
F12 -0.00045 -0.00113 -0.00209
F13 0.00898 0.00733 0.00820
F14 0.02222 0.01562 -0.00611
F15 0.00005 0.00004 -0.00341
F16 -0.00135 0.00039 0.00115
F17 0.01274 0.01079 -0.00897
F18 0.00011 0.00234 -0.00041
F19 -0.11930 -0.12171 0.06936
F20 -0.00901 0.01484 0.00853
V1 0.00177 -0.02660 -0.00537
V2 0.05881 0.06171 -0.04564
V3 -0.00023 -0.01053 0.00159
Sb1 0.00341 0.00499 0.00738
Ce1 0.01039 0.02039 -0.00382

F19 moved by -0.00556 -0.01393 -0.00002; energy -38030.512960
F1 -0.00076 0.01239 0.01092
F2 -0.00784 -0.02609 -0.00703
F3 0.00035 -0.00094 0.00221
F4 0.00080 0.00051 0.00087
F5 0.00437 -0.00612 0.00369
F6 0.00124 -0.00397 -0.00384
F7 -0.00135 -0.00231 -0.00064
F8 0.00047 0.00252 0.00806
F9 -0.00099 0.00101 0.00165
F10 0.00774 -0.01189 0.00954
F11 -0.02066 0.01639 -0.00750
F12 0.00101 0.00191 0.00155
F13 -0.00795 -0.00742 -0.00700
F14 -0.02157 -0.01471 0.00682
F15 0.00031 0.00034 0.00326
F16 0.00114 -0.00068 -0.00238
F17 -0.01027 -0.00916 0.00793
F18 0.00019 -0.00228 0.00192
F19 0.12318 0.12231 -0.07348
F20 0.00789 -0.01426 -0.00741
V1 -0.00099 0.02508 0.00503
V2 -0.06471 -0.07025 0.05186
V3 -0.00007 0.01050 -0.00236
Sb1 -0.00285 -0.00536 -0.00774
Ce1 -0.00869 -0.01746 0.00403

F19 moved by 0.00249 0.00392 0.01426; energy -38030.513733
F1 -0.01261 -0.00181 0.01222
F2 0.00300 0.00276 -0.00512
F3 0.00002 -0.00076 0.00226
F4 0.00090 0.00066 0.00233
F5 -0.00167 0.00048 -0.00129
F6 -0.00052 0.00150 -0.00403
F7 0.00028 0.00023 -0.00007
F8 -0.00278 -0.00196 0.00321
F9 -0.00096 0.00046 0.00199
F10 -0.00052 -0.00875 0.00444
F11 0.00371 0.00108 -0.00550
F12 0.00172 -0.00029 0.00692
F13 -0.00050 -0.00047 -0.00065
F14 -0.00353 -0.00068 -0.00026
F15 0.00011 0.00068 0.00133
F16 -0.00131 0.00293 0.00382
F17 0.00347 0.00232 -0.00231
F18 0.00015 -0.00044 0.00191
F19 0.02291 0.00800 -0.06430
F20 -0.00108 0.00435 0.00070
V1 0.00068 0.00121 0.00261
V2 -0.02083 -0.01709 0.04607
V3 0.00080 -0.00432 -0.00089
Sb1 0.00109 -0.00130 -0.01365
Ce1 0.00749 0.01129 0.00823

F19 moved by -0.00249 -0.00392 -0.01426; energy -38030.513724
F1 0.01199 0.00498 -0.01073
F2 -0.00364 -0.00254 0.00340
F3 0.00036 0.00054 -0.00132
F4 -0.00042 -0.00116 -0.00199
F5 0.00008 0.00059 0.00029
F6 0.00079 -0.00175 0.00343
F7 -0.00072 -0.00203 -0.00021
F8 0.00218 0.00217 -0.00582
F9 0.00011 -0.00033 -0.00128
F10 -0.00107 0.00978 -0.00386
F11 -0.00376 -0.00085 0.00583
F12 -0.00126 0.00115 -0.00779
F13 0.00121 0.00027 0.00168
F14 0.00444 0.00183 0.00084
F15 0.00027 -0.00033 -0.00144
F16 0.00119 -0.00343 -0.00526
F17 -0.00132 -0.00092 0.00156
F18 0.00016 0.00031 -0.00056
F19 -0.02307 -0.00815 0.06569
F20 0.00005 -0.00383 0.00030
V1 -0.00004 -0.00248 -0.00296
V2 0.02219 0.01254 -0.04581
V3 -0.00113 0.00467 0.00001
Sb1 -0.00068 0.00085 0.01362
Ce1 -0.00791 -0.01183 -0.00765

F20 moved by 0.01500 0.00000 0.00002; energy -38030.513102
F1 0.00078 0.00219 0.00249
F2 0.00355 0.00987 0.00015
F3 0.00082 0.00111 0.00060
F4 -0.00013 -0.00035 0.00169
F5 -0.00588 0.00390 -0.00405
F6 0.00555 -0.01160 0.02052
F7 -0.00117 -0.00130 0.00039
F8 -0.00283 -0.00348 -0.00833
F9 0.00069 0.00007 -0.00062
F10 0.01902 -0.01870 0.00441
F11 0.00742 -0.00714 0.00465
F12 -0.00031 0.00039 -0.00103
F13 0.03593 0.00827 0.00816
F14 -0.01084 -0.00155 0.00252
F15 -0.00002 -0.00020 -0.00233
F16 0.00006 -0.00057 -0.00056
F17 0.00964 0.00882 -0.00451
F18 0.00320 -0.00532 -0.01502
F19 -0.00526 -0.00704 0.00232
F20 -0.13859 0.08497 0.05456
V1 0.07310 -0.04659 -0.03092
V2 -0.00430 0.00187 -0.01655
V3 0.00057 -0.00536 -0.00434
Sb1 0.00111 0.00048 0.00284
Ce1 0.00790 -0.01265 -0.01706

F20 moved by -0.01500 0.00000 -0.00002; energy -38030.513090
F1 -0.00101 0.00115 -0.00132
F2 -0.00408 -0.00965 -0.00188
F3 -0.00048 -0.00134 0.00037
F4 0.00058 -0.00014 -0.00136
F5 0.00473 -0.00332 0.00341
F6 -0.00515 0.01144 -0.02158
F7 0.00076 -0.00050 -0.00066
F8 0.00222 0.00346 0.00553
F9 -0.00157 0.00004 0.00135
F10 -0.02073 0.02004 -0.00388
F11 -0.00696 0.00697 -0.00402
F12 0.00086 0.00041 0.00036
F13 -0.03523 -0.00832 -0.00662
F14 0.01181 0.00238 -0.00188
F15 0.00042 0.00058 0.00228
F16 -0.00020 0.00016 -0.00070
F17 -0.00735 -0.00731 0.00360
F18 -0.00281 0.00536 0.01685
F19 0.00489 0.00669 -0.00191
F20 0.14222 -0.08991 -0.05464
V1 -0.07750 0.05076 0.03297
V2 0.00525 -0.00648 0.01755
V3 -0.00112 0.00581 0.00342
Sb1 -0.00050 -0.00082 -0.00294
Ce1 -0.00905 0.01262 0.01567

F20 moved by 0.00556 0.01393 0.00002; energy -38030.513629
F1 0.00146 0.00805 0.00192
F2 0.00388 0.00843 -0.00323
F3 0.00032 -0.00135 0.00209
F4 -0.00041 -0.00049 -0.00181
F5 0.00065 -0.00203 0.00127
F6 -0.00723 0.00614 -0.01144
F7 0.00020 -0.00063 -0.00054
F8 0.00027 0.00093 0.00060
F9 -0.00077 -0.00025 0.00044
F10 -0.01162 0.00597 -0.00155
F11 -0.00173 0.00360 -0.00121
F12 0.00028 0.00030 0.00022
F13 0.00559 -0.01177 -0.00274
F14 0.00147 0.01628 0.00152
F15 0.00028 0.00046 0.00123
F16 -0.00033 0.00034 -0.00107
F17 -0.00233 -0.00336 0.00171
F18 -0.00502 -0.00317 0.00645
F19 0.00280 0.00965 0.00068
F20 0.02953 -0.08629 -0.01427
V1 -0.01795 0.06395 0.01938
V2 -0.00500 -0.02311 0.00369
V3 -0.00017 0.00332 0.00146
Sb1 0.00109 0.00181 -0.00133
Ce1 0.00473 0.00330 -0.00351

F20 moved by -0.00556 -0.01393 -0.00002; energy -38030.513629
F1 -0.00174 -0.00489 -0.00080
F2 -0.00434 -0.00804 0.00135
F3 0.00005 0.00112 -0.00114
F4 0.00091 0.00001 0.00219
F5 -0.00223 0.00310 -0.00226
F6 0.00738 -0.00640 0.01064
F7 -0.00065 -0.00116 0.00025
F8 -0.00094 -0.00076 -0.00309
F9 -0.00009 0.00039 0.00029
F10 0.01012 -0.00487 0.00205
F11 0.00156 -0.00333 0.00150
F12 0.00028 0.00050 -0.00089
F13 -0.00496 0.01163 0.00381
F14 -0.00081 -0.01473 -0.00068
F15 0.00010 -0.00012 -0.00134
F16 0.00017 -0.00070 -0.00021
F17 0.00452 0.00480 -0.00250
F18 0.00534 0.00293 -0.00501
F19 -0.00319 -0.01029 -0.00036
F20 -0.02890 0.08602 0.01458
V1 0.01752 -0.06486 -0.01930
V2 0.00603 0.01857 -0.00255
V3 -0.00015 -0.00301 -0.00228
Sb1 -0.00066 -0.00227 0.00119
Ce1 -0.00532 -0.00359 0.00456

F20 moved by 0.00249 0.00392 0.01426; energy -38030.513590
F1 -0.00025 0.00196 -0.00178
F2 -0.00140 -0.00393 -0.00403
F3 0.00116 -0.00091 0.00454
F4 0.00127 -0.00148 0.00380
F5 0.00244 -0.00379 0.00845
F6 0.00646 -0.00875 -0.00529
F7 -0.00037 -0.00181 0.00015
F8 0.00172 0.00231 0.00424
F9 -0.00048 -0.00048 0.00177
F10 -0.01522 0.01127 -0.00311
F11 -0.00528 0.00646 -0.00379
F12 0.00009 0.00094 0.00198
F13 -0.00332 -0.00874 -0.00868
F14 0.00334 0.01295 -0.00233
F15 0.00077 0.00087 0.00374
F16 0.00101 -0.00172 0.00107
F17 -0.00355 -0.00461 0.00324
F18 -0.01032 0.00597 0.01074
F19 0.00400 0.00878 -0.00176
F20 0.05089 -0.05416 -0.07263
V1 -0.01092 0.02909 0.03908
V2 -0.00050 -0.01171 0.01731
V3 -0.00329 0.00763 -0.00751
Sb1 -0.00306 0.00132 -0.01293
Ce1 -0.01522 0.01261 0.02369

F20 moved by -0.00249 -0.00392 -0.01426; energy -38030.513572
F1 0.00002 0.00134 0.00291
F2 0.00080 0.00409 0.00230
F3 -0.00077 0.00069 -0.00355
F4 -0.00079 0.00094 -0.00340
F5 -0.00403 0.00492 -0.00973
F6 -0.00621 0.00857 0.00481
F7 -0.00006 0.00004 -0.00042
F8 -0.00244 -0.00221 -0.00677
F9 -0.00038 0.00061 -0.00105
F10 0.01373 -0.01018 0.00364
F11 0.00526 -0.00635 0.00418
F12 0.00047 -0.00014 -0.00266
F13 0.00416 0.00860 0.00982
F14 -0.00267 -0.01178 0.00296
F15 -0.00039 -0.00050 -0.00384
F16 -0.00118 0.00135 -0.00234
F17 0.00573 0.00605 -0.00405
F18 0.01038 -0.00599 -0.00904
F19 -0.00452 -0.00945 0.00224
F20 -0.05215 0.05433 0.07455
V1 0.01095 -0.02977 -0.03992
V2 0.00152 0.00723 -0.01631
V3 0.00303 -0.00746 0.00659
Sb1 0.00350 -0.00171 0.01282
Ce1 0.01604 -0.01314 -0.02375

V1 moved by 0.01500 0.00000 0.00002; energy -38030.511046
F1 -0.00954 0.00154 0.00019
F2 -0.01596 -0.00002 -0.00095
F3 -0.00576 -0.00062 0.00106
F4 -0.00190 0.00059 -0.00257
F5 -0.00107 0.00053 0.00237
F6 0.01633 -0.00119 -0.00098
F7 -0.00017 -0.00133 -0.00053
F8 -0.00028 0.00019 -0.00106
F9 -0.00208 -0.00056 0.00350
F10 0.05559 -0.03467 -0.01843
F11 -0.00501 -0.00353 -0.00036
F12 -0.00021 0.00037 -0.00032
F13 0.07828 0.05005 0.00539
F14 0.05917 0.04074 0.01894
F15 0.00022 -0.00122 -0.00403
F16 -0.00025 -0.00046 -0.00050
F17 0.00234 0.00165 -0.00450
F18 0.01176 -0.00200 0.01397
F19 -0.00564 0.00349 0.00051
F20 0.07758 -0.05205 -0.01196
V1 -0.41377 -0.00193 -0.00703
V2 0.09939 -0.00190 0.00108
V3 -0.00577 0.00192 0.00436
Sb1 0.00962 0.00001 -0.00115
Ce1 0.05713 0.00049 0.00300

V1 moved by -0.01500 0.00000 -0.00002; energy -38030.511031
F1 0.00930 0.00182 0.00096
F2 0.01538 -0.00006 -0.00072
F3 0.00613 0.00050 -0.00034
F4 0.00242 -0.00109 0.00292
F5 -0.00049 0.00052 -0.00339
F6 -0.01608 0.00036 0.00223
F7 -0.00024 -0.00042 0.00024
F8 -0.00043 -0.00005 -0.00149
F9 0.00115 0.00069 -0.00278
F10 -0.06280 0.04156 0.01967
F11 0.00489 0.00376 0.00069
F12 0.00080 0.00044 -0.00037
F13 -0.08317 -0.05677 -0.00658
F14 -0.05287 -0.03405 -0.01768
F15 0.00016 0.00158 0.00388
F16 0.00007 0.00010 -0.00077
F17 -0.00017 -0.00023 0.00371
F18 -0.01185 0.00279 -0.01675
F19 0.00527 -0.00395 -0.00010
F20 -0.07327 0.04638 0.01033
V1 0.41536 0.00154 0.01240
V2 -0.09837 -0.00201 0.00025
V3 0.00544 -0.00168 -0.00501
Sb1 -0.00916 -0.00057 0.00118
Ce1 -0.05749 -0.00106 -0.00250

V1 moved by 0.00556 0.01393 0.00002; energy -38030.510841
F1 -0.00361 -0.01654 -0.00548
F2 -0.00611 0.01552 0.01019
F3 -0.00211 0.00480 0.00181
F4 0.00076 -0.00290 0.00285
F5 -0.00725 0.00863 -0.00598
F6 0.00465 0.02667 -0.01704
F7 -0.00161 -0.00211 0.00189
F8 -0.00189 -0.00262 -0.00359
F9 -0.00318 -0.00247 0.00574
F10 -0.01746 0.05778 0.01223
F11 0.00982 -0.02310 0.00953
F12 0.00024 -0.00014 0.00121
F13 0.07475 0.10080 0.01126
F14 0.06245 0.08935 0.02708
F15 0.00038 -0.00050 -0.00647
F16 0.00070 -0.00389 0.00346
F17 0.01082 0.01274 -0.00908
F18 0.00296 0.02439 -0.05872
F19 -0.01371 -0.02014 0.01000
F20 -0.01676 0.06391 0.01007
V1 -0.15479 -0.41247 0.01745
V2 0.03861 0.05818 -0.04404
V3 -0.00315 -0.01289 -0.00676
Sb1 0.00561 0.00405 -0.01577
Ce1 0.01988 0.03302 0.04815

V1 moved by -0.00556 -0.01393 -0.00002; energy -38030.510851
F1 0.00330 0.02011 0.00672
F2 0.00547 -0.01540 -0.01187
F3 0.00250 -0.00504 -0.00088
F4 -0.00025 0.00235 -0.00249
F5 0.00591 -0.00776 0.00507
F6 -0.00463 -0.02767 0.01710
F7 0.00120 0.00037 -0.00215
F8 0.00123 0.00268 0.00103
F9 0.00231 0.00253 -0.00507
F10 0.01411 -0.05592 -0.01164
F11 -0.00990 0.02321 -0.00903
F12 0.00032 0.00093 -0.00184
F13 -0.08462 -0.11047 -0.01406
F14 -0.05215 -0.07983 -0.02511
F15 0.00000 0.00086 0.00631
F16 -0.00085 0.00351 -0.00471
F17 -0.00869 -0.01140 0.00831
F18 -0.00214 -0.02301 0.05711
F19 0.01329 0.01970 -0.00958
F20 0.01762 -0.06453 -0.00967
V1 0.15650 0.41158 -0.01237
V2 -0.03676 -0.06283 0.04515
V3 0.00278 0.01315 0.00607
Sb1 -0.00525 -0.00431 0.01560
Ce1 -0.02130 -0.03270 -0.04802

V1 moved by 0.00249 0.00392 0.01426; energy -38030.509426
F1 -0.00143 -0.00050 0.00736
F2 -0.00319 0.01980 0.01391
F3 -0.00041 0.00717 -0.00682
F4 -0.00286 0.00435 -0.00311
F5 0.00116 -0.00221 -0.01078
F6 0.00480 -0.01891 0.05365
F7 0.00547 0.00506 -0.00917
F8 -0.00289 -0.00254 -0.01538
F9 0.00283 0.00592 -0.00356
F10 0.00663 0.01183 0.03039
F11 0.00917 -0.00979 0.00776
F12 -0.00035 0.00154 -0.00855
F13 0.05299 0.06049 0.03734
F14 0.01180 0.02471 0.03507
F15 -0.00514 -0.00982 -0.02702
F16 -0.00568 0.01009 -0.01170
F17 -0.00393 -0.00472 -0.01370
F18 0.01482 -0.06636 0.39783
F19 -0.01112 -0.00813 0.00758
F20 -0.03048 0.04683 0.03908
V1 -0.07708 -0.09305 -0.62590
V2 0.01625 0.00655 -0.06061
V3 0.00337 0.00786 0.10192
Sb1 0.00544 -0.02589 0.03927
Ce1 0.00983 0.02981 0.02511

V1 moved by -0.00249 -0.00392 -0.01426; energy -38030.509524
F1 0.00118 0.00392 -0.00617
F2 0.00264 -0.01977 -0.01588
F3 0.00076 -0.00735 0.00779
F4 0.00332 -0.00479 0.00351
F5 -0.00279 0.00326 0.00975
F6 -0.00448 0.02202 -0.06419
F7 -0.00589 -0.00682 0.00884
F8 0.00223 0.00268 0.01278
F9 -0.00365 -0.00574 0.00431
F10 -0.00757 -0.01111 -0.03004
F11 -0.00937 0.01011 -0.00755
F12 0.00086 -0.00069 0.00786
F13 -0.05515 -0.06346 -0.03566
F14 -0.01007 -0.02275 -0.03489
F15 0.00540 0.00998 0.02658
F16 0.00551 -0.01046 0.01043
F17 0.00623 0.00621 0.01290
F18 -0.01438 0.05793 -0.36684
F19 0.01085 0.00779 -0.00733
F20 0.03041 -0.04687 -0.03720
V1 0.07815 0.09962 0.60470
V2 -0.01520 -0.01147 0.06226
V3 -0.00359 -0.00726 -0.10268
Sb1 -0.00497 0.02528 -0.03942
Ce1 -0.01044 -0.03016 -0.02389

V2 moved by 0.01500 0.00000 0.00002; energy -38030.511533
F1 0.00824 -0.00016 -0.00148
F2 0.01151 0.00037 -0.00139
F3 0.00117 0.00003 0.00035
F4 -0.00057 -0.00127 -0.00069
F5 -0.00087 -0.00084 -0.00059
F6 -0.01002 0.00039 0.00031
F7 -0.00337 -0.00482 -0.00199
F8 -0.00286 -0.00072 0.00033
F9 -0.00187 0.00084 0.00162
F10 0.01672 0.00979 0.01991
F11 0.07996 -0.03258 0.04505
F12 0.00282 -0.00047 0.00035
F13 -0.00460 0.00376 -0.00026
F14 0.02089 -0.00755 -0.01995
F15 -0.00012 0.00044 0.00137
F16 -0.00183 0.00143 0.00170
F17 -0.00108 0.00081 0.00042
F18 -0.00741 -0.00029 0.00138
F19 0.08758 0.03513 -0.04862
F20 -0.00503 -0.00389 0.00140
V1 0.09920 0.00009 -0.00114
V2 -0.34928 -0.00529 0.00886
V3 0.00706 0.00220 -0.00196
Sb1 0.00232 0.00138 -0.00532
Ce1 0.05145 0.00129 0.00030

V2 moved by -0.01500 0.00000 -0.00002; energy -38030.511517
F1 -0.00850 0.00101 -0.00126
F2 -0.01216 0.00265 0.00124
F3 -0.00080 -0.00021 0.00057
F4 0.00107 0.00078 0.00107
F5 -0.00071 0.00182 -0.00042
F6 0.01029 -0.00042 -0.00092
F7 0.00289 0.00305 0.00172
F8 0.00223 0.00086 -0.00292
F9 0.00099 -0.00069 -0.00088
F10 -0.01391 -0.01109 -0.01697
F11 -0.08572 0.03801 -0.04951
F12 -0.00226 0.00128 -0.00101
F13 0.00546 -0.00390 0.00139
F14 -0.02497 0.00575 0.02331
F15 0.00049 -0.00009 -0.00154
F16 0.00169 -0.00179 -0.00296
F17 0.00340 0.00073 -0.00128
F18 0.00775 0.00021 0.00013
F19 -0.08167 -0.03034 0.04407
F20 0.00420 0.00426 -0.00043
V1 -0.09857 -0.00197 0.00111
V2 0.35044 -0.00481 -0.00114
V3 -0.00739 -0.00199 0.00106
Sb1 -0.00187 -0.00186 0.00518
Ce1 -0.05237 -0.00118 0.00037

V2 moved by 0.00556 0.01393 0.00002; energy -38030.509982
F1 0.00143 0.15282 0.17009
F2 0.00369 0.15732 0.09292
F3 0.00036 -0.00722 0.00666
F4 -0.00283 -0.00425 -0.00376
F5 -0.00011 -0.00689 -0.00075
F6 -0.00310 -0.00250 -0.00888
F7 -0.00310 0.00025 -0.00391
F8 -0.00065 -0.00128 0.00331
F9 0.00148 -0.00295 -0.00267
F10 -0.00278 0.02920 -0.00597
F11 -0.01111 0.04010 -0.02062
F12 -0.00013 -0.00036 0.00403
F13 -0.00596 -0.02079 -0.00361
F14 0.01895 0.02431 -0.02173
F15 0.00018 0.00027 -0.00269
F16 -0.00147 0.00782 -0.00543
F17 -0.00121 -0.00783 0.00002
F18 -0.00226 -0.00609 0.00972
F19 0.07534 0.06362 -0.05496
F20 0.00169 -0.02374 -0.00296
V1 0.03674 0.06040 -0.00824
V2 -0.13097 -0.54297 -0.14627
V3 0.00453 0.00269 0.01808
Sb1 0.00234 0.00641 -0.00391
Ce1 0.01895 0.08171 -0.00850

V2 moved by -0.00556 -0.01393 -0.00002; energy -38030.510025
F1 -0.00295 -0.14478 -0.15939
F2 -0.00273 -0.16785 -0.10391
F3 -0.00001 0.00704 -0.00577
F4 0.00331 0.00377 0.00411
F5 -0.00144 0.00791 -0.00020
F6 0.00347 0.00222 0.00812
F7 0.00267 -0.00208 0.00364
F8 -0.00007 0.00139 -0.00583
F9 -0.00234 0.00309 0.00339
F10 0.00113 -0.02784 0.00612
F11 0.01107 -0.04031 0.02097
F12 0.00068 0.00119 -0.00468
F13 0.00668 0.02054 0.00463
F14 -0.02198 -0.02536 0.02481
F15 0.00020 0.00008 0.00262
F16 0.00131 -0.00822 0.00419
F17 0.00331 0.00918 -0.00078
F18 0.00261 0.00598 -0.00823
F19 -0.06868 -0.06034 0.04994
F20 -0.00255 0.02404 0.00391
V1 -0.03675 -0.06129 0.00828
V2 0.12861 0.54301 0.15038
V3 -0.00487 -0.00230 -0.01905
Sb1 -0.00187 -0.00690 0.00377
Ce1 -0.01883 -0.08208 0.00894

V2 moved by 0.00249 0.00392 0.01426; energy -38030.509443
F1 -0.00006 0.23847 0.30652
F2 0.00047 0.12027 0.10129
F3 0.00092 0.00162 -0.00555
F4 -0.00433 -0.00561 -0.00994
F5 -0.00668 -0.00025 -0.00676
F6 -0.00063 -0.00517 0.02259
F7 -0.01022 -0.00918 -0.00673
F8 -0.00323 -0.00249 -0.01200
F9 0.00310 -0.00280 -0.00873
F10 0.00852 0.00920 0.04324
F11 0.04610 -0.02447 0.06127
F12 0.00394 -0.00053 -0.01148
F13 0.01384 0.00402 0.01563
F14 -0.00443 0.00497 0.03553
F15 -0.00052 -0.00443 -0.02063
F16 0.00025 0.00573 -0.01305
F17 0.00855 0.00240 -0.00648
F18 -0.00127 0.00122 0.00308
F19 -0.02035 -0.01251 0.04561
F20 -0.01634 0.00283 0.01659
V1 0.01731 -0.02904 -0.05157
V2 -0.05131 -0.31367 -0.56784
V3 0.00868 0.01188 0.03495
Sb1 -0.00084 0.00157 0.04658
Ce1 0.00851 0.00604 -0.01215

V2 moved by -0.00249 -0.00392 -0.01426; energy -38030.509533
F1 -0.00146 -0.21455 -0.28375
F2 -0.00048 -0.13239 -0.10898
F3 -0.00055 -0.00186 0.00651
F4 0.00469 0.00498 0.01020
F5 0.00496 0.00144 0.00560
F6 0.00092 0.00497 -0.02331
F7 0.00992 0.00752 0.00646
F8 0.00251 0.00259 0.00937
F9 -0.00389 0.00283 0.00938
F10 -0.00903 -0.00865 -0.04238
F11 -0.04799 0.02689 -0.06115
F12 -0.00343 0.00128 0.01084
F13 -0.01320 -0.00428 -0.01454
F14 0.00547 -0.00369 -0.03531
F15 0.00093 0.00480 0.02034
F16 -0.00048 -0.00608 0.01178
F17 -0.00621 -0.00085 0.00556
F18 0.00159 -0.00151 -0.00152
F19 0.01949 0.01214 -0.04434
F20 0.01539 -0.00250 -0.01558
V1 -0.01648 0.02813 0.05105
V2 0.05382 0.29900 0.55256
V3 -0.00907 -0.01191 -0.03546
Sb1 0.00138 -0.00176 -0.04659
Ce1 -0.00881 -0.00647 0.01323

V3 moved by 0.01500 0.00000 0.00002; energy -38030.510460
F1 -0.00055 0.00070 -0.00100
F2 -0.00745 -0.00132 -0.00404
F3 0.00091 0.00179 0.00079
F4 -0.00560 0.00098 -0.00438
F5 0.09814 -0.07200 0.00461
F6 0.01781 -0.00120 -0.00918
F7 0.17692 0.17310 0.00049
F8 0.00387 0.00728 0.00337
F9 0.00710 0.00220 -0.00328
F10 -0.00192 0.00102 -0.00130
F11 -0.00208 -0.00235 -0.00298
F12 -0.00405 0.00699 0.00213
F13 0.00005 -0.00037 0.00240
F14 0.00199 0.00140 -0.00061
F15 0.03453 0.00967 0.03419
F16 0.04929 -0.00539 -0.01765
F17 0.06311 0.05032 -0.00880
F18 0.00082 0.00008 -0.00198
F19 -0.00172 0.00033 0.00130
F20 0.00061 -0.00025 -0.00291
V1 -0.00525 -0.00150 0.00482
V2 0.00768 0.00001 0.00833
V3 -0.49243 -0.12051 -0.03180
Sb1 0.00100 -0.05161 0.02511
Ce1 0.05721 0.00072 0.00234

V3 moved by -0.01500 0.00000 -0.00002; energy -38030.510490
F1 0.00033 0.00253 0.00202
F2 0.00690 0.00132 0.00203
F3 -0.00052 -0.00211 0.00021
F4 0.00603 -0.00155 0.00478
F5 -0.09335 0.06514 -0.00282
F6 -0.01733 0.00066 0.00800
F7 -0.17110 -0.16321 -0.00109
F8 -0.00446 -0.00716 -0.00591
F9 -0.00800 -0.00202 0.00405
F10 0.00028 0.00020 0.00179
F11 0.00216 0.00245 0.00336
F12 0.00457 -0.00619 -0.00272
F13 0.00084 0.00017 -0.00127
F14 -0.00111 -0.00037 0.00121
F15 -0.03305 -0.00879 -0.03256
F16 -0.05346 0.00856 0.01611
F17 -0.06551 -0.05407 0.01029
F18 -0.00051 -0.00019 0.00344
F19 0.00136 -0.00076 -0.00097
F20 -0.00137 0.00051 0.00386
V1 0.00596 0.00039 -0.00533
V2 -0.00674 -0.00438 -0.00680
V3 0.48704 0.11827 0.02547
Sb1 -0.00044 0.05170 -0.02574
Ce1 -0.05853 -0.00103 -0.00143

V3 moved by 0.00556 0.01393 0.00002; energy -38030.509370
F1 -0.00026 0.00202 -0.00010
F2 -0.00430 0.00648 -0.00483
F3 0.00187 -0.00905 0.00156
F4 -0.00095 -0.00423 0.00447
F5 -0.03065 0.05406 -0.01427
F6 0.00660 0.02206 -0.01304
F7 0.23267 0.28057 -0.00121
F8 -0.00009 -0.01870 -0.00747
F9 0.00491 -0.00557 0.00868
F10 -0.00262 0.00187 -0.00187
F11 0.00175 -0.01088 -0.00386
F12 0.00244 -0.01425 -0.00249
F13 0.00521 0.00481 0.00778
F14 0.00193 0.00164 -0.00249
F15 0.02572 0.06867 0.11108
F16 -0.01120 0.02621 -0.00217
F17 0.06678 0.07899 -0.01217
F18 -0.00003 0.00024 -0.00423
F19 -0.00410 -0.00920 -0.00068
F20 -0.00537 0.00526 0.00611
V1 -0.00003 -0.01455 0.01240
V2 0.00519 0.00021 0.01444
V3 -0.29883 -0.57009 -0.03895
Sb1 -0.01864 0.05945 -0.02177
Ce1 0.02201 0.04405 -0.03497

V3 moved by -0.00556 -0.01393 -0.00002; energy -38030.509457
F1 0.00002 0.00125 0.00114
F2 0.00368 -0.00627 0.00294
F3 -0.00150 0.00870 -0.00051
F4 0.00137 0.00377 -0.00406
F5 0.02989 -0.05322 0.01398
F6 -0.00634 -0.02236 0.01212
F7 -0.21206 -0.26112 0.00056
F8 -0.00047 0.01870 0.00499
F9 -0.00563 0.00570 -0.00782
F10 0.00096 -0.00066 0.00241
F11 -0.00188 0.01104 0.00403
F12 -0.00209 0.01517 0.00197
F13 -0.00449 -0.00508 -0.00676
F14 -0.00106 -0.00062 0.00311
F15 -0.02482 -0.06707 -0.11434
F16 0.01015 -0.02663 0.00102
F17 -0.07403 -0.08517 0.01562
F18 0.00033 -0.00033 0.00583
F19 0.00361 0.00869 0.00107
F20 0.00441 -0.00493 -0.00508
V1 0.00080 0.01353 -0.01316
V2 -0.00403 -0.00488 -0.01292
V3 0.28690 0.55569 0.03690
Sb1 0.01892 -0.06003 0.02117
Ce1 -0.02266 -0.04380 0.03578

V3 moved by 0.00249 0.00392 0.01426; energy -38030.510226
F1 0.00055 -0.00533 -0.01218
F2 -0.00158 -0.00891 -0.00946
F3 0.00237 -0.00640 -0.00103
F4 -0.00292 0.00208 0.00009
F5 0.01820 -0.01694 0.02766
F6 0.00047 0.02148 0.00749
F7 0.06118 0.07536 0.01516
F8 0.00476 0.00218 0.00952
F9 -0.00111 0.01032 0.00115
F10 0.00397 -0.00425 -0.00921
F11 -0.00264 -0.00243 -0.00340
F12 -0.00050 -0.00256 0.00483
F13 0.00541 0.00541 -0.00537
F14 -0.00506 -0.00526 -0.01159
F15 0.04658 0.12000 0.32991
F16 -0.00097 0.00476 0.02050
F17 0.00351 0.00886 0.02114
F18 -0.00127 0.00238 -0.02852
F19 0.00167 -0.00203 -0.00113
F20 -0.00547 0.00505 -0.00544
V1 0.00409 -0.01315 0.10767
V2 0.00081 0.01814 0.03475
V3 -0.13816 -0.18973 -0.46927
Sb1 0.00245 -0.01107 -0.01853
Ce1 0.00366 -0.00789 -0.00477

V3 moved by -0.00249 -0.00392 -0.01426; energy -38030.510113
F1 -0.00082 0.00865 0.01350
F2 0.00099 0.00929 0.00791
F3 -0.00205 0.00639 0.00187
F4 0.00348 -0.00259 0.00017
F5 -0.02134 0.01892 -0.02826
F6 -0.00069 -0.02070 -0.00081
F7 -0.06027 -0.07572 -0.01821
F8 -0.00552 -0.00193 -0.01219
F9 0.00029 -0.01037 -0.00061
F10 -0.00550 0.00547 0.00977
F11 0.00264 0.00248 0.00386
F12 0.00109 0.00344 -0.00566
F13 -0.00453 -0.00544 0.00650
F14 0.00580 0.00631 0.01234
F15 -0.04882 -0.13002 -0.36053
F16 0.00146 -0.00594 -0.02091
F17 -0.00100 -0.00700 -0.02158
F18 0.00164 -0.00245 0.03020
F19 -0.00218 0.00141 0.00165
F20 0.00434 -0.00451 0.00646
V1 -0.00354 0.01162 -0.10777
V2 0.00029 -0.02268 -0.03421
V3 0.13988 0.19723 0.49224
Sb1 -0.00197 0.01036 0.01948
Ce1 -0.00365 0.00781 0.00476

Sb1 moved by 0.01500 0.00000 0.00002; energy -38030.508426
F1 -0.00239 0.00130 0.00007
F2 -0.00032 -0.00114 -0.00086
F3 0.02845 0.00356 -0.00262
F4 0.17674 0.11460 0.11849
F5 0.00582 -0.00062 0.00083
F6 -0.00034 0.00016 -0.00171
F7 -0.00606 0.00250 -0.00211
F8 0.11489 0.04574 0.06459
F9 0.23352 -0.11704 -0.13239
F10 -0.00053 -0.00014 -0.00051
F11 -0.00459 0.00199 0.00070
F12 0.18412 -0.07579 -0.13487
F13 -0.00356 -0.00367 0.00128
F14 -0.00024 0.00026 0.00044
F15 0.00023 0.00578 -0.00039
F16 0.02902 -0.00843 0.00325
F17 -0.00378 0.00069 0.00106
F18 -0.00495 0.00030 -0.00098
F19 0.00472 0.00115 -0.00012
F20 0.00018 0.00089 -0.00325
V1 0.00970 0.00158 0.00287
V2 0.00265 -0.00088 -0.00131
V3 0.00031 -0.02060 0.00740
Sb1 -0.76347 0.03440 0.05520
Ce1 -0.00013 0.01349 0.02491

Sb1 moved by -0.01500 0.00000 -0.00002; energy -38030.508428
F1 0.00215 0.00198 0.00106
F2 -0.00029 0.00141 -0.00088
F3 -0.02815 -0.00592 0.00511
F4 -0.18313 -0.12322 -0.12663
F5 -0.00742 0.00175 -0.00187
F6 0.00063 -0.00041 0.00117
F7 0.00589 -0.00387 0.00170
F8 -0.11013 -0.04131 -0.06043
F9 -0.22202 0.10802 0.12278
F10 -0.00094 0.00130 0.00103
F11 0.00447 -0.00177 -0.00039
F12 -0.19245 0.08272 0.14498
F13 0.00434 0.00353 -0.00015
F14 0.00094 0.00073 0.00022
F15 0.00017 -0.00540 0.00032
F16 -0.02915 0.00867 -0.00507
F17 0.00602 0.00074 -0.00186
F18 0.00530 -0.00073 0.00282
F19 -0.00516 -0.00162 0.00056
F20 -0.00125 -0.00042 0.00431
V1 -0.00907 -0.00256 -0.00381
V2 -0.00155 -0.00374 0.00238
V3 -0.00124 0.02056 -0.00826
Sb1 0.76220 -0.02649 -0.05494
Ce1 -0.00017 -0.01388 -0.02414

Sb1 moved by 0.00556 0.01393 0.00002; energy -38030.508885
F1 -0.00111 -0.00369 -0.00461
F2 -0.00130 -0.00129 0.00313
F3 0.01333 0.24460 -0.15584
F4 0.17494 0.15806 0.13397
F5 0.01522 -0.01957 0.00163
F6 0.00131 -0.00361 0.01225
F7 0.00007 -0.00441 0.00325
F8 0.08972 0.06550 0.05794
F9 -0.02330 0.04672 0.02107
F10 -0.00014 -0.00396 0.00343
F11 -0.00404 0.00398 -0.00293
F12 -0.00474 0.03444 0.01378
F13 -0.00202 0.00057 0.00204
F14 -0.00069 -0.00369 0.00340
F15 0.00576 -0.01099 -0.00523
F16 0.02758 0.06281 -0.04264
F17 -0.00672 -0.01294 0.00535
F18 -0.00134 -0.00010 0.01155
F19 0.00359 0.00466 -0.00251
F20 0.00031 0.00228 -0.00002
V1 0.00414 0.00424 -0.02515
V2 0.00280 0.00432 -0.00044
V3 -0.04784 0.07148 -0.02104
Sb1 -0.25148 -0.65514 -0.04411
Ce1 0.00593 0.01579 0.03172

Sb1 moved by -0.00556 -0.01393 -0.00002; energy -38030.508892
F1 0.00089 0.00696 0.00575
F2 0.00071 0.00152 -0.00493
F3 -0.01414 -0.23168 0.14461
F4 -0.18576 -0.16497 -0.14415
F5 -0.01673 0.02055 -0.00286
F6 -0.00104 0.00338 -0.01287
F7 -0.00043 0.00263 -0.00357
F8 -0.08505 -0.06325 -0.05480
F9 0.02099 -0.04511 -0.01928
F10 -0.00139 0.00519 -0.00289
F11 0.00393 -0.00377 0.00328
F12 0.00687 -0.03484 -0.01591
F13 0.00273 -0.00073 -0.00098
F14 0.00144 0.00474 -0.00275
F15 -0.00544 0.01125 0.00487
F16 -0.02671 -0.06893 0.04648
F17 0.00896 0.01444 -0.00621
F18 0.00160 -0.00016 -0.01009
F19 -0.00402 -0.00514 0.00296
F20 -0.00132 -0.00184 0.00103
V1 -0.00345 -0.00547 0.02466
V2 -0.00177 -0.00886 0.00148
V3 0.04740 -0.07103 0.02069
Sb1 0.25781 0.65154 0.05626
Ce1 -0.00611 -0.01636 -0.03080

Sb1 moved by 0.00249 0.00392 0.01426; energy -38030.508316
F1 -0.00027 -0.00771 -0.01391
F2 0.00024 -0.00423 -0.00909
F3 0.00292 -0.08217 0.09969
F4 0.17304 0.14129 0.17103
F5 0.00186 -0.00810 -0.00358
F6 -0.00028 0.00284 -0.01905
F7 0.00017 0.00530 0.00371
F8 0.11545 0.06677 0.11394
F9 -0.10790 0.07043 0.10371
F10 -0.00342 0.00325 -0.00590
F11 -0.00657 0.00582 -0.01079
F12 -0.13633 0.07875 0.15088
F13 -0.00270 -0.00193 -0.01210
F14 0.00365 0.00358 -0.00498
F15 0.00069 0.00257 0.02024
F16 -0.00325 -0.02702 0.05886
F17 -0.00249 -0.00446 -0.00284
F18 -0.00101 0.00530 -0.00984
F19 0.00854 0.00605 -0.01692
F20 0.00265 -0.00162 -0.01255
V1 0.00077 -0.01460 0.03692
V2 -0.00384 -0.00244 0.04823
V3 0.01056 -0.01250 -0.02038
Sb1 -0.06253 -0.25269 -0.73764
Ce1 0.01005 0.02759 0.07231

Sb1 moved by -0.00249 -0.00392 -0.01426; energy -38030.508329
F1 0.00006 0.01104 0.01503
F2 -0.00083 0.00451 0.00734
F3 -0.00221 0.08435 -0.09850
F4 -0.18627 -0.15210 -0.17876
F5 -0.00329 0.00893 0.00260
F6 0.00056 -0.00310 0.01854
F7 -0.00061 -0.00705 -0.00397
F8 -0.10576 -0.06069 -0.10829
F9 0.11169 -0.07216 -0.10355
F10 0.00187 -0.00200 0.00637
F11 0.00644 -0.00556 0.01110
F12 0.12935 -0.07516 -0.14804
F13 0.00327 0.00163 0.01319
F14 -0.00286 -0.00252 0.00559
F15 -0.00033 -0.00222 -0.02044
F16 0.00324 0.02482 -0.05945
F17 0.00466 0.00583 0.00214
F18 0.00137 -0.00557 0.01109
F19 -0.00888 -0.00645 0.01710
F20 -0.00351 0.00192 0.01360
V1 -0.00016 0.01366 -0.03714
V2 0.00475 -0.00240 -0.04697
V3 -0.01118 0.01311 0.01929
Sb1 0.06863 0.25495 0.73369
Ce1 -0.01003 -0.02768 -0.07159

Ce1 moved by 0.01500 0.00000 0.00002; energy -38030.512790
F1 -0.00471 0.00151 0.00031
F2 0.00162 0.00137 -0.00107
F3 0.00065 -0.00040 -0.00038
F4 0.00097 -0.00031 0.00129
F5 0.00424 0.00051 0.01744
F6 -0.00690 -0.00107 -0.00319
F7 -0.00066 0.00221 -0.00006
F8 0.00142 0.00023 -0.00045
F9 0.00045 -0.00063 -0.00154
F10 -0.00491 0.00058 0.00009
F11 0.00198 -0.00898 -0.00706
F12 -0.00412 -0.00023 -0.00168
F13 0.00790 -0.00105 0.02025
F14 -0.00420 0.00043 0.00021
F15 -0.00325 0.00118 0.00488
F16 -0.00118 -0.00186 -0.00064
F17 0.01759 0.00812 -0.02309
F18 -0.00422 0.00018 0.00051
F19 0.00067 0.00816 0.00602
F20 0.00669 0.00326 -0.01707
V1 0.05839 -0.00066 0.00133
V2 0.05338 -0.00343 0.00086
V3 0.05844 0.00066 -0.00660
Sb1 -0.00001 0.00601 0.00891
Ce1 -0.18023 -0.01574 0.00073

Ce1 moved by -0.01500 0.00000 -0.00002; energy -38030.512813
F1 0.00446 0.00190 0.00088
F2 -0.00221 -0.00055 -0.00045
F3 -0.00031 0.00018 0.00132
F4 -0.00050 -0.00016 -0.00088
F5 -0.00653 0.00157 -0.01948
F6 0.00715 0.00071 0.00233
F7 0.00030 -0.00399 -0.00018
F8 -0.00214 -0.00011 -0.00203
F9 -0.00131 0.00073 0.00224
F10 0.00337 0.00053 0.00044
F11 -0.00132 0.00804 0.00781
F12 0.00457 0.00112 0.00116
F13 -0.00574 0.00226 -0.01743
F14 0.00496 0.00056 0.00047
F15 0.00367 -0.00080 -0.00486
F16 0.00102 0.00145 -0.00060
F17 -0.01360 -0.00510 0.02023
F18 0.00461 -0.00025 0.00093
F19 -0.00225 -0.01020 -0.00534
F20 -0.00925 -0.00197 0.02030
V1 -0.05783 -0.00034 -0.00127
V2 -0.05219 -0.00175 0.00017
V3 -0.05902 0.00007 0.00530
Sb1 0.00080 -0.00637 -0.00907
Ce1 0.17930 0.01255 -0.00202

Ce1 moved by 0.00556 0.01393 0.00002; energy -38030.512893
F1 -0.00186 -0.00144 0.00352
F2 0.00068 -0.03835 -0.01837
F3 -0.00069 0.00283 -0.00476
F4 0.00011 -0.00051 0.00045
F5 -0.01071 0.00953 -0.00900
F6 -0.00266 -0.00846 -0.00583
F7 -0.00428 -0.01128 -0.00017
F8 -0.00537 0.00594 0.00503
F9 0.00026 -0.00196 -0.00233
F10 0.00560 -0.01156 0.00193
F11 -0.00594 0.01132 0.00403
F12 -0.00319 0.00080 -0.00466
F13 0.01506 0.00627 0.02187
F14 -0.00938 -0.01169 0.00232
F15 -0.00055 0.00021 0.00993
F16 0.00288 -0.01328 0.00193
F17 0.02634 0.01591 -0.02768
F18 -0.00147 -0.00138 -0.00416
F19 0.00547 0.01794 0.00845
F20 -0.00902 0.00894 0.00652
V1 0.02268 0.03124 0.02040
V2 0.02078 0.07935 -0.01554
V3 0.02239 0.04415 -0.02284
Sb1 0.01291 0.01325 0.02466
Ce1 -0.08006 -0.14771 0.00430

Ce1 moved by -0.00556 -0.01393 -0.00002; energy -38030.512888
F1 0.00168 0.00468 -0.00250
F2 -0.00112 0.03872 0.01647
F3 0.00105 -0.00306 0.00572
F4 0.00037 0.00000 -0.00004
F5 0.00908 -0.00856 0.00803
F6 0.00282 0.00832 0.00502
F7 0.00389 0.00963 -0.00008
F8 0.00465 -0.00610 -0.00837
F9 -0.00112 0.00206 0.00306
F10 -0.00728 0.01287 -0.00148
F11 0.00690 -0.01185 -0.00336
F12 0.00374 -0.00001 0.00408
F13 -0.01285 -0.00590 -0.01924
F14 0.01031 0.01281 -0.00174
F15 0.00089 0.00015 -0.01010
F16 -0.00310 0.01291 -0.00310
F17 -0.02179 -0.01328 0.02469
F18 0.00174 0.00134 0.00563
F19 -0.00847 -0.02150 -0.00755
F20 0.00795 -0.00850 -0.00539
V1 -0.02159 -0.03319 -0.02060
V2 -0.02049 -0.08379 0.01728
V3 -0.02232 -0.04423 0.02192
Sb1 -0.01240 -0.01352 -0.02511
Ce1 0.07741 0.15007 -0.00327

Ce1 moved by 0.00249 0.00392 0.01426; energy -38030.512631
F1 -0.00083 0.00316 0.00140
F2 0.00005 -0.00780 0.00419
F3 -0.00177 0.00185 -0.01451
F4 -0.00213 -0.00236 -0.01016
F5 0.01705 -0.00802 0.03075
F6 -0.00094 -0.00520 0.02949
F7 -0.00089 -0.00038 0.00129
F8 -0.01115 0.01024 0.02299
F9 0.00161 -0.00346 -0.01257
F10 0.00491 -0.00692 0.00099
F11 0.00069 0.00104 0.00823
F12 -0.00380 -0.00364 -0.00712
F13 0.01915 0.00209 0.03710
F14 -0.00697 -0.00728 0.00103
F15 -0.00103 -0.00092 -0.01046
F16 -0.00308 -0.00239 -0.00291
F17 -0.01693 -0.00691 0.02357
F18 -0.00112 -0.00187 -0.01578
F19 -0.00132 0.00317 0.01200
F20 -0.01868 0.00536 0.02700
V1 0.01305 0.05706 0.01650
V2 0.00958 0.01158 -0.01460
V3 0.01160 -0.02480 -0.00159
Sb1 0.02667 0.02623 0.06905
Ce1 -0.03372 -0.03975 -0.19589

Ce1 moved by -0.00249 -0.00392 -0.01426; energy -38030.512630
F1 0.00059 0.00024 -0.00007
F2 -0.00051 0.00783 -0.00579
F3 0.00218 -0.00206 0.01548
F4 0.00264 0.00191 0.01052
F5 -0.01917 0.00936 -0.03218
F6 0.00119 0.00489 -0.03029
F7 0.00050 -0.00134 -0.00161
F8 0.01054 -0.01226 -0.02934
F9 -0.00247 0.00362 0.01326
F10 -0.00632 0.00789 -0.00035
F11 0.00008 -0.00139 -0.00732
F12 0.00446 0.00451 0.00645
F13 -0.01490 -0.00072 -0.03289
F14 0.00768 0.00819 -0.00027
F15 0.00144 0.00126 0.01030
F16 0.00292 0.00213 0.00160
F17 0.01968 0.00888 -0.02445
F18 0.00142 0.00172 0.01750
F19 0.00093 -0.00372 -0.01145
F20 0.01695 -0.00466 -0.02493
V1 -0.01212 -0.05801 -0.01716
V2 -0.00878 -0.01561 0.01502
V3 -0.01238 0.02510 0.00099
Sb1 -0.02667 -0.02719 -0.06967
Ce1 0.03012 0.03952 0.19663
```

The force constants are Φ(iα, jβ) = −ΔF(jβ)/Δu(iα), with the forces at rest taken off. In the first cell the force on F1 changes by -0.04426 eV/Å along its shift, so its spring that way is 0.04426/0.015 = 2.951 eV/Å² from this one sense. The two senses are averaged, and symmetry supplies the other atoms.

An exact Φ is symmetric, and each row sums to zero over the atoms, since moving the whole crystal costs nothing. The raw one is asymmetric by 0.0067 eV/Å² in root mean square and 0.08 at most, and its sums miss zero by up to 0.0058. Both faults were taken out. That repair, weighted by the masses and applied to a mode's eigenvector, measures the mode's noise, which is taken as no less than the root-mean-square asymmetry divided by the mode's mean mass, weighted by the squared displacements. For the lowest mode its size is 0.000257 eV/Å²/amu, which is worth 521.47 × √0.000257 = 8.4 cm⁻¹. A mode whose frequency is under its own noise can't be told from zero.

Each site's own block of Φ gives the springs that hold it when all other atoms stand still, and the frequencies at which it would rattle alone:

| Site | Atoms | Principal springs (eV/Å²) | Lone frequencies (cm⁻¹) |
| --- | --- | --- | --- |
| F1 | 1 | 2.26 2.95 31.85 | 180 205 675 |
| F2 | 1 | 3.14 3.65 19.92 | 212 229 534 |
| F3 | 1 | 2.25 2.93 27.38 | 179 205 626 |
| F4 | 1 | 2.19 2.60 28.39 | 177 193 637 |
| F5 | 1 | 2.52 3.88 18.88 | 190 236 520 |
| F6 | 1 | 4.37 5.26 15.07 | 250 274 464 |
| F7 | 1 | 2.57 3.51 28.35 | 192 224 637 |
| F8 | 1 | 3.08 5.05 18.68 | 210 269 517 |
| F9 | 1 | 2.92 3.43 28.07 | 204 222 634 |
| F10 | 1 | 3.19 6.41 17.05 | 214 303 494 |
| F11 | 1 | 2.73 3.33 16.26 | 198 218 482 |
| F12 | 1 | 2.67 3.25 26.70 | 196 216 618 |
| F13 | 1 | 2.77 4.17 16.49 | 199 244 486 |
| F14 | 1 | 3.03 6.48 17.90 | 208 305 506 |
| F15 | 1 | 2.34 2.87 28.53 | 183 203 639 |
| F16 | 1 | 3.67 8.42 16.26 | 229 347 482 |
| F17 | 1 | 2.03 4.24 16.25 | 170 246 482 |
| F18 | 1 | 1.92 2.52 31.93 | 166 190 676 |
| F19 | 1 | 2.84 3.22 16.39 | 202 215 484 |
| F20 | 1 | 2.62 3.90 16.47 | 194 236 485 |
| V1 | 1 | 27.60 29.41 43.56 | 384 396 482 |
| V2 | 1 | 23.30 26.85 48.52 | 353 379 509 |
| V3 | 1 | 26.62 32.22 43.88 | 377 415 484 |
| Sb1 | 1 | 43.92 48.17 57.32 | 313 328 358 |
| Ce1 | 1 | 9.91 12.36 13.88 | 139 155 164 |

### The modes

Dividing Φ by the square roots of the two masses gives the dynamical matrix, whose eigenvalues are the squared frequencies. Three are the crystal's rigid translations, which leaves 72 optical modes. The matrix was first split by the point group's representations, so that each mode has a label however close two frequencies lie. By symmetry the optical modes are 72A, allowed in both Raman and infrared spectra.

For the highest mode the eigenvalue is 2.4001 eV/Å²/amu, and 521.47 × √2.4001 = 807.9 cm⁻¹. These are transverse frequencies, without the field of a long polar wave. The number of atoms that take part is the inverse of the sum of the squares of their shares of the kinetic energy.

| Mode | cm⁻¹ | THz | Symmetry | Allowed in | Atoms taking part | Kinetic energy and motion |
| --- | --- | --- | --- | --- | --- | --- |
| 1 | 37.6 | 1.13 | A | Raman and infrared | 7.2 | F 67%, Sb 18% |
| 2 | 65.8 | 1.97 | A | Raman and infrared | 7.0 | F 75%, Sb 17% |
| 3 | 70.7 | 2.12 | A | Raman and infrared | 13.3 | F 54%, Sb 19%, V 17% |
| 4 | 78.6 | 2.36 | A | Raman and infrared | 17.0 | F 76% |
| 5 | 80.8 | 2.42 | A | Raman and infrared | 12.9 | F 74%, Ce 18% |
| 6 | 86.9 | 2.60 | A | Raman and infrared | 15.3 | F 80% |
| 7 | 92.9 | 2.79 | A | Raman and infrared | 16.0 | F 82% |
| 8 | 98.2 | 2.94 | A | Raman and infrared | 14.7 | F 80%, V 18% |
| 9 | 104.8 | 3.14 | A | Raman and infrared | 13.8 | F 81% |
| 10 | 107.7 | 3.23 | A | Raman and infrared | 13.0 | F 87% |
| 11 | 110.4 | 3.31 | A | Raman and infrared | 15.8 | F 84% |
| 12 | 119.5 | 3.58 | A | Raman and infrared | 13.4 | F 83% |
| 13 | 125.5 | 3.76 | A | Raman and infrared | 9.3 | F 67%, Ce 24% |
| 14 | 134.9 | 4.04 | A | Raman and infrared | 13.3 | F 71% |
| 15 | 138.2 | 4.14 | A | Raman and infrared | 10.9 | F 74% |
| 16 | 146.6 | 4.40 | A | Raman and infrared | 11.7 | F 86% |
| 17 | 151.8 | 4.55 | A | Raman and infrared | 8.8 | F 82% |
| 18 | 154.1 | 4.62 | A | Raman and infrared | 15.2 | F 83% |
| 19 | 161.6 | 4.84 | A | Raman and infrared | 9.1 | F 90% |
| 20 | 167.2 | 5.01 | A | Raman and infrared | 11.0 | F 82% |
| 21 | 170.0 | 5.10 | A | Raman and infrared | 14.0 | F 81% |
| 22 | 171.8 | 5.15 | A | Raman and infrared | 7.8 | F 83% |
| 23 | 176.4 | 5.29 | A | Raman and infrared | 10.9 | F 93% |
| 24 | 182.4 | 5.47 | A | Raman and infrared | 11.3 | F 83% |
| 25 | 193.2 | 5.79 | A | Raman and infrared | 12.7 | F 91% |
| 26 | 196.0 | 5.88 | A | Raman and infrared | 9.8 | F 96% |
| 27 | 202.9 | 6.08 | A | Raman and infrared | 13.1 | F 80%, V 19% |
| 28 | 207.8 | 6.23 | A | Raman and infrared | 14.3 | F 83% |
| 29 | 217.0 | 6.51 | A | Raman and infrared | 11.1 | F 80%, V 16% |
| 30 | 227.3 | 6.81 | A | Raman and infrared | 12.1 | F 93% |
| 31 | 230.0 | 6.89 | A | Raman and infrared | 11.8 | F 92% |
| 32 | 232.0 | 6.96 | A | Raman and infrared | 12.5 | F 94% |
| 33 | 233.0 | 6.98 | A | Raman and infrared | 11.4 | F 91% |
| 34 | 241.6 | 7.24 | A | Raman and infrared | 12.0 | F 94% |
| 35 | 251.4 | 7.54 | A | Raman and infrared | 9.4 | F 76% |
| 36 | 256.4 | 7.69 | A | Raman and infrared | 8.9 | F 85% |
| 37 | 261.7 | 7.85 | A | Raman and infrared | 12.4 | F 83% |
| 38 | 266.4 | 7.99 | A | Raman and infrared | 13.1 | F 85% |
| 39 | 271.4 | 8.14 | A | Raman and infrared | 15.1 | F 86% |
| 40 | 285.0 | 8.54 | A | Raman and infrared | 15.7 | F 74%, V 18% |
| 41 | 288.6 | 8.65 | A | Raman and infrared | 6.4 | F 88% |
| 42 | 294.1 | 8.82 | A | Raman and infrared | 12.8 | F 72%, V 24% |
| 43 | 298.1 | 8.94 | A | Raman and infrared | 11.2 | F 79%, V 18% |
| 44 | 307.3 | 9.21 | A | Raman and infrared | 11.8 | F 74%, V 21% |
| 45 | 308.3 | 9.24 | A | Raman and infrared | 6.9 | F 83% |
| 46 | 314.3 | 9.42 | A | Raman and infrared | 8.7 | F 93% |
| 47 | 327.1 | 9.81 | A | Raman and infrared | 13.4 | F 70%, V 25% |
| 48 | 336.3 | 10.08 | A | Raman and infrared | 11.4 | F 80%, V 18% |
| 49 | 341.1 | 10.23 | A | Raman and infrared | 5.9 | F 86% |
| 50 | 348.1 | 10.44 | A | Raman and infrared | 7.8 | F 75%, V 25% |
| 51 | 377.8 | 11.33 | A | Raman and infrared | 8.4 | F 74%, V 26% |
| 52 | 395.2 | 11.85 | A | Raman and infrared | 3.0 | F 81% |
| 53 | 431.2 | 12.93 | A | Raman and infrared | 3.4 | F 93%; stretches V–F |
| 54 | 467.9 | 14.03 | A | Raman and infrared | 2.4 | F 96% |
| 55 | 484.6 | 14.53 | A | Raman and infrared | 4.2 | F 97%; stretches V–F |
| 56 | 492.0 | 14.75 | A | Raman and infrared | 5.8 | F 74%, V 26%; stretches V–F |
| 57 | 502.5 | 15.06 | A | Raman and infrared | 6.9 | F 70%, V 30%; stretches V–F |
| 58 | 511.2 | 15.32 | A | Raman and infrared | 6.4 | F 77%, V 23%; stretches V–F |
| 59 | 528.4 | 15.84 | A | Raman and infrared | 7.5 | F 61%, V 39%; stretches V–F |
| 60 | 533.9 | 16.01 | A | Raman and infrared | 2.7 | F 92% |
| 61 | 562.8 | 16.87 | A | Raman and infrared | 8.8 | F 76%, V 24%; stretches V–F |
| 62 | 594.9 | 17.84 | A | Raman and infrared | 8.5 | F 87%; stretches V–F |
| 63 | 625.6 | 18.76 | A | Raman and infrared | 11.6 | F 87%; stretches V–F |
| 64 | 639.5 | 19.17 | A | Raman and infrared | 6.3 | F 93%; stretches V–F |
| 65 | 652.1 | 19.55 | A | Raman and infrared | 12.9 | F 87%; stretches V–F |
| 66 | 671.5 | 20.13 | A | Raman and infrared | 1.5 | F 86% |
| 67 | 682.3 | 20.46 | A | Raman and infrared | 1.7 | F 85% |
| 68 | 702.3 | 21.06 | A | Raman and infrared | 3.2 | F 78%, Sb 21% |
| 69 | 735.9 | 22.06 | A | Raman and infrared | 2.5 | F 80%, V 19%; stretches V–F |
| 70 | 746.7 | 22.39 | A | Raman and infrared | 1.9 | F 68%, V 32%; stretches V–F |
| 71 | 782.2 | 23.45 | A | Raman and infrared | 3.6 | F 72%, V 28%; stretches V–F |
| 72 | 807.9 | 24.22 | A | Raman and infrared | 4.7 | F 66%, V 34%; stretches V–F |

The eigenvectors of the lowest and highest modes follow, weighted by mass and of unit length, with one partner of any degenerate set:

| Atom | 38 cm⁻¹ (A) | 66 cm⁻¹ (A) | 71 cm⁻¹ (A) | 782 cm⁻¹ (A) | 808 cm⁻¹ (A) |
| --- | --- | --- | --- | --- | --- |
| F1 | -0.048 0.050 -0.047 | 0.028 -0.115 0.043 | -0.023 0.166 -0.157 | 0.002 0.397 0.498 | 0.000 -0.284 -0.361 |
| F2 | -0.054 -0.011 0.018 | -0.022 -0.035 -0.046 | -0.004 0.061 -0.066 | 0.000 0.044 0.046 | 0.001 -0.071 -0.060 |
| F3 | 0.208 0.024 -0.022 | 0.185 0.315 0.348 | -0.020 -0.093 0.158 | 0.001 -0.021 0.012 | 0.002 -0.028 0.021 |
| F4 | 0.379 -0.034 -0.339 | -0.062 0.422 -0.043 | -0.031 -0.095 0.114 | -0.049 -0.047 -0.047 | 0.040 0.023 0.037 |
| F5 | -0.125 -0.108 0.072 | -0.036 -0.088 -0.100 | 0.121 -0.065 -0.176 | -0.015 0.008 -0.001 | -0.006 0.009 0.010 |
| F6 | -0.091 -0.012 0.015 | -0.005 -0.098 -0.058 | 0.078 -0.017 -0.074 | -0.001 -0.002 0.034 | -0.002 0.016 -0.012 |
| F7 | -0.009 -0.105 0.041 | -0.005 -0.109 -0.094 | 0.049 -0.114 -0.144 | -0.046 -0.050 -0.002 | -0.004 -0.004 0.013 |
| F8 | -0.023 -0.008 0.109 | 0.187 -0.128 0.108 | 0.007 -0.174 0.128 | -0.005 -0.003 0.001 | 0.017 0.012 0.035 |
| F9 | 0.325 0.051 0.148 | -0.056 0.088 -0.090 | -0.024 -0.088 0.053 | 0.043 -0.037 -0.036 | -0.049 0.020 0.038 |
| F10 | -0.051 0.054 0.003 | -0.020 -0.081 -0.050 | 0.003 0.141 -0.103 | 0.050 -0.036 0.013 | -0.003 -0.004 -0.026 |
| F11 | -0.049 0.018 -0.038 | -0.014 -0.015 0.024 | -0.070 0.038 -0.099 | -0.026 0.022 -0.009 | 0.005 -0.010 -0.002 |
| F12 | -0.049 -0.110 -0.253 | 0.149 0.014 0.233 | -0.002 -0.160 0.140 | 0.021 -0.011 -0.014 | -0.026 0.011 0.038 |
| F13 | -0.077 0.035 0.097 | -0.038 -0.053 0.004 | -0.016 0.114 0.015 | 0.024 0.005 0.010 | -0.001 0.012 -0.018 |
| F14 | -0.063 0.056 -0.014 | -0.013 -0.067 -0.051 | 0.012 0.105 -0.044 | -0.056 -0.042 0.014 | 0.001 -0.007 -0.026 |
| F15 | -0.022 -0.065 0.011 | -0.112 -0.029 -0.095 | -0.056 -0.125 -0.071 | 0.010 0.027 0.062 | 0.033 0.095 0.265 |
| F16 | -0.011 -0.032 -0.074 | -0.005 -0.030 -0.106 | 0.004 -0.177 0.042 | 0.007 -0.008 0.001 | 0.010 -0.034 0.035 |
| F17 | -0.094 -0.020 0.012 | -0.063 -0.031 -0.062 | 0.143 -0.146 0.030 | 0.015 0.008 -0.002 | 0.019 0.026 0.004 |
| F18 | 0.047 0.078 0.031 | 0.035 -0.003 -0.038 | -0.052 0.116 -0.034 | -0.016 0.095 -0.510 | -0.019 0.107 -0.572 |
| F19 | -0.071 0.005 -0.047 | 0.004 -0.052 0.019 | -0.044 0.107 -0.100 | 0.025 0.020 -0.008 | -0.004 -0.010 -0.003 |
| F20 | -0.086 0.027 0.030 | -0.034 -0.078 -0.015 | 0.005 0.094 0.040 | -0.025 0.005 0.010 | 0.002 0.011 -0.018 |
| V1 | -0.107 0.075 0.049 | -0.041 -0.094 -0.073 | -0.009 0.195 -0.055 | 0.013 -0.028 0.310 | 0.014 -0.067 0.406 |
| V2 | -0.100 0.035 -0.039 | -0.034 -0.077 -0.028 | -0.045 0.169 -0.178 | 0.002 -0.273 -0.326 | -0.003 0.225 0.267 |
| V3 | -0.100 -0.096 0.025 | -0.067 -0.127 -0.146 | 0.087 -0.181 -0.152 | 0.020 0.006 -0.052 | -0.029 -0.065 -0.200 |
| Sb1 | 0.385 -0.032 -0.182 | 0.181 0.313 0.197 | -0.017 -0.318 0.302 | -0.005 0.043 0.027 | 0.006 -0.003 -0.069 |
| Ce1 | -0.186 0.060 0.239 | -0.120 -0.048 -0.010 | -0.034 0.301 0.079 | -0.001 0.000 -0.010 | -0.001 -0.012 0.002 |

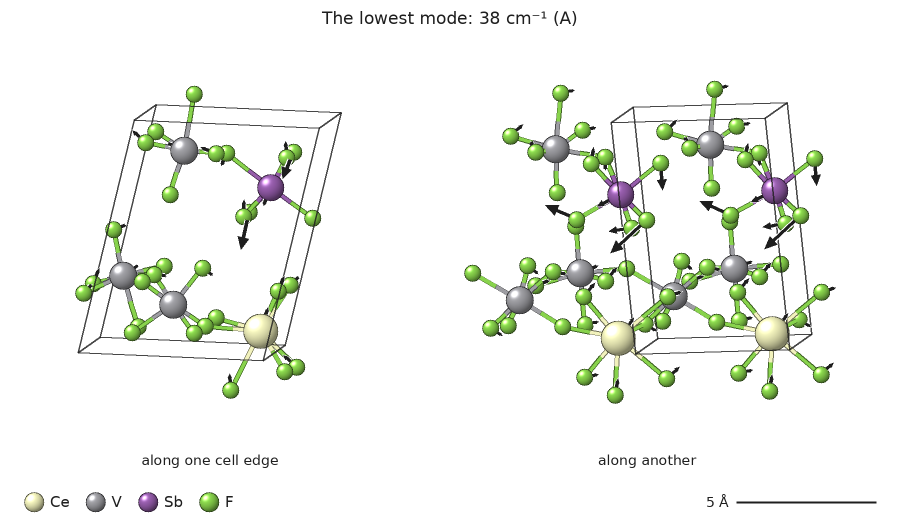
The lowest mode of polymorph S1 of CeV3SbF20, at 38 cm⁻¹ (A). Its kinetic energy and motion: F 67%, Sb 18%. The arrows give the atoms' displacements, much enlarged and seen along two edges of the cell. Those under 15% of the largest are left out.

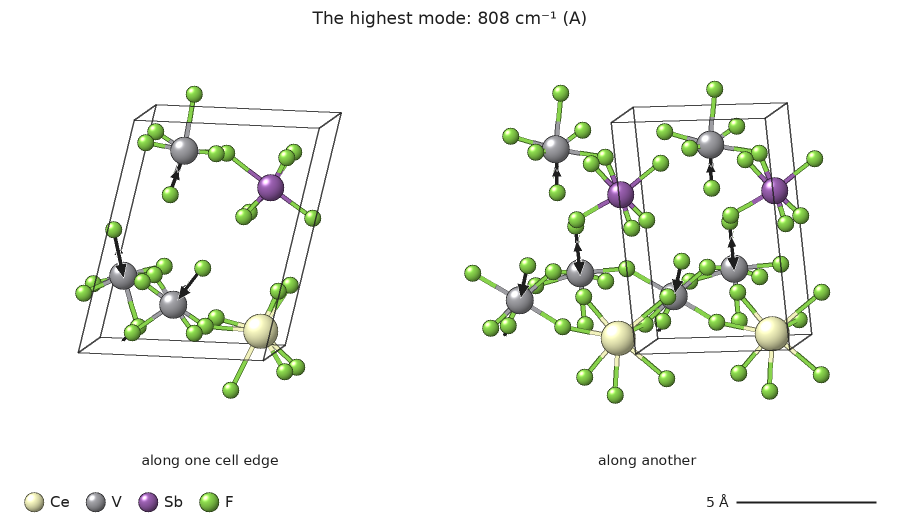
The highest mode of polymorph S1 of CeV3SbF20, at 808 cm⁻¹ (A). Its kinetic energy and motion: F 66%, V 34%; stretches V–F. The arrows give the atoms' displacements, much enlarged and seen along two edges of the cell. Those under 15% of the largest are left out.

### Convergence and error bars

To test the settings, a mode was frozen in, by 0.03 Å for the atom that moves most, in both senses. The table has its normal coordinate Q in Å √amu, and the returned forces projected on it, in eV/(Å √amu). The frequency is 521.47 times the root of (F₋ − F₊)/2Q.

| Mode | k-mesh | Cutoff (eV) | Q | F₊ | F₋ | cm⁻¹ |
| --- | --- | --- | --- | --- | --- | --- |
| 492 cm⁻¹ (A) | 5×4×3 | 500 | 0.23551 | -0.214705 | 0.205759 | 492.69 |
| 492 cm⁻¹ (A) | 7×5×4 | 500 | 0.23551 | -0.214707 | 0.205765 | 492.69 |
| 492 cm⁻¹ (A) | 5×4×3 | 650 | 0.23551 | -0.214358 | 0.205450 | 492.30 |
| 808 cm⁻¹ (A) | 5×4×3 | 500 | 0.22471 | -0.591118 | 0.492550 | 809.75 |
| 808 cm⁻¹ (A) | 7×5×4 | 500 | 0.22471 | -0.591111 | 0.492558 | 809.75 |
| 808 cm⁻¹ (A) | 5×4×3 | 650 | 0.22471 | -0.587359 | 0.495427 | 809.42 |

So the mode at 492 cm⁻¹ (A) moves by 0.01 for the finer mesh, 0.38 for the higher cutoff, 0.69 for freezing the mode in place of single atoms and 0.63 for the noise in the force constants, which add in quadrature to ±1.1 cm⁻¹.

So the mode at 808 cm⁻¹ (A) moves by 0.00 for the finer mesh, 0.33 for the higher cutoff, 1.87 for freezing the mode in place of single atoms and 0.08 for the noise in the force constants, which add in quadrature to ±2.0 cm⁻¹.

The error bars are numerical, and rounded up. They leave out the functional's own error, which is usually the larger, and all effects of temperature.

### Against the learned potential

The search for structures calculated the same modes in its learned interatomic potential, which is neither PET-MAD nor PET-OMat, and returned the frequencies in the last column.

| Place | DFT (cm⁻¹) | Potential (cm⁻¹) |
| --- | --- | --- |
| 1 | 38 | 34 |
| 2 | 66 | 63 |
| 3 | 71 | 69 |
| 4 | 79 | 76 |
| 5 | 81 | 81 |
| 6 | 87 | 88 |
| 7 | 93 | 91 |
| 8 | 98 | 94 |
| 9 | 105 | 108 |
| 10 | 108 | 110 |
| 11 | 110 | 110 |
| 12 | 119 | 119 |
| 13 | 126 | 131 |
| 14 | 135 | 136 |
| 15 | 138 | 139 |
| 16 | 147 | 149 |
| 17 | 152 | 153 |
| 18 | 154 | 156 |
| 19 | 162 | 164 |
| 20 | 167 | 170 |
| 21 | 170 | 173 |
| 22 | 172 | 177 |
| 23 | 176 | 179 |
| 24 | 182 | 184 |
| 25 | 193 | 199 |
| 26 | 196 | 202 |
| 27 | 203 | 208 |
| 28 | 208 | 216 |
| 29 | 217 | 227 |
| 30 | 227 | 233 |
| 31 | 230 | 235 |
| 32 | 232 | 237 |
| 33 | 233 | 240 |
| 34 | 242 | 250 |
| 35 | 251 | 262 |
| 36 | 256 | 265 |
| 37 | 262 | 273 |
| 38 | 266 | 276 |
| 39 | 271 | 280 |
| 40 | 285 | 296 |
| 41 | 289 | 298 |
| 42 | 294 | 304 |
| 43 | 298 | 306 |
| 44 | 307 | 316 |
| 45 | 308 | 319 |
| 46 | 314 | 323 |
| 47 | 327 | 338 |
| 48 | 336 | 347 |
| 49 | 341 | 350 |
| 50 | 348 | 357 |
| 51 | 378 | 387 |
| 52 | 395 | 403 |
| 53 | 431 | 435 |
| 54 | 468 | 484 |
| 55 | 485 | 495 |
| 56 | 492 | 501 |
| 57 | 502 | 510 |
| 58 | 511 | 519 |
| 59 | 528 | 538 |
| 60 | 534 | 556 |
| 61 | 563 | 584 |
| 62 | 595 | 614 |
| 63 | 626 | 649 |
| 64 | 640 | 665 |
| 65 | 652 | 675 |
| 66 | 671 | 695 |
| 67 | 682 | 705 |
| 68 | 702 | 727 |
| 69 | 736 | 745 |
| 70 | 747 | 772 |
| 71 | 782 | 808 |
| 72 | 808 | 837 |

Paired in order of frequency, the learned potential's 72 optical modes differ from DFT's by 12 cm⁻¹ in root mean square, and by 29 at most. Above 100 cm⁻¹ the potential is 2.9% higher at the median. Its lowest is 34 cm⁻¹ and its highest 837. Each method is on its own relaxed cell.

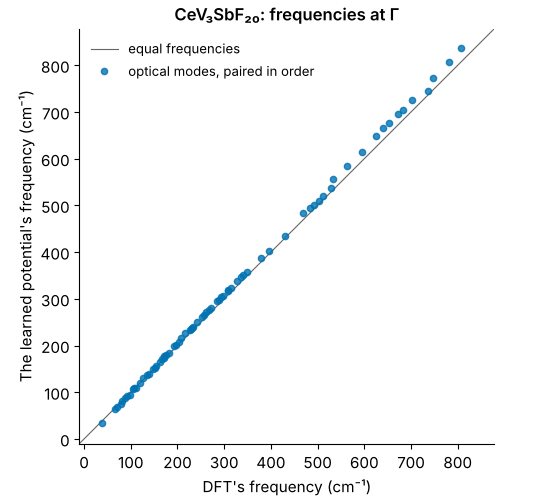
The optical frequencies at Γ of polymorph S1 of CeV3SbF20, in the learned potential against DFT, paired in order of frequency and not by symmetry. An imaginary frequency is drawn as negative.

```
Our DFT code, r²SCAN+rVV10+U with spin, the search for a lower electronic state: 25 atoms (P1 at rest), 3×3×2 k-points, 500 eV, 49 s on one NVIDIA GB200 GPU
Our DFT code, r²SCAN+rVV10+U with spin, a relaxation of the cell and the atoms: 25 atoms (P1 at rest), 5×4×3 k-points, 500 eV, 145 s on one NVIDIA GB200 GPU
Our DFT code, r²SCAN+rVV10+U with spin, the forces and stress at rest: 25 atoms (P1 at rest), 5×4×3 k-points, 500 eV, 11 s on one NVIDIA GB200 GPU
Our DFT code, r²SCAN+rVV10+U with spin, the forces of a displaced cell: 25 atoms (P1 at rest), 5×4×3 k-points, 500 eV, 11 s (median of 150 runs) on one NVIDIA GB200 GPU
Our DFT code, r²SCAN+rVV10+U with spin, the forces of a frozen mode: 25 atoms (P1 at rest), 5×4×3 k-points, 500 eV, 23 s (median of 4 runs) on one NVIDIA GB200 GPU
Our DFT code, r²SCAN+rVV10+U with spin, the forces of a frozen mode: 25 atoms (P1 at rest), 7×5×4 k-points, 500 eV, 45 s (median of 4 runs) on one NVIDIA GB200 GPU
Our DFT code, r²SCAN+rVV10+U with spin, the forces of a frozen mode: 25 atoms (P1 at rest), 5×4×3 k-points, 650 eV, 29 s (median of 4 runs) on one NVIDIA GB200 GPU
```

### Limits

Only Γ was calculated, so these modes say nothing of distortions that enlarge the cell. They are harmonic, at 0 K.

## Permittivity and Born charges: polymorph S1 of CeV3SbF20

### The electrons' response

A steady field polarises the electrons while the nuclei stay where they are. Density-functional perturbation theory gives that response, local fields included, here in HSE06 in our DFT code, starting from a mesh of 3×2×2 k-points. The cell is the one that was relaxed for the vibrations, in r²SCAN+rVV10 with a Hubbard U of 4.28 eV on Ce and 5.24 eV on V, and the axes are its Cartesian ones. The gap in this run is 1.93 eV.

It printed the following, with the sites numbered from 0 in the order F1, F2, F3, F4, F5, F6, F7, F8, F9, F10, F11, F12, F13, F14, F15, F16, F17, F18, F19, F20, V1, V2, V3, Sb1, Ce1.

```
  ε∞ (high-frequency dielectric tensor):
        2.359355     0.002659     0.028959
        0.002657     2.347166     0.012221
        0.028960     0.012221     2.294141
  Born effective charges Z* (e; rows j = field, columns β = displacement):
    site 0:
        -0.53409   -0.00899   -0.01483
        -0.00001   -1.05311   -0.62432
         0.01306   -0.63070   -1.14406
    site 1:
        -0.69316    0.00370   -0.01635
        -0.00408   -1.72142   -0.60202
         0.00958   -0.62972   -0.84512
    site 2:
        -0.61935    0.01668    0.00411
         0.00024   -0.93865    0.27556
         0.01759    0.26522   -0.92962
    site 3:
        -0.84193   -0.15535   -0.22006
        -0.14774   -0.74601   -0.07965
        -0.24476   -0.10633   -0.86075
    site 4:
        -1.57419    0.88857   -0.61431
         0.86308   -1.30052    0.39011
        -0.58012    0.36686   -0.90603
    site 5:
        -0.61698    0.00906   -0.03893
         0.01758   -0.60593    0.11010
         0.02249    0.18161   -2.38289
    site 6:
        -0.96766   -0.55765   -0.05541
        -0.63081   -1.19193    0.00059
        -0.10284   -0.01759   -0.47915
    site 7:
        -0.87187   -0.19009   -0.37488
        -0.26711   -1.02780   -0.57821
        -0.41886   -0.45392   -1.48676
    site 8:
        -0.81981    0.16166    0.15921
         0.14375   -0.74199    0.00049
         0.21045    0.01678   -0.85459
    site 9:
        -1.86452    1.07016   -0.31465
         1.03494   -1.25520    0.23504
        -0.16990    0.11529   -0.59718
    site 10:
        -1.64414    0.90701   -0.54743
         0.95920   -1.51819    0.43638
        -0.50695    0.44180   -0.76246
    site 11:
        -0.86367    0.13684    0.22021
         0.09738   -0.75771   -0.10975
         0.16424   -0.12024   -0.89035
    site 12:
        -1.64712   -0.87917   -0.63984
        -0.77479   -1.23573   -0.40409
        -0.44579   -0.34766   -0.87176
    site 13:
        -1.85911   -1.07463    0.30667
        -1.05880   -1.26261    0.23064
         0.18168    0.10958   -0.62526
    site 14:
        -0.40775   -0.01355   -0.15341
        -0.00113   -0.58801   -0.41203
        -0.20321   -0.45223   -1.70788
    site 15:
        -0.96836    0.60851   -0.22413
         0.58234   -1.54155    0.51859
        -0.27010    0.61061   -0.92542
    site 16:
        -1.74611   -0.93521    0.70138
        -0.77362   -1.25374    0.45496
         0.62378    0.48007   -0.98637
    site 17:
        -0.51145    0.01139   -0.05389
         0.00771   -0.46227    0.29388
        -0.06297    0.25635   -1.83589
    site 18:
        -1.59569   -0.88185    0.52172
        -0.95765   -1.49262    0.44606
         0.49531    0.41550   -0.77879
    site 19:
        -1.63518    0.85589    0.60454
         0.76028   -1.22727   -0.40319
         0.43536   -0.34869   -0.83946
    site 20:
         4.70796    0.01515    0.06779
         0.02755    4.00652   -0.04886
         0.07913   -0.16523    4.49758
    site 21:
         4.74588   -0.00632    0.04385
         0.03020    4.70056   -0.07662
        -0.05412    0.36165    3.63840
    site 22:
         3.98506    0.15289    0.21156
        -0.01894    4.21313    0.04975
         0.45577   -0.10158    4.32055
    site 23:
         3.87494   -0.24935    0.22729
         0.06266    4.30117   -0.29722
         0.29402   -0.26457    4.53950
    site 24:
         4.96829    0.11465    0.19979
         0.04777    4.70087    0.19380
         0.05716    0.01710    3.71377
  Z* charge neutrality: 4.536e-4 e pre-enforcement
```

The principal values of the electronic permittivity ε∞ are 2.281, 2.347 and 2.372, with a mean of 2.334. Their square roots, 1.510, 1.532 and 1.540, are the refractive indices well below the gap and above the vibrations.

The log of the vibrations tells of the spins and the U.

With spin, this code has no perturbation theory for an electric field in r²SCAN, so that is in the hybrid HSE06, without a U, on the same structure and in the same spin order.

### Born charges

A Born charge Z*(αβ) is the dipole along α that appears for each Å that the atom moves along β, which is also the force along β in a field along α. The charges have to sum to zero over the cell. Our DFT code's raw ones missed that by 0.00045 e, which it took off itself. The printed tensors come to the following in e, for one atom of each site:

| Site | Atoms | Mean | Principal values of the symmetric part |
| --- | --- | --- | --- |
| F1 | 1 | -0.910 | -1.73 -0.53 -0.47 |
| F2 | 1 | -1.087 | -2.04 -0.69 -0.53 |
| F3 | 1 | -0.829 | -1.20 -0.67 -0.62 |
| F4 | 1 | -0.816 | -1.16 -0.70 -0.60 |
| F5 | 1 | -1.260 | -2.61 -0.68 -0.49 |
| F6 | 1 | -1.202 | -2.39 -0.62 -0.59 |
| F7 | 1 | -0.880 | -1.69 -0.53 -0.42 |
| F8 | 1 | -1.129 | -2.01 -0.71 -0.67 |
| F9 | 1 | -0.805 | -1.06 -0.80 -0.56 |
| F10 | 1 | -1.239 | -2.70 -0.55 -0.46 |
| F11 | 1 | -1.308 | -2.75 -0.66 -0.52 |
| F12 | 1 | -0.837 | -1.14 -0.69 -0.68 |
| F13 | 1 | -1.252 | -2.55 -0.64 -0.56 |
| F14 | 1 | -1.249 | -2.71 -0.58 -0.45 |
| F15 | 1 | -0.901 | -1.88 -0.47 -0.36 |
| F16 | 1 | -1.145 | -2.21 -0.70 -0.53 |
| F17 | 1 | -1.329 | -2.76 -0.64 -0.59 |
| F18 | 1 | -0.937 | -1.89 -0.51 -0.41 |
| F19 | 1 | -1.289 | -2.70 -0.64 -0.53 |
| F20 | 1 | -1.234 | -2.51 -0.62 -0.57 |
| V1 | 1 | 4.404 | 3.98 4.50 4.73 |
| V2 | 1 | 4.362 | 3.62 4.72 4.75 |
| V3 | 1 | 4.173 | 3.77 4.22 4.53 |
| Sb1 | 1 | 4.239 | 3.78 4.13 4.80 |
| Ce1 | 1 | 4.461 | 3.69 4.68 5.01 |

The mean Born charges are -1.08 on F (nominally -1), +4.31 on V (nominally +4), +4.24 on Sb (nominally +5) and +4.46 on Ce (nominally +3). A Born charge differs from the ion's own charge because electrons shift along the bonds as their lengths change. The nominal charges are only those assumed for the formula, and needn't be the ions' own.

### The lattice's part

In a slow field the ions move too, along the modes that were calculated for the vibrations at Γ. A mode with the mass-weighted eigenvector e has the dipole p(α) = Σ Z*(αβ) e(β)/√m, summed over the atoms, and adds 4π(e²/4πε₀) p(α) p(β)/(V ω²) to the permittivity, where e²/4πε₀ = 14.400 eV Å.

For the mode that adds most, at 492 cm⁻¹ (A), |p|² is 1.86509 e²/amu, ω² is 0.89016 eV/Å²/amu and V is 349.13 Å³. So it adds 4π × 14.400 × 1.86509/(349.13 × 0.89016) = 1.086 to the trace, or 0.362 to the mean. All the real modes that carry a dipole follow.

| cm⁻¹ | Symmetry | Dipole p (e/√amu) | Δε xx | yy | zz | yz | xz | xy | Mean |
| --- | --- | --- | --- | --- | --- | --- | --- | --- | --- |
| 37.6 | A | -0.0438 0.0349 0.0495 | 0.191 | 0.122 | 0.245 | 0.173 | -0.216 | -0.153 | 0.186 |
| 65.8 | A | -0.0565 0.0006 -0.0311 | 0.104 | 0.000 | 0.031 | -0.001 | 0.057 | -0.001 | 0.045 |
| 70.7 | A | -0.0216 0.1107 0.0062 | 0.013 | 0.345 | 0.001 | 0.019 | -0.004 | -0.067 | 0.120 |
| 78.6 | A | 0.1066 -0.0004 0.0441 | 0.259 | 0.000 | 0.044 | 0.000 | 0.107 | -0.001 | 0.101 |
| 80.8 | A | -0.0144 0.1503 -0.0671 | 0.004 | 0.488 | 0.097 | -0.218 | 0.021 | -0.047 | 0.197 |
| 86.9 | A | -0.0939 0.1378 -0.0254 | 0.165 | 0.355 | 0.012 | -0.065 | 0.045 | -0.242 | 0.177 |
| 92.9 | A | -0.0381 -0.1183 -0.0308 | 0.024 | 0.229 | 0.015 | 0.059 | 0.019 | 0.074 | 0.089 |
| 98.2 | A | 0.0350 0.0122 0.0297 | 0.018 | 0.002 | 0.013 | 0.005 | 0.015 | 0.006 | 0.011 |
| 104.8 | A | -0.1174 0.1043 0.0330 | 0.177 | 0.140 | 0.014 | 0.044 | -0.050 | -0.157 | 0.110 |
| 107.7 | A | -0.1933 -0.0120 -0.0123 | 0.454 | 0.002 | 0.002 | 0.002 | 0.029 | 0.028 | 0.153 |
| 110.4 | A | 0.0000 -0.1188 -0.0240 | 0.000 | 0.163 | 0.007 | 0.033 | 0.000 | 0.000 | 0.057 |
| 119.5 | A | 0.1302 -0.0408 -0.0169 | 0.167 | 0.016 | 0.003 | 0.007 | -0.022 | -0.052 | 0.062 |
| 125.5 | A | 0.2440 0.0658 0.0538 | 0.532 | 0.039 | 0.026 | 0.032 | 0.117 | 0.144 | 0.199 |
| 134.9 | A | 0.0280 -0.2854 -0.0069 | 0.006 | 0.631 | 0.000 | 0.015 | -0.001 | -0.062 | 0.212 |
| 138.2 | A | 0.1701 -0.1057 -0.0299 | 0.214 | 0.082 | 0.007 | 0.023 | -0.038 | -0.133 | 0.101 |
| 146.6 | A | -0.0820 -0.0664 0.0469 | 0.044 | 0.029 | 0.014 | -0.020 | -0.025 | 0.036 | 0.029 |
| 151.8 | A | 0.0753 0.3102 -0.0284 | 0.035 | 0.589 | 0.005 | -0.054 | -0.013 | 0.143 | 0.210 |
| 154.1 | A | -0.1377 -0.1312 -0.0426 | 0.112 | 0.102 | 0.011 | 0.033 | 0.035 | 0.107 | 0.075 |
| 161.6 | A | -0.2800 -0.0193 0.0086 | 0.423 | 0.002 | 0.000 | -0.001 | -0.013 | 0.029 | 0.142 |
| 167.2 | A | -0.3256 0.1031 -0.0513 | 0.534 | 0.054 | 0.013 | -0.027 | 0.084 | -0.169 | 0.200 |
| 170.0 | A | -0.1213 0.0592 0.0376 | 0.072 | 0.017 | 0.007 | 0.011 | -0.022 | -0.035 | 0.032 |
| 171.8 | A | 0.1605 -0.0704 0.1208 | 0.123 | 0.024 | 0.070 | -0.041 | 0.093 | -0.054 | 0.072 |
| 176.4 | A | -0.0030 0.0184 -0.0412 | 0.000 | 0.002 | 0.008 | -0.003 | 0.001 | 0.000 | 0.003 |
| 182.4 | A | -0.0385 -0.1390 0.0792 | 0.006 | 0.082 | 0.027 | -0.047 | -0.013 | 0.023 | 0.038 |
| 193.2 | A | 0.2033 0.1006 0.0197 | 0.156 | 0.038 | 0.001 | 0.007 | 0.015 | 0.077 | 0.065 |
| 196.0 | A | 0.0108 -0.0019 0.0249 | 0.000 | 0.000 | 0.002 | 0.000 | 0.001 | 0.000 | 0.001 |
| 202.9 | A | -0.0671 -0.1245 0.1085 | 0.015 | 0.053 | 0.040 | -0.046 | -0.025 | 0.029 | 0.036 |
| 207.8 | A | 0.0386 -0.0326 -0.2393 | 0.005 | 0.003 | 0.187 | 0.025 | -0.030 | -0.004 | 0.065 |
| 217.0 | A | 0.0762 -0.0666 0.4345 | 0.017 | 0.013 | 0.565 | -0.087 | 0.099 | -0.015 | 0.199 |
| 227.3 | A | -0.0665 0.0208 0.1140 | 0.012 | 0.001 | 0.035 | 0.006 | -0.021 | -0.004 | 0.016 |
| 230.0 | A | 0.1234 0.0603 0.1197 | 0.041 | 0.010 | 0.038 | 0.019 | 0.039 | 0.020 | 0.029 |
| 232.0 | A | 0.0788 -0.0435 0.0824 | 0.016 | 0.005 | 0.018 | -0.009 | 0.017 | -0.009 | 0.013 |
| 233.0 | A | -0.1487 0.0477 -0.0924 | 0.057 | 0.006 | 0.022 | -0.011 | 0.036 | -0.018 | 0.029 |
| 241.6 | A | 0.0299 0.1395 0.2147 | 0.002 | 0.047 | 0.111 | 0.072 | 0.015 | 0.010 | 0.053 |
| 251.4 | A | -0.0141 0.3110 0.0060 | 0.000 | 0.216 | 0.000 | 0.004 | 0.000 | -0.010 | 0.072 |
| 256.4 | A | 0.0827 -0.3914 0.1251 | 0.015 | 0.328 | 0.034 | -0.105 | 0.022 | -0.069 | 0.126 |
| 261.7 | A | 0.2665 0.1379 0.0444 | 0.146 | 0.039 | 0.004 | 0.013 | 0.024 | 0.076 | 0.063 |
| 266.4 | A | 0.0046 -0.1446 0.2508 | 0.000 | 0.042 | 0.125 | -0.072 | 0.002 | -0.001 | 0.055 |
| 271.4 | A | 0.2206 -0.1339 -0.0741 | 0.093 | 0.034 | 0.011 | 0.019 | -0.031 | -0.057 | 0.046 |
| 285.0 | A | -0.0902 -0.1635 -0.1142 | 0.014 | 0.046 | 0.023 | 0.032 | 0.018 | 0.026 | 0.028 |
| 288.6 | A | -0.0628 0.0369 0.2439 | 0.007 | 0.002 | 0.101 | 0.015 | -0.026 | -0.004 | 0.037 |
| 294.1 | A | 0.1693 -0.0318 0.0272 | 0.047 | 0.002 | 0.001 | -0.001 | 0.008 | -0.009 | 0.017 |
| 298.1 | A | -0.1029 -0.0488 -0.0459 | 0.017 | 0.004 | 0.003 | 0.004 | 0.007 | 0.008 | 0.008 |
| 307.3 | A | 0.0129 0.0351 0.0089 | 0.000 | 0.002 | 0.000 | 0.000 | 0.000 | 0.001 | 0.001 |
| 308.3 | A | -0.1369 0.0972 0.1002 | 0.028 | 0.014 | 0.015 | 0.014 | -0.020 | -0.020 | 0.019 |
| 314.3 | A | -0.0296 0.0532 -0.0275 | 0.001 | 0.004 | 0.001 | -0.002 | 0.001 | -0.002 | 0.002 |
| 327.1 | A | -0.0463 0.0597 -0.1130 | 0.003 | 0.005 | 0.017 | -0.009 | 0.007 | -0.004 | 0.008 |
| 336.3 | A | -0.0761 -0.0230 0.0546 | 0.007 | 0.001 | 0.004 | -0.002 | -0.005 | 0.002 | 0.004 |
| 341.1 | A | 0.0223 0.0642 -0.0868 | 0.001 | 0.005 | 0.009 | -0.007 | -0.002 | 0.002 | 0.005 |
| 348.1 | A | -0.1967 0.0223 0.0054 | 0.045 | 0.001 | 0.000 | 0.000 | -0.001 | -0.005 | 0.015 |
| 377.8 | A | -0.0153 0.0068 0.1799 | 0.000 | 0.000 | 0.032 | 0.001 | -0.003 | 0.000 | 0.011 |
| 395.2 | A | -0.0598 0.0544 0.0664 | 0.003 | 0.003 | 0.004 | 0.003 | -0.004 | -0.003 | 0.003 |
| 431.2 | A | -0.1992 -0.1979 -0.0234 | 0.030 | 0.030 | 0.000 | 0.004 | 0.004 | 0.030 | 0.020 |
| 467.9 | A | -0.1193 -0.3671 0.2968 | 0.009 | 0.087 | 0.057 | -0.070 | -0.023 | 0.028 | 0.051 |
| 484.6 | A | -0.2824 0.0780 -0.0270 | 0.048 | 0.004 | 0.000 | -0.001 | 0.005 | -0.013 | 0.017 |
| 492.0 | A | -1.3252 0.3274 -0.0414 | 1.023 | 0.062 | 0.001 | -0.008 | 0.032 | -0.253 | 0.362 |
| 502.5 | A | 0.2270 0.9472 -0.1241 | 0.029 | 0.501 | 0.009 | -0.066 | -0.016 | 0.120 | 0.179 |
| 511.2 | A | 0.4108 0.1249 -0.3195 | 0.091 | 0.008 | 0.055 | -0.022 | -0.071 | 0.028 | 0.052 |
| 528.4 | A | -0.3861 0.0202 0.1495 | 0.075 | 0.000 | 0.011 | 0.002 | -0.029 | -0.004 | 0.029 |
| 533.9 | A | 0.3930 0.1810 0.3749 | 0.076 | 0.016 | 0.069 | 0.034 | 0.073 | 0.035 | 0.054 |
| 562.8 | A | 0.1882 -0.4955 0.3249 | 0.016 | 0.109 | 0.047 | -0.072 | 0.027 | -0.041 | 0.057 |
| 594.9 | A | -0.0594 0.1563 -0.8781 | 0.001 | 0.010 | 0.307 | -0.055 | 0.021 | -0.004 | 0.106 |
| 625.6 | A | -0.0475 -0.1169 0.2906 | 0.001 | 0.005 | 0.030 | -0.012 | -0.005 | 0.002 | 0.012 |
| 639.5 | A | -0.0878 -0.3744 -0.1249 | 0.003 | 0.048 | 0.005 | 0.016 | 0.004 | 0.011 | 0.019 |
| 652.1 | A | -0.0971 0.4977 0.1255 | 0.003 | 0.082 | 0.005 | 0.021 | -0.004 | -0.016 | 0.030 |
| 671.5 | A | -0.0695 -0.3121 -0.0134 | 0.002 | 0.030 | 0.000 | 0.001 | 0.000 | 0.007 | 0.011 |
| 682.3 | A | 0.3185 0.1635 0.1733 | 0.031 | 0.008 | 0.009 | 0.009 | 0.017 | 0.016 | 0.016 |
| 702.3 | A | -0.2431 0.2442 0.3175 | 0.017 | 0.017 | 0.029 | 0.022 | -0.022 | -0.017 | 0.021 |
| 735.9 | A | -0.0461 -0.2002 -0.7140 | 0.001 | 0.010 | 0.133 | 0.037 | 0.009 | 0.002 | 0.048 |
| 746.7 | A | -0.4275 -0.5368 -0.1292 | 0.046 | 0.073 | 0.004 | 0.018 | 0.014 | 0.058 | 0.041 |
| 782.2 | A | 0.0372 -0.3693 -0.0152 | 0.000 | 0.031 | 0.000 | 0.001 | 0.000 | -0.003 | 0.011 |
| 807.9 | A | -0.0279 0.1227 0.5037 | 0.000 | 0.003 | 0.055 | 0.013 | -0.003 | -0.001 | 0.019 |

With ε∞, the static permittivity is:

```
 8.289  -0.580   0.410
-0.580   7.919  -0.250
 0.410  -0.250   5.197
```

Its principal values are 5.13, 7.50 and 8.78, with a mean of 7.14, of which the lattice gives 67%. It is the value at fixed cell shape, harmonic and at 0 K.

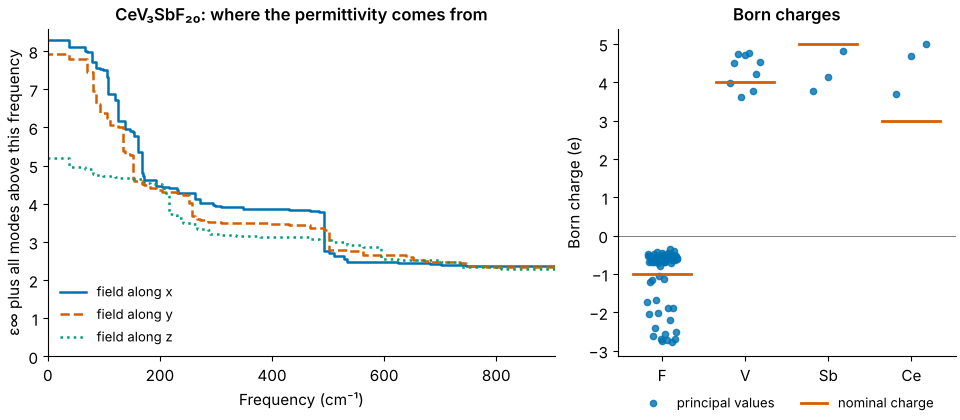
Left: the diagonal entries of the permittivity of polymorph S1 of CeV3SbF20, as ε∞ plus what each real polar mode adds, summed from the highest mode down, so that they reach the static values at zero frequency. Right: the three principal values of the Born charge of each site, by element.

### Longitudinal modes

A long longitudinal wave of polarisation carries its own field, which stiffens it. For a wave along the unit vector q, the dynamical matrix gains 4π(e²/4πε₀) (q·p)(q·p)′/(V q·ε∞·q) between any two polar modes. The table has the polar modes' frequencies in cm⁻¹, in order, without that field and for waves along each axis. A row needn't be one mode throughout, since the field mixes them.

| No field | q along x | q along y | q along z |
| --- | --- | --- | --- |
| 37.6 | 38.0 | 37.8 | 38.5 |
| 65.8 | 66.2 | 65.8 | 66.0 |
| 70.7 | 70.8 | 71.8 | 70.7 |
| 78.6 | 79.6 | 78.6 | 78.8 |
| 80.8 | 80.8 | 82.5 | 81.7 |
| 86.9 | 87.6 | 88.8 | 87.0 |
| 92.9 | 93.1 | 94.9 | 93.1 |
| 98.2 | 98.3 | 98.3 | 98.4 |
| 104.8 | 105.3 | 105.7 | 104.9 |
| 107.7 | 110.4 | 107.7 | 107.7 |
| 110.4 | 110.4 | 111.8 | 110.5 |
| 119.5 | 120.3 | 119.6 | 119.5 |
| 125.5 | 129.7 | 125.7 | 125.8 |
| 134.9 | 135.0 | 137.5 | 134.9 |
| 138.2 | 140.3 | 140.8 | 138.3 |
| 146.6 | 147.0 | 146.8 | 146.8 |
| 151.8 | 152.0 | 153.7 | 151.8 |
| 154.1 | 154.9 | 161.5 | 154.3 |
| 161.6 | 163.6 | 163.1 | 161.6 |
| 167.2 | 169.6 | 168.8 | 167.4 |
| 170.0 | 171.1 | 170.7 | 170.1 |
| 171.8 | 176.4 | 173.5 | 172.7 |
| 176.4 | 181.9 | 176.5 | 176.5 |
| 182.4 | 184.4 | 185.0 | 182.7 |
| 193.2 | 196.0 | 194.4 | 193.2 |
| 196.0 | 199.7 | 196.0 | 196.1 |
| 202.9 | 204.2 | 204.4 | 203.2 |
| 207.8 | 208.1 | 208.0 | 209.4 |
| 217.0 | 217.6 | 217.4 | 225.3 |
| 227.3 | 227.5 | 227.3 | 228.5 |
| 230.0 | 230.6 | 230.1 | 231.2 |
| 232.0 | 232.2 | 232.1 | 232.5 |
| 233.0 | 235.9 | 233.1 | 235.6 |
| 241.6 | 241.7 | 242.2 | 247.7 |
| 251.4 | 251.5 | 253.1 | 251.5 |
| 256.4 | 256.7 | 261.1 | 257.8 |
| 261.7 | 265.4 | 265.2 | 261.9 |
| 266.4 | 266.4 | 270.0 | 270.6 |
| 271.4 | 276.2 | 278.8 | 274.1 |
| 285.0 | 285.6 | 288.4 | 285.5 |
| 288.6 | 288.9 | 291.7 | 293.9 |
| 294.1 | 295.9 | 294.5 | 296.6 |
| 298.1 | 299.5 | 298.6 | 299.3 |
| 307.3 | 307.3 | 307.4 | 307.3 |
| 308.3 | 310.0 | 309.7 | 310.0 |
| 314.3 | 314.3 | 314.7 | 314.4 |
| 327.1 | 327.2 | 327.4 | 328.4 |
| 336.3 | 336.6 | 336.4 | 336.6 |
| 341.1 | 341.2 | 341.5 | 341.9 |
| 348.1 | 350.2 | 348.2 | 348.2 |
| 377.8 | 377.8 | 377.8 | 380.0 |
| 395.2 | 395.3 | 395.4 | 395.5 |
| 431.2 | 432.1 | 432.4 | 431.2 |
| 467.9 | 468.1 | 470.6 | 471.2 |
| 484.6 | 484.9 | 484.7 | 484.7 |
| 492.0 | 502.1 | 493.0 | 492.1 |
| 502.5 | 509.2 | 511.0 | 502.8 |
| 511.2 | 524.7 | 528.4 | 514.2 |
| 528.4 | 532.0 | 531.0 | 528.9 |
| 533.9 | 561.4 | 541.8 | 538.8 |
| 562.8 | 594.5 | 582.7 | 565.5 |
| 594.9 | 621.1 | 597.7 | 619.0 |
| 625.6 | 627.2 | 626.1 | 636.2 |
| 639.5 | 641.1 | 643.0 | 643.7 |
| 652.1 | 653.4 | 663.6 | 654.1 |
| 671.5 | 671.8 | 679.0 | 671.5 |
| 682.3 | 690.2 | 687.7 | 683.7 |
| 702.3 | 709.6 | 707.5 | 706.1 |
| 735.9 | 736.0 | 736.9 | 746.3 |
| 746.7 | 765.7 | 764.5 | 765.5 |
| 782.2 | 782.4 | 798.3 | 782.2 |
| 807.9 | 808.0 | 811.2 | 829.6 |

The Lyddane–Sachs–Teller relation checks the bookkeeping: the product of the squared frequencies with the field, over that without it, has to equal ε(0)/ε∞ along q. Along x the product is 3.513, and 8.289/2.359 = 3.513. Along y the product is 3.374, and 7.919/2.347 = 3.374. Along z the product is 2.265, and 5.197/2.294 = 2.265.

Over all directions the highest polar vibration reaches 833 cm⁻¹, against 808 without the field.

### Error bars

The response was calculated again on the same structure on a mesh of 4×3×3, to see how much rests on the k-points. That run printed:

```
  ε∞ (high-frequency dielectric tensor):
        2.362340     0.004288     0.029122
        0.004285     2.350072     0.012512
        0.029124     0.012512     2.295157
  Born effective charges Z* (e; rows j = field, columns β = displacement):
    site 0:
        -0.53425   -0.00900   -0.01460
        -0.00010   -1.05290   -0.62396
         0.01303   -0.63067   -1.14385
    site 1:
        -0.69318    0.00371   -0.01636
        -0.00408   -1.72145   -0.60202
         0.00958   -0.62955   -0.84487
    site 2:
        -0.61938    0.01668    0.00410
         0.00020   -0.93869    0.27559
         0.01757    0.26522   -0.92970
    site 3:
        -0.84194   -0.15536   -0.22011
        -0.14781   -0.74603   -0.07969
        -0.24482   -0.10633   -0.86087
    site 4:
        -1.57462    0.88903   -0.61457
         0.86273   -1.30011    0.38987
        -0.58021    0.36694   -0.90602
    site 5:
        -0.61692    0.00911   -0.03921
         0.01762   -0.60585    0.10980
         0.02251    0.18152   -2.38232
    site 6:
        -0.96744   -0.55754   -0.05555
        -0.63066   -1.19183    0.00047
        -0.10279   -0.01750   -0.47899
    site 7:
        -0.87198   -0.19016   -0.37506
        -0.26732   -1.02794   -0.57856
        -0.41893   -0.45393   -1.48696
    site 8:
        -0.81985    0.16160    0.15920
         0.14368   -0.74202    0.00046
         0.21046    0.01679   -0.85472
    site 9:
        -1.86450    1.07022   -0.31471
         1.03484   -1.25507    0.23505
        -0.16978    0.11519   -0.59710
    site 10:
        -1.64417    0.90705   -0.54761
         0.95932   -1.51830    0.43645
        -0.50679    0.44169   -0.76234
    site 11:
        -0.86374    0.13679    0.22023
         0.09729   -0.75779   -0.10973
         0.16420   -0.12025   -0.89040
    site 12:
        -1.64710   -0.87932   -0.64003
        -0.77469   -1.23583   -0.40415
        -0.44539   -0.34743   -0.87140
    site 13:
        -1.85915   -1.07459    0.30693
        -1.05887   -1.26252    0.23086
         0.18145    0.10953   -0.62489
    site 14:
        -0.40772   -0.01347   -0.15324
        -0.00114   -0.58793   -0.41187
        -0.20327   -0.45227   -1.70796
    site 15:
        -0.96833    0.60842   -0.22410
         0.58236   -1.54160    0.51864
        -0.27019    0.61066   -0.92547
    site 16:
        -1.74611   -0.93527    0.70127
        -0.77350   -1.25365    0.45476
         0.62382    0.48011   -0.98627
    site 17:
        -0.51147    0.01142   -0.05388
         0.00768   -0.46224    0.29393
        -0.06298    0.25640   -1.83602
    site 18:
        -1.59608   -0.88213    0.52195
        -0.95811   -1.49288    0.44635
         0.49509    0.41536   -0.77854
    site 19:
        -1.63533    0.85606    0.60459
         0.76011   -1.22715   -0.40315
         0.43509   -0.34849   -0.83929
    site 20:
         4.70777    0.01506    0.06793
         0.02756    4.00638   -0.04871
         0.07905   -0.16534    4.49695
    site 21:
         4.74631   -0.00636    0.04331
         0.03061    4.70022   -0.07755
        -0.05393    0.36158    3.63752
    site 22:
         3.98500    0.15266    0.21183
        -0.01907    4.21274    0.05011
         0.45588   -0.10175    4.32013
    site 23:
         3.87517   -0.24925    0.22735
         0.06309    4.30133   -0.29723
         0.29423   -0.26458    4.53985
    site 24:
         4.96902    0.11463    0.20034
         0.04827    4.70113    0.19425
         0.05713    0.01709    3.71353
  Z* charge neutrality: 1.962e-4 e pre-enforcement
```

Its mean ε∞ is 2.3359, and its Born charges differ from the first run's by at most 0.001 e.

The mean of ε∞ is 2.33 ± 0.01. Worked out again, it changes by 0.002 with the field's response from the other k-mesh.

The mean static permittivity is 7.14 ± 0.08. Worked out again, it changes by 0.071 with every frequency raised by 0.16%, as the tests moved the first frozen mode, with its noise added in quadrature; by 0.003 with the field's response from the other k-mesh. In quadrature those give 0.071.

The error bars are numerical, and rounded up. They leave out the functional's own error, which is usually the larger, and all effects of temperature.

```
Our DFT code, HSE06 with spin, ε∞ and the Born charges: 25 atoms (P1 at rest), 3×2×2 k-points, 500 eV, 151 s on one NVIDIA GB200 GPU
Our DFT code, HSE06 with spin, ε∞ and the Born charges on the finer mesh: 25 atoms (P1 at rest), 4×3×3 k-points, 500 eV, 7.1 min on one NVIDIA GB200 GPU
```

### Limits

The static value is harmonic, at 0 K and fixed cell shape, and leaves out any conduction by ions or electrons.

## Infrared spectrum and reflectivity: polymorph S1 of CeV3SbF20

### The lines

A vibration absorbs infrared light if it moves charge. Its dipole p is the sum over the atoms of the Born charge times the mass-weighted eigenvector over the root of the mass. The modes are from r²SCAN+rVV10 with a Hubbard U of 4.28 eV on Ce and 5.24 eV on V and the Born charges from HSE06, both in our DFT code. A line's strength, averaged over directions, is 974.88 |p|² in km/mol of cells, with p in e/√amu. For the strongest, at 492 cm⁻¹ (A), that is 974.88 × 1.86509 = 1818.2 km/mol, and the cell holds one formula unit.

The log of the vibrations tells of the spins and the U.

| cm⁻¹ | µm | Symmetry | Strength (km/mol per formula unit) | Share of all (%) | Share along x, y, z (%) | Kinetic energy and motion |
| --- | --- | --- | --- | --- | --- | --- |
| 37.6 | 266.1 | A | 5.45 | 0.1 | 34 22 44 | F 67%, Sb 18% |
| 65.8 | 151.9 | A | 4.06 | 0.0 | 77 0 23 | F 75%, Sb 17% |
| 70.7 | 141.4 | A | 12.4 | 0.1 | 4 96 0 | F 54%, Sb 19%, V 17% |
| 78.6 | 127.2 | A | 13.0 | 0.1 | 85 0 15 | F 76% |
| 80.8 | 123.7 | A | 26.6 | 0.3 | 1 83 17 | F 74%, Ce 18% |
| 86.9 | 115.1 | A | 27.7 | 0.3 | 31 67 2 | F 80% |
| 92.9 | 107.6 | A | 16.0 | 0.2 | 9 85 6 | F 82% |
| 98.2 | 101.8 | A | 2.20 | 0.0 | 54 7 39 | F 80%, V 18% |
| 104.8 | 95.4 | A | 25.1 | 0.3 | 54 42 4 | F 81% |
| 107.7 | 92.8 | A | 36.7 | 0.4 | 99 0 0 | F 87% |
| 110.4 | 90.6 | A | 14.3 | 0.1 | 0 96 4 | F 84% |
| 119.5 | 83.7 | A | 18.4 | 0.2 | 90 9 2 | F 83% |
| 125.5 | 79.7 | A | 65.1 | 0.7 | 89 6 4 | F 67%, Ce 24% |
| 134.9 | 74.1 | A | 80.2 | 0.8 | 1 99 0 | F 71% |
| 138.2 | 72.4 | A | 40.0 | 0.4 | 71 27 2 | F 74% |
| 146.6 | 68.2 | A | 13.0 | 0.1 | 50 33 16 | F 86% |
| 151.8 | 65.9 | A | 100 | 1.0 | 6 94 1 | F 82% |
| 154.1 | 64.9 | A | 37.0 | 0.4 | 50 45 5 | F 83% |
| 161.6 | 61.9 | A | 76.9 | 0.8 | 99 0 0 | F 90% |
| 167.2 | 59.8 | A | 116 | 1.2 | 89 9 2 | F 82% |
| 170.0 | 58.8 | A | 19.1 | 0.2 | 75 18 7 | F 81% |
| 171.8 | 58.2 | A | 44.2 | 0.5 | 57 11 32 | F 83% |
| 176.4 | 56.7 | A | 1.99 | 0.0 | 0 17 83 | F 93% |
| 182.4 | 54.8 | A | 26.4 | 0.3 | 5 71 23 | F 83% |
| 193.2 | 51.8 | A | 50.5 | 0.5 | 80 20 1 | F 91% |
| 196.0 | 51.0 | A | 0.719 | 0.0 | 16 0 84 | F 96% |
| 202.9 | 49.3 | A | 31.0 | 0.3 | 14 49 37 | F 80%, V 19% |
| 207.8 | 48.1 | A | 58.3 | 0.6 | 2 2 96 | F 83% |
| 217.0 | 46.1 | A | 194 | 2.0 | 3 2 95 | F 80%, V 16% |
| 227.3 | 44.0 | A | 17.4 | 0.2 | 25 2 73 | F 93% |
| 230.0 | 43.5 | A | 32.4 | 0.3 | 46 11 43 | F 92% |
| 232.0 | 43.1 | A | 14.5 | 0.2 | 42 13 46 | F 94% |
| 233.0 | 42.9 | A | 32.1 | 0.3 | 67 7 26 | F 91% |
| 241.6 | 41.4 | A | 64.8 | 0.7 | 1 29 69 | F 94% |
| 251.4 | 39.8 | A | 94.5 | 1.0 | 0 100 0 | F 76% |
| 256.4 | 39.0 | A | 171 | 1.8 | 4 87 9 | F 85% |
| 261.7 | 38.2 | A | 89.7 | 0.9 | 77 21 2 | F 83% |
| 266.4 | 37.5 | A | 81.7 | 0.8 | 0 25 75 | F 85% |
| 271.4 | 36.8 | A | 70.3 | 0.7 | 68 25 8 | F 86% |
| 285.0 | 35.1 | A | 46.7 | 0.5 | 17 56 27 | F 74%, V 18% |
| 288.6 | 34.6 | A | 63.2 | 0.7 | 6 2 92 | F 88% |
| 294.1 | 34.0 | A | 29.6 | 0.3 | 94 3 2 | F 72%, V 24% |
| 298.1 | 33.5 | A | 14.7 | 0.2 | 70 16 14 | F 79%, V 18% |
| 307.3 | 32.5 | A | 1.44 | 0.0 | 11 83 5 | F 74%, V 21% |
| 308.3 | 32.4 | A | 37.3 | 0.4 | 49 25 26 | F 83% |
| 314.3 | 31.8 | A | 4.35 | 0.0 | 20 63 17 | F 93% |
| 327.1 | 30.6 | A | 18.0 | 0.2 | 12 19 69 | F 70%, V 25% |
| 336.3 | 29.7 | A | 9.06 | 0.1 | 62 6 32 | F 80%, V 18% |
| 341.1 | 29.3 | A | 11.8 | 0.1 | 4 34 62 | F 86% |
| 348.1 | 28.7 | A | 38.2 | 0.4 | 99 1 0 | F 75%, V 25% |
| 377.8 | 26.5 | A | 31.8 | 0.3 | 1 0 99 | F 74%, V 26% |
| 395.2 | 25.3 | A | 10.7 | 0.1 | 33 27 40 | F 81% |
| 431.2 | 23.2 | A | 77.4 | 0.8 | 50 49 1 | F 93%; stretches V–F |
| 467.9 | 21.4 | A | 231 | 2.4 | 6 57 37 | F 96% |
| 484.6 | 20.6 | A | 84.4 | 0.9 | 92 7 1 | F 97%; stretches V–F |
| 492.0 | 20.3 | A | 1818 | 18.9 | 94 6 0 | F 74%, V 26%; stretches V–F |
| 502.5 | 19.9 | A | 940 | 9.8 | 5 93 2 | F 70%, V 30%; stretches V–F |
| 511.2 | 19.6 | A | 279 | 2.9 | 59 5 36 | F 77%, V 23%; stretches V–F |
| 528.4 | 18.9 | A | 168 | 1.7 | 87 0 13 | F 61%, V 39%; stretches V–F |
| 533.9 | 18.7 | A | 320 | 3.3 | 47 10 43 | F 92% |
| 562.8 | 17.8 | A | 377 | 3.9 | 9 64 27 | F 76%, V 24%; stretches V–F |
| 594.9 | 16.8 | A | 779 | 8.1 | 0 3 97 | F 87%; stretches V–F |
| 625.6 | 16.0 | A | 97.8 | 1.0 | 2 14 84 | F 87%; stretches V–F |
| 639.5 | 15.6 | A | 159 | 1.7 | 5 86 10 | F 93%; stretches V–F |
| 652.1 | 15.3 | A | 266 | 2.8 | 3 91 6 | F 87%; stretches V–F |
| 671.5 | 14.9 | A | 99.8 | 1.0 | 5 95 0 | F 86% |
| 682.3 | 14.7 | A | 154 | 1.6 | 64 17 19 | F 85% |
| 702.3 | 14.2 | A | 214 | 2.2 | 27 27 46 | F 78%, Sb 21% |
| 735.9 | 13.6 | A | 538 | 5.6 | 0 7 92 | F 80%, V 19%; stretches V–F |
| 746.7 | 13.4 | A | 475 | 4.9 | 37 59 3 | F 68%, V 32%; stretches V–F |
| 782.2 | 12.8 | A | 135 | 1.4 | 1 99 0 | F 72%, V 28%; stretches V–F |
| 807.9 | 12.4 | A | 263 | 2.7 | 0 6 94 | F 66%, V 34%; stretches V–F |

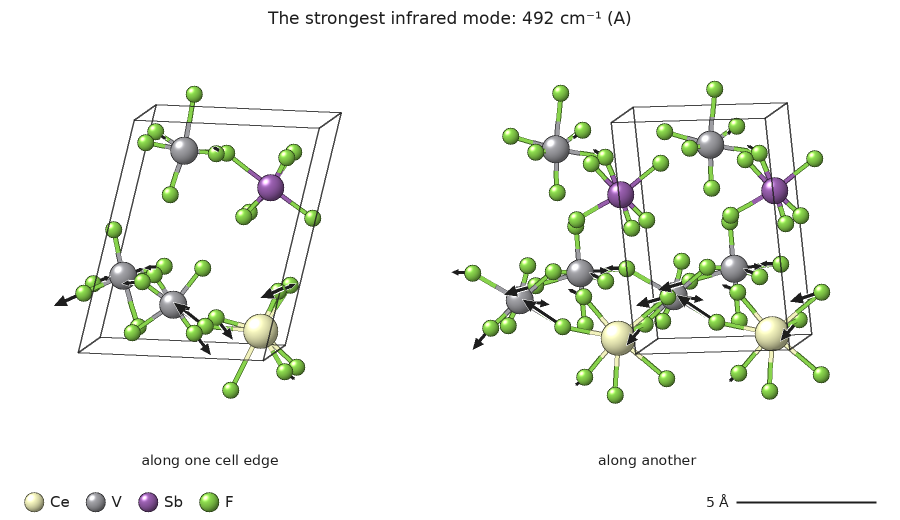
The strongest infrared mode of polymorph S1 of CeV3SbF20, at 492 cm⁻¹ (A). Its kinetic energy and motion: F 74%, V 26%; stretches V–F. The arrows give the atoms' displacements, much enlarged and seen along two edges of the cell. Those under 15% of the largest are left out.

### The spectrum

A line's oscillator tensor is S(αβ) = 4π(e²/4πε₀) p(α) p(β)/V, with e²/4πε₀ = 14.400 eV Å and V = 349.13 Å³, times 521.47² to put it in cm⁻². With ε∞, from the permittivity's run, in the last row:

| cm⁻¹ | S xx | yy | zz | yz | xz | xy |
| --- | --- | --- | --- | --- | --- | --- |
| 37.6 | 270 | 172 | 346 | 244 | -306 | -215 |
| 65.8 | 450 | 0 | 136 | -3 | 247 | -5 |
| 70.7 | 66 | 1726 | 5 | 96 | -19 | -337 |
| 78.6 | 1601 | 0 | 274 | -2 | 662 | -6 |
| 80.8 | 29 | 3185 | 635 | -1423 | 136 | -305 |
| 86.9 | 1243 | 2675 | 91 | -493 | 336 | -1823 |
| 92.9 | 205 | 1974 | 134 | 514 | 165 | 636 |
| 98.2 | 172 | 21 | 124 | 51 | 146 | 60 |
| 104.8 | 1944 | 1534 | 153 | 485 | -546 | -1727 |
| 107.7 | 5266 | 20 | 21 | 21 | 336 | 326 |
| 110.4 | 0 | 1990 | 81 | 401 | 0 | 0 |
| 119.5 | 2391 | 235 | 40 | 97 | -309 | -749 |
| 125.5 | 8388 | 610 | 407 | 498 | 1848 | 2262 |
| 134.9 | 110 | 11482 | 7 | 276 | -27 | -1126 |
| 138.2 | 4080 | 1575 | 126 | 445 | -717 | -2535 |
| 146.6 | 948 | 621 | 310 | -439 | -542 | 768 |
| 151.8 | 799 | 13561 | 114 | -1242 | -302 | 3293 |
| 154.1 | 2671 | 2426 | 256 | 788 | 827 | 2545 |
| 161.6 | 11048 | 52 | 10 | -23 | -340 | 761 |
| 167.2 | 14939 | 1497 | 371 | -745 | 2353 | -4729 |
| 170.0 | 2072 | 494 | 200 | 314 | -643 | -1011 |
| 171.8 | 3631 | 699 | 2056 | -1199 | 2732 | -1593 |
| 176.4 | 1 | 48 | 239 | -107 | 18 | -8 |
| 182.4 | 209 | 2725 | 884 | -1552 | -430 | 754 |
| 193.2 | 5826 | 1425 | 55 | 279 | 564 | 2881 |
| 196.0 | 16 | 0 | 87 | -7 | 38 | -3 |
| 202.9 | 635 | 2184 | 1658 | -1903 | -1026 | 1178 |
| 207.8 | 210 | 150 | 8073 | 1101 | -1301 | -177 |
| 217.0 | 817 | 626 | 26606 | -4081 | 4663 | -715 |
| 227.3 | 624 | 61 | 1832 | 334 | -1069 | -195 |
| 230.0 | 2145 | 512 | 2020 | 1017 | 2082 | 1048 |
| 232.0 | 876 | 267 | 957 | -505 | 916 | -483 |
| 233.0 | 3117 | 321 | 1204 | -621 | 1937 | -999 |
| 241.6 | 126 | 2743 | 6497 | 4222 | 904 | 587 |
| 251.4 | 28 | 13635 | 5 | 265 | -12 | -619 |
| 256.4 | 963 | 21596 | 2204 | -6899 | 1457 | -4561 |
| 261.7 | 10006 | 2681 | 278 | 864 | 1669 | 5180 |
| 266.4 | 3 | 2946 | 8862 | -5109 | 162 | -93 |
| 271.4 | 6861 | 2526 | 775 | 1399 | -2306 | -4164 |
| 285.0 | 1146 | 3768 | 1839 | 2633 | 1452 | 2078 |
| 288.6 | 557 | 192 | 8385 | 1268 | -2160 | -327 |
| 294.1 | 4039 | 142 | 105 | -122 | 650 | -758 |
| 298.1 | 1493 | 335 | 297 | 315 | 666 | 708 |
| 307.3 | 23 | 173 | 11 | 44 | 16 | 64 |
| 308.3 | 2641 | 1332 | 1415 | 1373 | -1933 | -1876 |
| 314.3 | 124 | 400 | 106 | -206 | 115 | -222 |
| 327.1 | 303 | 502 | 1799 | -950 | 738 | -390 |
| 336.3 | 815 | 75 | 420 | -177 | -585 | 246 |
| 341.1 | 70 | 582 | 1062 | -786 | -272 | 202 |
| 348.1 | 5454 | 70 | 4 | 17 | -149 | -617 |
| 377.8 | 33 | 6 | 4562 | 171 | -388 | -15 |
| 395.2 | 504 | 417 | 621 | 509 | -560 | -459 |
| 431.2 | 5592 | 5517 | 77 | 654 | 658 | 5555 |
| 467.9 | 2006 | 18998 | 12411 | -15356 | -4990 | 6174 |
| 484.6 | 11241 | 857 | 102 | -296 | 1073 | -3105 |
| 492.0 | 247513 | 15110 | 241 | -1908 | 7723 | -61156 |
| 502.5 | 7263 | 126440 | 2170 | -16564 | -3970 | 30305 |
| 511.2 | 23790 | 2197 | 14387 | -5623 | -18500 | 7230 |
| 528.4 | 21010 | 57 | 3148 | 425 | -8133 | -1098 |
| 533.9 | 21773 | 4619 | 19806 | 9565 | 20767 | 10029 |
| 562.8 | 4991 | 34609 | 14879 | -22692 | 8617 | -13142 |
| 594.9 | 497 | 3444 | 108677 | -19348 | 7347 | -1308 |
| 625.6 | 319 | 1927 | 11900 | -4788 | -1947 | 783 |
| 639.5 | 1085 | 19752 | 2200 | 6592 | 1545 | 4630 |
| 652.1 | 1329 | 34914 | 2219 | 8801 | -1717 | -6812 |
| 671.5 | 680 | 13727 | 25 | 589 | 131 | 3056 |
| 682.3 | 14298 | 3766 | 4232 | 3992 | 7779 | 7338 |
| 702.3 | 8330 | 8403 | 14208 | 10926 | -10879 | -8367 |
| 735.9 | 300 | 5649 | 71859 | 20149 | 4642 | 1301 |
| 746.7 | 25762 | 40611 | 2354 | 9777 | 7787 | 32346 |
| 782.2 | 195 | 19220 | 33 | 793 | -80 | -1936 |
| 807.9 | 109 | 2121 | 35754 | 8708 | -1978 | -482 |
| ε∞ | 2.359 | 2.347 | 2.294 | 0.012 | 0.029 | 0.003 |

Each line is a damped oscillator, which adds S/(ω₀² − ω² − iγω) to ε∞. A harmonic calculation gives no γ, so for drawing and tabulating the curves it is set to 3 cm⁻¹ plus 2% of ω₀, which is a setting and not a result. The peaks' heights rest on that, and their areas don't. With the complex index N = √ε, the reflectivity at normal incidence is |(N − 1)/(N + 1)|² and the absorption coefficient is 4πω Im N, with ω in cm⁻¹. Where a line is strong enough for its longitudinal frequency to lie well above it compared with the damping, the real part of the permittivity along its polarisation is negative over much of the range between the two, so light of that polarisation is strongly reflected there (a reststrahlen band), with a peak reflectivity that depends on the assumed damping. The permittivity has off-diagonal entries, which mix the polarisations, so these curves from its diagonal are approximate.

| cm⁻¹ | ε xx (real, imaginary) | ε yy (real, imaginary) | ε zz (real, imaginary) | Reflectivity along x, y, z (%) | Mean absorption (cm⁻¹) |
| --- | --- | --- | --- | --- | --- |
| 10 | 8.33, 0.02 | 7.96, 0.02 | 5.22, 0.01 | 23.6 22.7 15.3 | 0.429 |
| 20 | 8.48, 0.05 | 8.11, 0.05 | 5.32, 0.03 | 23.9 23.1 15.6 | 2.14 |
| 30 | 8.87, 0.17 | 8.46, 0.14 | 5.67, 0.16 | 24.7 23.9 16.7 | 10.6 |
| 40 | 7.75, 0.79 | 7.92, 0.55 | 3.97, 0.92 | 22.4 22.7 11.7 | 78.6 |
| 50 | 8.81, 0.19 | 8.91, 0.22 | 4.90, 0.09 | 24.6 24.8 14.3 | 18.8 |
| 60 | 9.82, 0.41 | 10.19, 0.48 | 5.29, 0.13 | 26.7 27.4 15.5 | 42.4 |
| 70 | 9.91, 1.04 | 12.26, 5.66 | 5.35, 0.28 | 27.0 33.8 15.7 | 298 |
| 80 | 8.36, 3.91 | 12.11, 8.96 | 5.28, 2.16 | 26.6 37.1 17.7 | 783 |
| 90 | 8.64, 1.98 | 5.06, 4.97 | 4.68, 0.41 | 25.0 24.3 13.6 | 542 |
| 100 | 12.66, 2.55 | 6.37, 1.90 | 4.82, 0.37 | 32.1 20.0 14.1 | 341 |
| 110 | 4.46, 6.86 | 6.25, 4.59 | 4.96, 0.33 | 29.2 24.6 14.5 | 1062 |
| 120 | 10.23, 6.89 | 7.95, 1.73 | 5.37, 0.29 | 33.0 23.4 15.8 | 701 |
| 130 | 2.69, 4.67 | 13.08, 4.84 | 5.21, 0.30 | 22.8 34.1 15.3 | 1027 |
| 140 | 4.39, 5.13 | 1.53, 6.29 | 5.66, 0.34 | 24.3 30.3 16.7 | 1601 |
| 150 | 9.34, 4.06 | 9.13, 13.25 | 5.94, 0.54 | 28.3 41.3 17.6 | 1650 |
| 160 | 12.78, 12.51 | -1.98, 3.06 | 6.42, 0.48 | 41.4 43.6 18.9 | 2258 |
| 170 | -5.61, 14.14 | 0.91, 2.65 | 7.08, 2.16 | 57.4 16.5 21.9 | 3276 |
| 180 | -1.92, 2.34 | 2.91, 2.22 | 6.45, 1.22 | 46.0 12.5 19.5 | 1828 |
| 190 | 2.46, 3.15 | 2.79, 1.39 | 7.57, 0.92 | 16.3 9.0 22.0 | 1153 |
| 200 | 0.34, 1.66 | 3.54, 1.55 | 10.52, 2.62 | 14.4 11.7 28.9 | 1363 |
| 210 | 2.04, 0.88 | 3.39, 0.86 | 9.02, 8.04 | 4.9 9.6 33.6 | 1559 |
| 220 | 3.26, 1.08 | 4.49, 0.82 | -3.91, 11.18 | 9.6 13.3 52.7 | 3037 |
| 230 | 3.93, 3.31 | 6.03, 1.38 | 0.16, 4.58 | 18.1 18.5 28.9 | 2451 |
| 240 | 2.59, 1.15 | 8.02, 2.91 | 1.59, 4.15 | 7.6 24.7 22.1 | 2061 |
| 250 | 4.53, 1.10 | 9.99, 9.66 | 1.29, 1.64 | 13.8 36.6 8.6 | 2394 |
| 260 | 5.36, 4.82 | -3.48, 8.77 | 2.78, 2.42 | 24.2 50.3 13.1 | 4548 |
| 270 | 2.44, 3.95 | -1.75, 3.39 | 0.16, 3.16 | 20.0 40.6 23.6 | 4460 |
| 280 | 2.01, 1.38 | 0.20, 1.60 | 2.19, 1.63 | 7.1 15.7 8.7 | 2140 |
| 290 | 3.08, 1.80 | 0.07, 1.23 | 0.12, 3.68 | 11.2 16.1 25.9 | 3146 |
| 300 | 2.06, 1.55 | 1.15, 0.66 | 0.66, 0.91 | 8.0 2.2 5.9 | 1618 |
| 310 | 2.29, 1.27 | 1.48, 0.81 | 1.25, 0.82 | 7.2 3.3 3.1 | 1397 |
| 320 | 2.94, 0.47 | 1.87, 0.37 | 1.87, 0.48 | 7.2 2.8 3.1 | 594 |
| 330 | 3.60, 0.50 | 2.23, 0.34 | 1.86, 0.69 | 9.8 4.2 3.7 | 682 |
| 340 | 4.07, 0.81 | 2.56, 0.36 | 2.08, 0.59 | 11.9 5.5 4.1 | 730 |
| 350 | 3.24, 1.59 | 2.75, 0.20 | 2.25, 0.25 | 10.9 6.2 4.2 | 842 |
| 360 | 3.58, 0.43 | 3.06, 0.15 | 2.66, 0.22 | 9.7 7.5 5.8 | 338 |
| 370 | 4.15, 0.28 | 3.35, 0.15 | 3.10, 0.47 | 11.7 8.6 7.9 | 376 |
| 380 | 4.62, 0.27 | 3.63, 0.16 | 2.36, 1.08 | 13.4 9.7 6.6 | 714 |
| 390 | 5.09, 0.33 | 3.93, 0.22 | 2.55, 0.35 | 14.9 10.9 5.5 | 388 |
| 400 | 5.46, 0.38 | 4.15, 0.26 | 2.73, 0.24 | 16.1 11.7 6.1 | 363 |
| 410 | 6.06, 0.42 | 4.55, 0.29 | 3.00, 0.15 | 17.9 13.1 7.2 | 337 |
| 420 | 6.84, 0.66 | 5.09, 0.48 | 3.24, 0.14 | 20.1 15.0 8.2 | 479 |
| 430 | 7.34, 1.61 | 5.29, 1.38 | 3.48, 0.17 | 21.9 16.5 9.2 | 1153 |
| 440 | 7.60, 1.08 | 5.17, 0.79 | 3.76, 0.22 | 22.2 15.5 10.3 | 780 |
| 450 | 9.17, 1.21 | 6.22, 0.86 | 4.16, 0.36 | 25.6 18.6 11.8 | 864 |
| 460 | 11.38, 1.97 | 7.65, 1.90 | 4.74, 0.97 | 29.9 22.9 14.3 | 1644 |
| 470 | 14.66, 3.94 | 6.24, 4.00 | 3.30, 2.11 | 35.4 23.4 12.8 | 3607 |
| 480 | 21.05, 10.42 | 7.88, 2.92 | 3.41, 0.73 | 44.4 24.5 9.4 | 3640 |
| 490 | 14.62, 37.68 | 10.84, 6.81 | 4.16, 0.65 | 59.6 33.5 12.0 | 9729 |
| 500 | -14.33, 17.72 | 7.83, 18.23 | 4.89, 1.20 | 70.5 47.4 15.1 | 14719 |
| 510 | -8.68, 9.02 | -7.31, 9.04 | 4.57, 2.67 | 66.0 62.2 17.3 | 14816 |
| 520 | -5.86, 5.18 | -3.66, 2.91 | 3.99, 1.74 | 63.3 59.8 13.4 | 11072 |
| 530 | -4.92, 6.65 | -1.15, 1.90 | 4.51, 3.02 | 56.3 37.5 18.1 | 10086 |
| 540 | -6.49, 3.40 | -0.09, 1.45 | 2.60, 2.17 | 73.1 19.5 11.8 | 9350 |
| 550 | -4.39, 1.50 | 1.46, 1.61 | 3.85, 1.34 | 77.8 8.1 12.1 | 7049 |
| 560 | -3.05, 1.32 | 1.78, 4.16 | 4.71, 2.44 | 70.7 21.8 17.0 | 8214 |
| 570 | -2.63, 0.84 | -1.29, 2.48 | 4.35, 2.13 | 75.9 37.2 15.4 | 8515 |
| 580 | -1.85, 0.50 | -0.17, 1.00 | 6.42, 2.90 | 77.7 21.5 21.6 | 6556 |
| 590 | -1.25, 0.40 | 0.72, 0.84 | 7.55, 8.88 | 73.6 4.8 34.3 | 7416 |
| 600 | -0.83, 0.33 | 1.03, 0.74 | -3.45, 8.59 | 68.6 2.8 50.1 | 9531 |
| 610 | -0.43, 0.26 | 1.69, 0.61 | -2.21, 2.79 | 59.2 2.8 47.1 | 6675 |
| 620 | -0.08, 0.26 | 2.43, 0.85 | -0.40, 1.96 | 34.6 6.1 25.4 | 4628 |
| 630 | 0.21, 0.28 | 3.12, 1.57 | -0.45, 1.69 | 11.9 10.5 26.1 | 4601 |
| 640 | 0.45, 0.35 | 2.80, 3.26 | 0.15, 1.01 | 4.7 16.9 13.9 | 4757 |
| 650 | 0.66, 0.39 | 1.60, 4.18 | 0.68, 0.77 | 2.2 22.2 4.6 | 5019 |
| 660 | 0.90, 0.39 | -0.17, 2.55 | 1.10, 0.56 | 1.1 23.9 1.7 | 4507 |
| 670 | 1.28, 0.64 | 0.31, 2.16 | 1.64, 0.54 | 2.1 17.6 2.5 | 4068 |
| 680 | 1.21, 1.41 | 0.10, 1.45 | 2.05, 0.81 | 7.1 16.4 4.7 | 4757 |
| 690 | 0.53, 1.03 | 0.56, 0.95 | 2.31, 0.93 | 8.1 7.1 6.0 | 4001 |
| 700 | 0.69, 1.02 | 0.96, 1.13 | 2.53, 1.62 | 6.4 5.8 9.2 | 4443 |
| 710 | 0.50, 0.66 | 0.93, 0.83 | 2.24, 1.38 | 5.8 3.7 7.5 | 3698 |
| 720 | 0.88, 0.44 | 1.52, 0.72 | 3.19, 1.67 | 1.4 2.9 11.0 | 2917 |
| 730 | 1.31, 0.59 | 2.17, 1.20 | 3.66, 4.09 | 2.0 6.6 20.5 | 4898 |
| 740 | 1.56, 1.36 | 2.23, 2.50 | -0.77, 4.79 | 6.5 13.1 34.4 | 9079 |
| 750 | 0.13, 1.78 | -0.02, 2.99 | -1.09, 1.85 | 17.4 24.2 36.8 | 10714 |
| 760 | -0.03, 0.67 | -0.14, 1.28 | -0.25, 0.87 | 19.2 20.4 24.9 | 6993 |
| 770 | 0.30, 0.31 | 0.55, 0.98 | 0.40, 0.57 | 8.3 7.4 6.7 | 3784 |
| 780 | 0.54, 0.19 | 0.58, 1.54 | 0.93, 0.52 | 2.7 11.3 1.7 | 3668 |
| 790 | 0.70, 0.13 | -0.10, 0.99 | 1.43, 0.71 | 1.0 19.8 2.7 | 3667 |
| 800 | 0.82, 0.10 | 0.20, 0.50 | 1.79, 1.53 | 0.3 11.8 7.6 | 3347 |
| 810 | 0.92, 0.08 | 0.38, 0.37 | 0.31, 2.31 | 0.1 6.2 18.4 | 4476 |
| 820 | 1.01, 0.06 | 0.55, 0.21 | -0.19, 0.98 | 0.0 2.5 22.3 | 3237 |
| 830 | 1.08, 0.05 | 0.72, 0.14 | 0.19, 0.44 | 0.1 0.8 12.2 | 1696 |
| 840 | 1.14, 0.04 | 0.86, 0.10 | 0.48, 0.25 | 0.1 0.2 3.7 | 893 |
| 850 | 1.20, 0.04 | 0.96, 0.08 | 0.69, 0.17 | 0.2 0.1 1.1 | 575 |
| 860 | 1.25, 0.04 | 1.05, 0.07 | 0.85, 0.12 | 0.3 0.0 0.3 | 420 |
| 870 | 1.30, 0.03 | 1.13, 0.06 | 0.97, 0.10 | 0.4 0.1 0.1 | 330 |
| 880 | 1.34, 0.03 | 1.20, 0.05 | 1.06, 0.08 | 0.5 0.2 0.1 | 271 |
| 890 | 1.38, 0.03 | 1.26, 0.04 | 1.14, 0.07 | 0.6 0.3 0.1 | 230 |
| 900 | 1.42, 0.02 | 1.31, 0.04 | 1.21, 0.06 | 0.8 0.5 0.3 | 199 |
| 910 | 1.45, 0.02 | 1.35, 0.04 | 1.27, 0.05 | 0.9 0.6 0.4 | 176 |
| 920 | 1.48, 0.02 | 1.40, 0.03 | 1.33, 0.04 | 1.0 0.7 0.5 | 157 |
| 930 | 1.51, 0.02 | 1.44, 0.03 | 1.38, 0.04 | 1.1 0.8 0.6 | 141 |
| 940 | 1.54, 0.02 | 1.47, 0.03 | 1.42, 0.03 | 1.1 0.9 0.8 | 129 |
| 950 | 1.56, 0.02 | 1.51, 0.02 | 1.46, 0.03 | 1.2 1.0 0.9 | 118 |
| 960 | 1.59, 0.02 | 1.54, 0.02 | 1.49, 0.03 | 1.3 1.1 1.0 | 109 |

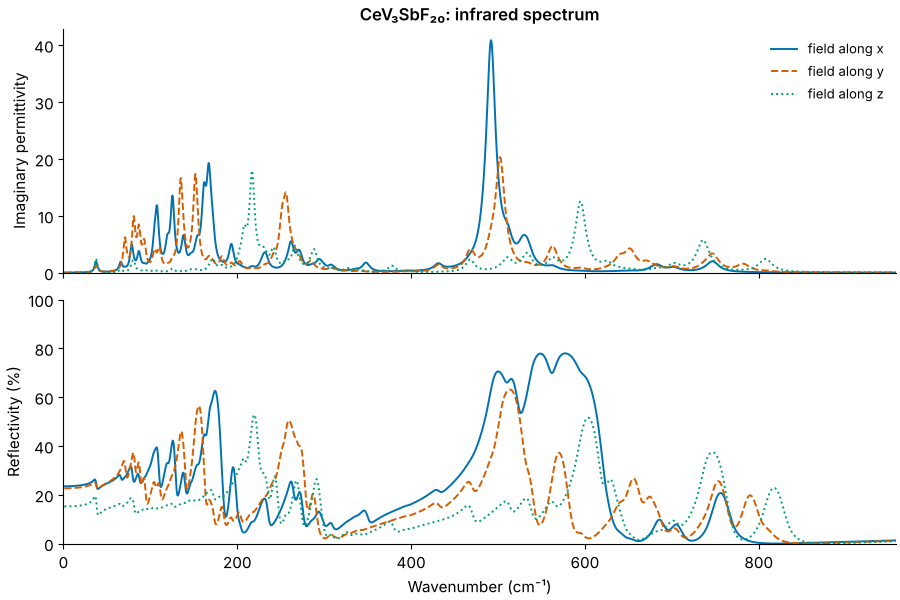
The imaginary permittivity (top) and the reflectivity at normal incidence (bottom) of polymorph S1 of CeV3SbF20, for light polarised along each Cartesian axis. Each line has an assumed width of 3 cm⁻¹ plus 2% of its frequency.

Without damping, the widest bands of negative permittivity are 563–594 cm⁻¹ along x; 503–531 cm⁻¹ along y; 736–765 cm⁻¹ along z.

### Error bars

The whole strength is 9618 ± 1 km/mol per formula unit. Worked out again, it changes by 0.3 with the field's response from the other k-mesh.

The error bars are numerical, and rounded up. They leave out the functional's own error, which is usually the larger, and all effects of temperature.

### Limits

Widths are assumed. Overtones, combinations, free carriers and the shifts that a powder's grains cause are left out.

## Raman spectrum: polymorph S1 of CeV3SbF20

### The Raman tensors

A vibration scatters light if it changes the polarisability. The modes are from r²SCAN+rVV10 with a Hubbard U of 4.28 eV on Ce and 5.24 eV on V. Each allowed mode was frozen in, by 0.03 Å for the atom that moves most and in both senses, and ε∞ was calculated for both in HSE06, in our DFT code, on a mesh of 3×2×2 k-points. The slope of the polarisability is V/4π times that of ε∞, and was averaged over the symmetry. This took the place of third-order perturbation theory, which was used only without spin.

The log of the vibrations tells of the spins and the U.

Our DFT code returned these values of ε∞, as xx, yy, zz, yz, xz and xy, with the normal coordinate Q in Å √amu:

| cm⁻¹ | Symmetry | Q | At +Q | At −Q |
| --- | --- | --- | --- | --- |
| 37.6 | A | 0.2564 | 2.359188 2.347152 2.294331 0.012338 0.028925 0.002419 | 2.359600 2.347235 2.294041 0.012093 0.028990 0.002906 |
| 65.8 | A | 0.2591 | 2.359299 2.346659 2.294858 0.012482 0.028958 0.002641 | 2.359470 2.347761 2.293504 0.011964 0.028967 0.002663 |
| 70.7 | A | 0.5696 | 2.360167 2.347571 2.292375 0.013706 0.028181 0.003356 | 2.358561 2.346865 2.295994 0.010722 0.029649 0.001987 |
| 78.6 | A | 0.4227 | 2.359010 2.346810 2.294287 0.012668 0.029587 0.002298 | 2.359893 2.347760 2.294336 0.011791 0.028346 0.003085 |
| 80.8 | A | 0.3438 | 2.358893 2.345999 2.296755 0.012672 0.029494 0.002390 | 2.359912 2.348577 2.291704 0.011808 0.028402 0.002982 |
| 86.9 | A | 0.3639 | 2.359500 2.346396 2.294952 0.012301 0.029205 0.003538 | 2.359140 2.348107 2.293305 0.012218 0.028495 0.001913 |
| 92.9 | A | 0.4058 | 2.358740 2.347976 2.293113 0.012774 0.028785 0.001712 | 2.360143 2.346660 2.295415 0.011624 0.029095 0.003535 |
| 98.2 | A | 0.3814 | 2.358881 2.348911 2.293046 0.012446 0.028486 0.001677 | 2.360004 2.345639 2.295453 0.012022 0.029423 0.003646 |
| 104.8 | A | 0.3581 | 2.358991 2.347604 2.296478 0.012461 0.029260 0.002879 | 2.359624 2.346921 2.291882 0.012070 0.028413 0.002545 |
| 107.7 | A | 0.2943 | 2.359265 2.347825 2.292860 0.011694 0.030233 0.003060 | 2.359582 2.346619 2.295547 0.012753 0.027659 0.002247 |
| 110.4 | A | 0.3920 | 2.358879 2.347680 2.293724 0.012269 0.028517 0.002796 | 2.359999 2.346933 2.294726 0.012158 0.029412 0.002543 |
| 119.5 | A | 0.3523 | 2.358950 2.347948 2.292212 0.012346 0.029352 0.001931 | 2.359886 2.346581 2.296255 0.012067 0.028509 0.003406 |
| 125.5 | A | 0.3544 | 2.358659 2.346474 2.293381 0.011992 0.027832 0.002259 | 2.360086 2.347948 2.295341 0.012543 0.030073 0.003249 |
| 134.9 | A | 0.3199 | 2.357446 2.347454 2.294705 0.012887 0.028251 0.002317 | 2.361439 2.347064 2.293678 0.011542 0.029646 0.002989 |
| 138.2 | A | 0.2920 | 2.359470 2.345305 2.294508 0.012872 0.028411 0.002766 | 2.359469 2.349196 2.294000 0.011556 0.029502 0.002515 |
| 146.6 | A | 0.3256 | 2.358850 2.344819 2.293390 0.012694 0.028610 0.002573 | 2.360191 2.349844 2.295154 0.011779 0.029336 0.002649 |
| 151.8 | A | 0.2533 | 2.358789 2.347770 2.292821 0.011524 0.027374 0.002939 | 2.360130 2.346695 2.295664 0.012865 0.030561 0.002349 |
| 154.1 | A | 0.3547 | 2.359192 2.347520 2.295506 0.013055 0.027183 0.002555 | 2.359869 2.347063 2.293078 0.011343 0.030721 0.002690 |
| 161.6 | A | 0.3138 | 2.359823 2.347508 2.294844 0.011282 0.028315 0.002002 | 2.359192 2.346989 2.293695 0.013174 0.029577 0.003275 |
| 167.2 | A | 0.3076 | 2.360047 2.346589 2.293825 0.012539 0.028413 0.002264 | 2.358706 2.347909 2.294531 0.011956 0.029396 0.003095 |
| 170.0 | A | 0.3467 | 2.357905 2.344780 2.293067 0.012113 0.027741 0.002618 | 2.361126 2.349884 2.295463 0.012234 0.030252 0.002638 |
| 171.8 | A | 0.2367 | 2.358587 2.346853 2.293067 0.010369 0.028117 0.002751 | 2.360211 2.347636 2.295450 0.014137 0.029770 0.002656 |
| 176.4 | A | 0.3270 | 2.357919 2.347169 2.294627 0.012531 0.029986 0.002771 | 2.361097 2.347513 2.293991 0.011806 0.027944 0.002560 |
| 182.4 | A | 0.3484 | 2.359396 2.345710 2.294575 0.011670 0.029382 0.002653 | 2.359773 2.349007 2.294537 0.012756 0.028847 0.002629 |
| 193.2 | A | 0.3125 | 2.359313 2.346243 2.294105 0.011938 0.030650 0.002141 | 2.359676 2.348348 2.294427 0.012533 0.027285 0.003172 |
| 196.0 | A | 0.2775 | 2.359996 2.347050 2.295835 0.011361 0.029413 0.003006 | 2.358916 2.347548 2.292730 0.013081 0.028525 0.002246 |
| 202.9 | A | 0.3756 | 2.361628 2.343938 2.297277 0.009797 0.028239 0.002405 | 2.357445 2.350876 2.291269 0.014598 0.029586 0.002901 |
| 207.8 | A | 0.3342 | 2.359044 2.347128 2.292477 0.014441 0.028776 0.002690 | 2.359983 2.347614 2.296226 0.010008 0.029133 0.002593 |
| 217.0 | A | 0.3353 | 2.359143 2.345978 2.295444 0.014890 0.027078 0.002194 | 2.360119 2.348680 2.293327 0.009532 0.030911 0.003033 |
| 227.3 | A | 0.3599 | 2.356027 2.348558 2.293820 0.012287 0.027674 0.004346 | 2.363254 2.346222 2.295136 0.012258 0.030363 0.001077 |
| 230.0 | A | 0.3043 | 2.360700 2.344826 2.292346 0.013173 0.030024 0.002942 | 2.358203 2.349712 2.296060 0.011213 0.027849 0.002370 |
| 232.0 | A | 0.3389 | 2.358535 2.347810 2.294483 0.013668 0.030042 -0.000780 | 2.360589 2.346907 2.294160 0.010711 0.027784 0.006085 |
| 233.0 | A | 0.2807 | 2.360958 2.347518 2.292856 0.014335 0.031580 0.004387 | 2.358055 2.347075 2.295656 0.010160 0.026263 0.001001 |
| 241.6 | A | 0.3248 | 2.359513 2.347698 2.294394 0.012676 0.024483 0.000896 | 2.359580 2.347061 2.294125 0.011721 0.033425 0.004434 |
| 251.4 | A | 0.2996 | 2.359381 2.350513 2.294332 0.012091 0.027859 0.001932 | 2.359681 2.344230 2.294398 0.012311 0.030067 0.003328 |
| 256.4 | A | 0.2771 | 2.360586 2.351077 2.291174 0.011408 0.028649 0.001986 | 2.358624 2.343665 2.297502 0.013070 0.029380 0.003352 |
| 261.7 | A | 0.3378 | 2.360799 2.344341 2.295355 0.011311 0.031598 0.003348 | 2.358434 2.350503 2.293381 0.013136 0.026390 0.001932 |
| 266.4 | A | 0.3388 | 2.358216 2.347485 2.295659 0.012469 0.029131 0.006397 | 2.361027 2.347343 2.293056 0.011946 0.028789 -0.001174 |
| 271.4 | A | 0.3732 | 2.359455 2.353206 2.290255 0.011303 0.028298 0.002728 | 2.359875 2.341772 2.298538 0.013076 0.029598 0.002614 |
| 285.0 | A | 0.3568 | 2.357896 2.348012 2.297680 0.012617 0.031595 0.002099 | 2.361434 2.346924 2.291549 0.011777 0.026404 0.003104 |
| 288.6 | A | 0.2212 | 2.362023 2.347270 2.292125 0.012152 0.030019 0.003351 | 2.356905 2.347304 2.296420 0.012249 0.027918 0.001946 |
| 294.1 | A | 0.3598 | 2.360736 2.345257 2.296321 0.013231 0.025792 0.003273 | 2.358782 2.349842 2.292376 0.011172 0.031975 0.001866 |
| 298.1 | A | 0.3538 | 2.362831 2.343316 2.294173 0.009216 0.027353 0.002078 | 2.356517 2.351659 2.294822 0.015168 0.030420 0.003230 |
| 307.3 | A | 0.3634 | 2.362784 2.349174 2.293380 0.009889 0.028766 0.004243 | 2.356637 2.345893 2.295529 0.014486 0.029131 0.001074 |
| 308.3 | A | 0.2288 | 2.360873 2.347290 2.294514 0.012183 0.028882 0.003676 | 2.358120 2.347299 2.294018 0.012219 0.029082 0.001591 |
| 314.3 | A | 0.3197 | 2.360302 2.344293 2.294575 0.012613 0.028423 0.002107 | 2.358951 2.350534 2.294274 0.011915 0.029409 0.003253 |
| 327.1 | A | 0.3778 | 2.357960 2.346679 2.294620 0.008886 0.032469 0.004104 | 2.361702 2.348419 2.294878 0.015574 0.025506 0.001242 |
| 336.3 | A | 0.3058 | 2.360468 2.348497 2.295278 0.011321 0.029529 0.000577 | 2.358751 2.346308 2.293631 0.013168 0.028319 0.004778 |
| 341.1 | A | 0.2195 | 2.358407 2.346464 2.294725 0.011119 0.028192 0.001215 | 2.360583 2.348076 2.293909 0.013383 0.029768 0.004108 |
| 348.1 | A | 0.2666 | 2.360225 2.347496 2.294448 0.012012 0.026275 0.003103 | 2.358904 2.347031 2.294100 0.012421 0.031616 0.002187 |
| 377.8 | A | 0.2799 | 2.357791 2.348465 2.294094 0.011472 0.029123 0.003056 | 2.361766 2.346372 2.294555 0.012896 0.028817 0.002232 |
| 395.2 | A | 0.1762 | 2.357876 2.346165 2.291554 0.013118 0.028964 0.002618 | 2.360953 2.348230 2.296842 0.011286 0.028927 0.002674 |
| 431.2 | A | 0.1841 | 2.358805 2.347237 2.291063 0.010864 0.028835 0.002099 | 2.359412 2.346653 2.296634 0.013698 0.029061 0.003229 |
| 467.9 | A | 0.1659 | 2.357347 2.345042 2.294884 0.013670 0.028768 0.004023 | 2.361276 2.349089 2.293210 0.010864 0.029123 0.001277 |
| 484.6 | A | 0.2313 | 2.356985 2.345902 2.292680 0.011862 0.028265 0.004394 | 2.360445 2.347619 2.295192 0.012644 0.029492 0.000928 |
| 492.0 | A | 0.2355 | 2.357508 2.345054 2.293774 0.012773 0.026126 0.005230 | 2.358878 2.348099 2.293225 0.011935 0.031255 0.000772 |
| 502.5 | A | 0.2654 | 2.354363 2.341634 2.291378 0.013583 0.030345 0.000753 | 2.362623 2.351124 2.296453 0.010990 0.027834 0.003904 |
| 511.2 | A | 0.2523 | 2.358570 2.346191 2.293042 0.013322 0.027959 0.005006 | 2.359168 2.347169 2.294856 0.011193 0.029946 0.000726 |
| 528.4 | A | 0.3890 | 2.358091 2.345256 2.292292 0.011453 0.026138 -0.002343 | 2.357563 2.347365 2.295008 0.013164 0.031781 0.007831 |
| 533.9 | A | 0.1722 | 2.358332 2.345110 2.290587 0.011123 0.026975 0.003156 | 2.360493 2.349292 2.297869 0.013322 0.031090 0.002077 |
| 562.8 | A | 0.3096 | 2.354475 2.344307 2.286011 0.008815 0.027303 0.003628 | 2.363853 2.349819 2.302302 0.016137 0.030373 0.002317 |
| 594.9 | A | 0.2763 | 2.353150 2.339581 2.285579 0.009113 0.031722 0.002157 | 2.366210 2.355136 2.304055 0.015352 0.026116 0.002924 |
| 625.6 | A | 0.3466 | 2.379856 2.354679 2.300176 0.013972 0.030523 -0.000794 | 2.350360 2.344976 2.292743 0.013642 0.026401 0.003318 |
| 639.5 | A | 0.2493 | 2.365323 2.348633 2.300352 0.013215 0.026682 0.000594 | 2.354682 2.346752 2.288496 0.011467 0.031046 0.004500 |
| 652.1 | A | 0.3566 | 2.394631 2.377039 2.318557 0.017010 0.029097 -0.002698 | 2.333674 2.323284 2.274211 0.009424 0.028605 0.005769 |
| 671.5 | A | 0.1463 | 2.360705 2.350313 2.296899 0.010838 0.028870 0.002686 | 2.358102 2.344231 2.291599 0.013487 0.029033 0.002608 |
| 682.3 | A | 0.1497 | 2.361345 2.348597 2.296794 0.012851 0.030324 0.003716 | 2.357599 2.345932 2.291783 0.011762 0.027750 0.001690 |
| 702.3 | A | 0.1961 | 2.357550 2.345646 2.293865 0.012261 0.028716 0.002748 | 2.361697 2.348942 2.294716 0.012306 0.029013 0.002412 |
| 735.9 | A | 0.1690 | 2.358231 2.345436 2.290075 0.011484 0.028947 0.002147 | 2.360782 2.349057 2.298653 0.012984 0.029123 0.003117 |
| 746.7 | A | 0.1625 | 2.363856 2.351766 2.295954 0.011608 0.028973 0.004467 | 2.354891 2.342559 2.292165 0.012814 0.028911 0.001038 |
| 782.2 | A | 0.2053 | 2.357496 2.348827 2.289920 0.016459 0.028739 0.002718 | 2.361542 2.345644 2.299191 0.008344 0.029244 0.002608 |
| 807.9 | A | 0.2247 | 2.349592 2.338139 2.275562 0.010614 0.028222 0.002504 | 2.369005 2.356312 2.313722 0.013981 0.029838 0.002880 |

So the Raman tensors, in Å²/√amu, are as follows, with one for each partner of a degenerate mode.

| cm⁻¹ | Symmetry | xx | yy | zz | yz | xz | xy |
| --- | --- | --- | --- | --- | --- | --- | --- |
| 37.6 | A | -0.022 | -0.004 | 0.016 | 0.013 | -0.003 | -0.026 |
| 65.8 | A | -0.009 | -0.059 | 0.073 | 0.028 | 0.000 | -0.001 |
| 70.7 | A | 0.039 | 0.017 | -0.088 | 0.073 | -0.036 | 0.033 |
| 78.6 | A | -0.029 | -0.031 | -0.002 | 0.029 | 0.041 | -0.026 |
| 80.8 | A | -0.041 | -0.104 | 0.204 | 0.035 | 0.044 | -0.024 |
| 86.9 | A | 0.014 | -0.065 | 0.063 | 0.003 | 0.027 | 0.062 |
| 92.9 | A | -0.048 | 0.045 | -0.079 | 0.039 | -0.011 | -0.062 |
| 98.2 | A | -0.041 | 0.119 | -0.088 | 0.016 | -0.034 | -0.072 |
| 104.8 | A | -0.025 | 0.026 | 0.178 | 0.015 | 0.033 | 0.013 |
| 107.7 | A | -0.015 | 0.057 | -0.127 | -0.050 | 0.121 | 0.038 |
| 110.4 | A | -0.040 | 0.026 | -0.036 | 0.004 | -0.032 | 0.009 |
| 119.5 | A | -0.037 | 0.054 | -0.159 | 0.011 | 0.033 | -0.058 |
| 125.5 | A | -0.056 | -0.058 | -0.077 | -0.022 | -0.088 | -0.039 |
| 134.9 | A | -0.173 | 0.017 | 0.045 | 0.059 | -0.061 | -0.029 |
| 138.2 | A | 0.000 | -0.185 | 0.024 | 0.062 | -0.052 | 0.012 |
| 146.6 | A | -0.057 | -0.214 | -0.075 | 0.039 | -0.031 | -0.003 |
| 151.8 | A | -0.074 | 0.059 | -0.156 | -0.074 | -0.175 | 0.032 |
| 154.1 | A | -0.027 | 0.018 | 0.095 | 0.067 | -0.138 | -0.005 |
| 161.6 | A | 0.028 | 0.023 | 0.051 | -0.084 | -0.056 | -0.056 |
| 167.2 | A | 0.061 | -0.060 | -0.032 | 0.026 | -0.045 | -0.037 |
| 170.0 | A | -0.129 | -0.204 | -0.096 | -0.005 | -0.101 | -0.001 |
| 171.8 | A | -0.095 | -0.046 | -0.140 | -0.222 | -0.097 | 0.006 |
| 176.4 | A | -0.135 | -0.015 | 0.027 | 0.031 | 0.087 | 0.009 |
| 182.4 | A | -0.015 | -0.131 | 0.002 | -0.043 | 0.021 | 0.001 |
| 193.2 | A | -0.016 | -0.094 | -0.014 | -0.027 | 0.150 | -0.046 |
| 196.0 | A | 0.054 | -0.025 | 0.155 | -0.086 | 0.045 | 0.038 |
| 202.9 | A | 0.155 | -0.257 | 0.222 | -0.177 | -0.050 | -0.018 |
| 207.8 | A | -0.039 | -0.020 | -0.156 | 0.184 | -0.015 | 0.004 |
| 217.0 | A | -0.040 | -0.112 | 0.088 | 0.222 | -0.159 | -0.035 |
| 227.3 | A | -0.279 | 0.090 | -0.051 | 0.001 | -0.104 | 0.126 |
| 230.0 | A | 0.114 | -0.223 | -0.170 | 0.089 | 0.099 | 0.026 |
| 232.0 | A | -0.084 | 0.037 | 0.013 | 0.121 | 0.093 | -0.281 |
| 233.0 | A | 0.144 | 0.022 | -0.139 | 0.206 | 0.263 | 0.167 |
| 241.6 | A | -0.003 | 0.027 | 0.012 | 0.041 | -0.382 | -0.151 |
| 251.4 | A | -0.014 | 0.291 | -0.003 | -0.011 | -0.102 | -0.065 |
| 256.4 | A | 0.098 | 0.372 | -0.317 | -0.083 | -0.037 | -0.069 |
| 261.7 | A | 0.097 | -0.253 | 0.081 | -0.075 | 0.214 | 0.058 |
| 266.4 | A | -0.115 | 0.006 | 0.107 | 0.022 | 0.014 | 0.310 |
| 271.4 | A | -0.016 | 0.426 | -0.308 | -0.066 | -0.048 | 0.004 |
| 285.0 | A | -0.138 | 0.042 | 0.239 | 0.033 | 0.202 | -0.039 |
| 288.6 | A | 0.321 | -0.002 | -0.270 | -0.006 | 0.132 | 0.088 |
| 294.1 | A | 0.075 | -0.177 | 0.152 | 0.080 | -0.239 | 0.054 |
| 298.1 | A | 0.248 | -0.328 | -0.025 | -0.234 | -0.120 | -0.045 |
| 307.3 | A | 0.235 | 0.125 | -0.082 | -0.176 | -0.014 | 0.121 |
| 308.3 | A | 0.167 | -0.001 | 0.030 | -0.002 | -0.012 | 0.126 |
| 314.3 | A | 0.059 | -0.271 | 0.013 | 0.030 | -0.042 | -0.050 |
| 327.1 | A | -0.138 | -0.064 | -0.009 | -0.246 | 0.256 | 0.105 |
| 336.3 | A | 0.078 | 0.099 | 0.075 | -0.084 | 0.055 | -0.191 |
| 341.1 | A | -0.138 | -0.102 | 0.052 | -0.143 | -0.100 | -0.183 |
| 348.1 | A | 0.069 | 0.024 | 0.018 | -0.022 | -0.278 | 0.048 |
| 377.8 | A | -0.197 | 0.104 | -0.023 | -0.071 | 0.015 | 0.041 |
| 395.2 | A | -0.243 | -0.163 | -0.417 | 0.145 | 0.003 | -0.004 |
| 431.2 | A | -0.046 | 0.044 | -0.420 | -0.214 | -0.017 | -0.085 |
| 467.9 | A | -0.329 | -0.339 | 0.140 | 0.234 | -0.030 | 0.230 |
| 484.6 | A | -0.208 | -0.103 | -0.151 | -0.047 | -0.074 | 0.208 |
| 492.0 | A | -0.081 | -0.180 | 0.032 | 0.049 | -0.302 | 0.263 |
| 502.5 | A | -0.432 | -0.497 | -0.266 | 0.135 | 0.132 | -0.165 |
| 511.2 | A | -0.033 | -0.054 | -0.100 | 0.118 | -0.109 | 0.236 |
| 528.4 | A | 0.019 | -0.075 | -0.097 | -0.061 | -0.201 | -0.363 |
| 533.9 | A | -0.174 | -0.337 | -0.588 | -0.177 | -0.332 | 0.087 |
| 562.8 | A | -0.421 | -0.247 | -0.731 | -0.329 | -0.138 | 0.059 |
| 594.9 | A | -0.656 | -0.782 | -0.929 | -0.314 | 0.282 | -0.039 |
| 625.6 | A | 1.182 | 0.389 | 0.298 | 0.013 | 0.166 | -0.165 |
| 639.5 | A | 0.593 | 0.105 | 0.661 | 0.098 | -0.243 | -0.217 |
| 652.1 | A | 2.374 | 2.094 | 1.727 | 0.295 | 0.019 | -0.330 |
| 671.5 | A | 0.247 | 0.577 | 0.503 | -0.252 | -0.016 | 0.007 |
| 682.3 | A | 0.347 | 0.247 | 0.465 | 0.101 | 0.239 | 0.188 |
| 702.3 | A | -0.294 | -0.234 | -0.060 | -0.003 | -0.021 | 0.024 |
| 735.9 | A | -0.210 | -0.298 | -0.705 | -0.123 | -0.015 | -0.080 |
| 746.7 | A | 0.766 | 0.787 | 0.324 | -0.103 | 0.006 | 0.293 |
| 782.2 | A | -0.274 | 0.215 | -0.627 | 0.549 | -0.034 | 0.007 |
| 807.9 | A | -1.200 | -1.123 | -2.359 | -0.208 | -0.099 | -0.023 |

### The lines of a powder

A powder sees only a tensor's mean a and its anisotropy γ, summed in squares over any partners. The activity, here for each primitive cell, is 45a² + 7γ², and the depolarisation ratio is 3γ²/(45a² + 4γ²), which is 0.75 unless the mode keeps the whole symmetry. For the strongest line, at 652 cm⁻¹ (A), a² = 4.2654 and γ² = 0.9055 Å⁴/amu, so 45a² + 7γ² = 198.28. A line's area is the activity times (ν₀ − ν)⁴ (n + 1)/ν, where ν₀ is the laser's 18,797 cm⁻¹ and n is the mode's occupation, here 0.046 at 300 K. These modes include polar ones. Light that is sent straight back makes a wave along its own path, whose field mixes those modes and moves some of their scattering to other frequencies. So the waves were found for 300 directions, and each one's scattering was shared among the modes that it is made of, with a weight of 1/(1 + (Δ/15 cm⁻¹)⁴) for its distance Δ from each. That usually lowers a polar line's activity, and mixing can raise it. The depolarisation ratios are those of the plain tensors. For this line the activity that is seen becomes 122.25. As the share of the light that is sent straight back, this line's is 35.5 × 10⁻⁹ per cm and steradian.

| cm⁻¹ | Symmetry | a² | γ² | Activity (Å⁴/amu) | Activity seen | Depolarisation | Area (strongest = 100) | Kinetic energy and motion |
| --- | --- | --- | --- | --- | --- | --- | --- | --- |
| 37.6 | A | 0 | 0.0038 | 0.0269 | 0.0290 | 0.72 | 2.7 | F 67%, Sb 18% |
| 65.8 | A | 0 | 0.0156 | 0.109 | 0.110 | 0.75 | 3.6 | F 75%, Sb 17% |
| 70.7 | A | 0.0001 | 0.0369 | 0.264 | 0.295 | 0.73 | 8.4 | F 54%, Sb 19%, V 17% |
| 78.6 | A | 0.0004 | 0.0104 | 0.0919 | 0.150 | 0.51 | 3.5 | F 76% |
| 80.8 | A | 0.0004 | 0.0907 | 0.652 | 0.499 | 0.72 | 11.1 | F 74%, Ce 18% |
| 86.9 | A | 0 | 0.0263 | 0.185 | 0.194 | 0.75 | 3.8 | F 80% |
| 92.9 | A | 0.0007 | 0.0291 | 0.237 | 0.255 | 0.58 | 4.4 | F 82% |
| 98.2 | A | 0 | 0.0550 | 0.385 | 0.375 | 0.75 | 5.8 | F 80%, V 18% |
| 104.8 | A | 0.0036 | 0.0378 | 0.427 | 0.454 | 0.36 | 6.3 | F 81% |
| 107.7 | A | 0.0008 | 0.0820 | 0.610 | 0.493 | 0.68 | 6.5 | F 87% |
| 110.4 | A | 0.0003 | 0.0074 | 0.0639 | 0.184 | 0.54 | 2.3 | F 84% |
| 119.5 | A | 0.0023 | 0.0482 | 0.439 | 0.391 | 0.49 | 4.3 | F 83% |
| 125.5 | A | 0.0040 | 0.0296 | 0.389 | 0.411 | 0.30 | 4.1 | F 67%, Ce 24% |
| 134.9 | A | 0.0014 | 0.0661 | 0.525 | 0.454 | 0.61 | 4.0 | F 71% |
| 138.2 | A | 0.0029 | 0.0596 | 0.546 | 0.747 | 0.49 | 6.4 | F 74% |
| 146.6 | A | 0.0134 | 0.0297 | 0.809 | 0.801 | 0.12 | 6.2 | F 86% |
| 151.8 | A | 0.0032 | 0.146 | 1.17 | 0.837 | 0.60 | 6.1 | F 82% |
| 154.1 | A | 0.0008 | 0.0826 | 0.615 | 0.664 | 0.67 | 4.7 | F 83% |
| 161.6 | A | 0.0012 | 0.0404 | 0.335 | 0.397 | 0.57 | 2.6 | F 90% |
| 167.2 | A | 0.0001 | 0.0240 | 0.173 | 0.443 | 0.71 | 2.7 | F 82% |
| 170.0 | A | 0.0205 | 0.0396 | 1.20 | 1.01 | 0.11 | 6.0 | F 81% |
| 171.8 | A | 0.0088 | 0.182 | 1.67 | 1.43 | 0.49 | 8.4 | F 83% |
| 176.4 | A | 0.0017 | 0.0469 | 0.403 | 0.384 | 0.54 | 2.2 | F 93% |
| 182.4 | A | 0.0023 | 0.0227 | 0.264 | 0.332 | 0.35 | 1.8 | F 83% |
| 193.2 | A | 0.0017 | 0.0818 | 0.650 | 0.793 | 0.61 | 3.8 | F 91% |
| 196.0 | A | 0.0038 | 0.0572 | 0.570 | 0.557 | 0.43 | 2.6 | F 96% |
| 202.9 | A | 0.0016 | 0.304 | 2.20 | 1.97 | 0.71 | 8.8 | F 80%, V 19% |
| 207.8 | A | 0.0051 | 0.119 | 1.06 | 1.54 | 0.50 | 6.6 | F 83% |
| 217.0 | A | 0.0005 | 0.258 | 1.83 | 1.17 | 0.74 | 4.7 | F 80%, V 16% |
| 227.3 | A | 0.0064 | 0.184 | 1.58 | 1.41 | 0.54 | 5.2 | F 93% |
| 230.0 | A | 0.0086 | 0.154 | 1.47 | 1.73 | 0.46 | 6.3 | F 92% |
| 232.0 | A | 0.0001 | 0.320 | 2.24 | 2.28 | 0.75 | 8.2 | F 94% |
| 233.0 | A | 0.0001 | 0.479 | 3.36 | 3.01 | 0.75 | 10.7 | F 91% |
| 241.6 | A | 0.0001 | 0.512 | 3.59 | 3.58 | 0.75 | 12.0 | F 94% |
| 251.4 | A | 0.0084 | 0.134 | 1.32 | 1.96 | 0.44 | 6.2 | F 76% |
| 256.4 | A | 0.0026 | 0.400 | 2.92 | 2.36 | 0.70 | 7.2 | F 85% |
| 261.7 | A | 0.0006 | 0.282 | 2.00 | 2.26 | 0.73 | 6.7 | F 83% |
| 266.4 | A | 0 | 0.328 | 2.30 | 2.09 | 0.75 | 6.0 | F 85% |
| 271.4 | A | 0.0011 | 0.429 | 3.06 | 2.26 | 0.73 | 6.3 | F 86% |
| 285.0 | A | 0.0023 | 0.236 | 1.76 | 1.67 | 0.68 | 4.3 | F 74%, V 18% |
| 288.6 | A | 0.0003 | 0.339 | 2.38 | 1.86 | 0.74 | 4.7 | F 88% |
| 294.1 | A | 0.0003 | 0.288 | 2.03 | 2.18 | 0.74 | 5.4 | F 72%, V 24% |
| 298.1 | A | 0.0012 | 0.462 | 3.29 | 2.71 | 0.73 | 6.6 | F 79%, V 18% |
| 307.3 | A | 0.0086 | 0.215 | 1.89 | 1.72 | 0.52 | 4.0 | F 74%, V 21% |
| 308.3 | A | 0.0043 | 0.0724 | 0.700 | 0.941 | 0.45 | 2.2 | F 83% |
| 314.3 | A | 0.0044 | 0.111 | 0.979 | 0.987 | 0.52 | 2.2 | F 93% |
| 327.1 | A | 0.0050 | 0.424 | 3.19 | 3.13 | 0.66 | 6.6 | F 70%, V 25% |
| 336.3 | A | 0.0071 | 0.140 | 1.30 | 1.39 | 0.48 | 2.8 | F 80%, V 18% |
| 341.1 | A | 0.0039 | 0.222 | 1.73 | 1.66 | 0.63 | 3.3 | F 86% |
| 348.1 | A | 0.0014 | 0.243 | 1.76 | 1.61 | 0.71 | 3.1 | F 75%, V 25% |
| 377.8 | A | 0.0015 | 0.0892 | 0.692 | 0.666 | 0.63 | 1.1 | F 74%, V 26% |
| 395.2 | A | 0.0751 | 0.114 | 4.17 | 4.15 | 0.09 | 6.7 | F 81% |
| 431.2 | A | 0.0198 | 0.342 | 3.28 | 3.51 | 0.45 | 5.0 | F 93%; stretches V–F |
| 467.9 | A | 0.0309 | 0.551 | 5.25 | 5.07 | 0.46 | 6.4 | F 96% |
| 484.6 | A | 0.0237 | 0.161 | 2.19 | 1.95 | 0.28 | 2.4 | F 97%; stretches V–F |
| 492.0 | A | 0.0058 | 0.523 | 3.92 | 4.13 | 0.67 | 4.9 | F 74%, V 26%; stretches V–F |
| 502.5 | A | 0.159 | 0.231 | 8.75 | 6.60 | 0.09 | 7.6 | F 70%, V 30%; stretches V–F |
| 511.2 | A | 0.0039 | 0.247 | 1.91 | 2.37 | 0.64 | 2.7 | F 77%, V 23%; stretches V–F |
| 528.4 | A | 0.0026 | 0.540 | 3.90 | 3.68 | 0.71 | 4.0 | F 61%, V 39%; stretches V–F |
| 533.9 | A | 0.134 | 0.577 | 10.1 | 8.82 | 0.21 | 9.4 | F 92% |
| 562.8 | A | 0.217 | 0.571 | 13.8 | 12.1 | 0.14 | 11.9 | F 76%, V 24%; stretches V–F |
| 594.9 | A | 0.623 | 0.593 | 32.2 | 11.5 | 0.06 | 10.6 | F 87%; stretches V–F |
| 625.6 | A | 0.388 | 0.874 | 23.6 | 18.0 | 0.13 | 15.6 | F 87%; stretches V–F |
| 639.5 | A | 0.205 | 0.623 | 13.6 | 44.3 | 0.16 | 37.2 | F 93%; stretches V–F |
| 652.1 | A | 4.27 | 0.905 | 198 | 122 | 0.01 | 100.0 | F 87%; stretches V–F |
| 671.5 | A | 0.196 | 0.281 | 10.8 | 19.2 | 0.08 | 15.1 | F 86% |
| 682.3 | A | 0.125 | 0.343 | 8.02 | 9.01 | 0.15 | 7.0 | F 85% |
| 702.3 | A | 0.0384 | 0.0472 | 2.06 | 1.51 | 0.07 | 1.1 | F 78%, Sb 21% |
| 735.9 | A | 0.163 | 0.275 | 9.28 | 11.2 | 0.10 | 7.8 | F 80%, V 19%; stretches V–F |
| 746.7 | A | 0.392 | 0.496 | 21.1 | 15.8 | 0.08 | 10.8 | F 68%, V 32%; stretches V–F |
| 782.2 | A | 0.0522 | 1.45 | 12.5 | 19.2 | 0.53 | 12.4 | F 72%, V 28%; stretches V–F |
| 807.9 | A | 2.44 | 1.60 | 121 | 76.7 | 0.04 | 47.8 | F 66%, V 34%; stretches V–F |

The Raman tensors are static ones, which hold for a laser well below the crystal's electronic transitions. On its k-mesh, r²SCAN+rVV10+U gives 2.14 eV for both the gap and the smallest direct gap. The HSE06 run for the field gives a gap of 1.93 eV on its own mesh. The laser's 2.33 eV is above every gap calculated here, so the crystal is likely to absorb the light and scatter it resonantly.

These gaps are only a guide to where absorption starts, since semilocal functionals tend to make gaps too small, a k-mesh can miss the band edges, and excitons are left out. The modes' frequencies and symmetries don't depend on the laser, but the strengths are those of scattering far from resonance, and a spectrum measured with this laser may have different ones.

A band gap doesn't give the energies of any transitions within the f shell of Ce and the d shell of V, which can lie below it. One near the laser's energy could change the lines' strengths.

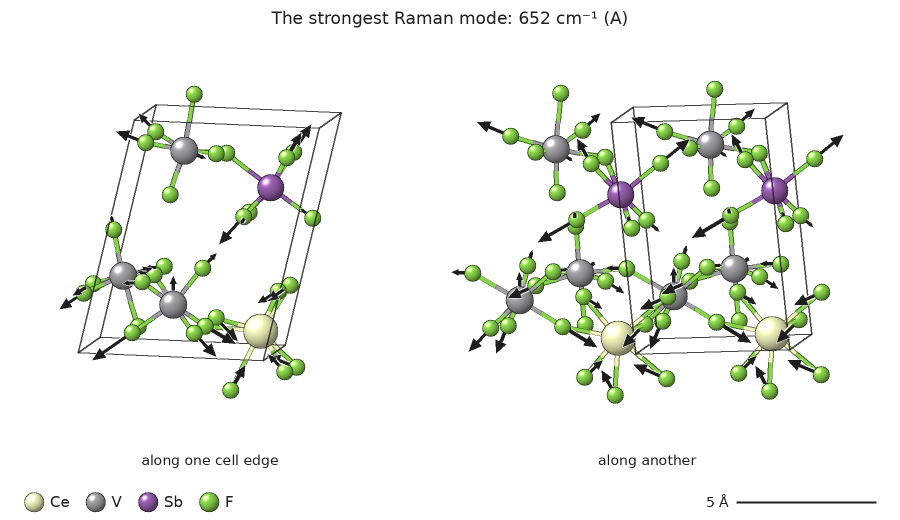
The strongest Raman mode of polymorph S1 of CeV3SbF20, at 652 cm⁻¹ (A). Its kinetic energy and motion: F 87%; stretches V–F. The arrows give the atoms' displacements, much enlarged and seen along two edges of the cell. Those under 15% of the largest are left out.

With each line a Lorentzian of 6 cm⁻¹, an assumed width, the spectrum's peaks are as follows, in % of the tallest.

| cm⁻¹ | Height |
| --- | --- |
| 38 | 3.0 |
| 71 | 10.9 |
| 80 | 15.4 |
| 93 | 8.3 |
| 98 | 9.6 |
| 107 | 12.8 |
| 120 | 6.8 |
| 125 | 6.6 |
| 138 | 10.1 |
| 147 | 10.0 |
| 152 | 11.9 |
| 162 | 6.5 |
| 171 | 15.8 |
| 194 | 7.5 |
| 203 | 12.1 |
| 207 | 10.6 |
| 217 | 7.6 |
| 232 | 25.1 |
| 242 | 15.7 |
| 252 | 10.9 |
| 256 | 12.2 |
| 262 | 11.9 |
| 266 | 11.2 |
| 271 | 9.9 |
| 288 | 9.1 |
| 295 | 10.1 |
| 298 | 10.3 |
| 308 | 7.8 |
| 327 | 7.5 |
| 337 | 4.9 |
| 341 | 5.1 |
| 348 | 4.1 |
| 378 | 1.6 |
| 395 | 6.7 |
| 431 | 5.1 |
| 468 | 6.7 |
| 485 | 3.6 |
| 492 | 6.0 |
| 502 | 8.4 |
| 511 | 4.0 |
| 534 | 10.5 |
| 563 | 12.1 |
| 595 | 11.1 |
| 626 | 18.3 |
| 640 | 42.4 |
| 652 | 100.0 |
| 672 | 18.0 |
| 682 | 9.1 |
| 702 | 2.0 |
| 736 | 8.8 |
| 747 | 11.5 |
| 782 | 13.0 |
| 808 | 46.7 |

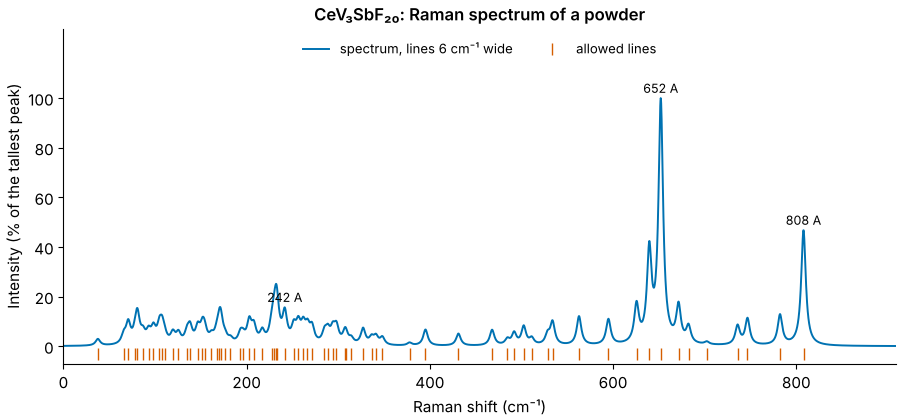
The Stokes Raman spectrum of a powder of polymorph S1 of CeV3SbF20, for a laser at 532 nm and 300 K, with resonance left out, with an assumed width of 6 cm⁻¹. The ticks mark every real line that symmetry allows.

### Error bars

Strong modes were repeated from a mesh of 4×3×3, which returned:

| cm⁻¹ | Symmetry | Q | At +Q | At −Q |
| --- | --- | --- | --- | --- |
| 652.1 | A | 0.3566 | 2.398268 2.380453 2.319721 0.017373 0.029333 -0.000786 | 2.336360 2.325943 2.275146 0.009688 0.028745 0.007260 |
| 241.6 | A | 0.3248 | 2.362483 2.350593 2.295408 0.012958 0.024632 0.002508 | 2.362580 2.349980 2.295140 0.012020 0.033601 0.006079 |

For the mode at 652 cm⁻¹ (A), the tensor above, which is averaged over the symmetry, has a summed square of 13.4 Å⁴/amu. Times (8πQ/V)², with V = 349.13 Å³, that is 0.008831 for the change in ε∞. The repeat gives 0.009039, which differs by 3%, rounded up. For the mode at 242 cm⁻¹ (A), the tensor above, which is averaged over the symmetry, has a summed square of 0.3418 Å⁴/amu. Times (8πQ/V)², with V = 349.13 Å³, that is 0.0001869 for the change in ε∞. The repeat gives 0.0001882, which differs by 1%, rounded up. The areas are uncertain by about as much.

The error bars are numerical, and rounded up. They leave out the functional's own error, which is usually the larger, and all effects of temperature.

```
Our DFT code, HSE06 with spin, ε∞ of a frozen mode: 25 atoms (P1 at rest), 3×2×2 k-points, 500 eV, 159 s (median of 144 runs) on one NVIDIA GB200 GPU
Our DFT code, HSE06 with spin, ε∞ of a frozen mode, from a finer mesh: 25 atoms (P1 at rest), 4×3×3 k-points, 500 eV, 7.3 min (median of 4 runs) on one NVIDIA GB200 GPU
```

### Limits

The polarisability is the static one. Widths are assumed, and overtones and longitudinal lines are left out.

## The vibrations under pressure: polymorph S1 of CeV3SbF20

The modes are from r²SCAN+rVV10 with a Hubbard U of 4.28 eV on Ce and 5.24 eV on V, in our DFT code. The log of the vibrations tells of the spins and the U.

Pressure shortens bonds and usually raises their frequencies, and a mode that falls instead may point to a coming distortion. The elastic constants and the atoms' shifts under strain, from strained cells, gave the cell and the atoms for a small pressure of each sign. Each of those cells then had its force constants calculated as the relaxed one had, by displacements of 0.015 Å in r²SCAN+rVV10 with a Hubbard U of 4.28 eV on Ce and 5.24 eV on V, in our DFT code.

### The squeezed cell

Its vectors, as rows in Å, are:

```
 5.7468  -0.0018   0.0160
 2.8310   7.0858   0.0116
 1.5010   2.3404   8.4756
```

It returned this stress in GPa, positive in tension:

```
-0.2905   0.0008   0.0011
 0.0008  -0.2945   0.0017
 0.0011   0.0017  -0.3005
```

So its pressure is +0.2941 GPa from the relaxed cell's 0.0011, at a volume -1.20% from it. The largest force left on an atom is 5.5 meV/Å. Its displaced cells returned these forces in eV/Å, with the shifts in Å:

```
at rest
F1 0.00016 -0.00047 -0.00209
F2 -0.00024 0.00093 -0.00048
F3 0.00033 -0.00147 0.00242
F4 0.00348 0.00169 0.00280
F5 -0.00126 0.00102 -0.00095
F6 0.00020 -0.00035 -0.00043
F7 -0.00099 -0.00178 0.00004
F8 -0.00237 -0.00099 -0.00214
F9 -0.00387 0.00159 0.00361
F10 -0.00029 0.00103 -0.00014
F11 -0.00013 -0.00015 0.00096
F12 0.00254 -0.00051 -0.00259
F13 0.00113 0.00092 -0.00141
F14 -0.00017 0.00067 -0.00192
F15 0.00022 0.00073 0.00237
F16 0.00064 -0.00043 -0.00158
F17 0.00098 0.00141 -0.00041
F18 -0.00014 -0.00015 -0.00010
F19 -0.00009 -0.00034 0.00100
F20 -0.00081 0.00037 0.00015
V1 0.00029 -0.00051 -0.00089
V2 0.00038 -0.00179 0.00111
V3 -0.00004 0.00011 0.00000
Sb1 0.00025 -0.00114 0.00068
Ce1 -0.00020 -0.00030 -0.00006

F1 moved by 0.01500 0.00000 0.00004
F1 -0.04565 -0.00223 -0.00572
F2 0.00281 0.00117 -0.00040
F3 0.00057 -0.00143 0.00245
F4 0.00956 0.00685 0.00964
F5 -0.00122 0.00116 -0.00093
F6 0.00098 -0.00035 -0.00058
F7 -0.00087 -0.00158 0.00021
F8 -0.00226 -0.00122 -0.00267
F9 0.00073 -0.00259 -0.00170
F10 0.01317 -0.01863 -0.00288
F11 0.00452 0.00100 0.01482
F12 0.00225 -0.00010 -0.00215
F13 0.00212 -0.00054 -0.00076
F14 0.01331 0.02029 0.00074
F15 0.00035 0.00070 0.00161
F16 0.00115 -0.00069 -0.00171
F17 0.00126 0.00146 -0.00055
F18 0.00043 -0.00015 -0.00016
F19 0.00467 -0.00158 -0.01267
F20 0.00015 0.00181 -0.00056
V1 -0.00916 -0.00055 -0.00059
V2 0.00856 -0.00119 0.00290
V3 -0.00051 0.00014 0.00073
Sb1 -0.00207 -0.00135 0.00091
Ce1 -0.00486 -0.00033 0.00000

F1 moved by -0.01500 0.00000 -0.00004
F1 0.04589 -0.00059 -0.00125
F2 -0.00329 0.00105 -0.00037
F3 0.00008 -0.00148 0.00239
F4 -0.00244 -0.00327 -0.00376
F5 -0.00115 0.00081 -0.00088
F6 -0.00058 -0.00033 -0.00036
F7 -0.00104 -0.00193 -0.00008
F8 -0.00245 -0.00075 -0.00160
F9 -0.00857 0.00591 0.00911
F10 -0.01366 0.02027 0.00244
F11 -0.00466 -0.00146 -0.01311
F12 0.00282 -0.00089 -0.00300
F13 0.00024 0.00243 -0.00199
F14 -0.01375 -0.01934 -0.00472
F15 0.00010 0.00081 0.00329
F16 0.00016 -0.00023 -0.00141
F17 0.00063 0.00129 -0.00022
F18 -0.00067 -0.00014 -0.00004
F19 -0.00490 0.00079 0.01438
F20 -0.00168 -0.00109 0.00086
V1 0.00971 -0.00063 -0.00114
V2 -0.00781 -0.00011 0.00233
V3 0.00031 0.00006 -0.00098
Sb1 0.00258 -0.00096 0.00039
Ce1 0.00409 -0.00011 -0.00032

F1 moved by 0.00557 0.01393 0.00002
F1 -0.01772 -0.19072 -0.20092
F2 0.00067 0.02170 0.00838
F3 0.00040 0.00093 0.00165
F4 0.01132 0.00770 0.01192
F5 -0.00022 0.00113 0.00024
F6 0.00039 0.00088 0.00108
F7 -0.00047 -0.00170 0.00137
F8 -0.00155 0.00020 0.00010
F9 -0.00691 0.00407 0.00775
F10 -0.01482 0.01244 -0.00068
F11 0.00650 -0.00897 0.00615
F12 0.00199 0.00060 -0.00075
F13 0.00112 0.00674 -0.00266
F14 0.02450 0.02637 -0.00017
F15 0.00037 0.00087 0.00413
F16 0.00144 -0.00275 0.00147
F17 0.00003 0.00139 0.00075
F18 -0.00003 0.00170 -0.00320
F19 -0.00314 -0.00959 -0.00394
F20 0.00017 0.00748 -0.00171
V1 -0.00329 -0.01901 0.00203
V2 0.00352 0.14751 0.17833
V3 -0.00108 0.00094 -0.00668
Sb1 -0.00099 -0.00655 -0.00693
Ce1 -0.00222 -0.00329 0.00224

F1 moved by -0.00557 -0.01393 -0.00002
F1 0.01670 0.19475 0.20648
F2 -0.00124 -0.02002 -0.00937
F3 0.00026 -0.00384 0.00319
F4 -0.00413 -0.00423 -0.00604
F5 -0.00229 0.00092 -0.00214
F6 0.00001 -0.00156 -0.00200
F7 -0.00147 -0.00181 -0.00126
F8 -0.00319 -0.00218 -0.00437
F9 -0.00082 -0.00095 -0.00055
F10 0.01434 -0.01034 0.00036
F11 -0.00671 0.00878 -0.00405
F12 0.00309 -0.00159 -0.00441
F13 0.00108 -0.00485 -0.00017
F14 -0.02561 -0.02587 -0.00387
F15 0.00007 0.00062 0.00066
F16 -0.00013 0.00184 -0.00460
F17 0.00191 0.00138 -0.00156
F18 -0.00024 -0.00203 0.00301
F19 0.00288 0.00889 0.00603
F20 -0.00170 -0.00657 0.00195
V1 0.00399 0.01779 -0.00384
V2 -0.00092 -0.15539 -0.18610
V3 0.00091 -0.00074 0.00665
Sb1 0.00146 0.00426 0.00829
Ce1 0.00173 0.00281 -0.00233

F1 moved by 0.00252 0.00394 0.01425
F1 -0.00953 -0.25222 -0.34292
F2 -0.00014 0.03831 0.01716
F3 0.00030 0.00103 0.00228
F4 0.01349 0.01037 0.01353
F5 0.00152 0.00011 0.00207
F6 0.00013 0.00119 -0.00113
F7 0.00064 -0.00048 0.00239
F8 -0.00081 0.00096 0.00300
F9 -0.01022 0.00778 0.01144
F10 -0.00762 0.00474 -0.00814
F11 0.01827 -0.00718 0.02008
F12 0.00151 0.00096 0.00123
F13 -0.00024 0.00325 -0.00437
F14 0.01255 0.01175 -0.00861
F15 -0.00006 0.00150 0.00921
F16 0.00145 -0.00316 0.00334
F17 -0.00219 -0.00017 0.00269
F18 -0.00007 0.00156 -0.00382
F19 -0.01615 -0.00716 0.01420
F20 0.00132 0.00304 -0.00320
V1 -0.00178 -0.01180 0.00826
V2 0.00178 0.20102 0.28999
V3 -0.00182 0.00030 -0.01465
Sb1 -0.00077 -0.00781 -0.01425
Ce1 -0.00157 0.00219 0.00020

F1 moved by -0.00252 -0.00394 -0.01425
F1 0.00869 0.27169 0.36059
F2 -0.00040 -0.03785 -0.01878
F3 0.00036 -0.00394 0.00253
F4 -0.00617 -0.00675 -0.00768
F5 -0.00400 0.00189 -0.00395
F6 0.00027 -0.00193 0.00034
F7 -0.00261 -0.00306 -0.00230
F8 -0.00392 -0.00294 -0.00730
F9 0.00233 -0.00450 -0.00417
F10 0.00693 -0.00241 0.00805
F11 -0.01914 0.00716 -0.01867
F12 0.00357 -0.00196 -0.00641
F13 0.00264 -0.00148 0.00168
F14 -0.01293 -0.01029 0.00504
F15 0.00049 -0.00003 -0.00444
F16 -0.00014 0.00228 -0.00651
F17 0.00416 0.00292 -0.00349
F18 -0.00017 -0.00187 0.00361
F19 0.01638 0.00677 -0.01237
F20 -0.00299 -0.00240 0.00358
V1 0.00235 0.01083 -0.01015
V2 0.00033 -0.22501 -0.30902
V3 0.00170 -0.00006 0.01461
Sb1 0.00127 0.00557 0.01583
Ce1 0.00099 -0.00259 -0.00066

F2 moved by 0.01500 0.00000 0.00004
F1 0.00321 -0.00072 -0.00256
F2 -0.05537 0.00354 0.00065
F3 0.00020 -0.00141 0.00243
F4 0.00349 0.00185 0.00277
F5 0.00092 0.00291 0.00155
F6 0.01258 -0.00075 -0.00027
F7 0.00273 -0.00129 0.00326
F8 -0.00217 -0.00082 -0.00222
F9 -0.00352 0.00147 0.00334
F10 0.01178 0.00451 0.01613
F11 0.00173 -0.00663 0.00029
F12 0.00238 -0.00032 -0.00258
F13 0.00459 -0.00171 0.00114
F14 0.01277 -0.00295 -0.01828
F15 0.00055 0.00078 0.00238
F16 0.00227 0.00046 -0.00424
F17 0.00413 -0.00077 -0.00333
F18 0.00110 -0.00017 -0.00009
F19 0.00180 0.00685 0.00214
F20 0.00310 0.00328 -0.00251
V1 -0.01543 -0.00049 -0.00128
V2 0.01223 -0.00394 -0.00055
V3 -0.00732 -0.00128 0.00032
Sb1 0.00027 -0.00225 0.00156
Ce1 0.00198 -0.00005 -0.00006

F2 moved by -0.01500 0.00000 -0.00004
F1 -0.00289 -0.00036 -0.00191
F2 0.05478 0.00020 -0.00093
F3 0.00045 -0.00154 0.00242
F4 0.00346 0.00152 0.00281
F5 -0.00353 -0.00088 -0.00354
F6 -0.01208 -0.00002 -0.00052
F7 -0.00475 -0.00223 -0.00327
F8 -0.00259 -0.00115 -0.00203
F9 -0.00421 0.00169 0.00385
F10 -0.01231 -0.00227 -0.01602
F11 -0.00194 0.00643 0.00166
F12 0.00270 -0.00069 -0.00260
F13 -0.00237 0.00343 -0.00394
F14 -0.01320 0.00447 0.01487
F15 -0.00012 0.00067 0.00233
F16 -0.00097 -0.00127 0.00099
F17 -0.00216 0.00352 0.00244
F18 -0.00137 -0.00015 -0.00008
F19 -0.00204 -0.00743 -0.00008
F20 -0.00479 -0.00263 0.00288
V1 0.01603 -0.00050 -0.00068
V2 -0.01139 -0.00167 0.00162
V3 0.00724 0.00149 -0.00022
Sb1 0.00024 -0.00004 -0.00015
Ce1 -0.00219 -0.00052 0.00006

F2 moved by 0.00557 0.01393 0.00002
F1 0.00133 0.02062 0.02961
F2 -0.01814 -0.19762 -0.11561
F3 0.00032 -0.00074 0.00225
F4 0.00464 0.00289 0.00440
F5 0.00488 0.00469 0.00490
F6 0.00438 -0.00224 -0.00459
F7 0.00009 -0.00341 0.00145
F8 -0.00151 0.00071 -0.00056
F9 -0.00473 0.00248 0.00518
F10 0.01487 -0.00880 0.01009
F11 -0.01687 0.01609 -0.00560
F12 0.00269 0.00015 -0.00278
F13 -0.00611 0.00402 -0.00696
F14 -0.00662 -0.01197 -0.00346
F15 0.00061 0.00124 0.00697
F16 0.00260 -0.00340 -0.00105
F17 -0.00432 0.00360 0.00354
F18 0.00031 -0.00115 -0.00146
F19 0.01850 0.02163 -0.00443
F20 0.00969 0.00610 -0.00774
V1 -0.00549 0.01515 0.01412
V2 0.00268 0.16525 0.08229
V3 -0.00395 0.00649 -0.01070
Sb1 -0.00100 -0.00261 -0.00270
Ce1 0.00114 -0.03910 0.00281

F2 moved by -0.00557 -0.01393 -0.00002
F1 -0.00086 -0.02093 -0.03313
F2 0.01905 0.18862 0.10546
F3 0.00033 -0.00218 0.00259
F4 0.00233 0.00049 0.00124
F5 -0.00757 -0.00267 -0.00700
F6 -0.00409 0.00162 0.00362
F7 -0.00186 0.00003 -0.00124
F8 -0.00325 -0.00274 -0.00381
F9 -0.00302 0.00068 0.00205
F10 -0.01553 0.01069 -0.01046
F11 0.01656 -0.01644 0.00752
F12 0.00239 -0.00118 -0.00240
F13 0.00856 -0.00209 0.00428
F14 0.00650 0.01322 -0.00068
F15 -0.00015 0.00032 -0.00206
F16 -0.00134 0.00246 -0.00201
F17 0.00638 -0.00077 -0.00441
F18 -0.00058 0.00086 0.00124
F19 -0.01840 -0.02191 0.00640
F20 -0.01164 -0.00546 0.00832
V1 0.00615 -0.01663 -0.01577
V2 -0.00351 -0.15790 -0.07123
V3 0.00378 -0.00670 0.01038
Sb1 0.00155 0.00045 0.00401
Ce1 -0.00182 0.03824 -0.00296

F2 moved by 0.00252 0.00394 0.01425
F1 0.00065 0.01455 0.02249
F2 -0.00763 -0.17265 -0.16353
F3 0.00022 -0.00186 0.00392
F4 0.00467 0.00238 0.00534
F5 0.00439 0.00601 0.00367
F6 0.00180 -0.00047 -0.01038
F7 0.00605 -0.00131 0.00506
F8 -0.00194 -0.00044 -0.00095
F9 -0.00492 0.00173 0.00623
F10 0.02400 -0.00039 0.01887
F11 -0.01076 0.00811 -0.00703
F12 0.00235 -0.00043 -0.00156
F13 -0.00125 -0.00100 -0.00489
F14 -0.02076 -0.00186 0.01148
F15 0.00073 0.00227 0.00916
F16 -0.00087 -0.00540 0.00478
F17 -0.00450 0.00573 0.00276
F18 0.00017 -0.00150 0.00042
F19 0.01146 0.00999 -0.00683
F20 0.00346 -0.00062 -0.00482
V1 -0.00253 0.01523 0.01494
V2 0.00018 0.14903 0.10068
V3 -0.00451 -0.00076 -0.01063
Sb1 -0.00012 0.00251 -0.00955
Ce1 -0.00035 -0.02878 0.01034

F2 moved by -0.00252 -0.00394 -0.01425
F1 -0.00028 -0.01526 -0.02611
F2 0.00770 0.16280 0.15713
F3 0.00044 -0.00106 0.00090
F4 0.00229 0.00101 0.00026
F5 -0.00709 -0.00414 -0.00567
F6 -0.00146 -0.00021 0.00954
F7 -0.00815 -0.00215 -0.00507
F8 -0.00279 -0.00154 -0.00333
F9 -0.00282 0.00145 0.00097
F10 -0.02388 0.00257 -0.01853
F11 0.01053 -0.00854 0.00886
F12 0.00273 -0.00058 -0.00361
F13 0.00349 0.00289 0.00205
F14 0.02002 0.00321 -0.01510
F15 -0.00029 -0.00077 -0.00435
F16 0.00222 0.00458 -0.00801
F17 0.00653 -0.00304 -0.00359
F18 -0.00044 0.00119 -0.00065
F19 -0.01160 -0.01074 0.00869
F20 -0.00496 0.00143 0.00508
V1 0.00310 -0.01619 -0.01644
V2 -0.00015 -0.14101 -0.09367
V3 0.00443 0.00088 0.01039
Sb1 0.00063 -0.00484 0.01095
Ce1 -0.00020 0.02813 -0.01071

F3 moved by 0.01500 0.00000 0.00004
F1 0.00041 -0.00048 -0.00215
F2 -0.00037 0.00096 -0.00058
F3 -0.04251 -0.00015 0.00668
F4 0.00305 0.01228 0.00073
F5 -0.00215 0.00132 -0.00104
F6 0.00050 -0.00035 -0.00074
F7 -0.00103 -0.00224 0.00010
F8 -0.00088 -0.00428 0.00985
F9 -0.00234 -0.01239 0.00662
F10 0.00126 0.00277 -0.00271
F11 0.00019 -0.00032 0.00077
F12 0.00319 0.00459 -0.01295
F13 0.00238 0.00099 -0.00280
F14 0.00117 -0.00045 -0.00025
F15 0.00148 -0.00296 0.00003
F16 -0.00054 -0.00018 -0.00169
F17 0.00180 0.00173 -0.00081
F18 0.01045 -0.00045 0.00000
F19 -0.00054 -0.00034 0.00089
F20 -0.00002 0.00027 0.00126
V1 -0.00603 -0.00062 -0.00045
V2 0.00145 -0.00198 0.00175
V3 0.00065 0.00160 0.00172
Sb1 0.02822 0.00213 -0.00225
Ce1 0.00022 -0.00136 -0.00203

F3 moved by -0.01500 0.00000 -0.00004
F1 -0.00008 -0.00041 -0.00201
F2 -0.00011 0.00087 -0.00036
F3 0.04310 -0.00474 -0.00030
F4 0.00394 -0.00903 0.00488
F5 -0.00027 0.00067 -0.00080
F6 -0.00011 -0.00035 -0.00024
F7 -0.00087 -0.00123 0.00002
F8 -0.00386 0.00222 -0.01402
F9 -0.00541 0.01534 0.00060
F10 -0.00184 -0.00066 0.00235
F11 -0.00043 -0.00002 0.00120
F12 0.00192 -0.00565 0.00791
F13 -0.00003 0.00083 0.00003
F14 -0.00153 0.00185 -0.00361
F15 -0.00104 0.00456 0.00490
F16 0.00182 -0.00063 -0.00152
F17 0.00011 0.00101 0.00001
F18 -0.01072 0.00016 -0.00039
F19 0.00037 -0.00032 0.00108
F20 -0.00151 0.00041 -0.00097
V1 0.00659 -0.00047 -0.00114
V2 -0.00069 -0.00165 0.00047
V3 -0.00084 -0.00146 -0.00190
Sb1 -0.02762 -0.00217 0.00202
Ce1 -0.00092 0.00095 0.00177

F3 moved by 0.00557 0.01393 0.00002
F1 0.00027 0.00191 -0.00036
F2 -0.00022 0.00160 -0.00109
F3 -0.01451 -0.25756 0.16348
F4 0.00889 0.01641 -0.00099
F5 -0.00188 0.00164 0.00042
F6 0.00022 -0.00028 -0.00271
F7 0.00084 0.00108 -0.00044
F8 -0.00316 -0.00682 -0.00134
F9 -0.01140 0.00898 0.00053
F10 0.00300 0.00433 -0.00577
F11 -0.00036 0.00051 0.00013
F12 0.00401 -0.00200 -0.00974
F13 0.00034 -0.00091 -0.00210
F14 -0.00158 0.00243 -0.00470
F15 -0.00247 0.00613 0.00792
F16 -0.00209 0.00656 -0.00700
F17 0.00049 0.00065 -0.00012
F18 0.00402 -0.00165 -0.00103
F19 0.00015 0.00035 0.00005
F20 0.00073 -0.00143 0.00013
V1 -0.00263 0.00491 0.00496
V2 0.00088 -0.00928 0.00506
V3 0.00194 -0.00899 -0.00356
Sb1 0.01512 0.22899 -0.14183
Ce1 -0.00061 0.00253 0.00007

F3 moved by -0.00557 -0.01393 -0.00002
F1 0.00004 -0.00282 -0.00384
F2 -0.00025 0.00017 0.00016
F3 0.01400 0.26761 -0.17052
F4 -0.00223 -0.01364 0.00666
F5 -0.00037 0.00026 -0.00217
F6 0.00020 -0.00045 0.00175
F7 -0.00275 -0.00456 0.00058
F8 -0.00154 0.00490 -0.00308
F9 0.00390 -0.00591 0.00665
F10 -0.00345 -0.00224 0.00533
F11 0.00015 -0.00087 0.00189
F12 0.00101 0.00114 0.00466
F13 0.00211 0.00276 -0.00052
F14 0.00119 -0.00112 0.00085
F15 0.00286 -0.00456 -0.00296
F16 0.00340 -0.00744 0.00386
F17 0.00141 0.00203 -0.00063
F18 -0.00427 0.00137 0.00091
F19 -0.00031 -0.00100 0.00193
F20 -0.00224 0.00211 0.00022
V1 0.00313 -0.00588 -0.00682
V2 -0.00012 0.00571 -0.00279
V3 -0.00217 0.00922 0.00327
Sb1 -0.01333 -0.24396 0.15518
Ce1 -0.00040 -0.00277 -0.00062

F3 moved by 0.00252 0.00394 0.01425
F1 0.00023 -0.00056 -0.00149
F2 -0.00024 0.00094 0.00091
F3 -0.00244 0.09505 -0.10661
F4 0.00542 0.00826 -0.00459
F5 -0.00137 0.00236 0.00125
F6 0.00017 -0.00080 0.00381
F7 -0.00126 -0.00241 0.00025
F8 0.00550 -0.00674 0.01370
F9 -0.00614 0.00357 -0.00307
F10 -0.00154 -0.00192 0.00264
F11 0.00098 -0.00139 0.00310
F12 -0.00402 -0.00831 0.00508
F13 0.00007 0.00230 0.00281
F14 0.00104 -0.00224 0.00103
F15 -0.00144 0.00304 0.00228
F16 0.00120 -0.00312 -0.00089
F17 0.00071 0.00185 0.00091
F18 0.00188 -0.00063 -0.00036
F19 -0.00119 -0.00145 0.00309
F20 0.00000 0.00150 0.00398
V1 -0.00031 0.00210 -0.00653
V2 0.00051 0.00266 -0.00556
V3 0.00084 -0.00145 -0.00264
Sb1 0.00253 -0.08791 0.10064
Ce1 -0.00115 -0.00462 -0.01379

F3 moved by -0.00252 -0.00394 -0.01425
F1 0.00009 -0.00031 -0.00266
F2 -0.00024 0.00091 -0.00183
F3 0.00345 -0.09565 0.11152
F4 0.00151 -0.00487 0.01022
F5 -0.00109 -0.00031 -0.00310
F6 0.00023 0.00010 -0.00475
F7 -0.00067 -0.00108 -0.00015
F8 -0.00996 0.00454 -0.01761
F9 -0.00162 -0.00028 0.01025
F10 0.00100 0.00402 -0.00297
F11 -0.00122 0.00107 -0.00113
F12 0.00893 0.00715 -0.01014
F13 0.00234 -0.00047 -0.00563
F14 -0.00145 0.00367 -0.00491
F15 0.00186 -0.00151 0.00254
F16 0.00009 0.00230 -0.00233
F17 0.00126 0.00093 -0.00172
F18 -0.00216 0.00030 0.00024
F19 0.00102 0.00080 -0.00112
F20 -0.00163 -0.00080 -0.00375
V1 0.00088 -0.00316 0.00470
V2 0.00024 -0.00634 0.00773
V3 -0.00099 0.00157 0.00257
Sb1 -0.00235 0.08342 -0.09961
Ce1 0.00049 0.00407 0.01359

F4 moved by 0.01500 0.00000 0.00004
F1 0.00608 0.00538 0.00545
F2 -0.00022 0.00211 0.00045
F3 -0.00017 0.00474 0.00281
F4 -0.21683 -0.13595 -0.14272
F5 -0.00065 0.00097 -0.00041
F6 0.00054 -0.00062 0.00081
F7 0.00224 -0.00004 -0.00073
F8 0.00056 0.00150 0.00263
F9 0.02367 0.00567 0.00769
F10 0.00000 0.00127 -0.00012
F11 0.00072 -0.00082 0.00170
F12 -0.00258 -0.00367 -0.00638
F13 0.00231 0.00173 -0.00138
F14 -0.00015 0.00079 -0.00214
F15 0.00057 0.00059 0.00353
F16 0.00456 -0.00427 0.00669
F17 0.00077 0.00095 0.00009
F18 0.00202 -0.00291 0.00217
F19 -0.00081 -0.00067 0.00193
F20 -0.00112 -0.00030 0.00157
V1 -0.00196 0.00086 -0.00418
V2 -0.00048 -0.00482 -0.00273
V3 -0.00625 0.00103 -0.00281
Sb1 0.18694 0.12709 0.12885
Ce1 0.00023 -0.00051 -0.00281

F4 moved by -0.01500 0.00000 -0.00004
F1 -0.00591 -0.00648 -0.00989
F2 -0.00025 -0.00034 -0.00138
F3 0.00074 -0.00757 0.00198
F4 0.21623 0.13122 0.14001
F5 -0.00165 0.00096 -0.00138
F6 -0.00014 -0.00009 -0.00178
F7 -0.00417 -0.00347 0.00090
F8 -0.00530 -0.00351 -0.00695
F9 -0.03041 -0.00238 -0.00040
F10 -0.00057 0.00077 -0.00016
F11 -0.00095 0.00047 0.00031
F12 0.00757 0.00260 0.00114
F13 0.00013 0.00013 -0.00128
F14 -0.00020 0.00056 -0.00167
F15 -0.00011 0.00093 0.00138
F16 -0.00329 0.00330 -0.00968
F17 0.00114 0.00174 -0.00086
F18 -0.00229 0.00271 -0.00238
F19 0.00066 0.00002 0.00004
F20 -0.00038 0.00097 -0.00122
V1 0.00249 -0.00196 0.00245
V2 0.00121 0.00130 0.00497
V3 0.00606 -0.00079 0.00256
Sb1 -0.17945 -0.12122 -0.11902
Ce1 -0.00117 0.00021 0.00230

F4 moved by 0.00557 0.01393 0.00002
F1 0.00696 0.00578 0.00704
F2 -0.00008 0.00247 0.00020
F3 0.01023 0.01218 0.00418
F4 -0.20646 -0.17897 -0.15601
F5 -0.00149 0.00260 -0.00105
F6 0.00025 0.00008 -0.00150
F7 0.00117 -0.00072 -0.00117
F8 0.00188 0.00057 0.00300
F9 0.00532 -0.00362 0.00485
F10 -0.00079 0.00291 -0.00047
F11 0.00074 -0.00115 0.00241
F12 0.00211 0.00218 0.00776
F13 0.00151 0.00086 -0.00183
F14 0.00049 0.00209 -0.00247
F15 -0.00028 0.00146 0.00229
F16 -0.00327 -0.00360 -0.00585
F17 0.00126 0.00266 -0.00072
F18 -0.00145 0.00189 -0.00314
F19 -0.00071 -0.00110 0.00248
F20 -0.00102 -0.00006 -0.00059
V1 0.00023 -0.00298 0.00313
V2 -0.00092 -0.00665 -0.00435
V3 -0.00132 -0.00421 0.00216
Sb1 0.18592 0.16586 0.14283
Ce1 -0.00029 -0.00047 -0.00320

F4 moved by -0.00557 -0.01393 -0.00002
F1 -0.00686 -0.00679 -0.01148
F2 -0.00039 -0.00071 -0.00114
F3 -0.00922 -0.01452 0.00066
F4 0.20204 0.17568 0.15141
F5 -0.00082 -0.00066 -0.00072
F6 0.00015 -0.00080 0.00054
F7 -0.00308 -0.00275 0.00132
F8 -0.00659 -0.00259 -0.00733
F9 -0.01300 0.00660 0.00229
F10 0.00024 -0.00089 0.00017
F11 -0.00097 0.00080 -0.00039
F12 0.00283 -0.00318 -0.01273
F13 0.00095 0.00100 -0.00083
F14 -0.00087 -0.00076 -0.00135
F15 0.00074 0.00009 0.00265
F16 0.00447 0.00271 0.00263
F17 0.00065 0.00004 -0.00005
F18 0.00118 -0.00219 0.00298
F19 0.00055 0.00045 -0.00050
F20 -0.00050 0.00072 0.00095
V1 0.00026 0.00201 -0.00494
V2 0.00169 0.00311 0.00661
V3 0.00115 0.00432 -0.00244
Sb1 -0.17397 -0.16176 -0.13100
Ce1 -0.00065 0.00016 0.00267

F4 moved by 0.00252 0.00394 0.01425
F1 0.00864 0.00820 0.00851
F2 -0.00022 0.00305 0.00188
F3 0.00105 -0.00044 -0.00332
F4 -0.20840 -0.16528 -0.19345
F5 0.00065 0.00073 0.00060
F6 0.00056 -0.00108 0.00372
F7 -0.00146 -0.00291 0.00072
F8 0.00194 0.00118 0.00157
F9 -0.00145 -0.00009 -0.00293
F10 -0.00001 0.00177 0.00038
F11 0.00099 -0.00131 0.00353
F12 0.00452 0.01305 0.01161
F13 0.00161 0.00093 -0.00038
F14 -0.00010 0.00113 -0.00171
F15 0.00021 0.00031 0.00023
F16 0.01363 -0.00844 0.00919
F17 -0.00017 0.00111 0.00118
F18 0.00061 -0.00107 -0.00074
F19 -0.00094 -0.00100 0.00387
F20 0.00069 -0.00269 0.00441
V1 -0.00257 0.00271 -0.00373
V2 -0.00087 -0.00706 -0.00961
V3 -0.00517 0.00507 -0.00034
Sb1 0.18540 0.15271 0.17635
Ce1 0.00087 -0.00051 -0.01158

F4 moved by -0.00252 -0.00394 -0.01425
F1 -0.00872 -0.00938 -0.01299
F2 -0.00028 -0.00121 -0.00283
F3 -0.00047 -0.00252 0.00801
F4 0.20233 0.15881 0.19127
F5 -0.00319 0.00137 -0.00252
F6 -0.00015 0.00036 -0.00461
F7 -0.00043 -0.00055 -0.00062
F8 -0.00670 -0.00317 -0.00591
F9 -0.00636 0.00315 0.00997
F10 -0.00056 0.00026 -0.00067
F11 -0.00129 0.00105 -0.00162
F12 0.00048 -0.01354 -0.01626
F13 0.00066 0.00091 -0.00243
F14 -0.00027 0.00019 -0.00210
F15 0.00024 0.00120 0.00458
F16 -0.01199 0.00730 -0.01198
F17 0.00212 0.00168 -0.00198
F18 -0.00085 0.00073 0.00062
F19 0.00079 0.00036 -0.00190
F20 -0.00238 0.00354 -0.00419
V1 0.00317 -0.00372 0.00184
V2 0.00167 0.00351 0.01181
V3 0.00493 -0.00497 0.00029
Sb1 -0.17150 -0.14501 -0.16739
Ce1 -0.00124 -0.00026 0.01158

F5 moved by 0.01500 0.00000 0.00004
F1 0.00017 0.00064 0.00046
F2 0.00203 0.00674 0.00356
F3 -0.00060 -0.00190 0.00256
F4 0.00394 0.00112 0.00484
F5 -0.15989 0.10896 -0.05302
F6 0.00395 -0.00384 -0.01561
F7 -0.01284 -0.01077 -0.00003
F8 -0.00215 -0.01585 -0.01144
F9 -0.00402 -0.00059 0.00453
F10 0.00117 0.00027 0.00019
F11 0.00698 -0.00796 0.00207
F12 0.00221 0.00135 -0.00142
F13 0.00894 0.00663 0.00365
F14 -0.00126 0.00033 -0.00104
F15 0.00576 0.00004 0.01875
F16 0.01302 -0.01941 0.00665
F17 0.03655 0.01139 -0.01072
F18 0.00012 0.00018 0.00123
F19 -0.00358 -0.00448 0.00175
F20 -0.00562 0.00371 0.00368
V1 -0.00033 -0.00776 0.00297
V2 0.00012 -0.00100 -0.00537
V3 0.09386 -0.06819 0.02200
Sb1 0.00713 0.01339 -0.00198
Ce1 0.00431 -0.01292 0.02172

F5 moved by -0.01500 0.00000 -0.00004
F1 0.00016 -0.00155 -0.00462
F2 -0.00246 -0.00492 -0.00438
F3 0.00125 -0.00101 0.00233
F4 0.00301 0.00228 0.00078
F5 0.16321 -0.11331 0.05255
F6 -0.00349 0.00320 0.01471
F7 0.01122 0.00711 0.00021
F8 -0.00248 0.01368 0.00694
F9 -0.00372 0.00377 0.00268
F10 -0.00170 0.00174 -0.00047
F11 -0.00674 0.00734 0.00006
F12 0.00287 -0.00227 -0.00370
F13 -0.00609 -0.00463 -0.00603
F14 0.00094 0.00105 -0.00279
F15 -0.00525 0.00142 -0.01428
F16 -0.01190 0.01874 -0.00992
F17 -0.03499 -0.00849 0.00992
F18 -0.00037 -0.00049 -0.00138
F19 0.00355 0.00388 0.00014
F20 0.00446 -0.00319 -0.00337
V1 0.00074 0.00663 -0.00472
V2 0.00048 -0.00249 0.00753
V3 -0.10044 0.07550 -0.02433
Sb1 -0.00646 -0.01591 0.00327
Ce1 -0.00578 0.01203 -0.02116

F5 moved by 0.00557 0.01393 0.00002
F1 0.00031 0.00002 -0.00202
F2 0.00237 0.00614 0.00495
F3 0.00028 -0.00106 0.00357
F4 0.00368 0.00310 0.00282
F5 0.04239 -0.09471 0.01389
F6 -0.00387 0.00000 0.00788
F7 -0.00671 0.02436 -0.00454
F8 -0.00737 0.01045 0.00300
F9 -0.00435 0.00307 0.00322
F10 -0.00013 0.00104 0.00029
F11 -0.00249 0.00372 0.00033
F12 0.00577 0.01000 0.00234
F13 -0.00229 -0.00228 -0.00393
F14 -0.00033 0.00046 -0.00176
F15 -0.00021 -0.00256 0.00101
F16 -0.00540 0.00847 -0.00282
F17 0.00277 -0.00826 0.00421
F18 -0.00019 -0.00062 0.00015
F19 0.00188 0.00340 -0.00074
F20 0.00050 -0.00200 -0.00244
V1 0.00026 0.00515 -0.00420
V2 -0.00079 -0.00848 0.00003
V3 -0.02861 0.05219 -0.01927
Sb1 0.00150 -0.01551 -0.00293
Ce1 0.00101 0.00399 -0.00306

F5 moved by -0.00557 -0.01393 -0.00002
F1 0.00001 -0.00092 -0.00216
F2 -0.00279 -0.00414 -0.00577
F3 0.00038 -0.00187 0.00125
F4 0.00328 0.00026 0.00277
F5 -0.04362 0.09648 -0.01506
F6 0.00427 -0.00075 -0.00875
F7 0.00445 -0.02693 0.00441
F8 0.00283 -0.01255 -0.00736
F9 -0.00341 0.00010 0.00399
F10 -0.00044 0.00103 -0.00058
F11 0.00214 -0.00391 0.00157
F12 -0.00086 -0.01140 -0.00770
F13 0.00452 0.00413 0.00109
F14 -0.00001 0.00089 -0.00209
F15 0.00071 0.00402 0.00383
F16 0.00676 -0.00947 -0.00024
F17 -0.00084 0.01115 -0.00501
F18 -0.00010 0.00030 -0.00038
F19 -0.00197 -0.00404 0.00270
F20 -0.00214 0.00279 0.00267
V1 0.00030 -0.00614 0.00250
V2 0.00157 0.00483 0.00215
V3 0.02760 -0.05227 0.01890
Sb1 -0.00102 0.01332 0.00439
Ce1 -0.00163 -0.00483 0.00283

F5 moved by 0.00252 0.00394 0.01425
F1 0.00020 0.00097 0.00074
F2 0.00310 0.00795 0.00414
F3 0.00014 -0.00003 0.00455
F4 0.00400 0.00169 0.00450
F5 -0.04994 0.01656 -0.06960
F6 -0.00695 0.00635 -0.00052
F7 -0.00192 -0.00170 -0.00305
F8 -0.00707 0.00213 -0.00643
F9 -0.00429 0.00083 0.00474
F10 -0.00025 0.00126 0.00142
F11 0.00500 -0.00584 0.00181
F12 0.00447 0.00485 -0.00172
F13 0.00471 0.00385 0.00205
F14 -0.00041 0.00090 -0.00051
F15 0.01281 -0.00627 0.01507
F16 0.00694 -0.00563 -0.00210
F17 0.01112 0.00628 -0.00890
F18 -0.00024 -0.00015 0.00422
F19 -0.00215 -0.00300 0.00113
F20 -0.00418 0.00298 0.00840
V1 0.00282 -0.00623 -0.01066
V2 -0.00013 -0.00389 -0.00595
V3 0.00128 -0.00530 0.02726
Sb1 0.00232 -0.00251 -0.00434
Ce1 0.01860 -0.01596 0.03372

F5 moved by -0.00252 -0.00394 -0.01425
F1 0.00013 -0.00185 -0.00489
F2 -0.00348 -0.00587 -0.00496
F3 0.00051 -0.00295 0.00027
F4 0.00296 0.00168 0.00113
F5 0.04588 -0.01312 0.06661
F6 0.00720 -0.00691 -0.00038
F7 0.00005 -0.00193 0.00319
F8 0.00234 -0.00414 0.00217
F9 -0.00346 0.00233 0.00249
F10 -0.00032 0.00079 -0.00167
F11 -0.00517 0.00550 0.00009
F12 0.00056 -0.00597 -0.00344
F13 -0.00246 -0.00201 -0.00489
F14 0.00007 0.00041 -0.00334
F15 -0.01273 0.00812 -0.01043
F16 -0.00557 0.00459 -0.00095
F17 -0.00903 -0.00345 0.00804
F18 -0.00010 -0.00010 -0.00437
F19 0.00198 0.00230 0.00086
F20 0.00244 -0.00217 -0.00788
V1 -0.00216 0.00511 0.00891
V2 0.00088 0.00025 0.00810
V3 -0.00080 0.00483 -0.02731
Sb1 -0.00182 0.00037 0.00560
Ce1 -0.01790 0.01426 -0.03300

F6 moved by 0.01500 0.00000 0.00004
F1 0.00094 -0.00055 -0.00225
F2 0.01204 0.00061 -0.00082
F3 0.00063 -0.00159 0.00238
F4 0.00381 0.00160 0.00316
F5 0.00244 -0.00487 -0.00751
F6 -0.06738 -0.00590 0.00320
F7 0.00112 0.00097 -0.01185
F8 -0.00230 -0.00121 -0.00218
F9 -0.00403 0.00167 0.00349
F10 0.00638 -0.00317 -0.01188
F11 0.00096 0.00107 0.00126
F12 0.00262 -0.00070 -0.00259
F13 0.00536 0.00940 -0.00904
F14 0.00716 0.00538 0.00988
F15 -0.00096 0.00172 0.00134
F16 0.00119 -0.00211 0.00231
F17 0.00718 0.01272 0.01124
F18 0.00061 -0.00008 -0.00028
F19 0.00126 -0.00205 0.00054
F20 0.00446 -0.00972 0.00877
V1 0.01647 -0.00175 0.00097
V2 -0.00986 -0.00143 0.00182
V3 0.01744 0.00012 -0.00201
Sb1 -0.00027 0.00036 -0.00010
Ce1 -0.00729 -0.00042 0.00012

F6 moved by -0.01500 0.00000 -0.00004
F1 -0.00062 -0.00036 -0.00189
F2 -0.01262 0.00137 -0.00004
F3 0.00002 -0.00135 0.00246
F4 0.00314 0.00178 0.00244
F5 -0.00489 0.00675 0.00547
F6 0.06801 0.00506 -0.00361
F7 -0.00313 -0.00445 0.01175
F8 -0.00244 -0.00078 -0.00211
F9 -0.00371 0.00150 0.00372
F10 -0.00693 0.00527 0.01186
F11 -0.00120 -0.00134 0.00068
F12 0.00246 -0.00031 -0.00260
F13 -0.00302 -0.00772 0.00641
F14 -0.00752 -0.00399 -0.01345
F15 0.00142 -0.00025 0.00344
F16 0.00009 0.00127 -0.00555
F17 -0.00524 -0.01014 -0.01229
F18 -0.00091 -0.00018 -0.00002
F19 -0.00143 0.00142 0.00146
F20 -0.00610 0.01027 -0.00828
V1 -0.01592 0.00106 -0.00382
V2 0.01063 -0.00226 0.00025
V3 -0.01765 0.00022 0.00251
Sb1 0.00079 -0.00266 0.00150
Ce1 0.00678 -0.00009 -0.00031

F6 moved by 0.00557 0.01393 0.00002
F1 0.00044 0.00074 -0.00096
F2 0.00403 -0.00104 -0.00018
F3 0.00043 -0.00142 0.00195
F4 0.00336 0.00219 0.00213
F5 -0.00308 0.00053 0.00327
F6 -0.03003 -0.07656 0.01859
F7 0.00317 -0.00205 -0.01487
F8 -0.00206 0.00007 -0.00216
F9 -0.00366 0.00218 0.00271
F10 -0.00063 -0.00255 0.00399
F11 0.00140 0.00402 0.00149
F12 0.00237 0.00008 -0.00293
F13 0.01164 0.01325 -0.01240
F14 0.00573 0.00055 0.01115
F15 0.00109 0.00005 0.00194
F16 -0.00065 0.00037 -0.00451
F17 0.01261 0.01415 0.01667
F18 -0.00007 0.00193 -0.00643
F19 -0.00134 0.00364 0.00146
F20 -0.00940 0.00723 -0.00625
V1 0.00581 0.02661 -0.02699
V2 -0.00312 -0.00404 -0.00296
V3 0.00551 0.02266 0.01369
Sb1 0.00034 -0.00420 0.00427
Ce1 -0.00389 -0.00830 -0.00268

F6 moved by -0.00557 -0.01393 -0.00002
F1 -0.00011 -0.00165 -0.00320
F2 -0.00446 0.00286 -0.00076
F3 0.00022 -0.00151 0.00289
F4 0.00359 0.00119 0.00348
F5 0.00061 0.00155 -0.00518
F6 0.03051 0.07573 -0.01937
F7 -0.00506 -0.00153 0.01470
F8 -0.00267 -0.00205 -0.00214
F9 -0.00408 0.00099 0.00452
F10 0.00012 0.00450 -0.00436
F11 -0.00156 -0.00421 0.00049
F12 0.00272 -0.00108 -0.00225
F13 -0.00968 -0.01181 0.01010
F14 -0.00600 0.00072 -0.01477
F15 -0.00065 0.00145 0.00287
F16 0.00195 -0.00128 0.00137
F17 -0.01106 -0.01176 -0.01811
F18 -0.00021 -0.00222 0.00618
F19 0.00111 -0.00423 0.00054
F20 0.00792 -0.00649 0.00665
V1 -0.00503 -0.02701 0.02513
V2 0.00383 0.00052 0.00507
V3 -0.00557 -0.02216 -0.01353
Sb1 0.00019 0.00194 -0.00289
Ce1 0.00339 0.00763 0.00255

F6 moved by 0.00252 0.00394 0.01425
F1 0.00018 0.00149 -0.00295
F2 0.00190 -0.00398 -0.00924
F3 0.00012 -0.00364 0.00722
F4 0.00469 0.00028 0.00701
F5 -0.01572 0.01460 -0.00146
F6 -0.00896 -0.00167 -0.20913
F7 -0.01861 -0.01781 0.01263
F8 -0.00210 -0.00177 -0.00071
F9 -0.00481 -0.00093 0.00800
F10 -0.02324 0.01617 0.01424
F11 -0.00335 0.00333 -0.00410
F12 0.00217 -0.00097 0.00009
F13 -0.01462 -0.01409 -0.00805
F14 0.02621 0.01759 0.01603
F15 0.00662 0.01054 0.02108
F16 0.00749 -0.01091 0.00791
F17 0.03123 0.03451 0.00732
F18 0.00151 -0.00564 0.03878
F19 0.00335 0.00266 -0.00382
F20 0.01709 -0.01764 -0.00438
V1 0.00090 -0.01165 0.05920
V2 -0.00077 -0.01120 0.02541
V3 -0.00556 -0.00368 0.00914
Sb1 -0.00105 0.01159 -0.02054
Ce1 -0.00467 -0.00710 0.03033

F6 moved by -0.00252 -0.00394 -0.01425
F1 0.00015 -0.00242 -0.00132
F2 -0.00235 0.00565 0.00823
F3 0.00054 0.00070 -0.00240
F4 0.00226 0.00309 -0.00145
F5 0.01361 -0.01283 -0.00015
F6 0.00907 0.00544 0.20483
F7 0.01747 0.01512 -0.01256
F8 -0.00261 -0.00020 -0.00353
F9 -0.00294 0.00410 -0.00083
F10 0.02211 -0.01386 -0.01426
F11 0.00308 -0.00373 0.00609
F12 0.00293 -0.00003 -0.00525
F13 0.01705 0.01608 0.00503
F14 -0.02580 -0.01585 -0.01926
F15 -0.00628 -0.00917 -0.01644
F16 -0.00632 0.01014 -0.01112
F17 -0.03024 -0.03284 -0.00816
F18 -0.00169 0.00545 -0.03824
F19 -0.00346 -0.00344 0.00580
F20 -0.01865 0.01833 0.00442
V1 -0.00055 0.00695 -0.05162
V2 0.00144 0.00787 -0.02271
V3 0.00556 0.00276 -0.01602
Sb1 0.00156 -0.01389 0.02197
Ce1 0.00404 0.00667 -0.03107

F7 moved by 0.01500 0.00000 0.00004
F1 0.00026 0.00005 -0.00055
F2 0.00352 0.00045 0.00658
F3 0.00027 0.00047 0.00158
F4 0.00669 0.00271 0.00138
F5 -0.01321 -0.00019 0.00057
F6 0.00241 0.00317 -0.02086
F7 -0.20117 -0.18147 -0.00529
F8 -0.00231 -0.00231 -0.00205
F9 -0.00377 -0.00017 0.00531
F10 0.00198 -0.00027 0.00032
F11 -0.00026 0.00222 0.00451
F12 0.00709 0.00339 -0.00447
F13 0.00220 0.00184 -0.00148
F14 -0.00209 -0.00048 -0.00084
F15 0.00126 0.01302 0.03022
F16 0.02832 -0.00734 0.00635
F17 0.00993 0.00798 -0.00684
F18 -0.00010 0.00044 -0.00111
F19 0.00100 0.00044 0.00111
F20 -0.00175 0.00122 -0.00009
V1 0.00023 -0.00222 0.00559
V2 -0.00272 -0.00352 -0.00855
V3 0.16953 0.16367 -0.01329
Sb1 -0.00641 0.00131 0.00160
Ce1 -0.00090 -0.00432 0.00025

F7 moved by -0.01500 0.00000 -0.00004
F1 0.00007 -0.00096 -0.00363
F2 -0.00395 0.00141 -0.00732
F3 0.00040 -0.00341 0.00326
F4 0.00030 0.00070 0.00415
F5 0.01068 0.00238 -0.00241
F6 -0.00190 -0.00389 0.01983
F7 0.20613 0.18951 0.00531
F8 -0.00236 0.00035 -0.00222
F9 -0.00389 0.00333 0.00191
F10 -0.00254 0.00232 -0.00061
F11 -0.00007 -0.00252 -0.00259
F12 -0.00193 -0.00426 -0.00074
F13 0.00011 0.00000 -0.00132
F14 0.00174 0.00180 -0.00301
F15 -0.00056 -0.01136 -0.02567
F16 -0.02792 0.00650 -0.00964
F17 -0.00823 -0.00528 0.00619
F18 -0.00021 -0.00071 0.00088
F19 -0.00115 -0.00109 0.00087
F20 0.00010 -0.00045 0.00037
V1 0.00035 0.00115 -0.00717
V2 0.00352 -0.00015 0.01069
V3 -0.17573 -0.17534 0.01341
Sb1 0.00653 -0.00370 -0.00014
Ce1 0.00050 0.00377 -0.00044

F7 moved by 0.00557 0.01393 0.00002
F1 0.00038 -0.00028 -0.00031
F2 0.00155 -0.00119 0.00294
F3 -0.00015 0.00222 0.00070
F4 0.00625 0.00242 0.00073
F5 -0.01365 0.02897 -0.00656
F6 0.00360 -0.00024 -0.02428
F7 -0.23843 -0.31072 0.00125
F8 -0.00857 0.00850 -0.00272
F9 -0.00691 0.00129 0.00053
F10 0.00243 -0.00072 0.00027
F11 0.00149 0.00475 0.00919
F12 0.00856 0.00614 -0.00474
F13 0.00210 0.00194 -0.00210
F14 -0.00248 -0.00084 -0.00055
F15 0.00767 0.01500 0.04069
F16 0.01169 -0.01404 0.00470
F17 0.01778 0.01251 -0.01111
F18 0.00000 0.00069 -0.00167
F19 0.00101 0.00109 0.00171
F20 -0.00150 0.00112 -0.00089
V1 -0.00025 -0.00244 0.00787
V2 -0.00445 0.00046 -0.01081
V3 0.20942 0.26158 -0.01580
Sb1 0.00042 -0.00480 0.00798
Ce1 0.00202 -0.01333 0.00297

F7 moved by -0.00557 -0.01393 -0.00002
F1 -0.00005 -0.00062 -0.00387
F2 -0.00209 0.00296 -0.00397
F3 0.00081 -0.00519 0.00413
F4 0.00070 0.00091 0.00485
F5 0.01174 -0.02795 0.00510
F6 -0.00311 -0.00027 0.02320
F7 0.25777 0.32935 -0.00127
F8 0.00373 -0.01043 -0.00166
F9 -0.00076 0.00180 0.00674
F10 -0.00301 0.00277 -0.00059
F11 -0.00164 -0.00511 -0.00700
F12 -0.00327 -0.00699 -0.00051
F13 0.00037 -0.00003 -0.00053
F14 0.00213 0.00220 -0.00331
F15 -0.00700 -0.01339 -0.03676
F16 -0.01027 0.01323 -0.00779
F17 -0.01649 -0.01033 0.01091
F18 -0.00026 -0.00103 0.00141
F19 -0.00119 -0.00181 0.00030
F20 -0.00004 -0.00040 0.00124
V1 0.00080 0.00129 -0.00941
V2 0.00517 -0.00388 0.01306
V3 -0.23106 -0.28291 0.01585
Sb1 -0.00009 0.00286 -0.00652
Ce1 -0.00290 0.01308 -0.00363

F7 moved by 0.00252 0.00394 0.01425
F1 0.00037 0.00091 0.00047
F2 0.00368 0.00038 0.00551
F3 0.00023 -0.00086 0.00223
F4 0.00369 0.00100 0.00320
F5 -0.00569 0.00448 -0.00434
F6 -0.01010 -0.01094 0.00918
F7 -0.08860 -0.10043 -0.04194
F8 -0.00407 0.00021 -0.00444
F9 -0.00072 -0.00175 0.00702
F10 0.00066 0.00067 0.00105
F11 0.00179 0.00500 0.00802
F12 0.00408 0.00068 -0.00420
F13 0.00087 0.00043 -0.00080
F14 -0.00080 0.00033 -0.00047
F15 0.00962 0.01525 0.01807
F16 0.00701 -0.00410 -0.00193
F17 0.00942 0.00778 -0.00490
F18 -0.00011 -0.00043 0.00243
F19 0.00044 0.00057 0.00113
F20 -0.00055 0.00001 0.00022
V1 -0.00020 0.00101 -0.00762
V2 -0.00302 -0.00441 -0.00846
V3 0.07347 0.08634 0.01244
Sb1 -0.00184 0.00221 0.00589
Ce1 0.00035 -0.00428 0.00221

F7 moved by -0.00252 -0.00394 -0.01425
F1 -0.00004 -0.00181 -0.00461
F2 -0.00399 0.00134 -0.00627
F3 0.00043 -0.00210 0.00263
F4 0.00328 0.00237 0.00240
F5 0.00325 -0.00240 0.00247
F6 0.01022 0.00996 -0.00986
F7 0.08713 0.09717 0.03949
F8 -0.00062 -0.00225 0.00012
F9 -0.00710 0.00498 0.00009
F10 -0.00123 0.00136 -0.00133
F11 -0.00193 -0.00511 -0.00572
F12 0.00101 -0.00169 -0.00098
F13 0.00155 0.00141 -0.00190
F14 0.00045 0.00101 -0.00334
F15 -0.00932 -0.01400 -0.01353
F16 -0.00564 0.00316 -0.00116
F17 -0.00733 -0.00486 0.00394
F18 -0.00015 0.00014 -0.00257
F19 -0.00060 -0.00121 0.00085
F20 -0.00097 0.00065 0.00009
V1 0.00076 -0.00204 0.00579
V2 0.00370 0.00082 0.01057
V3 -0.07391 -0.08630 -0.01011
Sb1 0.00230 -0.00439 -0.00457
Ce1 -0.00125 0.00388 -0.00251

F8 moved by 0.01500 0.00000 0.00004
F1 0.00026 0.00036 -0.00069
F2 -0.00002 0.00175 -0.00031
F3 0.00186 -0.00291 0.01068
F4 0.00643 0.00509 0.00589
F5 -0.00098 -0.00457 -0.00433
F6 0.00027 -0.00006 -0.00028
F7 -0.00098 -0.00849 0.00006
F8 -0.15637 -0.05270 -0.08394
F9 -0.00874 0.00090 0.00220
F10 -0.00066 0.00111 0.00045
F11 0.00426 -0.00297 0.00384
F12 0.03230 0.00158 -0.00070
F13 0.00330 0.00218 0.00069
F14 0.00039 0.00070 -0.00130
F15 -0.00001 0.00034 0.00013
F16 -0.00118 0.01299 -0.00301
F17 0.00707 0.00774 -0.00151
F18 0.00037 -0.00016 -0.00032
F19 -0.00064 -0.00089 -0.00150
F20 -0.00323 0.00195 0.00235
V1 0.00029 -0.00231 -0.00294
V2 -0.00227 -0.00112 -0.00171
V3 0.00411 -0.00123 0.00504
Sb1 0.11307 0.04717 0.08163
Ce1 0.00111 -0.00636 -0.01045

F8 moved by -0.01500 0.00000 -0.00004
F1 0.00006 -0.00129 -0.00348
F2 -0.00047 0.00013 -0.00063
F3 -0.00115 0.00005 -0.00597
F4 0.00056 -0.00171 -0.00030
F5 -0.00146 0.00664 0.00247
F6 0.00014 -0.00064 -0.00058
F7 -0.00098 0.00486 0.00006
F8 0.15756 0.05521 0.08639
F9 0.00111 0.00234 0.00510
F10 0.00009 0.00096 -0.00073
F11 -0.00447 0.00267 -0.00184
F12 -0.02832 -0.00267 -0.00454
F13 -0.00104 -0.00037 -0.00351
F14 -0.00072 0.00065 -0.00254
F15 0.00045 0.00114 0.00464
F16 0.00255 -0.01402 -0.00011
F17 -0.00502 -0.00476 0.00073
F18 -0.00066 -0.00014 0.00007
F19 0.00059 0.00029 0.00343
F20 0.00165 -0.00122 -0.00208
V1 0.00030 0.00131 0.00120
V2 0.00296 -0.00249 0.00390
V3 -0.00430 0.00138 -0.00511
Sb1 -0.11792 -0.05368 -0.08674
Ce1 -0.00151 0.00544 0.01012

F8 moved by 0.00557 0.01393 0.00002
F1 -0.00003 0.00114 0.00003
F2 -0.00001 0.00290 -0.00033
F3 -0.00207 -0.00666 0.00189
F4 0.00692 0.00363 0.00552
F5 -0.01503 0.01600 -0.00136
F6 0.00003 0.00091 -0.00139
F7 -0.00213 0.00572 -0.00128
F8 -0.10776 -0.11010 -0.09868
F9 -0.00407 0.00800 0.01772
F10 -0.00083 0.00156 0.00018
F11 0.00357 -0.00359 0.00263
F12 0.01701 -0.00505 -0.00326
F13 0.00543 0.00366 0.00228
F14 0.00048 0.00121 -0.00150
F15 -0.00036 0.00217 0.00114
F16 0.00562 0.02797 -0.00360
F17 0.00951 0.01076 -0.00237
F18 0.00020 -0.00044 0.00037
F19 -0.00091 -0.00272 -0.00136
F20 -0.00497 0.00312 0.00308
V1 0.00041 -0.00379 -0.00334
V2 -0.00136 -0.00281 -0.00202
V3 0.00819 -0.02191 0.00848
Sb1 0.08182 0.06493 0.07111
Ce1 0.00031 0.00347 0.00600

F8 moved by -0.00557 -0.01393 -0.00002
F1 0.00035 -0.00203 -0.00420
F2 -0.00048 -0.00104 -0.00057
F3 0.00282 0.00376 0.00307
F4 0.00008 -0.00020 0.00012
F5 0.01236 -0.01384 -0.00045
F6 0.00039 -0.00161 0.00051
F7 0.00032 -0.00921 0.00141
F8 0.10863 0.11053 0.09933
F9 -0.00356 -0.00486 -0.01077
F10 0.00025 0.00050 -0.00046
F11 -0.00377 0.00324 -0.00068
F12 -0.01198 0.00421 -0.00186
F13 -0.00308 -0.00180 -0.00501
F14 -0.00081 0.00013 -0.00234
F15 0.00082 -0.00066 0.00368
F16 -0.00475 -0.02989 0.00049
F17 -0.00742 -0.00786 0.00163
F18 -0.00049 0.00013 -0.00054
F19 0.00076 0.00205 0.00334
F20 0.00335 -0.00236 -0.00273
V1 0.00017 0.00271 0.00148
V2 0.00208 -0.00084 0.00418
V3 -0.00859 0.02200 -0.00862
Sb1 -0.08664 -0.06922 -0.07520
Ce1 -0.00083 -0.00377 -0.00584

F8 moved by 0.00252 0.00394 0.01425
F1 -0.00041 0.00255 0.00319
F2 -0.00027 0.00329 0.00032
F3 0.01090 -0.00657 0.01732
F4 0.00919 0.00593 0.00580
F5 -0.01397 0.01378 -0.00664
F6 0.00013 0.00004 0.00069
F7 -0.00121 -0.00054 -0.00249
F8 -0.11845 -0.10227 -0.17700
F9 -0.00266 0.01982 0.02451
F10 0.00008 0.00013 0.00208
F11 0.00707 -0.00604 0.00551
F12 0.01339 -0.00297 -0.01146
F13 0.00948 0.00649 0.00654
F14 -0.00073 -0.00034 0.00032
F15 -0.00036 0.00069 -0.00304
F16 -0.00063 0.01446 -0.00970
F17 0.01096 0.01125 -0.00561
F18 -0.00044 -0.00150 0.00741
F19 -0.00920 -0.00739 0.00809
F20 -0.00888 0.00585 0.00661
V1 0.00066 -0.00395 -0.01527
V2 0.00143 0.00195 -0.01208
V3 0.00699 -0.01437 0.01487
Sb1 0.08595 0.05187 0.11272
Ce1 0.00096 0.00792 0.02729

F8 moved by -0.00252 -0.00394 -0.01425
F1 0.00075 -0.00342 -0.00732
F2 -0.00021 -0.00141 -0.00124
F3 -0.01048 0.00384 -0.01271
F4 -0.00220 -0.00250 -0.00010
F5 0.01143 -0.01171 0.00457
F6 0.00030 -0.00073 -0.00170
F7 -0.00070 -0.00276 0.00257
F8 0.12373 0.10467 0.17821
F9 -0.00500 -0.01728 -0.01792
F10 -0.00064 0.00192 -0.00234
F11 -0.00708 0.00554 -0.00343
F12 -0.00805 0.00206 0.00648
F13 -0.00682 -0.00449 -0.00907
F14 0.00039 0.00168 -0.00415
F15 0.00080 0.00083 0.00788
F16 0.00196 -0.01507 0.00665
F17 -0.00873 -0.00825 0.00462
F18 0.00014 0.00120 -0.00745
F19 0.00890 0.00660 -0.00605
F20 0.00713 -0.00500 -0.00618
V1 -0.00010 0.00272 0.01331
V2 -0.00074 -0.00551 0.01419
V3 -0.00722 0.01422 -0.01485
Sb1 -0.09597 -0.06021 -0.11958
Ce1 -0.00161 -0.00687 -0.02444

F9 moved by 0.01500 0.00000 0.00004
F1 0.00485 -0.00565 -0.00818
F2 0.00012 -0.00017 -0.00133
F3 0.00191 -0.01024 0.00216
F4 0.03004 0.00072 0.00082
F5 -0.00128 0.00052 -0.00118
F6 0.00005 -0.00008 -0.00154
F7 -0.00091 -0.00510 0.00439
F8 -0.00723 0.00069 -0.00055
F9 -0.25924 0.11772 0.14162
F10 -0.00071 0.00123 0.00027
F11 -0.00052 0.00016 0.00040
F12 0.00520 -0.00239 -0.00662
F13 0.00040 0.00142 -0.00267
F14 0.00056 0.00080 -0.00190
F15 -0.00081 -0.00109 0.00319
F16 -0.00123 0.00553 -0.01195
F17 0.00057 0.00136 -0.00063
F18 0.00301 0.00538 -0.00412
F19 0.00056 0.00003 0.00020
F20 0.00038 -0.00048 0.00016
V1 -0.00144 -0.00292 0.00347
V2 -0.00110 0.00098 0.00435
V3 0.00727 0.00283 -0.00301
Sb1 0.21911 -0.11137 -0.11896
Ce1 0.00042 0.00021 0.00158

F9 moved by -0.01500 0.00000 -0.00004
F1 -0.00445 0.00458 0.00381
F2 -0.00058 0.00192 0.00040
F3 -0.00117 0.00749 0.00261
F4 -0.02408 0.00259 0.00475
F5 -0.00098 0.00140 -0.00059
F6 0.00036 -0.00064 0.00053
F7 -0.00101 0.00158 -0.00418
F8 0.00263 -0.00279 -0.00390
F9 0.26375 -0.12338 -0.14443
F10 0.00014 0.00080 -0.00054
F11 0.00029 -0.00052 0.00163
F12 -0.00006 0.00138 0.00142
F13 0.00205 0.00041 0.00006
F14 -0.00090 0.00053 -0.00192
F15 0.00125 0.00269 0.00169
F16 0.00265 -0.00656 0.00895
F17 0.00133 0.00133 -0.00014
F18 -0.00327 -0.00550 0.00390
F19 -0.00071 -0.00068 0.00177
F20 -0.00189 0.00117 0.00016
V1 0.00203 0.00181 -0.00519
V2 0.00183 -0.00448 -0.00210
V3 -0.00746 -0.00264 0.00285
Sb1 -0.23032 0.11802 0.13054
Ce1 -0.00146 -0.00043 -0.00211

F9 moved by 0.00557 0.01393 0.00002
F1 -0.00207 0.00174 0.00125
F2 -0.00022 0.00150 -0.00090
F3 -0.01211 0.00791 0.00301
F4 0.01719 -0.00520 0.00163
F5 -0.00338 0.00319 -0.00209
F6 0.00024 0.00032 -0.00344
F7 -0.00256 -0.00258 -0.00149
F8 -0.00496 0.00639 0.01503
F9 0.01061 -0.06424 -0.01442
F10 -0.00109 0.00240 -0.00069
F11 0.00029 -0.00056 0.00134
F12 0.00149 -0.00189 -0.00207
F13 0.00107 0.00101 -0.00365
F14 0.00089 0.00234 -0.00257
F15 -0.00123 0.00857 -0.00332
F16 0.00564 0.00069 -0.01530
F17 0.00272 0.00354 -0.00185
F18 0.00489 0.00731 -0.00695
F19 -0.00058 -0.00087 0.00141
F20 -0.00039 -0.00028 -0.00033
V1 -0.00098 -0.00367 0.00729
V2 0.00057 -0.00430 0.00029
V3 0.00478 -0.00527 0.01049
Sb1 -0.02045 0.04390 0.01946
Ce1 -0.00036 -0.00201 -0.00214

F9 moved by -0.00557 -0.01393 -0.00002
F1 0.00241 -0.00262 -0.00544
F2 -0.00026 0.00036 -0.00003
F3 0.01250 -0.01069 0.00182
F4 -0.01035 0.00869 0.00394
F5 0.00090 -0.00114 0.00021
F6 0.00017 -0.00102 0.00252
F7 0.00065 -0.00086 0.00158
F8 0.00015 -0.00831 -0.01907
F9 -0.01961 0.06845 0.02240
F10 0.00050 -0.00034 0.00038
F11 -0.00057 0.00028 0.00060
F12 0.00362 0.00086 -0.00315
F13 0.00120 0.00083 0.00084
F14 -0.00122 -0.00097 -0.00126
F15 0.00172 -0.00746 0.00838
F16 -0.00442 -0.00148 0.01231
F17 -0.00079 -0.00078 0.00107
F18 -0.00489 -0.00729 0.00657
F19 0.00043 0.00022 0.00057
F20 -0.00121 0.00100 0.00063
V1 0.00156 0.00268 -0.00899
V2 0.00018 0.00068 0.00192
V3 -0.00496 0.00534 -0.01074
Sb1 0.02238 -0.04770 -0.01911
Ce1 -0.00011 0.00136 0.00202

F9 moved by 0.00252 0.00394 0.01425
F1 -0.00522 0.00605 0.00539
F2 -0.00045 0.00267 0.00156
F3 -0.00013 -0.00371 -0.00343
F4 0.01297 -0.00057 -0.00470
F5 -0.00085 0.00079 -0.00004
F6 0.00008 -0.00102 0.00327
F7 0.00026 -0.00605 0.00420
F8 -0.00484 0.01661 0.02040
F9 0.12220 -0.08349 -0.12508
F10 -0.00030 0.00128 0.00022
F11 0.00115 -0.00098 0.00294
F12 0.00082 -0.00043 -0.00297
F13 0.00013 -0.00229 0.00403
F14 -0.00044 0.00100 -0.00151
F15 -0.00012 -0.00002 -0.00209
F16 -0.00730 -0.00893 0.00977
F17 0.00110 0.00116 0.00060
F18 -0.00013 -0.00027 -0.00126
F19 -0.00158 -0.00122 0.00319
F20 -0.00148 0.00053 0.00147
V1 0.00302 0.00288 -0.00360
V2 0.00155 -0.00595 -0.00724
V3 -0.00189 0.00863 0.00149
Sb1 -0.11614 0.07597 0.10644
Ce1 -0.00242 -0.00252 -0.01309

F9 moved by -0.00252 -0.00394 -0.01425
F1 0.00575 -0.00710 -0.00969
F2 -0.00002 -0.00088 -0.00249
F3 0.00088 0.00069 0.00823
F4 -0.00597 0.00391 0.01034
F5 -0.00149 0.00118 -0.00177
F6 0.00032 0.00032 -0.00425
F7 -0.00206 0.00251 -0.00395
F8 0.00005 -0.01797 -0.02399
F9 -0.12533 0.08468 0.13092
F10 -0.00026 0.00074 -0.00049
F11 -0.00134 0.00061 -0.00093
F12 0.00430 -0.00060 -0.00228
F13 0.00238 0.00429 -0.00682
F14 0.00008 0.00034 -0.00230
F15 0.00059 0.00161 0.00698
F16 0.00837 0.00783 -0.01269
F17 0.00082 0.00156 -0.00139
F18 -0.00015 -0.00008 0.00116
F19 0.00141 0.00055 -0.00119
F20 -0.00007 0.00017 -0.00112
V1 -0.00251 -0.00400 0.00171
V2 -0.00084 0.00244 0.00942
V3 0.00164 -0.00851 -0.00161
Sb1 0.11193 -0.07639 -0.10445
Ce1 0.00152 0.00216 0.01264

F10 moved by 0.01500 0.00000 0.00004
F1 0.01351 -0.02119 -0.00624
F2 0.01178 0.01235 0.01924
F3 0.00188 0.00138 0.00004
F4 0.00376 0.00100 0.00323
F5 0.00024 0.00060 -0.00104
F6 0.00686 -0.00337 -0.02476
F7 0.00128 0.00026 0.00009
F8 -0.00273 -0.00142 -0.00158
F9 -0.00430 0.00090 0.00385
F10 -0.16090 0.10475 -0.02123
F11 0.01832 -0.01611 0.01245
F12 0.00285 -0.00073 -0.00184
F13 -0.01060 -0.00475 -0.00442
F14 0.02980 0.01138 -0.00706
F15 0.00048 0.00111 0.00275
F16 0.00000 0.00003 -0.00124
F17 -0.00068 0.00049 -0.00029
F18 0.00590 -0.01336 0.01269
F19 -0.00830 -0.00622 0.00444
F20 0.01924 -0.01950 -0.01328
V1 0.06264 -0.04448 0.00732
V2 0.01420 -0.00930 0.00946
V3 -0.00124 -0.00141 0.00553
Sb1 0.00052 -0.00055 -0.00228
Ce1 -0.00451 0.00822 0.00416

F10 moved by -0.01500 0.00000 -0.00004
F1 -0.01333 0.02093 0.00224
F2 -0.01231 -0.01075 -0.02060
F3 -0.00121 -0.00431 0.00481
F4 0.00320 0.00236 0.00237
F5 -0.00277 0.00149 -0.00090
F6 -0.00651 0.00265 0.02363
F7 -0.00325 -0.00379 0.00000
F8 -0.00201 -0.00053 -0.00271
F9 -0.00347 0.00228 0.00337
F10 0.15920 -0.09969 0.02439
F11 -0.01889 0.01619 -0.01079
F12 0.00225 -0.00028 -0.00335
F13 0.01267 0.00677 0.00170
F14 -0.02986 -0.01007 0.00315
F15 -0.00006 0.00037 0.00200
F16 0.00129 -0.00091 -0.00192
F17 0.00268 0.00234 -0.00053
F18 -0.00627 0.01273 -0.01251
F19 0.00841 0.00541 -0.00229
F20 -0.02065 0.01997 0.01339
V1 -0.05684 0.03813 -0.00974
V2 -0.01752 0.00796 -0.00972
V3 0.00113 0.00159 -0.00554
Sb1 -0.00001 -0.00177 0.00373
Ce1 0.00410 -0.00901 -0.00419

F10 moved by 0.00557 0.01393 0.00002
F1 -0.01306 0.01041 -0.00209
F2 0.00737 -0.00577 0.00793
F3 0.00246 0.00221 -0.00231
F4 0.00381 0.00324 0.00318
F5 -0.00131 0.00111 -0.00066
F6 -0.00131 -0.00338 0.00649
F7 -0.00132 -0.00226 0.00030
F8 -0.00240 -0.00066 -0.00297
F9 -0.00383 0.00260 0.00357
F10 0.03454 -0.09788 -0.00374
F11 -0.00766 0.00339 -0.00096
F12 0.00271 -0.00011 -0.00361
F13 -0.00130 0.01508 0.00511
F14 0.00128 -0.00815 -0.00199
F15 0.00030 0.00071 0.00311
F16 0.00092 -0.00063 -0.00162
F17 0.00123 0.00149 -0.00009
F18 -0.00852 0.00146 -0.00730
F19 -0.00273 0.00986 -0.01056
F20 -0.01140 0.00571 0.00535
V1 -0.01334 0.05598 0.00013
V2 0.01603 0.01960 0.00486
V3 -0.00015 0.00068 -0.00321
Sb1 -0.00033 -0.00539 0.00348
Ce1 -0.00200 -0.00923 -0.00245

F10 moved by -0.00557 -0.01393 -0.00002
F1 0.01311 -0.01117 -0.00206
F2 -0.00785 0.00762 -0.00894
F3 -0.00188 -0.00520 0.00727
F4 0.00315 0.00014 0.00244
F5 -0.00097 0.00082 -0.00111
F6 0.00165 0.00278 -0.00744
F7 -0.00057 -0.00121 -0.00016
F8 -0.00230 -0.00134 -0.00133
F9 -0.00392 0.00056 0.00365
F10 -0.03632 0.10037 0.00347
F11 0.00754 -0.00382 0.00304
F12 0.00237 -0.00089 -0.00156
F13 0.00394 -0.01382 -0.00795
F14 -0.00156 0.00945 -0.00184
F15 0.00017 0.00083 0.00182
F16 0.00039 -0.00028 -0.00151
F17 0.00068 0.00120 -0.00068
F18 0.00834 -0.00171 0.00731
F19 0.00243 -0.01036 0.01225
F20 0.00993 -0.00501 -0.00507
V1 0.01492 -0.05728 -0.00191
V2 -0.01498 -0.02316 -0.00248
V3 -0.00011 -0.00049 0.00294
Sb1 0.00084 0.00312 -0.00214
Ce1 0.00100 0.00895 0.00197

F10 moved by 0.00252 0.00394 0.01425
F1 -0.00520 0.00173 -0.01014
F2 0.01752 0.00400 0.01757
F3 -0.00140 -0.00496 0.00545
F4 0.00360 0.00175 0.00356
F5 -0.00078 0.00128 0.00059
F6 -0.01090 0.00726 0.01355
F7 -0.00047 -0.00148 0.00117
F8 -0.00183 -0.00082 -0.00026
F9 -0.00350 0.00113 0.00408
F10 -0.02082 -0.01613 -0.09325
F11 0.00673 -0.00395 0.00294
F12 0.00210 -0.00049 -0.00096
F13 -0.00208 0.00494 -0.00284
F14 0.00681 0.00093 -0.00777
F15 0.00078 0.00178 0.00572
F16 0.00107 -0.00126 -0.00013
F17 0.00060 0.00142 0.00080
F18 0.00479 -0.00930 -0.00103
F19 0.00045 -0.00803 0.00480
F20 0.00141 -0.00282 -0.00233
V1 -0.01809 0.03262 0.02800
V2 0.02292 -0.00905 0.04623
V3 -0.00165 -0.00145 -0.00952
Sb1 -0.00066 0.00129 -0.00572
Ce1 -0.00141 -0.00031 -0.00053

F10 moved by -0.00252 -0.00394 -0.01425
F1 0.00550 -0.00268 0.00596
F2 -0.01878 -0.00246 -0.01931
F3 0.00202 0.00199 -0.00061
F4 0.00335 0.00164 0.00204
F5 -0.00159 0.00068 -0.00241
F6 0.01172 -0.00815 -0.01491
F7 -0.00147 -0.00203 -0.00106
F8 -0.00288 -0.00117 -0.00402
F9 -0.00424 0.00205 0.00313
F10 0.02225 0.01693 0.09383
F11 -0.00699 0.00363 -0.00099
F12 0.00298 -0.00052 -0.00422
F13 0.00453 -0.00319 0.00018
F14 -0.00718 0.00033 0.00395
F15 -0.00033 -0.00028 -0.00087
F16 0.00024 0.00038 -0.00302
F17 0.00132 0.00131 -0.00157
F18 -0.00497 0.00889 0.00090
F19 -0.00061 0.00753 -0.00286
F20 -0.00321 0.00365 0.00276
V1 0.01833 -0.03296 -0.02920
V2 -0.02336 0.00655 -0.04429
V3 0.00149 0.00167 0.00936
Sb1 0.00116 -0.00359 0.00711
Ce1 0.00068 -0.00014 0.00008

F11 moved by 0.01500 0.00000 0.00004
F1 0.00467 0.00494 0.01551
F2 0.00157 -0.01782 -0.00690
F3 0.00063 -0.00188 0.00364
F4 0.00429 0.00228 0.00369
F5 0.00550 -0.00417 0.00455
F6 0.00131 0.00078 -0.00439
F7 -0.00102 0.00006 0.00162
F8 0.00194 0.00125 0.00396
F9 -0.00427 0.00223 0.00479
F10 0.01839 -0.01471 0.00816
F11 -0.13994 0.07712 -0.07050
F12 0.00376 0.00027 -0.00415
F13 -0.00384 -0.00491 -0.00535
F14 -0.00907 0.00040 -0.00401
F15 0.00051 0.00124 0.00545
F16 0.00195 -0.00098 -0.00123
F17 -0.00327 -0.00288 0.00209
F18 0.00040 -0.00122 0.00037
F19 0.03376 0.00881 -0.00348
F20 0.00646 -0.00434 -0.00534
V1 -0.00485 0.01202 0.00617
V2 0.08669 -0.05007 0.05152
V3 -0.00247 0.00274 -0.00353
Sb1 -0.00424 -0.00357 -0.00466
Ce1 0.00112 -0.00753 0.00198

F11 moved by -0.01500 0.00000 -0.00004
F1 -0.00449 -0.00561 -0.01940
F2 -0.00211 0.01967 0.00595
F3 0.00001 -0.00107 0.00121
F4 0.00267 0.00111 0.00193
F5 -0.00817 0.00627 -0.00653
F6 -0.00086 -0.00152 0.00345
F7 -0.00076 -0.00336 -0.00141
F8 -0.00663 -0.00315 -0.00841
F9 -0.00348 0.00094 0.00242
F10 -0.01878 0.01655 -0.00826
F11 0.13497 -0.07364 0.06793
F12 0.00127 -0.00126 -0.00101
F13 0.00631 0.00672 0.00257
F14 0.00870 0.00112 0.00001
F15 -0.00005 0.00032 -0.00055
F16 -0.00067 0.00013 -0.00193
F17 0.00543 0.00585 -0.00296
F18 -0.00071 0.00100 -0.00055
F19 -0.03324 -0.00939 0.00541
F20 -0.00803 0.00509 0.00558
V1 0.00531 -0.01306 -0.00788
V2 -0.08045 0.04134 -0.04494
V3 0.00217 -0.00287 0.00327
Sb1 0.00485 0.00129 0.00605
Ce1 -0.00326 0.00764 -0.00197

F11 moved by 0.00557 0.01393 0.00002
F1 0.00300 -0.00784 -0.00024
F2 -0.00557 0.01260 0.00127
F3 0.00031 -0.00087 0.00151
F4 0.00319 0.00117 0.00231
F5 -0.00582 0.00576 -0.00499
F6 0.00169 0.00373 0.00035
F7 0.00124 0.00295 0.00401
F8 -0.00332 -0.00255 -0.00447
F9 -0.00371 0.00124 0.00338
F10 -0.00841 0.00488 -0.00080
F11 0.01897 -0.06864 0.02119
F12 0.00400 -0.00142 -0.00500
F13 0.00512 0.01143 0.00375
F14 0.00238 0.01301 -0.01251
F15 0.00029 0.00097 0.00139
F16 0.00057 -0.00075 -0.00116
F17 0.00455 0.00720 -0.00346
F18 0.00021 0.00136 -0.00095
F19 0.00363 -0.00978 0.00529
F20 -0.00478 0.00478 0.00377
V1 -0.00490 -0.01761 -0.00125
V2 -0.00161 0.03463 -0.01536
V3 -0.00310 -0.00914 -0.00045
Sb1 0.00029 0.00115 0.00310
Ce1 -0.00824 0.01183 -0.00070

F11 moved by -0.00557 -0.01393 -0.00002
F1 -0.00270 0.00691 -0.00399
F2 0.00523 -0.01089 -0.00214
F3 0.00034 -0.00207 0.00334
F4 0.00376 0.00219 0.00329
F5 0.00344 -0.00375 0.00315
F6 -0.00132 -0.00452 -0.00129
F7 -0.00313 -0.00645 -0.00397
F8 -0.00140 0.00054 0.00015
F9 -0.00404 0.00192 0.00382
F10 0.00770 -0.00269 0.00047
F11 -0.01851 0.06785 -0.01913
F12 0.00109 0.00040 -0.00018
F13 -0.00269 -0.00934 -0.00630
F14 -0.00266 -0.01187 0.00902
F15 0.00017 0.00056 0.00350
F16 0.00073 -0.00012 -0.00198
F17 -0.00261 -0.00442 0.00264
F18 -0.00051 -0.00165 0.00079
F19 -0.00380 0.00902 -0.00327
F20 0.00319 -0.00404 -0.00340
V1 0.00550 0.01640 -0.00062
V2 0.00213 -0.03775 0.01733
V3 0.00286 0.00924 0.00027
Sb1 0.00025 -0.00340 -0.00171
Ce1 0.00699 -0.01198 0.00020

F11 moved by 0.00252 0.00394 0.01425
F1 0.01478 -0.00231 0.01698
F2 -0.00224 -0.00346 -0.00643
F3 0.00014 -0.00215 0.00460
F4 0.00410 0.00275 0.00483
F5 -0.00095 0.00081 -0.00064
F6 0.00101 0.00124 -0.00577
F7 0.00295 0.00648 0.00554
F8 0.00032 -0.00066 0.00139
F9 -0.00444 0.00217 0.00547
F10 0.00962 -0.00531 0.00197
F11 -0.07000 0.03342 -0.08968
F12 -0.00076 -0.00014 0.00241
F13 0.00044 0.00348 -0.00189
F14 -0.00342 -0.00860 0.00149
F15 0.00062 0.00174 0.00604
F16 0.00104 -0.00039 -0.00075
F17 0.00059 -0.00038 -0.00030
F18 0.00015 -0.00085 0.00121
F19 0.00756 0.00371 -0.00620
F20 0.00294 -0.00187 -0.00293
V1 -0.00207 0.00500 0.00434
V2 0.05135 -0.03501 0.06395
V3 -0.00433 -0.00511 -0.00303
Sb1 0.00064 -0.00405 -0.00915
Ce1 -0.01004 0.00957 0.00652

F11 moved by -0.00252 -0.00394 -0.01425
F1 -0.01387 0.00139 -0.02033
F2 0.00179 0.00528 0.00554
F3 0.00051 -0.00078 0.00022
F4 0.00286 0.00063 0.00077
F5 -0.00140 0.00106 -0.00111
F6 -0.00059 -0.00196 0.00487
F7 -0.00494 -0.01023 -0.00565
F8 -0.00504 -0.00127 -0.00578
F9 -0.00331 0.00100 0.00173
F10 -0.01021 0.00741 -0.00226
F11 0.06740 -0.03125 0.09117
F12 0.00592 -0.00085 -0.00767
F13 0.00201 -0.00154 -0.00079
F14 0.00307 0.00983 -0.00532
F15 -0.00016 -0.00022 -0.00117
F16 0.00026 -0.00051 -0.00239
F17 0.00136 0.00318 -0.00048
F18 -0.00046 0.00061 -0.00141
F19 -0.00764 -0.00426 0.00808
F20 -0.00438 0.00253 0.00318
V1 0.00264 -0.00611 -0.00608
V2 -0.04892 0.02945 -0.06161
V3 0.00415 0.00538 0.00278
Sb1 -0.00011 0.00179 0.01056
Ce1 0.00904 -0.01049 -0.00689

F12 moved by 0.01500 0.00000 0.00004
F1 -0.00012 -0.00092 -0.00298
F2 -0.00039 0.00113 -0.00069
F3 0.00090 -0.00007 -0.00490
F4 -0.00168 0.00339 0.00546
F5 -0.00148 0.00466 0.00020
F6 0.00029 -0.00057 -0.00080
F7 0.00351 0.00275 -0.00039
F8 0.02849 0.00255 0.00282
F9 -0.00129 -0.00060 0.00192
F10 0.00001 0.00110 -0.00067
F11 0.00117 0.00085 -0.00295
F12 -0.22403 0.08907 0.15672
F13 0.00193 0.00112 -0.00165
F14 -0.00052 0.00084 -0.00231
F15 0.00032 0.00003 0.00341
F16 0.00753 -0.01343 -0.00044
F17 0.00338 -0.00354 -0.00187
F18 0.00054 -0.00058 0.00200
F19 -0.00076 -0.00090 0.00314
F20 -0.00135 0.00059 0.00000
V1 -0.00024 -0.00036 -0.00159
V2 0.00301 -0.00330 0.00490
V3 -0.00430 0.00421 -0.00133
Sb1 0.19005 -0.08577 -0.15471
Ce1 -0.00499 -0.00217 -0.00334

F12 moved by -0.01500 0.00000 -0.00004
F1 0.00045 0.00003 -0.00119
F2 -0.00007 0.00068 -0.00022
F3 -0.00034 -0.00278 0.00964
F4 0.00851 0.00004 0.00025
F5 -0.00085 -0.00272 -0.00201
F6 0.00013 -0.00014 -0.00014
F7 -0.00549 -0.00636 0.00052
F8 -0.03213 -0.00445 -0.00704
F9 -0.00654 0.00379 0.00530
F10 -0.00060 0.00095 0.00039
F11 -0.00137 -0.00125 0.00507
F12 0.22008 -0.08411 -0.15167
F13 0.00052 0.00074 -0.00102
F14 0.00020 0.00050 -0.00152
F15 0.00013 0.00147 0.00143
F16 -0.00624 0.01232 -0.00266
F17 -0.00143 0.00640 0.00112
F18 -0.00083 0.00033 -0.00220
F19 0.00058 0.00025 -0.00118
F20 -0.00019 0.00011 0.00032
V1 0.00080 -0.00074 -0.00018
V2 -0.00233 -0.00031 -0.00272
V3 0.00404 -0.00395 0.00120
Sb1 -0.18121 0.07752 0.14569
Ce1 0.00420 0.00174 0.00278

F12 moved by 0.00557 0.01393 0.00002
F1 0.00042 0.00033 -0.00131
F2 -0.00013 0.00160 -0.00066
F3 0.00534 -0.00446 -0.00778
F4 -0.00133 0.00613 0.01611
F5 0.00045 0.01259 0.00178
F6 0.00006 0.00022 -0.00116
F7 0.00418 0.00500 -0.00099
F8 0.01089 -0.00518 -0.00165
F9 -0.00467 0.00011 0.00357
F10 -0.00038 0.00153 -0.00043
F11 0.00106 -0.00097 0.00006
F12 0.00140 -0.05328 -0.02180
F13 0.00154 0.00102 -0.00116
F14 -0.00002 0.00111 -0.00222
F15 -0.00012 0.00342 0.00405
F16 -0.01326 0.01298 -0.00272
F17 -0.00005 0.00568 0.00028
F18 -0.00010 -0.00032 -0.00061
F19 -0.00096 -0.00190 0.00143
F20 -0.00100 0.00033 0.00068
V1 0.00005 -0.00096 0.00008
V2 0.00051 -0.00287 0.00185
V3 0.00448 -0.01568 0.00023
Sb1 -0.00574 0.03387 0.01775
Ce1 -0.00262 -0.00023 -0.00541

F12 moved by -0.00557 -0.01393 -0.00002
F1 -0.00010 -0.00121 -0.00286
F2 -0.00034 0.00025 -0.00024
F3 -0.00466 0.00147 0.01249
F4 0.00835 -0.00279 -0.01076
F5 -0.00267 -0.01022 -0.00348
F6 0.00034 -0.00092 0.00029
F7 -0.00627 -0.00867 0.00114
F8 -0.01554 0.00306 -0.00267
F9 -0.00311 0.00309 0.00366
F10 -0.00020 0.00052 0.00012
F11 -0.00130 0.00064 0.00194
F12 0.00490 0.05112 0.01525
F13 0.00081 0.00083 -0.00157
F14 -0.00034 0.00024 -0.00160
F15 0.00056 -0.00187 0.00078
F16 0.01478 -0.01402 -0.00042
F17 0.00192 -0.00289 -0.00102
F18 -0.00014 -0.00001 0.00044
F19 0.00079 0.00124 0.00053
F20 -0.00057 0.00038 -0.00035
V1 0.00050 -0.00007 -0.00191
V2 0.00023 -0.00076 0.00028
V3 -0.00458 0.01583 -0.00040
Sb1 0.00469 -0.03495 -0.01481
Ce1 0.00194 -0.00022 0.00511

F12 moved by 0.00252 0.00394 0.01425
F1 0.00061 0.00145 0.00136
F2 -0.00021 0.00089 0.00054
F3 -0.00808 -0.00555 0.00935
F4 -0.00176 0.01470 0.01778
F5 0.00038 0.00920 -0.00073
F6 0.00016 -0.00055 0.00204
F7 -0.00094 -0.00095 -0.00116
F8 0.00510 -0.00340 -0.01063
F9 -0.00775 0.00311 0.00326
F10 0.00042 -0.00019 0.00162
F11 -0.00122 -0.00224 0.00637
F12 0.13095 -0.08556 -0.16601
F13 0.00207 0.00198 0.00072
F14 -0.00115 -0.00053 -0.00055
F15 -0.00007 0.00038 -0.00074
F16 -0.00204 0.00133 -0.00684
F17 0.00003 0.00669 -0.00038
F18 0.00061 -0.00131 0.00417
F19 0.00156 -0.00358 0.00964
F20 -0.00149 0.00116 0.00256
V1 0.00022 0.00093 -0.00935
V2 0.00128 0.00226 -0.01109
V3 0.00316 -0.00743 0.00572
Sb1 -0.11904 0.07158 0.14970
Ce1 -0.00280 -0.00426 -0.00736

F12 moved by -0.00252 -0.00394 -0.01425
F1 -0.00029 -0.00235 -0.00553
F2 -0.00028 0.00093 -0.00148
F3 0.00889 0.00277 -0.00461
F4 0.00882 -0.01184 -0.01271
F5 -0.00280 -0.00700 -0.00118
F6 0.00025 -0.00016 -0.00298
F7 -0.00095 -0.00250 0.00127
F8 -0.00992 0.00141 0.00627
F9 -0.00001 0.00009 0.00399
F10 -0.00099 0.00222 -0.00190
F11 0.00090 0.00190 -0.00431
F12 -0.13356 0.08761 0.16477
F13 0.00027 -0.00013 -0.00348
F14 0.00079 0.00186 -0.00327
F15 0.00051 0.00113 0.00559
F16 0.00320 -0.00207 0.00373
F17 0.00188 -0.00384 -0.00044
F18 -0.00090 0.00103 -0.00437
F19 -0.00160 0.00283 -0.00742
F20 -0.00010 -0.00043 -0.00226
V1 0.00035 -0.00197 0.00756
V2 -0.00050 -0.00578 0.01324
V3 -0.00328 0.00748 -0.00580
Sb1 0.12713 -0.07679 -0.15194
Ce1 0.00216 0.00368 0.00721

F13 moved by 0.01500 0.00000 0.00004
F1 0.00114 -0.00080 -0.00372
F2 0.00329 -0.00838 -0.00106
F3 0.00155 -0.00292 0.00139
F4 0.00455 0.00155 0.00309
F5 0.00639 -0.00577 0.00343
F6 0.00437 0.00937 -0.02078
F7 0.00003 -0.00125 -0.00060
F8 -0.00027 0.00271 0.00506
F9 -0.00468 0.00191 0.00243
F10 -0.01207 0.00279 -0.00214
F11 -0.00496 0.00608 -0.00073
F12 0.00324 -0.00038 -0.00187
F13 -0.14482 -0.09228 -0.05310
F14 0.02013 0.02080 -0.00590
F15 0.00050 0.00138 0.00513
F16 0.00085 -0.00010 -0.00168
F17 -0.00617 -0.00424 0.00359
F18 0.00446 0.00552 0.01650
F19 0.00641 0.00634 -0.00294
F20 0.03571 -0.00836 -0.00746
V1 0.08412 0.05648 0.02872
V2 -0.00497 -0.00635 0.01753
V3 -0.00082 0.00561 0.00349
Sb1 -0.00374 -0.00198 -0.00123
Ce1 0.00575 0.01236 0.01282

F13 moved by -0.01500 0.00000 -0.00004
F1 -0.00082 -0.00005 -0.00040
F2 -0.00372 0.01030 0.00017
F3 -0.00089 -0.00001 0.00346
F4 0.00242 0.00182 0.00253
F5 -0.00864 0.00752 -0.00511
F6 -0.00406 -0.01004 0.01949
F7 -0.00186 -0.00217 0.00076
F8 -0.00436 -0.00479 -0.00962
F9 -0.00303 0.00126 0.00469
F10 0.01134 -0.00097 0.00189
F11 0.00516 -0.00652 0.00289
F12 0.00184 -0.00063 -0.00331
F13 0.14292 0.08860 0.04968
F14 -0.02024 -0.01925 0.00205
F15 -0.00002 0.00020 -0.00014
F16 0.00046 -0.00080 -0.00146
F17 0.00818 0.00708 -0.00435
F18 -0.00484 -0.00556 -0.01623
F19 -0.00642 -0.00694 0.00485
F20 -0.03627 0.00899 0.00775
V1 -0.07827 -0.05174 -0.02832
V2 0.00556 0.00269 -0.01546
V3 0.00052 -0.00545 -0.00387
Sb1 0.00426 -0.00022 0.00273
Ce1 -0.00926 -0.01325 -0.01473

F13 moved by 0.00557 0.01393 0.00002
F1 -0.00082 0.00578 -0.00190
F2 -0.00126 0.00131 -0.00326
F3 0.00087 -0.00389 0.00385
F4 0.00463 0.00127 0.00288
F5 0.00695 -0.00687 0.00414
F6 0.00985 0.01272 -0.02713
F7 0.00026 -0.00091 -0.00099
F8 -0.00038 0.00264 0.00505
F9 -0.00369 0.00163 -0.00010
F10 -0.01014 0.01847 -0.00052
F11 -0.00721 0.01455 0.00030
F12 0.00298 -0.00043 -0.00135
F13 -0.14074 -0.15802 -0.05377
F14 0.02640 0.02123 -0.00695
F15 0.00048 0.00153 0.00552
F16 0.00087 0.00029 -0.00223
F17 -0.00653 -0.00636 0.00478
F18 0.00889 0.00112 0.01824
F19 0.00639 0.00798 -0.00317
F20 0.02034 -0.01805 -0.00843
V1 0.08581 0.11055 0.04051
V2 0.00175 -0.02543 0.01677
V3 -0.00068 0.00716 0.00515
Sb1 -0.00474 0.00076 -0.00150
Ce1 -0.00029 0.01106 0.00408

F13 moved by -0.00557 -0.01393 -0.00002
F1 0.00117 -0.00663 -0.00225
F2 0.00086 0.00034 0.00235
F3 -0.00018 0.00094 0.00090
F4 0.00234 0.00211 0.00272
F5 -0.00936 0.00886 -0.00598
F6 -0.00925 -0.01318 0.02540
F7 -0.00212 -0.00252 0.00111
F8 -0.00428 -0.00462 -0.00945
F9 -0.00404 0.00156 0.00728
F10 0.00928 -0.01608 0.00036
F11 0.00718 -0.01507 0.00163
F12 0.00211 -0.00058 -0.00384
F13 0.13380 0.15129 0.04833
F14 -0.02629 -0.01961 0.00312
F15 -0.00003 0.00002 -0.00059
F16 0.00042 -0.00117 -0.00093
F17 0.00852 0.00913 -0.00543
F18 -0.00889 -0.00135 -0.01780
F19 -0.00640 -0.00852 0.00505
F20 -0.02194 0.01836 0.00867
V1 -0.07530 -0.10276 -0.03841
V2 -0.00119 0.02189 -0.01447
V3 0.00051 -0.00695 -0.00536
Sb1 0.00521 -0.00304 0.00306
Ce1 -0.00216 -0.01233 -0.00550

F13 moved by 0.00252 0.00394 0.01425
F1 0.00055 -0.00021 -0.00487
F2 0.00214 -0.00627 -0.00335
F3 -0.00081 -0.00251 0.00729
F4 0.00379 0.00106 0.00396
F5 0.00621 -0.00611 0.00468
F6 -0.00417 -0.00476 -0.01195
F7 -0.00067 -0.00226 0.00052
F8 0.00027 0.00317 0.00701
F9 -0.00518 -0.00015 0.00861
F10 -0.00668 0.01392 -0.00359
F11 -0.00596 0.01091 -0.00106
F12 0.00239 -0.00016 -0.00020
F13 -0.09548 -0.08208 -0.09501
F14 0.02089 0.01761 -0.00659
F15 0.00057 0.00181 0.00794
F16 0.00146 -0.00201 0.00015
F17 -0.00601 -0.00647 0.01122
F18 0.01201 0.00740 0.01469
F19 0.00737 0.00815 -0.00404
F20 0.01477 -0.01166 -0.01141
V1 0.03556 0.04532 0.04426
V2 -0.00061 -0.01241 0.02273
V3 0.00110 0.00931 -0.00682
Sb1 -0.00047 0.00075 -0.01325
Ce1 0.01695 0.01773 0.02904

F13 moved by -0.00252 -0.00394 -0.01425
F1 -0.00024 -0.00061 0.00075
F2 -0.00256 0.00807 0.00255
F3 0.00144 -0.00041 -0.00245
F4 0.00317 0.00232 0.00163
F5 -0.00851 0.00789 -0.00640
F6 0.00451 0.00392 0.01122
F7 -0.00118 -0.00116 -0.00036
F8 -0.00487 -0.00524 -0.01158
F9 -0.00256 0.00327 -0.00138
F10 0.00617 -0.01185 0.00330
F11 0.00630 -0.01164 0.00323
F12 0.00270 -0.00086 -0.00501
F13 0.09756 0.08224 0.09445
F14 -0.02110 -0.01623 0.00277
F15 -0.00008 -0.00023 -0.00301
F16 -0.00016 0.00112 -0.00329
F17 0.00815 0.00952 -0.01243
F18 -0.01198 -0.00737 -0.01435
F19 -0.00741 -0.00883 0.00601
F20 -0.01615 0.01227 0.01176
V1 -0.03201 -0.04357 -0.04611
V2 0.00119 0.00892 -0.02078
V3 -0.00152 -0.00933 0.00639
Sb1 0.00103 -0.00294 0.01485
Ce1 -0.02192 -0.01918 -0.03179

F14 moved by 0.01500 0.00000 0.00004
F1 0.01376 0.02143 0.00307
F2 0.01279 -0.01148 -0.02103
F3 0.00166 -0.00350 0.00407
F4 0.00351 0.00241 0.00270
F5 -0.00226 0.00123 -0.00100
F6 0.00754 0.00303 0.02452
F7 -0.00285 -0.00344 0.00023
F8 -0.00179 -0.00053 -0.00299
F9 -0.00316 0.00242 0.00296
F10 0.02937 -0.00939 0.00477
F11 -0.00906 0.00594 -0.00245
F12 0.00219 -0.00019 -0.00363
F13 0.02132 0.02108 0.01153
F14 -0.16709 -0.10648 0.02867
F15 -0.00018 0.00063 0.00255
F16 0.00144 -0.00095 -0.00214
F17 0.00315 0.00258 -0.00013
F18 0.00528 0.01314 -0.01367
F19 0.01943 0.01578 -0.01116
F20 -0.01199 0.00626 0.00377
V1 0.05473 0.03692 -0.01020
V2 0.02640 0.01291 -0.01376
V3 0.00141 0.00112 -0.00642
Sb1 -0.00035 -0.00206 0.00453
Ce1 -0.00527 -0.00878 -0.00481

F14 moved by -0.01500 0.00000 -0.00004
F1 -0.01329 -0.02167 -0.00703
F2 -0.01321 0.01301 0.01966
F3 -0.00103 0.00058 0.00077
F4 0.00346 0.00097 0.00291
F5 -0.00013 0.00075 -0.00082
F6 -0.00706 -0.00375 -0.02578
F7 0.00095 -0.00004 -0.00009
F8 -0.00292 -0.00147 -0.00135
F9 -0.00460 0.00074 0.00425
F10 -0.03022 0.01140 -0.00510
F11 0.00861 -0.00647 0.00462
F12 0.00290 -0.00081 -0.00156
F13 -0.01913 -0.01953 -0.01437
F14 0.16727 0.11044 -0.02884
F15 0.00064 0.00086 0.00222
F16 -0.00012 0.00004 -0.00101
F17 -0.00120 0.00017 -0.00069
F18 -0.00545 -0.01375 0.01387
F19 -0.01929 -0.01609 0.01287
F20 0.01066 -0.00536 -0.00337
V1 -0.05931 -0.04328 0.00790
V2 -0.02112 -0.01385 0.01321
V3 -0.00165 -0.00094 0.00631
Sb1 0.00089 -0.00024 -0.00308
Ce1 0.00436 0.00839 0.00447

F14 moved by 0.00557 0.01393 0.00002
F1 0.02407 0.02687 0.00226
F2 0.00098 -0.01494 -0.00661
F3 -0.00025 0.00003 -0.00030
F4 0.00360 0.00334 0.00283
F5 -0.00183 0.00088 -0.00057
F6 0.00724 -0.00082 0.02475
F7 -0.00271 -0.00348 0.00029
F8 -0.00209 -0.00033 -0.00365
F9 -0.00349 0.00348 0.00324
F10 0.02071 -0.01554 0.00377
F11 -0.00355 0.01466 -0.01283
F12 0.00257 -0.00002 -0.00428
F13 0.02711 0.02122 0.01306
F14 -0.16055 -0.17708 0.01691
F15 0.00011 0.00084 0.00470
F16 0.00128 -0.00088 -0.00194
F17 0.00264 0.00246 0.00019
F18 0.01236 0.01231 -0.01794
F19 0.02211 0.01497 -0.00988
F20 -0.00658 0.01835 0.00924
V1 0.05283 0.08183 -0.00705
V2 0.00531 0.03168 -0.00779
V3 0.00121 0.00133 -0.00861
Sb1 -0.00019 -0.00577 0.00634
Ce1 -0.00292 -0.01530 -0.00614

F14 moved by -0.00557 -0.01393 -0.00002
F1 -0.02279 -0.02667 -0.00615
F2 -0.00177 0.01661 0.00598
F3 0.00087 -0.00286 0.00507
F4 0.00337 0.00004 0.00279
F5 -0.00052 0.00103 -0.00122
F6 -0.00681 0.00032 -0.02606
F7 0.00082 0.00000 -0.00015
F8 -0.00262 -0.00169 -0.00072
F9 -0.00429 -0.00033 0.00400
F10 -0.02130 0.01773 -0.00402
F11 0.00343 -0.01499 0.01459
F12 0.00253 -0.00099 -0.00091
F13 -0.02520 -0.01981 -0.01600
F14 0.16513 0.18379 -0.01744
F15 0.00035 0.00066 0.00009
F16 0.00003 -0.00005 -0.00118
F17 -0.00070 0.00035 -0.00104
F18 -0.01302 -0.01292 0.01862
F19 -0.02197 -0.01544 0.01177
F20 0.00530 -0.01814 -0.00914
V1 -0.06122 -0.09107 0.00429
V2 -0.00052 -0.03288 0.00738
V3 -0.00148 -0.00114 0.00851
Sb1 0.00074 0.00347 -0.00495
Ce1 0.00163 0.01508 0.00588

F14 moved by 0.00252 0.00394 0.01425
F1 0.01033 0.00941 -0.00816
F2 -0.01458 0.00046 0.01105
F3 0.00187 -0.00471 0.00543
F4 0.00330 0.00172 0.00315
F5 -0.00055 0.00080 0.00050
F6 0.01340 0.00836 0.02112
F7 -0.00053 -0.00132 0.00112
F8 -0.00166 -0.00058 -0.00053
F9 -0.00370 0.00152 0.00404
F10 0.00272 -0.00244 -0.00423
F11 -0.00357 -0.00578 0.00347
F12 0.00215 -0.00051 -0.00167
F13 0.00612 0.00435 0.00062
F14 -0.02883 -0.05002 -0.08886
F15 0.00083 0.00304 0.01133
F16 0.00086 -0.00109 -0.00030
F17 0.00070 0.00159 0.00171
F18 -0.00401 -0.00607 -0.00399
F19 -0.00060 0.00135 -0.00096
F20 -0.00107 0.00602 -0.00005
V1 0.03708 0.04595 0.02347
V2 -0.01854 -0.00773 0.04196
V3 -0.00055 -0.00208 -0.01436
Sb1 0.00024 0.00068 -0.00362
Ce1 -0.00143 -0.00284 -0.00225

F14 moved by -0.00252 -0.00394 -0.01425
F1 -0.00985 -0.01017 0.00389
F2 0.01456 0.00120 -0.01227
F3 -0.00117 0.00171 -0.00054
F4 0.00366 0.00165 0.00245
F5 -0.00165 0.00108 -0.00223
F6 -0.01360 -0.00937 -0.02292
F7 -0.00133 -0.00211 -0.00097
F8 -0.00303 -0.00143 -0.00376
F9 -0.00404 0.00164 0.00317
F10 -0.00325 0.00454 0.00399
F11 0.00345 0.00550 -0.00145
F12 0.00293 -0.00050 -0.00350
F13 -0.00358 -0.00248 -0.00319
F14 0.02926 0.05224 0.08442
F15 -0.00037 -0.00145 -0.00615
F16 0.00044 0.00021 -0.00284
F17 0.00115 0.00103 -0.00246
F18 0.00364 0.00571 0.00383
F19 0.00032 -0.00211 0.00302
F20 -0.00040 -0.00545 0.00045
V1 -0.03733 -0.04775 -0.02441
V2 0.01929 0.00435 -0.03918
V3 0.00024 0.00226 0.01408
Sb1 0.00029 -0.00295 0.00499
Ce1 0.00035 0.00273 0.00157

F15 moved by 0.01500 0.00000 0.00004
F1 0.00029 -0.00034 -0.00245
F2 0.00009 0.00122 -0.00007
F3 0.00159 -0.00488 0.00138
F4 0.00381 0.00100 0.00291
F5 0.00423 -0.00170 0.01243
F6 -0.00099 0.00106 0.00612
F7 -0.00012 0.00583 0.00783
F8 -0.00261 -0.00152 -0.00254
F9 -0.00489 0.00038 0.00374
F10 -0.00002 0.00101 0.00039
F11 0.00015 -0.00017 0.00132
F12 0.00264 -0.00090 -0.00280
F13 0.00135 0.00108 -0.00118
F14 -0.00060 0.00072 -0.00121
F15 -0.03971 -0.01338 -0.03969
F16 0.00256 -0.00942 -0.00823
F17 0.00250 0.00210 -0.01606
F18 0.00039 0.00092 0.00286
F19 -0.00006 -0.00049 0.00095
F20 -0.00104 0.00058 0.00077
V1 0.00029 -0.00036 -0.00665
V2 0.00009 -0.00164 0.00033
V3 0.03341 0.01380 0.04114
Sb1 0.00019 0.00492 -0.00033
Ce1 -0.00355 0.00026 -0.00094

F15 moved by -0.01500 0.00000 -0.00004
F1 0.00004 -0.00058 -0.00177
F2 -0.00059 0.00066 -0.00091
F3 -0.00091 0.00184 0.00344
F4 0.00314 0.00239 0.00270
F5 -0.00687 0.00378 -0.01410
F6 0.00142 -0.00174 -0.00718
F7 -0.00205 -0.00941 -0.00766
F8 -0.00214 -0.00044 -0.00169
F9 -0.00283 0.00276 0.00350
F10 -0.00056 0.00106 -0.00071
F11 -0.00045 -0.00006 0.00055
F12 0.00243 -0.00010 -0.00235
F13 0.00079 0.00073 -0.00173
F14 0.00024 0.00063 -0.00265
F15 0.04120 0.01582 0.04623
F16 -0.00125 0.00869 0.00522
F17 -0.00036 0.00080 0.01542
F18 -0.00067 -0.00131 -0.00317
F19 -0.00008 -0.00016 0.00103
F20 -0.00060 0.00018 -0.00049
V1 0.00032 -0.00060 0.00511
V2 0.00068 -0.00197 0.00198
V3 -0.03458 -0.01457 -0.04349
Sb1 0.00030 -0.00720 0.00161
Ce1 0.00338 -0.00110 0.00110

F15 moved by 0.00557 0.01393 0.00002
F1 0.00017 -0.00026 -0.00152
F2 -0.00008 0.00151 0.00104
F3 -0.00265 0.00397 0.00299
F4 0.00344 0.00217 0.00221
F5 0.00004 -0.00290 -0.00218
F6 0.00066 -0.00093 0.01172
F7 0.01086 0.01091 0.01268
F8 -0.00283 0.00041 -0.00270
F9 -0.00601 0.00996 0.00071
F10 0.00014 0.00085 0.00103
F11 0.00037 -0.00007 0.00193
F12 0.00193 0.00222 -0.00373
F13 0.00171 0.00149 -0.00061
F14 -0.00045 0.00082 0.00052
F15 -0.02773 -0.08500 -0.12674
F16 -0.00379 0.00559 0.00179
F17 -0.00070 -0.00630 -0.01390
F18 0.00130 0.00186 0.00574
F19 -0.00044 -0.00040 0.00156
F20 -0.00132 0.00093 0.00099
V1 -0.00104 -0.00075 -0.01246
V2 0.00058 -0.00168 -0.00387
V3 0.02078 0.06816 0.11887
Sb1 0.00535 -0.01198 0.00540
Ce1 -0.00032 -0.00063 -0.00149

F15 moved by -0.00557 -0.01393 -0.00002
F1 0.00016 -0.00062 -0.00265
F2 -0.00041 0.00035 -0.00197
F3 0.00338 -0.00698 0.00181
F4 0.00352 0.00118 0.00339
F5 -0.00263 0.00507 0.00022
F6 -0.00024 0.00024 -0.01283
F7 -0.01244 -0.01409 -0.01230
F8 -0.00191 -0.00237 -0.00158
F9 -0.00175 -0.00662 0.00642
F10 -0.00072 0.00122 -0.00133
F11 -0.00064 -0.00021 0.00001
F12 0.00318 -0.00331 -0.00143
F13 0.00057 0.00034 -0.00220
F14 0.00010 0.00053 -0.00437
F15 0.02890 0.08754 0.12937
F16 0.00504 -0.00650 -0.00482
F17 0.00256 0.00906 0.01337
F18 -0.00164 -0.00225 -0.00612
F19 0.00029 -0.00025 0.00043
F20 -0.00029 -0.00019 -0.00071
V1 0.00162 -0.00031 0.01093
V2 0.00016 -0.00196 0.00603
V3 -0.02178 -0.06963 -0.11704
Sb1 -0.00492 0.00989 -0.00399
Ce1 -0.00012 -0.00005 0.00133

F15 moved by 0.00252 0.00394 0.01425
F1 -0.00061 0.00172 0.00442
F2 -0.00014 0.00572 0.00549
F3 -0.00272 0.00633 0.00101
F4 0.00451 0.00119 0.00042
F5 0.01536 -0.00818 0.01186
F6 -0.00083 -0.00060 0.02254
F7 0.02961 0.03197 0.00695
F8 -0.00466 -0.00104 -0.00729
F9 -0.00380 -0.00247 -0.00014
F10 0.00019 0.00154 0.00327
F11 0.00291 -0.00234 0.00498
F12 0.00333 0.00159 -0.00668
F13 0.00384 0.00319 0.00334
F14 -0.00017 0.00299 0.00682
F15 -0.05207 -0.14465 -0.41376
F16 -0.00591 0.01121 -0.00521
F17 -0.02946 -0.02609 0.02196
F18 0.00165 0.00202 0.01022
F19 -0.00295 -0.00279 0.00376
F20 -0.00313 0.00271 0.00410
V1 -0.00400 -0.00604 -0.02946
V2 0.00200 -0.00501 -0.02081
V3 0.04160 0.12773 0.36258
Sb1 0.00117 -0.00884 0.02408
Ce1 0.00428 0.00822 -0.01448

F15 moved by -0.00252 -0.00394 -0.01425
F1 0.00094 -0.00256 -0.00851
F2 -0.00031 -0.00384 -0.00635
F3 0.00340 -0.00924 0.00386
F4 0.00248 0.00217 0.00517
F5 -0.01742 0.00986 -0.01337
F6 0.00115 -0.00016 -0.02315
F7 -0.03010 -0.03402 -0.00725
F8 -0.00012 -0.00092 0.00290
F9 -0.00391 0.00545 0.00735
F10 -0.00076 0.00053 -0.00353
F11 -0.00313 0.00204 -0.00296
F12 0.00177 -0.00252 0.00144
F13 -0.00151 -0.00135 -0.00605
F14 -0.00018 -0.00169 -0.01082
F15 0.04885 0.13507 0.38704
F16 0.00707 -0.01206 0.00201
F17 0.03080 0.02824 -0.02239
F18 -0.00196 -0.00242 -0.01035
F19 0.00278 0.00213 -0.00176
F20 0.00153 -0.00198 -0.00377
V1 0.00459 0.00504 0.02749
V2 -0.00133 0.00131 0.02276
V3 -0.03910 -0.11686 -0.33155
Sb1 -0.00070 0.00659 -0.02237
Ce1 -0.00485 -0.00873 0.01414

F16 moved by 0.01500 0.00000 0.00004
F1 0.00066 0.00022 -0.00151
F2 0.00138 0.00241 -0.00272
F3 -0.00085 -0.00402 0.00394
F4 0.00739 -0.00406 0.01710
F5 0.01136 -0.01065 0.00673
F6 0.00074 -0.00201 0.00728
F7 0.02767 -0.00118 0.00160
F8 -0.00428 0.00530 -0.00497
F9 -0.00585 0.00776 -0.00599
F10 -0.00094 0.00159 0.00026
F11 0.00118 -0.00074 0.00132
F12 0.00941 -0.01821 -0.00167
F13 0.00133 0.00106 -0.00060
F14 0.00061 0.00104 -0.00193
F15 0.00210 -0.00477 -0.00335
F16 -0.12503 0.04820 0.00227
F17 -0.00465 -0.00291 0.00191
F18 0.00008 -0.00069 0.00164
F19 -0.00116 -0.00130 0.00006
F20 -0.00064 0.00000 0.00142
V1 0.00014 0.00044 -0.00712
V2 -0.00146 -0.00266 0.00202
V3 0.05310 -0.03403 -0.00154
Sb1 0.02901 0.01579 -0.01197
Ce1 -0.00129 0.00348 -0.00420

F16 moved by -0.01500 0.00000 -0.00004
F1 -0.00033 -0.00110 -0.00264
F2 -0.00185 -0.00058 0.00189
F3 0.00151 0.00099 0.00097
F4 -0.00042 0.00748 -0.01172
F5 -0.01348 0.01238 -0.00834
F6 -0.00035 0.00129 -0.00805
F7 -0.02858 -0.00238 -0.00141
F8 -0.00053 -0.00735 0.00060
F9 -0.00196 -0.00458 0.01315
F10 0.00037 0.00048 -0.00054
F11 -0.00140 0.00041 0.00068
F12 -0.00435 0.01751 -0.00353
F13 0.00104 0.00077 -0.00208
F14 -0.00095 0.00032 -0.00191
F15 -0.00170 0.00621 0.00802
F16 0.12247 -0.04495 -0.00623
F17 0.00646 0.00562 -0.00267
F18 -0.00035 0.00034 -0.00180
F19 0.00101 0.00062 0.00190
F20 -0.00090 0.00070 -0.00107
V1 0.00043 -0.00146 0.00523
V2 0.00217 -0.00101 0.00010
V3 -0.04993 0.03046 0.00192
Sb1 -0.02887 -0.01833 0.01368
Ce1 0.00050 -0.00376 0.00382

F16 moved by 0.00557 0.01393 0.00002
F1 0.00013 -0.00240 -0.00387
F2 0.00117 -0.00177 -0.00542
F3 0.00010 0.00451 -0.00163
F4 0.00144 -0.00227 0.00161
F5 -0.01429 0.01275 -0.00444
F6 -0.00114 0.00052 -0.00806
F7 0.00301 -0.01258 0.00126
F8 0.00976 0.02579 0.00243
F9 0.00108 0.00263 -0.00888
F10 -0.00009 0.00086 -0.00078
F11 -0.00014 -0.00052 0.00132
F12 -0.00699 0.01125 -0.00350
F13 0.00160 0.00161 -0.00283
F14 -0.00034 0.00058 -0.00240
F15 -0.00744 0.00808 0.01049
F16 -0.00217 -0.15577 0.07351
F17 0.00257 0.01988 -0.00892
F18 -0.00006 0.00098 -0.00301
F19 -0.00079 0.00007 0.00389
F20 -0.00110 0.00093 -0.00103
V1 -0.00012 -0.00385 0.00785
V2 0.00125 0.00544 0.00485
V3 0.01268 0.01685 -0.00212
Sb1 0.00224 0.07793 -0.05026
Ce1 -0.00237 -0.01141 -0.00010

F16 moved by -0.00557 -0.01393 -0.00002
F1 0.00019 0.00152 -0.00030
F2 -0.00168 0.00368 0.00451
F3 0.00055 -0.00748 0.00647
F4 0.00551 0.00551 0.00406
F5 0.01167 -0.01069 0.00244
F6 0.00154 -0.00119 0.00712
F7 -0.00501 0.00912 -0.00115
F8 -0.01398 -0.02671 -0.00666
F9 -0.00874 0.00039 0.01593
F10 -0.00049 0.00118 0.00049
F11 -0.00009 0.00023 0.00059
F12 0.01180 -0.01206 -0.00166
F13 0.00064 0.00023 -0.00002
F14 -0.00001 0.00076 -0.00143
F15 0.00802 -0.00663 -0.00587
F16 0.00365 0.14978 -0.07210
F17 -0.00051 -0.01760 0.00835
F18 -0.00020 -0.00126 0.00279
F19 0.00064 -0.00075 -0.00187
F20 -0.00054 -0.00018 0.00132
V1 0.00069 0.00282 -0.00957
V2 -0.00052 -0.00907 -0.00264
V3 -0.01245 -0.01718 0.00235
Sb1 -0.00280 -0.07504 0.04684
Ce1 0.00211 0.01070 -0.00003

F16 moved by 0.00252 0.00394 0.01425
F1 0.00003 0.00219 0.00151
F2 -0.00228 0.00175 0.00443
F3 0.00010 -0.00548 0.00364
F4 0.01073 -0.00710 0.01442
F5 0.00359 -0.00076 -0.00225
F6 0.00362 -0.00480 0.00812
F7 0.00952 -0.00144 -0.00223
F8 -0.00050 0.00530 -0.00854
F9 -0.01244 -0.00776 0.01517
F10 0.00004 0.00084 0.00113
F11 0.00024 0.00005 0.00172
F12 0.00139 0.00003 -0.00781
F13 0.00108 0.00047 0.00009
F14 -0.00072 0.00048 -0.00064
F15 -0.00815 0.00831 0.00019
F16 -0.00337 0.03109 -0.09607
F17 0.00008 -0.00241 -0.00056
F18 -0.00005 -0.00130 0.00314
F19 -0.00172 0.00235 0.00633
F20 -0.00084 0.00002 0.00173
V1 0.00039 0.00283 -0.01096
V2 0.00289 -0.00567 -0.00909
V3 -0.00994 0.00792 0.02151
Sb1 0.00694 -0.02601 0.05809
Ce1 -0.00067 -0.00081 -0.00310

F16 moved by -0.00252 -0.00394 -0.01425
F1 0.00028 -0.00309 -0.00568
F2 0.00173 0.00008 -0.00529
F3 0.00055 0.00252 0.00123
F4 -0.00409 0.01073 -0.00924
F5 -0.00619 0.00291 0.00030
F6 -0.00310 0.00395 -0.00883
F7 -0.01147 -0.00206 0.00224
F8 -0.00422 -0.00728 0.00421
F9 0.00498 0.01113 -0.00819
F10 -0.00062 0.00121 -0.00142
F11 -0.00053 -0.00031 0.00020
F12 0.00369 -0.00109 0.00267
F13 0.00118 0.00136 -0.00292
F14 0.00036 0.00085 -0.00317
F15 0.00874 -0.00699 0.00461
F16 0.00521 -0.03419 0.09349
F17 0.00187 0.00524 -0.00031
F18 -0.00021 0.00102 -0.00331
F19 0.00152 -0.00288 -0.00417
F20 -0.00078 0.00071 -0.00144
V1 0.00019 -0.00383 0.00914
V2 -0.00207 0.00205 0.01126
V3 0.00919 -0.00733 -0.02143
Sb1 -0.00651 0.02526 -0.05709
Ce1 0.00026 0.00013 0.00312

F17 moved by 0.01500 0.00000 0.00004
F1 0.00049 -0.00159 -0.00514
F2 0.00294 -0.00610 -0.00485
F3 0.00117 -0.00231 0.00224
F4 0.00331 0.00210 0.00154
F5 0.03483 -0.01140 0.00677
F6 0.00630 0.01000 0.02806
F7 0.00824 0.01309 0.00313
F8 0.00367 0.00561 0.00520
F9 -0.00427 0.00361 0.00329
F10 -0.00197 0.00195 -0.00047
F11 -0.00431 0.00534 -0.00016
F12 0.00491 -0.00251 -0.00339
F13 -0.00584 -0.00427 -0.00604
F14 0.00201 0.00158 -0.00280
F15 0.00164 -0.00167 -0.02922
F16 -0.00494 0.00331 -0.00255
F17 -0.13948 -0.08920 0.06007
F18 -0.00036 -0.00082 -0.00066
F19 0.00807 0.00892 -0.00052
F20 0.00775 -0.00673 -0.00445
V1 0.00157 0.00963 -0.00916
V2 -0.00202 -0.00327 0.00984
V3 0.06618 0.05325 -0.02326
Sb1 -0.00464 -0.00749 -0.00043
Ce1 0.01476 0.01903 -0.02706

F17 moved by -0.01500 0.00000 -0.00004
F1 -0.00016 0.00070 0.00096
F2 -0.00341 0.00805 0.00397
F3 -0.00052 -0.00066 0.00262
F4 0.00365 0.00129 0.00409
F5 -0.03683 0.01340 -0.00875
F6 -0.00601 -0.01061 -0.02870
F7 -0.00995 -0.01646 -0.00311
F8 -0.00842 -0.00764 -0.00962
F9 -0.00349 -0.00043 0.00394
F10 0.00139 0.00009 0.00018
F11 0.00420 -0.00562 0.00204
F12 0.00011 0.00151 -0.00174
F13 0.00821 0.00615 0.00313
F14 -0.00238 -0.00025 -0.00105
F15 -0.00133 0.00300 0.03322
F16 0.00615 -0.00432 -0.00053
F17 0.13871 0.08853 -0.06040
F18 0.00010 0.00051 0.00047
F19 -0.00820 -0.00958 0.00242
F20 -0.00938 0.00750 0.00472
V1 -0.00091 -0.01056 0.00749
V2 0.00276 -0.00035 -0.00762
V3 -0.06226 -0.04798 0.02148
Sb1 0.00524 0.00524 0.00169
Ce1 -0.01729 -0.02142 0.02909

F17 moved by 0.00557 0.01393 0.00002
F1 0.00035 -0.00091 -0.00473
F2 -0.00103 0.00118 0.00165
F3 0.00096 -0.00259 0.00299
F4 0.00306 0.00331 0.00173
F5 0.02120 -0.01710 0.00879
F6 0.01317 0.01234 0.03913
F7 0.00864 0.01285 0.00373
F8 0.00562 0.00838 0.00709
F9 -0.00400 0.00448 0.00270
F10 -0.00178 0.00183 -0.00016
F11 -0.00563 0.00923 -0.00248
F12 -0.00121 0.00489 0.00142
F13 -0.00664 -0.00661 -0.00845
F14 0.00179 0.00160 -0.00235
F15 0.00138 -0.00826 -0.03422
F16 -0.00545 0.02155 -0.01074
F17 -0.13625 -0.13738 0.05568
F18 -0.00033 -0.00132 -0.00007
F19 0.00865 0.01094 -0.00121
F20 0.00982 -0.00927 -0.00632
V1 0.00172 0.01519 -0.01266
V2 -0.00063 -0.01081 0.00848
V3 0.07726 0.08550 -0.02765
Sb1 -0.00138 -0.01727 -0.00099
Ce1 0.01070 0.01833 -0.02141

F17 moved by -0.00557 -0.01393 -0.00002
F1 -0.00002 0.00000 0.00050
F2 0.00061 0.00050 -0.00272
F3 -0.00031 -0.00036 0.00185
F4 0.00388 0.00008 0.00387
F5 -0.02378 0.01892 -0.01068
F6 -0.01246 -0.01280 -0.03921
F7 -0.01048 -0.01602 -0.00381
F8 -0.01046 -0.01044 -0.01150
F9 -0.00374 -0.00128 0.00449
F10 0.00117 0.00022 -0.00014
F11 0.00553 -0.00958 0.00443
F12 0.00627 -0.00588 -0.00656
F13 0.00896 0.00847 0.00549
F14 -0.00211 -0.00026 -0.00151
F15 -0.00108 0.00935 0.03787
F16 0.00655 -0.02194 0.00738
F17 0.13220 0.13498 -0.05515
F18 0.00004 0.00103 -0.00011
F19 -0.00874 -0.01158 0.00314
F20 -0.01148 0.01007 0.00662
V1 -0.00099 -0.01607 0.01097
V2 0.00132 0.00734 -0.00613
V3 -0.06929 -0.07911 0.02506
Sb1 0.00200 0.01488 0.00234
Ce1 -0.01359 -0.02044 0.02350

F17 moved by 0.00252 0.00394 0.01425
F1 0.00008 0.00059 -0.00027
F2 -0.00306 0.00579 0.00212
F3 0.00017 -0.00143 0.00384
F4 0.00380 0.00164 0.00406
F5 -0.00249 0.00385 -0.00684
F6 0.01566 0.01747 0.01472
F7 -0.00390 -0.00555 0.00040
F8 -0.00079 0.00047 -0.00351
F9 -0.00417 0.00113 0.00475
F10 -0.00071 0.00160 0.00090
F11 0.00039 -0.00118 0.00070
F12 0.00024 0.00210 -0.00158
F13 0.00219 0.00216 0.00658
F14 0.00079 0.00155 -0.00020
F15 -0.01414 -0.00967 0.01718
F16 0.00079 -0.00381 -0.00198
F17 0.01176 -0.00883 -0.06700
F18 0.00034 -0.00044 0.00475
F19 -0.00246 -0.00313 0.00106
F20 -0.00115 0.00091 0.00141
V1 -0.00313 -0.00286 -0.01555
V2 0.00082 -0.00447 -0.00260
V3 0.01498 0.01532 0.01664
Sb1 0.00087 -0.00071 -0.00409
Ce1 -0.01688 -0.01243 0.02448

F17 moved by -0.00252 -0.00394 -0.01425
F1 0.00024 -0.00148 -0.00391
F2 0.00250 -0.00385 -0.00302
F3 0.00048 -0.00151 0.00101
F4 0.00316 0.00173 0.00155
F5 -0.00013 -0.00173 0.00494
F6 -0.01473 -0.01753 -0.01524
F7 0.00195 0.00200 -0.00032
F8 -0.00401 -0.00251 -0.00078
F9 -0.00358 0.00202 0.00247
F10 0.00012 0.00046 -0.00121
F11 -0.00068 0.00090 0.00123
F12 0.00487 -0.00315 -0.00359
F13 0.00010 -0.00032 -0.00908
F14 -0.00112 -0.00018 -0.00361
F15 0.01506 0.01158 -0.01251
F16 0.00055 0.00282 -0.00110
F17 -0.00964 0.01170 0.06609
F18 -0.00058 0.00013 -0.00494
F19 0.00229 0.00247 0.00092
F20 -0.00043 -0.00020 -0.00113
V1 0.00362 0.00179 0.01378
V2 -0.00006 0.00083 0.00480
V3 -0.01615 -0.01614 -0.01680
Sb1 -0.00034 -0.00148 0.00544
Ce1 0.01648 0.01171 -0.02502

F18 moved by 0.01500 0.00000 0.00004
F1 0.00072 -0.00058 -0.00214
F2 0.00100 0.00086 -0.00033
F3 0.01095 -0.00126 0.00265
F4 0.00568 -0.00065 0.00380
F5 -0.00083 0.00079 -0.00094
F6 0.00094 -0.00062 0.00138
F7 -0.00089 -0.00163 0.00010
F8 -0.00184 -0.00085 -0.00255
F9 -0.00075 0.00551 0.00199
F10 0.00581 -0.01048 0.00701
F11 0.00045 -0.00003 0.00123
F12 0.00324 -0.00075 -0.00184
F13 0.00593 0.00861 0.00835
F14 0.00515 0.01219 -0.01018
F15 0.00079 0.00220 0.00397
F16 0.00089 -0.00052 -0.00148
F17 0.00069 0.00121 0.00023
F18 -0.03603 -0.00165 -0.01575
F19 0.00045 -0.00060 0.00099
F20 0.00218 -0.00649 -0.00923
V1 0.01218 -0.00285 0.01458
V2 -0.00717 -0.00132 0.00074
V3 0.00048 -0.00038 -0.00183
Sb1 -0.00516 -0.00058 0.00016
Ce1 -0.00486 -0.00003 -0.00094

F18 moved by -0.01500 0.00000 -0.00004
F1 -0.00040 -0.00034 -0.00205
F2 -0.00148 0.00095 -0.00057
F3 -0.01025 -0.00169 0.00229
F4 0.00132 0.00392 0.00183
F5 -0.00153 0.00119 -0.00086
F6 -0.00054 -0.00011 -0.00199
F7 -0.00104 -0.00188 0.00004
F8 -0.00287 -0.00114 -0.00168
F9 -0.00704 -0.00250 0.00526
F10 -0.00635 0.01261 -0.00745
F11 -0.00067 -0.00030 0.00077
F12 0.00185 -0.00027 -0.00329
F13 -0.00343 -0.00675 -0.01119
F14 -0.00554 -0.01079 0.00613
F15 -0.00032 -0.00064 0.00096
F16 0.00042 -0.00040 -0.00164
F17 0.00124 0.00152 -0.00099
F18 0.03531 0.00201 0.01216
F19 -0.00062 -0.00007 0.00102
F20 -0.00390 0.00729 0.00945
V1 -0.01115 0.00108 -0.01264
V2 0.00793 -0.00218 0.00138
V3 -0.00069 0.00054 0.00149
Sb1 0.00565 -0.00155 0.00107
Ce1 0.00412 -0.00044 0.00044

F18 moved by 0.00557 0.01393 0.00002
F1 0.00036 0.00137 -0.00096
F2 0.00023 -0.00016 -0.00145
F3 0.00397 -0.00279 0.00245
F4 0.00172 0.00391 0.00190
F5 -0.00070 0.00030 -0.00080
F6 0.00055 0.00157 -0.00562
F7 -0.00041 -0.00107 -0.00048
F8 -0.00217 -0.00119 -0.00354
F9 0.00217 0.00819 0.00062
F10 -0.01010 0.00313 -0.00600
F11 -0.00088 0.00179 0.00003
F12 0.00241 -0.00057 -0.00339
F13 0.00815 0.00302 0.00880
F14 0.01442 0.01270 -0.01530
F15 0.00151 0.00299 0.00462
F16 0.00027 0.00082 -0.00292
F17 0.00025 0.00039 -0.00006
F18 -0.01515 -0.04462 0.06921
F19 0.00116 0.00145 -0.00012
F20 -0.00460 -0.00320 0.00371
V1 0.00255 0.02210 -0.05980
V2 -0.00263 -0.00751 0.00401
V3 0.00022 0.00001 0.00129
Sb1 -0.00126 -0.00110 0.00576
Ce1 -0.00204 -0.00146 -0.00197

F18 moved by -0.00557 -0.01393 -0.00002
F1 -0.00004 -0.00228 -0.00322
F2 -0.00068 0.00190 0.00055
F3 -0.00333 -0.00014 0.00240
F4 0.00530 -0.00059 0.00373
F5 -0.00146 0.00155 -0.00090
F6 -0.00010 -0.00231 0.00503
F7 -0.00150 -0.00243 0.00064
F8 -0.00251 -0.00083 -0.00075
F9 -0.01023 -0.00540 0.00673
F10 0.00956 -0.00113 0.00573
F11 0.00076 -0.00221 0.00204
F12 0.00268 -0.00044 -0.00177
F13 -0.00560 -0.00106 -0.01150
F14 -0.01450 -0.01106 0.01090
F15 -0.00097 -0.00133 0.00043
F16 0.00106 -0.00176 -0.00018
F17 0.00166 0.00230 -0.00070
F18 0.01517 0.04579 -0.07188
F19 -0.00130 -0.00213 0.00213
F20 0.00318 0.00392 -0.00324
V1 -0.00246 -0.02469 0.06071
V2 0.00328 0.00401 -0.00188
V3 -0.00050 0.00019 -0.00172
Sb1 0.00182 -0.00116 -0.00448
Ce1 0.00070 0.00138 0.00118

F18 moved by 0.00252 0.00394 0.01425
F1 0.00021 -0.00306 -0.00458
F2 -0.00003 -0.00075 0.00021
F3 0.00226 -0.00289 0.00233
F4 0.00525 -0.00179 0.00260
F5 0.00022 0.00055 0.00324
F6 0.00009 -0.00619 0.03776
F7 -0.00175 -0.00272 0.00288
F8 -0.00252 -0.00051 0.00473
F9 -0.00570 -0.00157 0.00353
F10 0.00921 -0.01135 -0.00091
F11 0.00014 -0.00067 0.00227
F12 0.00458 -0.00189 0.00150
F13 0.01879 0.01404 0.01040
F14 -0.00886 -0.00879 -0.00381
F15 0.00348 0.00643 0.01153
F16 0.00216 -0.00368 0.00196
F17 0.00015 0.00127 0.00462
F18 -0.01869 0.06076 -0.40504
F19 -0.00027 -0.00092 0.00237
F20 -0.01665 0.01065 0.00971
V1 0.01431 -0.05392 0.36543
V2 -0.00029 0.00558 0.00126
V3 -0.00253 -0.00410 -0.02727
Sb1 -0.00230 0.01096 -0.01036
Ce1 -0.00127 -0.00536 -0.01636

F18 moved by -0.00252 -0.00394 -0.01425
F1 0.00011 0.00222 0.00047
F2 -0.00044 0.00264 -0.00106
F3 -0.00153 -0.00003 0.00239
F4 0.00167 0.00520 0.00293
F5 -0.00258 0.00142 -0.00508
F6 0.00027 0.00562 -0.04003
F7 -0.00009 -0.00068 -0.00278
F8 -0.00225 -0.00152 -0.00906
F9 -0.00196 0.00483 0.00357
F10 -0.00992 0.01341 0.00090
F11 -0.00034 0.00031 -0.00024
F12 0.00058 0.00084 -0.00668
F13 -0.01681 -0.01246 -0.01343
F14 0.00847 0.01000 0.00037
F15 -0.00298 -0.00482 -0.00666
F16 -0.00089 0.00286 -0.00518
F17 0.00171 0.00138 -0.00540
F18 0.01847 -0.06910 0.43482
F19 0.00005 0.00023 -0.00035
F20 0.01541 -0.01025 -0.00949
V1 -0.01366 0.06117 -0.39631
V2 0.00109 -0.00921 0.00070
V3 0.00229 0.00426 0.02741
Sb1 0.00274 -0.01326 0.01219
Ce1 0.00056 0.00500 0.01598

F19 moved by 0.01500 0.00000 0.00004
F1 0.00501 -0.00550 -0.01845
F2 0.00171 0.01993 0.00601
F3 -0.00013 -0.00105 0.00125
F4 0.00275 0.00132 0.00215
F5 -0.00485 0.00448 -0.00342
F6 0.00153 -0.00221 0.00339
F7 0.00012 -0.00100 0.00021
F8 -0.00296 -0.00166 -0.01142
F9 -0.00324 0.00078 0.00216
F10 -0.00861 0.00163 0.00168
F11 0.03323 -0.00958 0.00562
F12 0.00187 -0.00118 -0.00055
F13 0.00765 0.00524 0.00414
F14 0.01906 0.01651 -0.01017
F15 0.00023 0.00036 -0.00047
F16 -0.00045 -0.00073 -0.00295
F17 0.00923 0.00757 -0.00610
F18 0.00041 0.00091 -0.00065
F19 -0.13933 -0.07297 0.06825
F20 -0.00582 0.00552 0.00392
V1 -0.00526 -0.01278 -0.00801
V2 0.08262 0.03968 -0.04495
V3 -0.00165 -0.00350 0.00335
Sb1 0.00545 0.00098 0.00832
Ce1 0.00141 0.00733 -0.00334

F19 moved by -0.01500 0.00000 -0.00004
F1 -0.00457 0.00481 0.01456
F2 -0.00213 -0.01815 -0.00701
F3 0.00077 -0.00190 0.00361
F4 0.00421 0.00207 0.00347
F5 0.00222 -0.00240 0.00147
F6 -0.00112 0.00148 -0.00430
F7 -0.00202 -0.00245 -0.00009
F8 -0.00182 -0.00030 0.00700
F9 -0.00452 0.00239 0.00507
F10 0.00809 0.00062 -0.00211
F11 -0.03388 0.00927 -0.00365
F12 0.00323 0.00017 -0.00456
F13 -0.00531 -0.00338 -0.00692
F14 -0.01962 -0.01539 0.00648
F15 0.00021 0.00117 0.00533
F16 0.00171 -0.00009 -0.00013
F17 -0.00713 -0.00470 0.00522
F18 -0.00073 -0.00122 0.00046
F19 0.14455 0.07607 -0.07081
F20 0.00420 -0.00487 -0.00368
V1 0.00592 0.01179 0.00629
V2 -0.08779 -0.04826 0.05168
V3 0.00150 0.00351 -0.00353
Sb1 -0.00483 -0.00324 -0.00711
Ce1 -0.00115 -0.00694 0.00324

F19 moved by 0.00557 0.01393 0.00002
F1 0.00093 -0.01106 -0.01243
F2 0.00699 0.02685 0.00560
F3 0.00015 -0.00066 0.00072
F4 0.00290 0.00091 0.00214
F5 -0.00652 0.00760 -0.00523
F6 -0.00092 0.00357 0.00296
F7 0.00016 -0.00028 0.00055
F8 -0.00312 -0.00347 -0.01176
F9 -0.00332 0.00061 0.00234
F10 -0.00873 0.01350 -0.00941
F11 0.02092 -0.01645 0.00860
F12 0.00177 -0.00212 -0.00444
F13 0.00982 0.00834 0.00639
F14 0.02173 0.01584 -0.00849
F15 0.00008 0.00060 -0.00104
F16 -0.00067 0.00024 0.00043
F17 0.01281 0.01162 -0.00906
F18 -0.00017 0.00211 -0.00133
F19 -0.11995 -0.12231 0.07052
F20 -0.00911 0.01483 0.00813
V1 0.00161 -0.02641 -0.00592
V2 0.05908 0.06216 -0.04554
V3 -0.00011 -0.01060 0.00205
Sb1 0.00351 0.00420 0.00813
Ce1 0.01015 0.02044 -0.00395

F19 moved by -0.00557 -0.01393 -0.00002
F1 -0.00045 0.01037 0.00819
F2 -0.00767 -0.02548 -0.00658
F3 0.00049 -0.00231 0.00416
F4 0.00406 0.00246 0.00349
F5 0.00398 -0.00562 0.00331
F6 0.00133 -0.00420 -0.00390
F7 -0.00204 -0.00312 -0.00042
F8 -0.00157 0.00141 0.00725
F9 -0.00444 0.00255 0.00488
F10 0.00823 -0.01140 0.00928
F11 -0.02073 0.01607 -0.00664
F12 0.00333 0.00108 -0.00060
F13 -0.00715 -0.00638 -0.00889
F14 -0.02221 -0.01453 0.00468
F15 0.00037 0.00093 0.00585
F16 0.00193 -0.00104 -0.00354
F17 -0.01046 -0.00849 0.00797
F18 -0.00014 -0.00241 0.00117
F19 0.12424 0.12276 -0.07319
F20 0.00761 -0.01398 -0.00773
V1 -0.00097 0.02511 0.00415
V2 -0.06534 -0.06970 0.05284
V3 -0.00011 0.01040 -0.00218
Sb1 -0.00286 -0.00639 -0.00696
Ce1 -0.00942 -0.01803 0.00339

F19 moved by 0.00252 0.00394 0.01425
F1 -0.01243 -0.00382 0.00970
F2 0.00299 0.00360 -0.00461
F3 0.00015 -0.00212 0.00422
F4 0.00415 0.00260 0.00497
F5 -0.00226 0.00108 -0.00180
F6 -0.00046 0.00128 -0.00409
F7 -0.00049 -0.00063 0.00013
F8 -0.00495 -0.00313 0.00243
F9 -0.00441 0.00199 0.00526
F10 -0.00004 -0.00843 0.00420
F11 0.00367 0.00079 -0.00467
F12 0.00426 -0.00134 0.00515
F13 0.00017 0.00055 -0.00259
F14 -0.00409 -0.00046 -0.00251
F15 0.00013 0.00126 0.00382
F16 -0.00066 0.00296 0.00329
F17 0.00337 0.00297 -0.00237
F18 -0.00013 -0.00059 0.00116
F19 0.02285 0.00756 -0.06449
F20 -0.00150 0.00457 0.00049
V1 0.00061 0.00130 0.00175
V2 -0.02122 -0.01676 0.04654
V3 0.00101 -0.00450 -0.00056
Sb1 0.00114 -0.00219 -0.01313
Ce1 0.00814 0.01155 0.00770

F19 moved by -0.00252 -0.00394 -0.01425
F1 0.01234 0.00284 -0.01349
F2 -0.00350 -0.00179 0.00374
F3 0.00050 -0.00080 0.00060
F4 0.00280 0.00077 0.00062
F5 -0.00018 0.00093 -0.00006
F6 0.00086 -0.00199 0.00322
F7 -0.00145 -0.00289 -0.00001
F8 0.00032 0.00123 -0.00683
F9 -0.00332 0.00119 0.00194
F10 -0.00057 0.01031 -0.00443
F11 -0.00385 -0.00108 0.00665
F12 0.00073 0.00039 -0.01055
F13 0.00216 0.00131 -0.00019
F14 0.00388 0.00193 -0.00138
F15 0.00031 0.00024 0.00100
F16 0.00200 -0.00399 -0.00661
F17 -0.00143 -0.00021 0.00161
F18 -0.00013 0.00032 -0.00137
F19 -0.02271 -0.00788 0.06749
F20 -0.00010 -0.00375 -0.00019
V1 -0.00008 -0.00243 -0.00351
V2 0.02229 0.01322 -0.04523
V3 -0.00121 0.00475 0.00039
Sb1 -0.00066 -0.00010 0.01464
Ce1 -0.00901 -0.01242 -0.00807

F20 moved by 0.01500 0.00000 0.00004
F1 0.00109 0.00020 -0.00017
F2 0.00371 0.01086 0.00049
F3 0.00107 -0.00018 0.00279
F4 0.00307 0.00154 0.00447
F5 -0.00614 0.00431 -0.00436
F6 0.00554 -0.01183 0.02038
F7 -0.00192 -0.00218 0.00059
F8 -0.00483 -0.00455 -0.00915
F9 -0.00272 0.00159 0.00265
F10 0.01950 -0.01827 0.00412
F11 0.00734 -0.00743 0.00547
F12 0.00194 -0.00050 -0.00327
F13 0.03698 0.00923 0.00640
F14 -0.01143 -0.00139 0.00026
F15 0.00001 0.00037 0.00016
F16 0.00082 -0.00086 -0.00148
F17 0.00951 0.00944 -0.00453
F18 0.00286 -0.00542 -0.01580
F19 -0.00514 -0.00716 0.00312
F20 -0.14023 0.08579 0.05466
V1 0.07365 -0.04716 -0.03165
V2 -0.00443 0.00222 -0.01607
V3 0.00059 -0.00527 -0.00403
Sb1 0.00107 -0.00045 0.00331
Ce1 0.00807 -0.01283 -0.01839

F20 moved by -0.01500 0.00000 -0.00004
F1 -0.00076 -0.00102 -0.00396
F2 -0.00416 -0.00889 -0.00138
F3 -0.00044 -0.00276 0.00205
F4 0.00385 0.00184 0.00108
F5 0.00384 -0.00254 0.00272
F6 -0.00496 0.01120 -0.02162
F7 0.00004 -0.00127 -0.00045
F8 0.00019 0.00253 0.00461
F9 -0.00504 0.00156 0.00457
F10 -0.02021 0.02052 -0.00437
F11 -0.00713 0.00690 -0.00334
F12 0.00315 -0.00051 -0.00192
F13 -0.03491 -0.00728 -0.00882
F14 0.01128 0.00254 -0.00415
F15 0.00046 0.00117 0.00472
F16 0.00048 -0.00002 -0.00167
F17 -0.00736 -0.00645 0.00362
F18 -0.00320 0.00527 0.01601
F19 0.00518 0.00672 -0.00121
F20 0.14312 -0.09031 -0.05550
V1 -0.07809 0.05159 0.03231
V2 0.00509 -0.00594 0.01813
V3 -0.00099 0.00545 0.00377
Sb1 -0.00040 -0.00175 -0.00183
Ce1 -0.00907 0.01156 0.01659

F20 moved by 0.00557 0.01393 0.00002
F1 0.00181 0.00622 -0.00073
F2 0.00404 0.00933 -0.00293
F3 0.00053 -0.00273 0.00419
F4 0.00276 0.00148 0.00057
F5 0.00016 -0.00142 0.00078
F6 -0.00711 0.00596 -0.01163
F7 -0.00050 -0.00143 -0.00032
F8 -0.00177 -0.00013 -0.00030
F9 -0.00422 0.00124 0.00366
F10 -0.01118 0.00645 -0.00196
F11 -0.00182 0.00336 -0.00040
F12 0.00255 -0.00062 -0.00204
F13 0.00646 -0.01089 -0.00469
F14 0.00098 0.01634 -0.00083
F15 0.00033 0.00107 0.00375
F16 0.00037 0.00011 -0.00203
F17 -0.00247 -0.00270 0.00174
F18 -0.00548 -0.00315 0.00569
F19 0.00292 0.00948 0.00147
F20 0.02930 -0.08680 -0.01437
V1 -0.01856 0.06457 0.01890
V2 -0.00510 -0.02265 0.00414
V3 -0.00012 0.00313 0.00175
Sb1 0.00122 0.00107 -0.00047
Ce1 0.00489 0.00280 -0.00399

F20 moved by -0.00557 -0.01393 -0.00002
F1 -0.00153 -0.00723 -0.00342
F2 -0.00437 -0.00741 0.00190
F3 0.00012 -0.00020 0.00066
F4 0.00420 0.00190 0.00506
F5 -0.00239 0.00333 -0.00251
F6 0.00743 -0.00667 0.01047
F7 -0.00137 -0.00202 0.00047
F8 -0.00291 -0.00185 -0.00400
F9 -0.00353 0.00193 0.00355
F10 0.01068 -0.00450 0.00169
F11 0.00159 -0.00369 0.00241
F12 0.00254 -0.00038 -0.00315
F13 -0.00406 0.01279 0.00209
F14 -0.00143 -0.01448 -0.00284
F15 0.00014 0.00049 0.00121
F16 0.00094 -0.00102 -0.00111
F17 0.00437 0.00537 -0.00250
F18 0.00511 0.00280 -0.00578
F19 -0.00305 -0.01032 0.00043
F20 -0.02916 0.08684 0.01399
V1 0.01804 -0.06543 -0.02023
V2 0.00581 0.01917 -0.00196
V3 -0.00018 -0.00292 -0.00207
Sb1 -0.00070 -0.00336 0.00188
Ce1 -0.00630 -0.00303 0.00372

F20 moved by 0.00252 0.00394 0.01425
F1 0.00004 -0.00010 -0.00441
F2 -0.00137 -0.00330 -0.00359
F3 0.00149 -0.00220 0.00676
F4 0.00456 0.00027 0.00671
F5 0.00216 -0.00336 0.00780
F6 0.00659 -0.00910 -0.00531
F7 -0.00111 -0.00267 0.00038
F8 -0.00030 0.00115 0.00339
F9 -0.00389 0.00100 0.00497
F10 -0.01475 0.01170 -0.00354
F11 -0.00530 0.00610 -0.00285
F12 0.00234 0.00004 -0.00023
F13 -0.00223 -0.00776 -0.01051
F14 0.00280 0.01301 -0.00458
F15 0.00083 0.00148 0.00632
F16 0.00177 -0.00201 0.00015
F17 -0.00386 -0.00415 0.00335
F18 -0.01052 0.00587 0.00988
F19 0.00401 0.00858 -0.00082
F20 0.05073 -0.05399 -0.07297
V1 -0.01102 0.02923 0.03807
V2 -0.00063 -0.01103 0.01779
V3 -0.00317 0.00756 -0.00736
Sb1 -0.00315 0.00055 -0.01232
Ce1 -0.01602 0.01321 0.02290

F20 moved by -0.00252 -0.00394 -0.01425
F1 0.00030 -0.00078 0.00025
F2 0.00086 0.00510 0.00271
F3 -0.00081 -0.00072 -0.00188
F4 0.00240 0.00306 -0.00107
F5 -0.00469 0.00551 -0.00995
F6 -0.00618 0.00846 0.00457
F7 -0.00079 -0.00079 -0.00025
F8 -0.00444 -0.00313 -0.00768
F9 -0.00385 0.00216 0.00222
F10 0.01423 -0.00973 0.00328
F11 0.00512 -0.00647 0.00484
F12 0.00275 -0.00106 -0.00496
F13 0.00463 0.00966 0.00780
F14 -0.00324 -0.01152 0.00071
F15 -0.00038 0.00005 -0.00146
F16 -0.00048 0.00113 -0.00330
F17 0.00583 0.00696 -0.00415
F18 0.00995 -0.00603 -0.00979
F19 -0.00421 -0.00941 0.00285
F20 -0.05268 0.05453 0.07412
V1 0.01099 -0.02977 -0.04031
V2 0.00136 0.00753 -0.01573
V3 0.00304 -0.00755 0.00710
Sb1 0.00366 -0.00277 0.01378
Ce1 0.01664 -0.01433 -0.02373

V1 moved by 0.01500 0.00000 0.00004
F1 -0.00928 -0.00053 -0.00249
F2 -0.01599 0.00085 -0.00057
F3 -0.00599 -0.00196 0.00293
F4 0.00126 0.00258 -0.00008
F5 -0.00182 0.00124 0.00167
F6 0.01642 -0.00135 -0.00122
F7 -0.00099 -0.00225 -0.00033
F8 -0.00239 -0.00084 -0.00184
F9 -0.00565 0.00091 0.00699
F10 0.05673 -0.03526 -0.01867
F11 -0.00524 -0.00368 0.00038
F12 0.00204 -0.00055 -0.00258
F13 0.07956 0.05195 0.00374
F14 0.05957 0.04207 0.01690
F15 0.00021 -0.00072 -0.00182
F16 0.00046 -0.00075 -0.00140
F17 0.00222 0.00234 -0.00448
F18 0.01129 -0.00185 0.01222
F19 -0.00564 0.00331 0.00132
F20 0.07760 -0.05264 -0.01233
V1 -0.41668 -0.00245 -0.00731
V2 0.09956 -0.00128 0.00163
V3 -0.00545 0.00182 0.00486
Sb1 0.01022 -0.00098 -0.00048
Ce1 0.05798 0.00011 0.00293

V1 moved by -0.01500 0.00000 -0.00004
F1 0.00961 -0.00028 -0.00165
F2 0.01551 0.00063 -0.00026
F3 0.00665 -0.00085 0.00166
F4 0.00573 0.00080 0.00566
F5 -0.00049 0.00070 -0.00348
F6 -0.01601 0.00007 0.00216
F7 -0.00090 -0.00122 0.00045
F8 -0.00234 -0.00115 -0.00250
F9 -0.00217 0.00225 0.00022
F10 -0.06293 0.04307 0.01912
F11 0.00502 0.00333 0.00163
F12 0.00308 -0.00046 -0.00263
F13 -0.08277 -0.05670 -0.00869
F14 -0.05434 -0.03500 -0.02014
F15 0.00026 0.00224 0.00665
F16 0.00083 -0.00013 -0.00175
F17 -0.00031 0.00038 0.00369
F18 -0.01204 0.00249 -0.01654
F19 0.00554 -0.00395 0.00065
F20 -0.07384 0.04725 0.01002
V1 0.41816 0.00212 0.01133
V2 -0.09884 -0.00158 0.00076
V3 0.00521 -0.00166 -0.00486
Sb1 -0.00967 -0.00144 0.00206
Ce1 -0.05895 -0.00081 -0.00358

V1 moved by 0.00557 0.01393 0.00002
F1 -0.00335 -0.01875 -0.00813
F2 -0.00615 0.01683 0.01051
F3 -0.00208 0.00376 0.00373
F4 0.00397 -0.00103 0.00549
F5 -0.00810 0.00941 -0.00662
F6 0.00485 0.02639 -0.01700
F7 -0.00248 -0.00312 0.00205
F8 -0.00401 -0.00356 -0.00432
F9 -0.00672 -0.00103 0.00923
F10 -0.01731 0.05881 0.01191
F11 0.00953 -0.02315 0.01020
F12 0.00252 -0.00105 -0.00102
F13 0.07614 0.10291 0.00963
F14 0.06306 0.09087 0.02507
F15 0.00035 -0.00008 -0.00455
F16 0.00144 -0.00421 0.00258
F17 0.01086 0.01360 -0.00913
F18 0.00279 0.02381 -0.05858
F19 -0.01359 -0.02019 0.01078
F20 -0.01764 0.06468 0.00971
V1 -0.15661 -0.41539 0.01496
V2 0.03868 0.05846 -0.04387
V3 -0.00287 -0.01267 -0.00583
Sb1 0.00591 0.00307 -0.01557
Ce1 0.02081 0.03172 0.04872

V1 moved by -0.00557 -0.01393 -0.00002
F1 0.00360 0.01816 0.00408
F2 0.00560 -0.01507 -0.01136
F3 0.00275 -0.00669 0.00107
F4 0.00301 0.00435 0.00010
F5 0.00581 -0.00748 0.00481
F6 -0.00467 -0.02782 0.01686
F7 0.00060 -0.00030 -0.00190
F8 -0.00070 0.00153 0.00001
F9 -0.00103 0.00412 -0.00210
F10 0.01495 -0.05602 -0.01211
F11 -0.00983 0.02279 -0.00811
F12 0.00257 0.00002 -0.00414
F13 -0.08463 -0.11065 -0.01634
F14 -0.05379 -0.08091 -0.02764
F15 0.00010 0.00162 0.00936
F16 -0.00013 0.00332 -0.00572
F17 -0.00895 -0.01093 0.00838
F18 -0.00266 -0.02274 0.05532
F19 0.01346 0.01957 -0.00879
F20 0.01788 -0.06492 -0.01000
V1 0.15823 0.41469 -0.01119
V2 -0.03711 -0.06214 0.04604
V3 0.00262 0.01276 0.00578
Sb1 -0.00547 -0.00517 0.01696
Ce1 -0.02222 -0.03202 -0.04939

V1 moved by 0.00252 0.00394 0.01425
F1 -0.00119 -0.00272 0.00455
F2 -0.00320 0.02075 0.01401
F3 -0.00042 0.00589 -0.00445
F4 0.00033 0.00640 -0.00031
F5 0.00033 -0.00139 -0.01151
F6 0.00471 -0.01874 0.05240
F7 0.00472 0.00426 -0.00898
F8 -0.00474 -0.00335 -0.01625
F9 -0.00064 0.00752 0.00021
F10 0.00729 0.01232 0.02974
F11 0.00885 -0.00976 0.00830
F12 0.00183 0.00065 -0.01084
F13 0.05442 0.06257 0.03515
F14 0.01173 0.02546 0.03257
F15 -0.00532 -0.00940 -0.02477
F16 -0.00498 0.00975 -0.01252
F17 -0.00396 -0.00397 -0.01393
F18 0.01314 -0.06493 0.39656
F19 -0.01096 -0.00810 0.00820
F20 -0.03105 0.04742 0.03834
V1 -0.07744 -0.09649 -0.62504
V2 0.01650 0.00661 -0.05963
V3 0.00358 0.00782 0.10278
Sb1 0.00556 -0.02745 0.03929
Ce1 0.01092 0.02896 0.02611

V1 moved by -0.00252 -0.00394 -0.01425
F1 0.00150 0.00196 -0.00865
F2 0.00276 -0.01911 -0.01514
F3 0.00104 -0.00877 0.00932
F4 0.00661 -0.00297 0.00595
F5 -0.00282 0.00344 0.00964
F6 -0.00420 0.02134 -0.06316
F7 -0.00657 -0.00768 0.00908
F8 0.00006 0.00139 0.01188
F9 -0.00706 -0.00430 0.00703
F10 -0.00724 -0.01076 -0.03017
F11 -0.00921 0.00958 -0.00647
F12 0.00320 -0.00162 0.00564
F13 -0.05507 -0.06358 -0.03730
F14 -0.01109 -0.02315 -0.03690
F15 0.00568 0.01075 0.02937
F16 0.00628 -0.01064 0.00937
F17 0.00599 0.00675 0.01316
F18 -0.01346 0.05648 -0.36715
F19 0.01098 0.00756 -0.00638
F20 0.03031 -0.04710 -0.03716
V1 0.07860 0.10316 0.60238
V2 -0.01575 -0.01053 0.06235
V3 -0.00373 -0.00739 -0.10299
Sb1 -0.00502 0.02499 -0.03789
Ce1 -0.01180 -0.02972 -0.02586

V2 moved by 0.01500 0.00000 0.00004
F1 0.00833 -0.00203 -0.00376
F2 0.01153 0.00117 -0.00102
F3 0.00140 -0.00132 0.00229
F4 0.00265 0.00062 0.00189
F5 -0.00155 -0.00009 -0.00119
F6 -0.01003 0.00011 0.00024
F7 -0.00412 -0.00568 -0.00186
F8 -0.00499 -0.00177 -0.00039
F9 -0.00535 0.00238 0.00490
F10 0.01777 0.01011 0.01997
F11 0.08046 -0.03304 0.04655
F12 0.00523 -0.00142 -0.00190
F13 -0.00418 0.00468 -0.00246
F14 0.02116 -0.00705 -0.02282
F15 -0.00008 0.00106 0.00403
F16 -0.00117 0.00126 0.00086
F17 -0.00132 0.00136 0.00048
F18 -0.00769 -0.00032 0.00058
F19 0.08829 0.03512 -0.04846
F20 -0.00568 -0.00352 0.00108
V1 0.09947 0.00018 -0.00178
V2 -0.35259 -0.00499 0.00896
V3 0.00736 0.00207 -0.00174
Sb1 0.00236 0.00052 -0.00475
Ce1 0.05278 0.00066 0.00026

V2 moved by -0.01500 0.00000 -0.00004
F1 -0.00805 -0.00133 -0.00428
F2 -0.01208 0.00343 0.00166
F3 -0.00074 -0.00156 0.00251
F4 0.00433 0.00277 0.00373
F5 -0.00091 0.00204 -0.00066
F6 0.01045 -0.00058 -0.00111
F7 0.00218 0.00222 0.00200
F8 0.00030 -0.00022 -0.00396
F9 -0.00242 0.00080 0.00233
F10 -0.01392 -0.01054 -0.01777
F11 -0.08644 0.03799 -0.04944
F12 -0.00015 0.00042 -0.00327
F13 0.00658 -0.00280 -0.00023
F14 -0.02640 0.00557 0.02175
F15 0.00053 0.00046 0.00080
F16 0.00250 -0.00215 -0.00399
F17 0.00334 0.00147 -0.00133
F18 0.00738 0.00004 -0.00067
F19 -0.08211 -0.03054 0.04547
F20 0.00424 0.00422 -0.00078
V1 -0.09891 -0.00193 0.00035
V2 0.35355 -0.00406 -0.00015
V3 -0.00757 -0.00198 0.00144
Sb1 -0.00182 -0.00285 0.00615
Ce1 -0.05387 -0.00081 -0.00057

V2 moved by 0.00557 0.01393 0.00002
F1 0.00159 0.15358 0.16936
F2 0.00360 0.15704 0.09176
F3 0.00053 -0.00882 0.00882
F4 0.00031 -0.00246 -0.00119
F5 -0.00053 -0.00640 -0.00120
F6 -0.00313 -0.00267 -0.00899
F7 -0.00369 -0.00042 -0.00369
F8 -0.00277 -0.00252 0.00239
F9 -0.00186 -0.00161 0.00047
F10 -0.00241 0.02956 -0.00632
F11 -0.01134 0.03959 -0.01985
F12 0.00214 -0.00134 0.00196
F13 -0.00494 -0.01971 -0.00536
F14 0.01920 0.02464 -0.02460
F15 0.00029 0.00099 -0.00005
F16 -0.00075 0.00771 -0.00638
F17 -0.00134 -0.00726 -0.00001
F18 -0.00259 -0.00612 0.00897
F19 0.07600 0.06333 -0.05475
F20 0.00125 -0.02354 -0.00307
V1 0.03695 0.06022 -0.00938
V2 -0.13245 -0.54467 -0.14471
V3 0.00453 0.00222 0.01846
Sb1 0.00255 0.00592 -0.00341
Ce1 0.01884 0.08280 -0.00926

V2 moved by -0.00557 -0.01393 -0.00002
F1 -0.00256 -0.14951 -0.16377
F2 -0.00253 -0.16606 -0.10180
F3 0.00011 0.00594 -0.00405
F4 0.00664 0.00584 0.00677
F5 -0.00185 0.00838 -0.00058
F6 0.00364 0.00196 0.00801
F7 0.00181 -0.00307 0.00385
F8 -0.00196 0.00055 -0.00670
F9 -0.00588 0.00479 0.00673
F10 0.00174 -0.02729 0.00563
F11 0.01119 -0.04034 0.02188
F12 0.00295 0.00035 -0.00713
F13 0.00729 0.02152 0.00262
F14 -0.02336 -0.02531 0.02322
F15 0.00018 0.00056 0.00500
F16 0.00206 -0.00863 0.00327
F17 0.00324 0.00995 -0.00073
F18 0.00235 0.00576 -0.00911
F19 -0.06903 -0.06023 0.05125
F20 -0.00264 0.02415 0.00332
V1 -0.03709 -0.06093 0.00801
V2 0.12981 0.54558 0.14957
V3 -0.00480 -0.00200 -0.01889
Sb1 -0.00201 -0.00825 0.00484
Ce1 -0.01928 -0.08362 0.00874

V2 moved by 0.00252 0.00394 0.01425
F1 0.00021 0.23902 0.30378
F2 0.00045 0.11920 0.09948
F3 0.00108 0.00023 -0.00355
F4 -0.00116 -0.00377 -0.00735
F5 -0.00714 0.00023 -0.00738
F6 -0.00072 -0.00538 0.02225
F7 -0.01099 -0.01012 -0.00666
F8 -0.00530 -0.00362 -0.01291
F9 -0.00027 -0.00139 -0.00554
F10 0.00964 0.00945 0.04320
F11 0.04667 -0.02507 0.06241
F12 0.00623 -0.00147 -0.01387
F13 0.01476 0.00501 0.01377
F14 -0.00541 0.00480 0.03326
F15 -0.00049 -0.00390 -0.01859
F16 0.00105 0.00545 -0.01408
F17 0.00854 0.00312 -0.00662
F18 -0.00162 0.00128 0.00208
F19 -0.02047 -0.01272 0.04635
F20 -0.01681 0.00292 0.01632
V1 0.01767 -0.02936 -0.05182
V2 -0.05258 -0.31316 -0.56563
V3 0.00876 0.01202 0.03620
Sb1 -0.00071 0.00075 0.04761
Ce1 0.00861 0.00656 -0.01275

V2 moved by -0.00252 -0.00394 -0.01425
F1 -0.00121 -0.21909 -0.28641
F2 -0.00031 -0.12964 -0.10613
F3 -0.00043 -0.00317 0.00841
F4 0.00800 0.00700 0.01284
F5 0.00476 0.00180 0.00548
F6 0.00115 0.00469 -0.02338
F7 0.00926 0.00680 0.00682
F8 0.00057 0.00156 0.00847
F9 -0.00739 0.00445 0.01267
F10 -0.00913 -0.00811 -0.04308
F11 -0.04867 0.02691 -0.06057
F12 -0.00118 0.00041 0.00871
F13 -0.01230 -0.00322 -0.01639
F14 0.00534 -0.00324 -0.03751
F15 0.00099 0.00548 0.02338
F16 0.00020 -0.00634 0.01095
F17 -0.00651 -0.00035 0.00573
F18 0.00134 -0.00157 -0.00202
F19 0.01985 0.01215 -0.04348
F20 0.01530 -0.00232 -0.01598
V1 -0.01692 0.02845 0.04989
V2 0.05480 0.29924 0.55134
V3 -0.00914 -0.01214 -0.03618
Sb1 0.00135 -0.00275 -0.04606
Ce1 -0.00971 -0.00689 0.01249

V3 moved by 0.01500 0.00000 0.00004
F1 -0.00026 -0.00138 -0.00366
F2 -0.00752 -0.00042 -0.00368
F3 0.00107 0.00041 0.00275
F4 -0.00268 0.00279 -0.00170
F5 0.09906 -0.07212 0.00345
F6 0.01786 -0.00144 -0.00929
F7 0.17472 0.17193 0.00054
F8 0.00187 0.00640 0.00257
F9 0.00347 0.00391 -0.00016
F10 -0.00148 0.00146 -0.00171
F11 -0.00250 -0.00240 -0.00245
F12 -0.00165 0.00603 -0.00019
F13 0.00038 0.00057 0.00008
F14 0.00141 0.00152 -0.00291
F15 0.03480 0.01055 0.03795
F16 0.05014 -0.00571 -0.01892
F17 0.06298 0.05197 -0.00890
F18 0.00049 -0.00002 -0.00285
F19 -0.00162 0.00029 0.00219
F20 -0.00003 0.00008 -0.00323
V1 -0.00504 -0.00127 0.00433
V2 0.00774 0.00039 0.00890
V3 -0.49346 -0.12001 -0.03211
Sb1 0.00175 -0.05303 0.02603
Ce1 0.05849 -0.00046 0.00295

V3 moved by -0.01500 0.00000 -0.00004
F1 0.00060 0.00045 -0.00061
F2 0.00706 0.00206 0.00250
F3 -0.00040 -0.00345 0.00214
F4 0.00959 0.00051 0.00734
F5 -0.09511 0.06616 -0.00259
F6 -0.01724 0.00045 0.00791
F7 -0.17054 -0.16385 -0.00078
F8 -0.00651 -0.00837 -0.00686
F9 -0.01126 -0.00069 0.00742
F10 0.00083 0.00063 0.00141
F11 0.00243 0.00202 0.00441
F12 0.00670 -0.00705 -0.00493
F13 0.00201 0.00124 -0.00283
F14 -0.00166 -0.00015 -0.00099
F15 -0.03324 -0.00856 -0.03146
F16 -0.05295 0.00840 0.01553
F17 -0.06552 -0.05434 0.01035
F18 -0.00080 -0.00029 0.00272
F19 0.00156 -0.00089 -0.00029
F20 -0.00134 0.00053 0.00348
V1 0.00568 0.00035 -0.00627
V2 -0.00711 -0.00379 -0.00630
V3 0.48823 0.11784 0.02658
Sb1 -0.00112 0.05129 -0.02512
Ce1 -0.05991 -0.00039 -0.00278

V3 moved by 0.00557 0.01393 0.00002
F1 0.00003 0.00003 -0.00274
F2 -0.00424 0.00760 -0.00425
F3 0.00201 -0.01046 0.00351
F4 0.00199 -0.00248 0.00716
F5 -0.03153 0.05422 -0.01449
F6 0.00670 0.02174 -0.01311
F7 0.23131 0.28064 -0.00111
F8 -0.00199 -0.01975 -0.00818
F9 0.00145 -0.00388 0.01193
F10 -0.00215 0.00233 -0.00230
F11 0.00157 -0.01118 -0.00322
F12 0.00467 -0.01530 -0.00484
F13 0.00587 0.00569 0.00589
F14 0.00139 0.00180 -0.00482
F15 0.02606 0.06862 0.11348
F16 -0.01058 0.02584 -0.00313
F17 0.06709 0.08079 -0.01234
F18 -0.00034 -0.00002 -0.00513
F19 -0.00393 -0.00932 0.00005
F20 -0.00556 0.00530 0.00577
V1 -0.00003 -0.01404 0.01179
V2 0.00507 0.00026 0.01518
V3 -0.29881 -0.57122 -0.03867
Sb1 -0.01845 0.05869 -0.02085
Ce1 0.02240 0.04415 -0.03563

V3 moved by -0.00557 -0.01393 -0.00002
F1 0.00029 -0.00093 -0.00150
F2 0.00372 -0.00573 0.00319
F3 -0.00136 0.00741 0.00142
F4 0.00490 0.00589 -0.00152
F5 0.02972 -0.05230 0.01328
F6 -0.00630 -0.02247 0.01197
F7 -0.21216 -0.26269 0.00088
F8 -0.00259 0.01769 0.00391
F9 -0.00905 0.00706 -0.00459
F10 0.00150 -0.00023 0.00201
F11 -0.00184 0.01086 0.00497
F12 0.00021 0.01439 -0.00020
F13 -0.00363 -0.00392 -0.00873
F14 -0.00167 -0.00043 0.00095
F15 -0.02508 -0.06580 -0.11169
F16 0.01102 -0.02681 0.00012
F17 -0.07463 -0.08570 0.01583
F18 0.00005 -0.00032 0.00510
F19 0.00382 0.00868 0.00186
F20 0.00404 -0.00463 -0.00548
V1 0.00068 0.01323 -0.01396
V2 -0.00421 -0.00397 -0.01261
V3 0.28709 0.55656 0.03713
Sb1 0.01883 -0.06112 0.02182
Ce1 -0.02334 -0.04461 0.03582

V3 moved by 0.00252 0.00394 0.01425
F1 0.00088 -0.00747 -0.01497
F2 -0.00155 -0.00810 -0.00916
F3 0.00252 -0.00788 0.00094
F4 0.00020 0.00394 0.00292
F5 0.01740 -0.01615 0.02675
F6 0.00069 0.02122 0.00805
F7 0.06055 0.07518 0.01502
F8 0.00272 0.00102 0.00842
F9 -0.00468 0.01200 0.00437
F10 0.00442 -0.00387 -0.00968
F11 -0.00300 -0.00259 -0.00286
F12 0.00170 -0.00345 0.00262
F13 0.00604 0.00635 -0.00751
F14 -0.00564 -0.00528 -0.01415
F15 0.04765 0.11968 0.33220
F16 -0.00054 0.00453 0.01945
F17 0.00392 0.01004 0.02075
F18 -0.00153 0.00210 -0.02926
F19 0.00193 -0.00207 -0.00045
F20 -0.00586 0.00522 -0.00593
V1 0.00405 -0.01243 0.10738
V2 0.00056 0.01869 0.03618
V3 -0.13940 -0.19068 -0.46823
Sb1 0.00283 -0.01169 -0.01833
Ce1 0.00411 -0.00824 -0.00453

V3 moved by -0.00252 -0.00394 -0.01425
F1 -0.00060 0.00661 0.01100
F2 0.00107 0.01006 0.00843
F3 -0.00192 0.00517 0.00379
F4 0.00683 -0.00058 0.00258
F5 -0.02140 0.01907 -0.02815
F6 -0.00080 -0.02090 -0.00154
F7 -0.06117 -0.07730 -0.01771
F8 -0.00753 -0.00290 -0.01287
F9 -0.00302 -0.00902 0.00266
F10 -0.00499 0.00595 0.00943
F11 0.00285 0.00212 0.00496
F12 0.00341 0.00252 -0.00795
F13 -0.00356 -0.00436 0.00482
F14 0.00525 0.00667 0.01043
F15 -0.04994 -0.12849 -0.35799
F16 0.00250 -0.00625 -0.02174
F17 -0.00163 -0.00679 -0.02120
F18 0.00133 -0.00232 0.02937
F19 -0.00219 0.00126 0.00255
F20 0.00415 -0.00437 0.00628
V1 -0.00360 0.01103 -0.10891
V2 0.00026 -0.02219 -0.03455
V3 0.14141 0.19804 0.49195
Sb1 -0.00228 0.00914 0.02083
Ce1 -0.00446 0.00793 0.00350

Sb1 moved by 0.01500 0.00000 0.00004
F1 -0.00217 -0.00086 -0.00267
F2 -0.00021 -0.00050 -0.00049
F3 0.02823 0.00114 0.00012
F4 0.18308 0.11822 0.12095
F5 0.00566 -0.00039 0.00046
F6 -0.00032 -0.00007 -0.00190
F7 -0.00728 0.00135 -0.00181
F8 0.11608 0.04586 0.06448
F9 0.22682 -0.11561 -0.13007
F10 0.00000 0.00026 -0.00097
F11 -0.00464 0.00164 0.00168
F12 0.18387 -0.07703 -0.13736
F13 -0.00267 -0.00280 -0.00035
F14 -0.00082 0.00040 -0.00176
F15 0.00019 0.00636 0.00201
F16 0.02956 -0.00914 0.00278
F17 -0.00397 0.00151 0.00107
F18 -0.00551 0.00030 -0.00169
F19 0.00507 0.00107 0.00062
F20 -0.00003 0.00109 -0.00377
V1 0.01020 0.00162 0.00217
V2 0.00249 -0.00017 -0.00070
V3 0.00105 -0.02082 0.00797
Sb1 -0.76364 0.03283 0.05480
Ce1 -0.00106 0.01380 0.02441

Sb1 moved by -0.01500 0.00000 -0.00004
F1 0.00247 -0.00003 -0.00149
F2 -0.00027 0.00232 -0.00040
F3 -0.02762 -0.00621 0.00626
F4 -0.18331 -0.12320 -0.12394
F5 -0.00802 0.00241 -0.00228
F6 0.00074 -0.00067 0.00101
F7 0.00564 -0.00442 0.00181
F8 -0.11503 -0.04342 -0.06196
F9 -0.22263 0.10973 0.12698
F10 -0.00052 0.00171 0.00068
F11 0.00441 -0.00200 0.00033
F12 -0.18734 0.08208 0.14282
F13 0.00522 0.00473 -0.00229
F14 0.00040 0.00089 -0.00203
F15 0.00030 -0.00481 0.00292
F16 -0.02824 0.00886 -0.00648
F17 0.00594 0.00122 -0.00186
F18 0.00531 -0.00076 0.00205
F19 -0.00526 -0.00173 0.00139
F20 -0.00162 -0.00033 0.00414
V1 -0.00967 -0.00255 -0.00453
V2 -0.00167 -0.00341 0.00282
V3 -0.00190 0.02068 -0.00819
Sb1 0.76252 -0.02670 -0.05297
Ce1 0.00014 -0.01431 -0.02482

Sb1 moved by 0.00557 0.01393 0.00002
F1 -0.00086 -0.00594 -0.00734
F2 -0.00126 -0.00075 0.00359
F3 0.01252 0.24208 -0.15410
F4 0.18084 0.16096 0.13565
F5 0.01500 -0.01945 0.00117
F6 0.00139 -0.00389 0.01216
F7 -0.00099 -0.00541 0.00351
F8 0.09007 0.06501 0.05730
F9 -0.02788 0.04888 0.02550
F10 0.00036 -0.00372 0.00310
F11 -0.00402 0.00367 -0.00208
F12 -0.00386 0.03407 0.01291
F13 -0.00105 0.00176 0.00034
F14 -0.00125 -0.00371 0.00124
F15 0.00582 -0.01037 -0.00271
F16 0.02789 0.06349 -0.04457
F17 -0.00679 -0.01229 0.00534
F18 -0.00179 -0.00008 0.01109
F19 0.00381 0.00471 -0.00175
F20 0.00010 0.00262 -0.00036
V1 0.00429 0.00421 -0.02648
V2 0.00270 0.00530 0.00006
V3 -0.04799 0.07174 -0.02041
Sb1 -0.25227 -0.65864 -0.04436
Ce1 0.00522 0.01582 0.03116

Sb1 moved by -0.00557 -0.01393 -0.00002
F1 0.00120 0.00504 0.00319
F2 0.00078 0.00256 -0.00454
F3 -0.01311 -0.23202 0.14680
F4 -0.18545 -0.16410 -0.14056
F5 -0.01732 0.02133 -0.00321
F6 -0.00096 0.00318 -0.01312
F7 -0.00083 0.00194 -0.00342
F8 -0.08925 -0.06485 -0.05593
F9 0.01873 -0.04423 -0.01723
F10 -0.00092 0.00579 -0.00334
F11 0.00380 -0.00401 0.00409
F12 0.01048 -0.03631 -0.01955
F13 0.00345 0.00012 -0.00308
F14 0.00090 0.00507 -0.00507
F15 -0.00542 0.01180 0.00735
F16 -0.02550 -0.07013 0.04654
F17 0.00877 0.01509 -0.00620
F18 0.00142 -0.00022 -0.01116
F19 -0.00395 -0.00537 0.00378
F20 -0.00171 -0.00186 0.00065
V1 -0.00368 -0.00538 0.02458
V2 -0.00198 -0.00881 0.00204
V3 0.04763 -0.07138 0.02068
Sb1 0.25879 0.65345 0.05798
Ce1 -0.00588 -0.01661 -0.03129

Sb1 moved by 0.00252 0.00394 0.01425
F1 0.00002 -0.00987 -0.01651
F2 0.00032 -0.00340 -0.00865
F3 0.00343 -0.08403 0.10204
F4 0.17742 0.14308 0.17102
F5 0.00146 -0.00776 -0.00390
F6 -0.00019 0.00263 -0.01920
F7 -0.00052 0.00454 0.00410
F8 0.11530 0.06597 0.11195
F9 -0.11245 0.07356 0.10905
F10 -0.00292 0.00367 -0.00633
F11 -0.00654 0.00552 -0.01000
F12 -0.13454 0.07937 0.15069
F13 -0.00153 -0.00068 -0.01404
F14 0.00312 0.00377 -0.00716
F15 0.00085 0.00317 0.02300
F16 -0.00227 -0.02784 0.05832
F17 -0.00257 -0.00385 -0.00282
F18 -0.00130 0.00530 -0.00980
F19 0.00879 0.00603 -0.01645
F20 0.00210 -0.00122 -0.01309
V1 0.00066 -0.01514 0.03547
V2 -0.00423 -0.00197 0.04912
V3 0.01056 -0.01240 -0.02083
Sb1 -0.06462 -0.25583 -0.73831
Ce1 0.00966 0.02744 0.07233

Sb1 moved by -0.00252 -0.00394 -0.01425
F1 0.00033 0.00902 0.01236
F2 -0.00078 0.00522 0.00775
F3 -0.00244 0.08355 -0.09699
F4 -0.18413 -0.14991 -0.17320
F5 -0.00360 0.00946 0.00218
F6 0.00060 -0.00335 0.01830
F7 -0.00131 -0.00793 -0.00390
F8 -0.10957 -0.06210 -0.10833
F9 0.10954 -0.07239 -0.10255
F10 0.00234 -0.00160 0.00601
F11 0.00632 -0.00585 0.01201
F12 0.13195 -0.07747 -0.15219
F13 0.00387 0.00244 0.01140
F14 -0.00345 -0.00240 0.00332
F15 -0.00037 -0.00161 -0.01807
F16 0.00374 0.02509 -0.06078
F17 0.00441 0.00645 0.00217
F18 0.00109 -0.00562 0.00953
F19 -0.00886 -0.00662 0.01820
F20 -0.00351 0.00179 0.01347
V1 -0.00017 0.01424 -0.03706
V2 0.00483 -0.00182 -0.04681
V3 -0.01119 0.01285 0.02019
Sb1 0.07068 0.25619 0.73585
Ce1 -0.01033 -0.02755 -0.07287

Ce1 moved by 0.01500 0.00000 0.00004
F1 -0.00442 -0.00061 -0.00234
F2 0.00182 0.00206 -0.00068
F3 0.00082 -0.00176 0.00157
F4 0.00424 0.00163 0.00398
F5 0.00361 0.00068 0.01728
F6 -0.00682 -0.00131 -0.00339
F7 -0.00139 0.00133 0.00018
F8 -0.00068 -0.00088 -0.00158
F9 -0.00295 0.00088 0.00160
F10 -0.00434 0.00100 -0.00029
F11 0.00246 -0.00999 -0.00609
F12 -0.00204 -0.00112 -0.00393
F13 0.00946 0.00012 0.01917
F14 -0.00477 0.00055 -0.00203
F15 -0.00319 0.00174 0.00746
F16 -0.00040 -0.00220 -0.00159
F17 0.01843 0.00916 -0.02378
F18 -0.00454 0.00014 -0.00028
F19 0.00114 0.00862 0.00675
F20 0.00704 0.00327 -0.01817
V1 0.05833 -0.00064 0.00075
V2 0.05313 -0.00280 0.00135
V3 0.05843 0.00099 -0.00649
Sb1 0.00011 0.00527 0.00988
Ce1 -0.18347 -0.01605 0.00065

Ce1 moved by -0.01500 0.00000 -0.00004
F1 0.00474 -0.00014 -0.00176
F2 -0.00230 0.00038 0.00000
F3 -0.00021 -0.00116 0.00325
F4 0.00271 0.00177 0.00166
F5 -0.00678 0.00238 -0.02022
F6 0.00725 0.00050 0.00237
F7 -0.00049 -0.00485 -0.00004
F8 -0.00405 -0.00107 -0.00273
F9 -0.00479 0.00226 0.00559
F10 0.00381 0.00103 0.00004
F11 -0.00189 0.00847 0.00846
F12 0.00701 0.00020 -0.00110
F13 -0.00567 0.00304 -0.02009
F14 0.00443 0.00079 -0.00182
F15 0.00366 -0.00022 -0.00257
F16 0.00169 0.00129 -0.00153
F17 -0.01449 -0.00464 0.02086
F18 0.00421 -0.00043 0.00009
F19 -0.00230 -0.01074 -0.00460
F20 -0.01012 -0.00163 0.02061
V1 -0.05782 -0.00016 -0.00211
V2 -0.05228 -0.00143 0.00074
V3 -0.05884 -0.00038 0.00595
Sb1 0.00079 -0.00747 -0.00848
Ce1 0.18173 0.01231 -0.00258

Ce1 moved by 0.00557 0.01393 0.00002
F1 -0.00159 -0.00358 0.00085
F2 0.00083 -0.03719 -0.01797
F3 -0.00055 0.00150 -0.00289
F4 0.00335 0.00145 0.00311
F5 -0.01099 0.00997 -0.00955
F6 -0.00257 -0.00864 -0.00606
F7 -0.00497 -0.01215 0.00007
F8 -0.00744 0.00494 0.00448
F9 -0.00319 -0.00038 0.00090
F10 0.00602 -0.01106 0.00153
F11 -0.00602 0.01110 0.00498
F12 -0.00097 -0.00005 -0.00701
F13 0.01634 0.00734 0.02057
F14 -0.00989 -0.01146 0.00009
F15 -0.00047 0.00079 0.01253
F16 0.00365 -0.01358 0.00094
F17 0.02694 0.01654 -0.02807
F18 -0.00172 -0.00142 -0.00496
F19 0.00595 0.01841 0.00934
F20 -0.00933 0.00900 0.00624
V1 0.02266 0.03094 0.01980
V2 0.02063 0.08063 -0.01496
V3 0.02219 0.04431 -0.02264
Sb1 0.01307 0.01225 0.02560
Ce1 -0.08194 -0.14958 0.00305

Ce1 moved by -0.00557 -0.01393 -0.00002
F1 0.00197 0.00266 -0.00511
F2 -0.00118 0.03932 0.01689
F3 0.00119 -0.00443 0.00772
F4 0.00361 0.00192 0.00253
F5 0.00824 -0.00778 0.00760
F6 0.00287 0.00806 0.00502
F7 0.00318 0.00890 0.00013
F8 0.00261 -0.00715 -0.00951
F9 -0.00455 0.00352 0.00632
F10 -0.00672 0.01326 -0.00191
F11 0.00663 -0.01200 -0.00280
F12 0.00606 -0.00098 0.00190
F13 -0.01282 -0.00495 -0.02192
F14 0.00966 0.01291 -0.00400
F15 0.00091 0.00079 -0.00763
F16 -0.00242 0.01270 -0.00398
F17 -0.02267 -0.01264 0.02514
F18 0.00141 0.00115 0.00480
F19 -0.00873 -0.02222 -0.00689
F20 0.00743 -0.00811 -0.00581
V1 -0.02165 -0.03267 -0.02137
V2 -0.02056 -0.08411 0.01776
V3 -0.02199 -0.04469 0.02221
Sb1 -0.01251 -0.01438 -0.02447
Ce1 0.08002 0.15101 -0.00262

Ce1 moved by 0.00252 0.00394 0.01425
F1 -0.00054 0.00105 -0.00126
F2 0.00014 -0.00713 0.00455
F3 -0.00165 0.00045 -0.01272
F4 0.00118 -0.00037 -0.00751
F5 0.01659 -0.00780 0.03076
F6 -0.00093 -0.00543 0.02904
F7 -0.00160 -0.00122 0.00147
F8 -0.01333 0.00939 0.02256
F9 -0.00185 -0.00193 -0.00959
F10 0.00542 -0.00648 0.00058
F11 0.00067 0.00071 0.00897
F12 -0.00157 -0.00459 -0.00940
F13 0.02081 0.00322 0.03587
F14 -0.00758 -0.00714 -0.00127
F15 -0.00105 -0.00036 -0.00810
F16 -0.00241 -0.00260 -0.00387
F17 -0.01736 -0.00629 0.02346
F18 -0.00139 -0.00191 -0.01687
F19 -0.00111 0.00336 0.01276
F20 -0.01941 0.00553 0.02688
V1 0.01324 0.05726 0.01660
V2 0.00960 0.01265 -0.01400
V3 0.01203 -0.02487 -0.00096
Sb1 0.02695 0.02539 0.07030
Ce1 -0.03485 -0.04081 -0.19830

Ce1 moved by -0.00252 -0.00394 -0.01425
F1 0.00086 -0.00181 -0.00269
F2 -0.00048 0.00872 -0.00527
F3 0.00234 -0.00337 0.01758
F4 0.00581 0.00378 0.01311
F5 -0.01934 0.00998 -0.03290
F6 0.00134 0.00467 -0.03021
F7 -0.00020 -0.00215 -0.00133
F8 0.00873 -0.01356 -0.03073
F9 -0.00588 0.00513 0.01676
F10 -0.00583 0.00831 -0.00071
F11 0.00008 -0.00168 -0.00632
F12 0.00676 0.00364 0.00421
F13 -0.01471 0.00021 -0.03524
F14 0.00719 0.00837 -0.00247
F15 0.00156 0.00194 0.01307
F16 0.00374 0.00179 0.00070
F17 0.01980 0.00948 -0.02430
F18 0.00102 0.00163 0.01705
F19 0.00100 -0.00410 -0.01063
F20 0.01719 -0.00456 -0.02544
V1 -0.01240 -0.05818 -0.01869
V2 -0.00914 -0.01564 0.01544
V3 -0.01284 0.02505 0.00080
Sb1 -0.02687 -0.02819 -0.06938
Ce1 0.03026 0.04063 0.19756
```

### The stretched cell

Its vectors, as rows in Å, are:

```
 5.7628  -0.0008   0.0024
 2.8401   7.1198   0.0048
 1.4850   2.3516   8.6128
```

It returned this stress in GPa, positive in tension:

```
0.2869  0.0006  0.0008
0.0006  0.2826  0.0017
0.0008  0.0017  0.2782
```

So its pressure is -0.2836 GPa from the relaxed cell's 0.0011, at a volume +1.20% from it. The largest force left on an atom is 5.2 meV/Å. Its displaced cells returned these forces in eV/Å, with the shifts in Å:

```
at rest
F1 0.00019 -0.00028 -0.00207
F2 -0.00030 0.00101 -0.00033
F3 0.00032 -0.00144 0.00223
F4 0.00327 0.00160 0.00295
F5 -0.00081 0.00078 -0.00098
F6 0.00019 -0.00013 -0.00043
F7 -0.00096 -0.00175 0.00006
F8 -0.00213 -0.00101 -0.00247
F9 -0.00379 0.00150 0.00316
F10 -0.00023 0.00103 -0.00010
F11 0.00007 -0.00019 0.00094
F12 0.00256 -0.00044 -0.00235
F13 0.00141 0.00059 -0.00078
F14 -0.00019 0.00070 -0.00161
F15 0.00022 0.00050 0.00216
F16 0.00066 -0.00049 -0.00145
F17 0.00123 0.00147 -0.00055
F18 -0.00028 -0.00044 0.00043
F19 0.00000 -0.00033 0.00101
F20 -0.00048 0.00034 0.00016
V1 0.00036 -0.00057 -0.00079
V2 0.00037 -0.00200 0.00113
V3 0.00011 0.00013 -0.00041
Sb1 0.00023 -0.00116 0.00070
Ce1 -0.00202 0.00052 -0.00059

F1 moved by 0.01500 0.00000 0.00001
F1 -0.04264 -0.00168 -0.00492
F2 0.00286 0.00115 -0.00031
F3 0.00054 -0.00138 0.00225
F4 0.00811 0.00565 0.00836
F5 -0.00079 0.00094 -0.00099
F6 0.00097 -0.00014 -0.00053
F7 -0.00085 -0.00156 0.00020
F8 -0.00199 -0.00119 -0.00293
F9 -0.00037 -0.00158 -0.00086
F10 0.01284 -0.01806 -0.00296
F11 0.00446 0.00085 0.01448
F12 0.00230 -0.00009 -0.00198
F13 0.00231 -0.00078 -0.00017
F14 0.01302 0.01991 0.00123
F15 0.00031 0.00043 0.00154
F16 0.00111 -0.00072 -0.00155
F17 0.00152 0.00151 -0.00068
F18 0.00030 -0.00043 0.00036
F19 0.00462 -0.00144 -0.01247
F20 0.00038 0.00165 -0.00050
V1 -0.00904 -0.00059 -0.00048
V2 0.00893 -0.00175 0.00226
V3 -0.00034 0.00014 0.00030
Sb1 -0.00198 -0.00134 0.00090
Ce1 -0.00657 0.00041 -0.00051

F1 moved by -0.01500 0.00000 -0.00001
F1 0.04295 -0.00068 -0.00193
F2 -0.00347 0.00130 -0.00020
F3 0.00010 -0.00147 0.00221
F4 -0.00145 -0.00229 -0.00225
F5 -0.00083 0.00063 -0.00097
F6 -0.00058 -0.00010 -0.00033
F7 -0.00106 -0.00195 -0.00007
F8 -0.00226 -0.00081 -0.00198
F9 -0.00727 0.00468 0.00732
F10 -0.01322 0.01975 0.00260
F11 -0.00426 -0.00134 -0.01285
F12 0.00282 -0.00078 -0.00270
F13 0.00046 0.00201 -0.00144
F14 -0.01347 -0.01894 -0.00460
F15 0.00014 0.00056 0.00283
F16 0.00021 -0.00027 -0.00132
F17 0.00092 0.00142 -0.00040
F18 -0.00085 -0.00042 0.00047
F19 -0.00470 0.00067 0.01420
F20 -0.00135 -0.00095 0.00078
V1 0.00976 -0.00066 -0.00103
V2 -0.00816 -0.00006 0.00302
V3 0.00056 0.00011 -0.00119
Sb1 0.00244 -0.00102 0.00043
Ce1 0.00258 0.00054 -0.00061

F1 moved by 0.00556 0.01393 0.00001
F1 -0.01667 -0.18263 -0.19538
F2 0.00066 0.02131 0.00849
F3 0.00039 0.00078 0.00158
F4 0.00965 0.00665 0.01056
F5 0.00014 0.00092 0.00013
F6 0.00037 0.00110 0.00106
F7 -0.00040 -0.00165 0.00133
F8 -0.00138 0.00012 -0.00029
F9 -0.00619 0.00368 0.00679
F10 -0.01444 0.01215 -0.00045
F11 0.00642 -0.00893 0.00574
F12 0.00204 0.00056 -0.00063
F13 0.00148 0.00621 -0.00205
F14 0.02401 0.02582 0.00035
F15 0.00033 0.00063 0.00402
F16 0.00139 -0.00268 0.00146
F17 0.00032 0.00150 0.00057
F18 -0.00018 0.00148 -0.00271
F19 -0.00297 -0.00945 -0.00406
F20 0.00027 0.00698 -0.00157
V1 -0.00320 -0.01880 0.00224
V2 0.00358 0.14209 0.17487
V3 -0.00091 0.00078 -0.00691
Sb1 -0.00086 -0.00629 -0.00687
Ce1 -0.00388 -0.00242 0.00175

F1 moved by -0.00556 -0.01393 -0.00001
F1 0.01579 0.18665 0.20068
F2 -0.00135 -0.01943 -0.00921
F3 0.00025 -0.00363 0.00288
F4 -0.00293 -0.00337 -0.00444
F5 -0.00179 0.00065 -0.00212
F6 0.00002 -0.00134 -0.00193
F7 -0.00153 -0.00187 -0.00122
F8 -0.00288 -0.00213 -0.00465
F9 -0.00137 -0.00072 -0.00048
F10 0.01406 -0.01005 0.00025
F11 -0.00625 0.00866 -0.00370
F12 0.00308 -0.00143 -0.00407
F13 0.00124 -0.00497 0.00044
F14 -0.02512 -0.02527 -0.00378
F15 0.00011 0.00035 0.00025
F16 -0.00006 0.00169 -0.00433
F17 0.00216 0.00145 -0.00168
F18 -0.00038 -0.00234 0.00357
F19 0.00290 0.00876 0.00616
F20 -0.00120 -0.00613 0.00182
V1 0.00404 0.01746 -0.00384
V2 -0.00104 -0.14998 -0.18219
V3 0.00114 -0.00051 0.00619
Sb1 0.00128 0.00394 0.00828
Ce1 -0.00015 0.00347 -0.00283

F1 moved by 0.00246 0.00390 0.01427
F1 -0.00878 -0.24420 -0.33967
F2 -0.00014 0.03818 0.01764
F3 0.00028 0.00081 0.00227
F4 0.01142 0.00888 0.01211
F5 0.00177 -0.00005 0.00187
F6 0.00008 0.00144 -0.00118
F7 0.00068 -0.00049 0.00234
F8 -0.00066 0.00091 0.00269
F9 -0.00884 0.00668 0.01011
F10 -0.00772 0.00498 -0.00796
F11 0.01810 -0.00737 0.01944
F12 0.00156 0.00092 0.00133
F13 -0.00008 0.00289 -0.00387
F14 0.01239 0.01158 -0.00829
F15 0.00010 0.00136 0.00865
F16 0.00141 -0.00315 0.00332
F17 -0.00185 0.00002 0.00247
F18 -0.00024 0.00130 -0.00348
F19 -0.01590 -0.00732 0.01396
F20 0.00156 0.00289 -0.00316
V1 -0.00157 -0.01169 0.00868
V2 0.00163 0.19580 0.28984
V3 -0.00162 0.00024 -0.01462
Sb1 -0.00059 -0.00763 -0.01435
Ce1 -0.00300 0.00293 -0.00010

F1 moved by -0.00246 -0.00390 -0.01427
F1 0.00807 0.26379 0.35765
F2 -0.00053 -0.03751 -0.01902
F3 0.00036 -0.00366 0.00216
F4 -0.00461 -0.00550 -0.00603
F5 -0.00347 0.00162 -0.00388
F6 0.00031 -0.00172 0.00046
F7 -0.00264 -0.00303 -0.00225
F8 -0.00361 -0.00291 -0.00764
F9 0.00115 -0.00359 -0.00374
F10 0.00716 -0.00263 0.00798
F11 -0.01858 0.00731 -0.01809
F12 0.00356 -0.00180 -0.00604
F13 0.00291 -0.00178 0.00235
F14 -0.01281 -0.01008 0.00533
F15 0.00033 -0.00039 -0.00438
F16 -0.00009 0.00218 -0.00624
F17 0.00434 0.00291 -0.00358
F18 -0.00029 -0.00220 0.00430
F19 0.01630 0.00695 -0.01210
F20 -0.00262 -0.00227 0.00354
V1 0.00230 0.01064 -0.01037
V2 0.00044 -0.21989 -0.30903
V3 0.00189 0.00003 0.01388
Sb1 0.00103 0.00533 0.01596
Ce1 -0.00092 -0.00188 -0.00121

F2 moved by 0.01500 0.00000 0.00001
F1 0.00336 -0.00053 -0.00251
F2 -0.05474 0.00368 0.00047
F3 0.00021 -0.00138 0.00224
F4 0.00328 0.00174 0.00292
F5 0.00129 0.00245 0.00127
F6 0.01213 -0.00060 -0.00023
F7 0.00290 -0.00122 0.00343
F8 -0.00193 -0.00087 -0.00256
F9 -0.00346 0.00139 0.00292
F10 0.01202 0.00427 0.01643
F11 0.00200 -0.00690 0.00026
F12 0.00240 -0.00027 -0.00235
F13 0.00468 -0.00182 0.00159
F14 0.01287 -0.00270 -0.01822
F15 0.00055 0.00058 0.00226
F16 0.00215 0.00025 -0.00379
F17 0.00420 -0.00068 -0.00330
F18 0.00103 -0.00046 0.00046
F19 0.00193 0.00701 0.00225
F20 0.00325 0.00306 -0.00230
V1 -0.01530 -0.00053 -0.00124
V2 0.01221 -0.00402 -0.00060
V3 -0.00702 -0.00127 -0.00010
Sb1 0.00021 -0.00219 0.00154
Ce1 -0.00021 0.00091 -0.00079

F2 moved by -0.01500 0.00000 -0.00001
F1 -0.00298 -0.00019 -0.00194
F2 0.05403 0.00024 -0.00043
F3 0.00043 -0.00150 0.00222
F4 0.00325 0.00145 0.00296
F5 -0.00298 -0.00091 -0.00329
F6 -0.01165 0.00028 -0.00055
F7 -0.00488 -0.00226 -0.00343
F8 -0.00234 -0.00114 -0.00237
F9 -0.00411 0.00160 0.00338
F10 -0.01244 -0.00203 -0.01624
F11 -0.00185 0.00661 0.00168
F12 0.00272 -0.00062 -0.00236
F13 -0.00191 0.00294 -0.00313
F14 -0.01333 0.00426 0.01546
F15 -0.00011 0.00041 0.00203
F16 -0.00083 -0.00116 0.00082
F17 -0.00172 0.00352 0.00215
F18 -0.00153 -0.00043 0.00042
F19 -0.00203 -0.00758 -0.00017
F20 -0.00430 -0.00248 0.00270
V1 0.01602 -0.00058 -0.00050
V2 -0.01137 -0.00202 0.00167
V3 0.00727 0.00153 -0.00061
Sb1 0.00025 -0.00015 -0.00009
Ce1 -0.00363 0.00015 -0.00036

F2 moved by 0.00556 0.01393 0.00001
F1 0.00137 0.02033 0.02953
F2 -0.01809 -0.19641 -0.11859
F3 0.00031 -0.00077 0.00213
F4 0.00434 0.00270 0.00452
F5 0.00459 0.00455 0.00416
F6 0.00406 -0.00188 -0.00461
F7 0.00034 -0.00327 0.00158
F8 -0.00141 0.00059 -0.00104
F9 -0.00458 0.00227 0.00471
F10 0.01464 -0.00902 0.00978
F11 -0.01647 0.01588 -0.00552
F12 0.00270 0.00012 -0.00249
F13 -0.00564 0.00374 -0.00617
F14 -0.00617 -0.01198 -0.00372
F15 0.00058 0.00101 0.00653
F16 0.00240 -0.00346 -0.00063
F17 -0.00373 0.00397 0.00316
F18 0.00017 -0.00142 -0.00102
F19 0.01836 0.02146 -0.00423
F20 0.00947 0.00604 -0.00740
V1 -0.00537 0.01441 0.01434
V2 0.00296 0.16672 0.08586
V3 -0.00363 0.00578 -0.01069
Sb1 -0.00089 -0.00228 -0.00287
Ce1 -0.00031 -0.03915 0.00271

F2 moved by -0.00556 -0.01393 -0.00001
F1 -0.00085 -0.02034 -0.03303
F2 0.01888 0.18771 0.10852
F3 0.00032 -0.00210 0.00232
F4 0.00221 0.00050 0.00140
F5 -0.00661 -0.00284 -0.00643
F6 -0.00381 0.00171 0.00377
F7 -0.00214 -0.00013 -0.00138
F8 -0.00288 -0.00258 -0.00395
F9 -0.00301 0.00072 0.00163
F10 -0.01522 0.01095 -0.01010
F11 0.01642 -0.01618 0.00729
F12 0.00243 -0.00103 -0.00222
F13 0.00845 -0.00243 0.00459
F14 0.00602 0.01330 0.00022
F15 -0.00013 0.00000 -0.00221
F16 -0.00113 0.00249 -0.00221
F17 0.00641 -0.00086 -0.00434
F18 -0.00065 0.00055 0.00183
F19 -0.01805 -0.02168 0.00617
F20 -0.01089 -0.00542 0.00793
V1 0.00616 -0.01591 -0.01579
V2 -0.00375 -0.16000 -0.07453
V3 0.00394 -0.00597 0.00982
Sb1 0.00137 0.00004 0.00422
Ce1 -0.00348 0.03941 -0.00348

F2 moved by 0.00246 0.00390 0.01427
F1 0.00065 0.01458 0.02279
F2 -0.00801 -0.17503 -0.16775
F3 0.00020 -0.00184 0.00374
F4 0.00440 0.00227 0.00549
F5 0.00407 0.00570 0.00288
F6 0.00147 -0.00015 -0.01054
F7 0.00648 -0.00109 0.00528
F8 -0.00180 -0.00051 -0.00137
F9 -0.00479 0.00158 0.00573
F10 0.02433 -0.00083 0.01895
F11 -0.01059 0.00807 -0.00720
F12 0.00234 -0.00044 -0.00128
F13 -0.00123 -0.00110 -0.00443
F14 -0.02089 -0.00217 0.01177
F15 0.00069 0.00206 0.00873
F16 -0.00062 -0.00523 0.00462
F17 -0.00396 0.00592 0.00241
F18 0.00002 -0.00181 0.00079
F19 0.01145 0.00990 -0.00693
F20 0.00366 -0.00049 -0.00480
V1 -0.00233 0.01507 0.01563
V2 0.00036 0.15249 0.10560
V3 -0.00424 -0.00137 -0.01065
Sb1 0.00001 0.00252 -0.00955
Ce1 -0.00168 -0.02819 0.01010

F2 moved by -0.00246 -0.00390 -0.01427
F1 -0.00022 -0.01493 -0.02637
F2 0.00795 0.16503 0.16126
F3 0.00044 -0.00102 0.00069
F4 0.00213 0.00095 0.00040
F5 -0.00591 -0.00424 -0.00498
F6 -0.00114 -0.00008 0.00975
F7 -0.00859 -0.00238 -0.00529
F8 -0.00247 -0.00149 -0.00356
F9 -0.00279 0.00143 0.00058
F10 -0.02409 0.00301 -0.01853
F11 0.01069 -0.00853 0.00895
F12 0.00279 -0.00045 -0.00343
F13 0.00392 0.00234 0.00279
F14 0.02012 0.00355 -0.01478
F15 -0.00026 -0.00107 -0.00444
F16 0.00199 0.00432 -0.00758
F17 0.00654 -0.00305 -0.00354
F18 -0.00058 0.00093 0.00002
F19 -0.01143 -0.01063 0.00881
F20 -0.00459 0.00128 0.00507
V1 0.00305 -0.01613 -0.01692
V2 -0.00032 -0.14458 -0.09821
V3 0.00455 0.00156 0.00974
Sb1 0.00045 -0.00490 0.01099
Ce1 -0.00223 0.02900 -0.01139

F3 moved by 0.01500 0.00000 0.00001
F1 0.00041 -0.00029 -0.00214
F2 -0.00042 0.00106 -0.00045
F3 -0.04092 -0.00294 0.00810
F4 0.00277 0.01223 0.00104
F5 -0.00174 0.00108 -0.00117
F6 0.00048 -0.00012 -0.00073
F7 -0.00106 -0.00225 0.00011
F8 -0.00105 -0.00418 0.00922
F9 -0.00222 -0.01258 0.00629
F10 0.00087 0.00230 -0.00209
F11 0.00035 -0.00031 0.00072
F12 0.00348 0.00489 -0.01290
F13 0.00231 0.00073 -0.00189
F14 0.00080 0.00001 -0.00044
F15 0.00135 -0.00286 -0.00012
F16 -0.00057 -0.00015 -0.00159
F17 0.00208 0.00184 -0.00095
F18 0.00903 -0.00068 0.00034
F19 -0.00041 -0.00034 0.00091
F20 0.00008 0.00020 0.00094
V1 -0.00522 -0.00070 -0.00018
V2 0.00129 -0.00222 0.00179
V3 0.00083 0.00163 0.00139
Sb1 0.02897 0.00423 -0.00384
Ce1 -0.00150 -0.00065 -0.00234

F3 moved by -0.01500 0.00000 -0.00001
F1 -0.00002 -0.00026 -0.00199
F2 -0.00019 0.00098 -0.00023
F3 0.04143 -0.00186 -0.00215
F4 0.00380 -0.00916 0.00485
F5 0.00007 0.00050 -0.00083
F6 -0.00009 -0.00013 -0.00016
F7 -0.00085 -0.00124 0.00000
F8 -0.00324 0.00211 -0.01404
F9 -0.00536 0.01536 0.00004
F10 -0.00135 -0.00019 0.00185
F11 -0.00023 -0.00005 0.00113
F12 0.00167 -0.00583 0.00834
F13 0.00044 0.00042 0.00027
F14 -0.00119 0.00142 -0.00281
F15 -0.00093 0.00393 0.00449
F16 0.00186 -0.00074 -0.00135
F17 0.00039 0.00110 -0.00016
F18 -0.00960 -0.00019 0.00030
F19 0.00042 -0.00031 0.00110
F20 -0.00104 0.00047 -0.00065
V1 0.00594 -0.00045 -0.00122
V2 -0.00054 -0.00183 0.00050
V3 -0.00060 -0.00143 -0.00219
Sb1 -0.02838 -0.00432 0.00366
Ce1 -0.00244 0.00162 0.00129

F3 moved by 0.00556 0.01393 0.00001
F1 0.00031 0.00189 -0.00053
F2 -0.00029 0.00167 -0.00096
F3 -0.01602 -0.25823 0.16205
F4 0.00870 0.01648 -0.00058
F5 -0.00158 0.00141 0.00016
F6 0.00020 -0.00001 -0.00263
F7 0.00074 0.00100 -0.00043
F8 -0.00304 -0.00683 -0.00178
F9 -0.01121 0.00866 0.00007
F10 0.00223 0.00369 -0.00482
F11 -0.00021 0.00048 0.00007
F12 0.00421 -0.00180 -0.00966
F13 0.00052 -0.00111 -0.00160
F14 -0.00117 0.00217 -0.00400
F15 -0.00218 0.00540 0.00738
F16 -0.00203 0.00661 -0.00697
F17 0.00081 0.00086 -0.00031
F18 0.00337 -0.00183 -0.00075
F19 0.00025 0.00031 0.00010
F20 0.00082 -0.00133 -0.00010
V1 -0.00226 0.00429 0.00515
V2 0.00083 -0.00899 0.00499
V3 0.00218 -0.00887 -0.00367
Sb1 0.01687 0.23093 -0.14109
Ce1 -0.00204 0.00309 -0.00007

F3 moved by -0.00556 -0.01393 -0.00001
F1 0.00007 -0.00247 -0.00363
F2 -0.00032 0.00035 0.00028
F3 0.01563 0.26871 -0.16960
F4 -0.00246 -0.01390 0.00653
F5 -0.00006 0.00015 -0.00212
F6 0.00019 -0.00026 0.00180
F7 -0.00267 -0.00450 0.00055
F8 -0.00122 0.00491 -0.00327
F9 0.00388 -0.00575 0.00622
F10 -0.00259 -0.00160 0.00449
F11 0.00033 -0.00083 0.00179
F12 0.00085 0.00105 0.00505
F13 0.00223 0.00229 0.00004
F14 0.00074 -0.00081 0.00077
F15 0.00257 -0.00437 -0.00300
F16 0.00334 -0.00756 0.00408
F17 0.00164 0.00207 -0.00078
F18 -0.00388 0.00091 0.00164
F19 -0.00024 -0.00095 0.00190
F20 -0.00177 0.00202 0.00043
V1 0.00292 -0.00528 -0.00680
V2 -0.00006 0.00498 -0.00265
V3 -0.00194 0.00912 0.00279
Sb1 -0.01528 -0.24628 0.15456
Ce1 -0.00192 -0.00211 -0.00105

F3 moved by 0.00246 0.00390 0.01427
F1 0.00026 -0.00033 -0.00139
F2 -0.00030 0.00110 0.00103
F3 -0.00146 0.09384 -0.10406
F4 0.00533 0.00849 -0.00450
F5 -0.00097 0.00205 0.00105
F6 0.00017 -0.00056 0.00387
F7 -0.00128 -0.00242 0.00025
F8 0.00544 -0.00677 0.01353
F9 -0.00597 0.00328 -0.00351
F10 -0.00113 -0.00153 0.00252
F11 0.00121 -0.00140 0.00300
F12 -0.00403 -0.00826 0.00486
F13 0.00077 0.00182 0.00301
F14 0.00054 -0.00168 0.00090
F15 -0.00126 0.00251 0.00196
F16 0.00118 -0.00314 -0.00081
F17 0.00104 0.00195 0.00072
F18 0.00140 -0.00097 0.00083
F19 -0.00112 -0.00146 0.00308
F20 -0.00018 0.00141 0.00354
V1 -0.00001 0.00184 -0.00724
V2 0.00044 0.00222 -0.00551
V3 0.00100 -0.00133 -0.00293
Sb1 0.00181 -0.08701 0.09978
Ce1 -0.00287 -0.00372 -0.01393

F3 moved by -0.00246 -0.00390 -0.01427
F1 0.00013 -0.00021 -0.00272
F2 -0.00031 0.00094 -0.00171
F3 0.00246 -0.09444 0.10859
F4 0.00118 -0.00529 0.01043
F5 -0.00068 -0.00045 -0.00301
F6 0.00022 0.00031 -0.00474
F7 -0.00065 -0.00109 -0.00015
F8 -0.00946 0.00453 -0.01808
F9 -0.00163 -0.00017 0.00980
F10 0.00070 0.00364 -0.00274
F11 -0.00106 0.00102 -0.00112
F12 0.00898 0.00723 -0.00946
F13 0.00209 -0.00065 -0.00464
F14 -0.00097 0.00312 -0.00415
F15 0.00169 -0.00149 0.00234
F16 0.00012 0.00224 -0.00215
F17 0.00144 0.00100 -0.00184
F18 -0.00198 0.00007 0.00009
F19 0.00112 0.00080 -0.00106
F20 -0.00083 -0.00073 -0.00326
V1 0.00073 -0.00301 0.00562
V2 0.00030 -0.00628 0.00776
V3 -0.00075 0.00153 0.00220
Sb1 -0.00168 0.08255 -0.09877
Ce1 -0.00116 0.00474 0.01280

F4 moved by 0.01500 0.00000 0.00001
F1 0.00491 0.00450 0.00410
F2 -0.00029 0.00215 0.00054
F3 -0.00024 0.00482 0.00278
F4 -0.20735 -0.13125 -0.14133
F5 -0.00035 0.00073 -0.00051
F6 0.00050 -0.00040 0.00093
F7 0.00169 -0.00044 -0.00033
F8 0.00056 0.00146 0.00233
F9 0.02325 0.00557 0.00780
F10 0.00002 0.00127 -0.00005
F11 0.00083 -0.00076 0.00159
F12 -0.00254 -0.00389 -0.00655
F13 0.00238 0.00131 -0.00081
F14 -0.00017 0.00078 -0.00179
F15 0.00051 0.00030 0.00310
F16 0.00394 -0.00410 0.00638
F17 0.00103 0.00105 -0.00006
F18 0.00169 -0.00290 0.00256
F19 -0.00068 -0.00063 0.00189
F20 -0.00081 -0.00018 0.00140
V1 -0.00173 0.00082 -0.00399
V2 -0.00043 -0.00486 -0.00258
V3 -0.00538 0.00139 -0.00306
Sb1 0.17992 0.12312 0.12884
Ce1 -0.00128 0.00007 -0.00315

F4 moved by -0.01500 0.00000 -0.00001
F1 -0.00465 -0.00523 -0.00845
F2 -0.00032 -0.00015 -0.00122
F3 0.00079 -0.00759 0.00163
F4 0.20695 0.12676 0.13905
F5 -0.00129 0.00082 -0.00147
F6 -0.00011 0.00014 -0.00179
F7 -0.00364 -0.00310 0.00048
F8 -0.00486 -0.00348 -0.00728
F9 -0.02983 -0.00246 -0.00137
F10 -0.00049 0.00080 -0.00013
F11 -0.00071 0.00040 0.00028
F12 0.00759 0.00295 0.00178
F13 0.00041 -0.00013 -0.00076
F14 -0.00022 0.00060 -0.00143
F15 -0.00008 0.00068 0.00121
F16 -0.00268 0.00307 -0.00914
F17 0.00144 0.00188 -0.00105
F18 -0.00227 0.00209 -0.00175
F19 0.00070 -0.00001 0.00011
F20 -0.00014 0.00086 -0.00108
V1 0.00243 -0.00197 0.00246
V2 0.00117 0.00091 0.00490
V3 0.00566 -0.00109 0.00225
Sb1 -0.17313 -0.11777 -0.11919
Ce1 -0.00273 0.00093 0.00199

F4 moved by 0.00556 0.01393 0.00001
F1 0.00557 0.00501 0.00556
F2 -0.00017 0.00248 0.00032
F3 0.01025 0.01239 0.00439
F4 -0.19882 -0.17557 -0.15693
F5 -0.00119 0.00234 -0.00113
F6 0.00023 0.00026 -0.00130
F7 0.00068 -0.00100 -0.00084
F8 0.00195 0.00057 0.00280
F9 0.00534 -0.00370 0.00456
F10 -0.00074 0.00280 -0.00037
F11 0.00086 -0.00108 0.00227
F12 0.00189 0.00189 0.00775
F13 0.00164 0.00051 -0.00124
F14 0.00045 0.00202 -0.00209
F15 -0.00032 0.00117 0.00185
F16 -0.00330 -0.00352 -0.00590
F17 0.00154 0.00271 -0.00086
F18 -0.00143 0.00137 -0.00250
F19 -0.00060 -0.00103 0.00243
F20 -0.00068 -0.00010 -0.00032
V1 0.00030 -0.00285 0.00301
V2 -0.00082 -0.00657 -0.00419
V3 -0.00061 -0.00379 0.00190
Sb1 0.17976 0.16354 0.14446
Ce1 -0.00178 0.00006 -0.00360

F4 moved by -0.00556 -0.01393 -0.00001
F1 -0.00536 -0.00567 -0.00992
F2 -0.00045 -0.00046 -0.00101
F3 -0.00925 -0.01466 0.00008
F4 0.19447 0.17230 0.15254
F5 -0.00048 -0.00075 -0.00085
F6 0.00017 -0.00053 0.00046
F7 -0.00262 -0.00250 0.00097
F8 -0.00623 -0.00259 -0.00776
F9 -0.01285 0.00651 0.00168
F10 0.00030 -0.00074 0.00017
F11 -0.00076 0.00073 -0.00041
F12 0.00309 -0.00278 -0.01226
F13 0.00113 0.00066 -0.00034
F14 -0.00084 -0.00067 -0.00113
F15 0.00076 -0.00017 0.00249
F16 0.00451 0.00256 0.00293
F17 0.00093 0.00024 -0.00024
F18 0.00085 -0.00226 0.00337
F19 0.00061 0.00039 -0.00044
F20 -0.00031 0.00079 0.00065
V1 0.00038 0.00183 -0.00460
V2 0.00160 0.00260 0.00652
V3 0.00091 0.00395 -0.00275
Sb1 -0.16842 -0.15972 -0.13258
Ce1 -0.00214 0.00085 0.00246

F4 moved by 0.00246 0.00390 0.01427
F1 0.00690 0.00706 0.00701
F2 -0.00029 0.00308 0.00200
F3 0.00117 -0.00020 -0.00356
F4 -0.20423 -0.16513 -0.19691
F5 0.00103 0.00047 0.00060
F6 0.00054 -0.00083 0.00381
F7 -0.00120 -0.00279 0.00056
F8 0.00214 0.00123 0.00148
F9 -0.00089 -0.00012 -0.00325
F10 0.00004 0.00173 0.00048
F11 0.00117 -0.00130 0.00344
F12 0.00418 0.01292 0.01182
F13 0.00179 0.00056 0.00030
F14 -0.00015 0.00111 -0.00133
F15 0.00021 0.00006 0.00002
F16 0.01320 -0.00853 0.00939
F17 0.00012 0.00113 0.00105
F18 0.00049 -0.00142 0.00005
F19 -0.00085 -0.00099 0.00385
F20 0.00075 -0.00215 0.00387
V1 -0.00228 0.00254 -0.00405
V2 -0.00081 -0.00704 -0.00950
V3 -0.00490 0.00520 -0.00102
Sb1 0.18284 0.15308 0.18200
Ce1 -0.00097 0.00024 -0.01206

F4 moved by -0.00246 -0.00390 -0.01427
F1 -0.00682 -0.00785 -0.01139
F2 -0.00032 -0.00108 -0.00269
F3 -0.00060 -0.00269 0.00787
F4 0.19759 0.15822 0.19439
F5 -0.00268 0.00112 -0.00259
F6 -0.00015 0.00058 -0.00466
F7 -0.00070 -0.00069 -0.00046
F8 -0.00643 -0.00328 -0.00649
F9 -0.00674 0.00299 0.00939
F10 -0.00049 0.00031 -0.00066
F11 -0.00105 0.00093 -0.00157
F12 0.00085 -0.01330 -0.01600
F13 0.00101 0.00063 -0.00186
F14 -0.00026 0.00025 -0.00187
F15 0.00023 0.00094 0.00427
F16 -0.01156 0.00730 -0.01192
F17 0.00235 0.00182 -0.00216
F18 -0.00102 0.00050 0.00089
F19 0.00086 0.00034 -0.00184
F20 -0.00176 0.00292 -0.00360
V1 0.00302 -0.00367 0.00236
V2 0.00159 0.00312 0.01177
V3 0.00504 -0.00499 0.00030
Sb1 -0.16892 -0.14520 -0.17243
Ce1 -0.00304 0.00072 0.01098

F5 moved by 0.01500 0.00000 0.00001
F1 0.00020 0.00074 0.00040
F2 0.00170 0.00652 0.00307
F3 -0.00058 -0.00188 0.00232
F4 0.00373 0.00103 0.00493
F5 -0.15643 0.10758 -0.05369
F6 0.00390 -0.00379 -0.01547
F7 -0.01296 -0.01056 -0.00014
F8 -0.00218 -0.01525 -0.01175
F9 -0.00392 -0.00064 0.00402
F10 0.00115 0.00032 0.00015
F11 0.00664 -0.00761 0.00175
F12 0.00209 0.00101 -0.00124
F13 0.00835 0.00625 0.00351
F14 -0.00135 0.00026 -0.00081
F15 0.00542 -0.00029 0.01806
F16 0.01252 -0.01933 0.00698
F17 0.03690 0.01146 -0.01091
F18 0.00003 -0.00018 0.00169
F19 -0.00373 -0.00455 0.00189
F20 -0.00624 0.00412 0.00360
V1 0.00003 -0.00754 0.00328
V2 0.00022 -0.00096 -0.00509
V3 0.09114 -0.06600 0.02233
Sb1 0.00685 0.01328 -0.00172
Ce1 0.00651 -0.01404 0.02285

F5 moved by -0.01500 0.00000 -0.00001
F1 0.00017 -0.00131 -0.00455
F2 -0.00241 -0.00410 -0.00378
F3 0.00121 -0.00098 0.00214
F4 0.00278 0.00219 0.00093
F5 0.15899 -0.11089 0.05234
F6 -0.00347 0.00356 0.01490
F7 0.01127 0.00690 0.00028
F8 -0.00232 0.01331 0.00699
F9 -0.00365 0.00367 0.00228
F10 -0.00170 0.00181 -0.00041
F11 -0.00723 0.00777 -0.00029
F12 0.00305 -0.00183 -0.00343
F13 -0.00642 -0.00500 -0.00571
F14 0.00092 0.00109 -0.00239
F15 -0.00497 0.00116 -0.01436
F16 -0.01145 0.01869 -0.01005
F17 -0.03477 -0.00838 0.00993
F18 -0.00049 -0.00075 -0.00092
F19 0.00351 0.00381 0.00013
F20 0.00430 -0.00296 -0.00342
V1 0.00071 0.00670 -0.00468
V2 0.00076 -0.00323 0.00740
V3 -0.09657 0.07283 -0.02499
Sb1 -0.00640 -0.01593 0.00313
Ce1 -0.00585 0.01178 -0.02142

F5 moved by 0.00556 0.01393 0.00001
F1 0.00034 0.00018 -0.00201
F2 0.00206 0.00619 0.00471
F3 0.00025 -0.00109 0.00330
F4 0.00340 0.00295 0.00295
F5 0.04242 -0.09389 0.01464
F6 -0.00399 0.00035 0.00817
F7 -0.00652 0.02404 -0.00471
F8 -0.00690 0.00990 0.00281
F9 -0.00427 0.00299 0.00277
F10 -0.00015 0.00110 0.00030
F11 -0.00259 0.00389 0.00013
F12 0.00524 0.00931 0.00248
F13 -0.00235 -0.00262 -0.00350
F14 -0.00033 0.00052 -0.00143
F15 -0.00026 -0.00292 0.00056
F16 -0.00544 0.00863 -0.00292
F17 0.00299 -0.00827 0.00414
F18 -0.00028 -0.00091 0.00062
F19 0.00185 0.00343 -0.00078
F20 0.00046 -0.00200 -0.00248
V1 0.00033 0.00521 -0.00414
V2 -0.00071 -0.00881 0.00012
V3 -0.02811 0.05305 -0.02003
Sb1 0.00153 -0.01522 -0.00277
Ce1 0.00102 0.00391 -0.00290

F5 moved by -0.00556 -0.01393 -0.00001
F1 0.00004 -0.00076 -0.00213
F2 -0.00265 -0.00389 -0.00533
F3 0.00039 -0.00178 0.00113
F4 0.00314 0.00024 0.00291
F5 -0.04310 0.09552 -0.01608
F6 0.00433 -0.00066 -0.00894
F7 0.00431 -0.02657 0.00460
F8 0.00267 -0.01195 -0.00764
F9 -0.00331 0.00001 0.00353
F10 -0.00036 0.00099 -0.00055
F11 0.00215 -0.00386 0.00151
F12 -0.00026 -0.01056 -0.00738
F13 0.00457 0.00382 0.00152
F14 -0.00011 0.00085 -0.00176
F15 0.00077 0.00387 0.00378
F16 0.00679 -0.00968 0.00011
F17 -0.00064 0.01118 -0.00514
F18 -0.00018 0.00000 0.00017
F19 -0.00201 -0.00419 0.00287
F20 -0.00202 0.00297 0.00276
V1 0.00042 -0.00619 0.00269
V2 0.00165 0.00472 0.00214
V3 0.02752 -0.05313 0.01892
Sb1 -0.00118 0.01294 0.00429
Ce1 -0.00294 -0.00397 0.00203

F5 moved by 0.00246 0.00390 0.01427
F1 0.00022 0.00105 0.00067
F2 0.00266 0.00746 0.00359
F3 0.00009 -0.00016 0.00424
F4 0.00379 0.00161 0.00467
F5 -0.04945 0.01758 -0.06981
F6 -0.00695 0.00667 -0.00059
F7 -0.00200 -0.00203 -0.00305
F8 -0.00672 0.00187 -0.00678
F9 -0.00419 0.00075 0.00426
F10 -0.00030 0.00131 0.00134
F11 0.00488 -0.00565 0.00169
F12 0.00423 0.00461 -0.00130
F13 0.00466 0.00346 0.00233
F14 -0.00042 0.00096 -0.00028
F15 0.01260 -0.00668 0.01468
F16 0.00692 -0.00583 -0.00184
F17 0.01152 0.00653 -0.00915
F18 -0.00031 -0.00049 0.00468
F19 -0.00205 -0.00294 0.00112
F20 -0.00415 0.00309 0.00905
V1 0.00316 -0.00629 -0.01033
V2 -0.00009 -0.00384 -0.00544
V3 0.00221 -0.00560 0.02777
Sb1 0.00237 -0.00223 -0.00441
Ce1 0.01730 -0.01529 0.03291

F5 moved by -0.00246 -0.00390 -0.01427
F1 0.00016 -0.00162 -0.00479
F2 -0.00318 -0.00513 -0.00419
F3 0.00055 -0.00276 0.00020
F4 0.00274 0.00158 0.00123
F5 0.04612 -0.01442 0.06662
F6 0.00712 -0.00676 -0.00014
F7 0.00008 -0.00166 0.00318
F8 0.00244 -0.00382 0.00192
F9 -0.00339 0.00225 0.00208
F10 -0.00021 0.00077 -0.00158
F11 -0.00494 0.00542 0.00004
F12 0.00085 -0.00562 -0.00340
F13 -0.00214 -0.00221 -0.00412
F14 0.00000 0.00045 -0.00290
F15 -0.01254 0.00796 -0.01069
F16 -0.00556 0.00475 -0.00098
F17 -0.00878 -0.00341 0.00800
F18 -0.00013 -0.00043 -0.00385
F19 0.00204 0.00229 0.00084
F20 0.00284 -0.00227 -0.00852
V1 -0.00241 0.00521 0.00880
V2 0.00090 -0.00026 0.00770
V3 -0.00126 0.00519 -0.02831
Sb1 -0.00195 0.00001 0.00572
Ce1 -0.01935 0.01441 -0.03281

F6 moved by 0.01500 0.00000 0.00001
F1 0.00097 -0.00039 -0.00227
F2 0.01154 0.00058 -0.00083
F3 0.00060 -0.00155 0.00219
F4 0.00357 0.00151 0.00328
F5 0.00285 -0.00521 -0.00749
F6 -0.06696 -0.00514 0.00384
F7 0.00129 0.00097 -0.01206
F8 -0.00206 -0.00120 -0.00249
F9 -0.00397 0.00158 0.00306
F10 0.00623 -0.00302 -0.01177
F11 0.00109 0.00092 0.00122
F12 0.00265 -0.00064 -0.00236
F13 0.00549 0.00907 -0.00844
F14 0.00711 0.00531 0.00992
F15 -0.00092 0.00146 0.00112
F16 0.00106 -0.00203 0.00223
F17 0.00741 0.01272 0.01094
F18 0.00056 -0.00035 0.00032
F19 0.00126 -0.00196 0.00054
F20 0.00491 -0.00980 0.00864
V1 0.01652 -0.00201 0.00148
V2 -0.00969 -0.00151 0.00200
V3 0.01766 0.00006 -0.00271
Sb1 -0.00022 0.00028 -0.00006
Ce1 -0.00897 0.00024 -0.00029

F6 moved by -0.01500 0.00000 -0.00001
F1 -0.00059 -0.00016 -0.00184
F2 -0.01226 0.00160 0.00025
F3 0.00004 -0.00132 0.00227
F4 0.00296 0.00169 0.00261
F5 -0.00448 0.00665 0.00533
F6 0.06759 0.00475 -0.00418
F7 -0.00326 -0.00441 0.01197
F8 -0.00221 -0.00080 -0.00246
F9 -0.00361 0.00141 0.00325
F10 -0.00668 0.00511 0.01182
F11 -0.00097 -0.00124 0.00065
F12 0.00247 -0.00025 -0.00236
F13 -0.00266 -0.00801 0.00699
F14 -0.00753 -0.00388 -0.01286
F15 0.00138 -0.00046 0.00320
F16 0.00025 0.00109 -0.00519
F17 -0.00494 -0.00999 -0.01227
F18 -0.00107 -0.00048 0.00042
F19 -0.00126 0.00136 0.00147
F20 -0.00593 0.01030 -0.00815
V1 -0.01588 0.00123 -0.00412
V2 0.01044 -0.00262 0.00010
V3 -0.01752 0.00029 0.00243
Sb1 0.00068 -0.00262 0.00151
Ce1 0.00502 0.00068 -0.00081

F6 moved by 0.00556 0.01393 0.00001
F1 0.00047 0.00090 -0.00094
F2 0.00372 -0.00082 -0.00006
F3 0.00042 -0.00135 0.00176
F4 0.00313 0.00206 0.00230
F5 -0.00287 0.00048 0.00326
F6 -0.02931 -0.07590 0.01971
F7 0.00315 -0.00230 -0.01490
F8 -0.00187 0.00006 -0.00244
F9 -0.00358 0.00207 0.00231
F10 -0.00052 -0.00258 0.00396
F11 0.00143 0.00382 0.00139
F12 0.00241 0.00012 -0.00269
F13 0.01168 0.01290 -0.01183
F14 0.00560 0.00048 0.01115
F15 0.00111 -0.00025 0.00165
F16 -0.00056 0.00030 -0.00434
F17 0.01272 0.01410 0.01613
F18 -0.00023 0.00172 -0.00590
F19 -0.00119 0.00355 0.00150
F20 -0.00909 0.00710 -0.00603
V1 0.00567 0.02671 -0.02751
V2 -0.00300 -0.00429 -0.00293
V3 0.00577 0.02290 0.01328
Sb1 0.00033 -0.00417 0.00420
Ce1 -0.00540 -0.00766 -0.00303

F6 moved by -0.00556 -0.01393 -0.00001
F1 -0.00008 -0.00147 -0.00319
F2 -0.00427 0.00283 -0.00062
F3 0.00021 -0.00152 0.00270
F4 0.00340 0.00113 0.00360
F5 0.00122 0.00114 -0.00528
F6 0.02976 0.07554 -0.02040
F7 -0.00502 -0.00128 0.01474
F8 -0.00240 -0.00208 -0.00251
F9 -0.00399 0.00092 0.00401
F10 0.00012 0.00455 -0.00424
F11 -0.00120 -0.00408 0.00050
F12 0.00272 -0.00100 -0.00203
F13 -0.00926 -0.01212 0.01071
F14 -0.00592 0.00084 -0.01417
F15 -0.00067 0.00125 0.00267
F16 0.00188 -0.00130 0.00145
F17 -0.01066 -0.01155 -0.01786
F18 -0.00033 -0.00262 0.00667
F19 0.00113 -0.00415 0.00053
F20 0.00824 -0.00639 0.00645
V1 -0.00474 -0.02719 0.02585
V2 0.00368 0.00038 0.00509
V3 -0.00545 -0.02235 -0.01385
Sb1 0.00013 0.00185 -0.00279
Ce1 0.00148 0.00856 0.00196

F6 moved by 0.00246 0.00390 0.01427
F1 0.00022 0.00160 -0.00305
F2 0.00172 -0.00393 -0.00930
F3 0.00009 -0.00357 0.00703
F4 0.00454 0.00030 0.00717
F5 -0.01560 0.01477 -0.00180
F6 -0.00840 -0.00015 -0.20811
F7 -0.01879 -0.01762 0.01283
F8 -0.00184 -0.00173 -0.00118
F9 -0.00472 -0.00099 0.00754
F10 -0.02321 0.01615 0.01432
F11 -0.00330 0.00335 -0.00426
F12 0.00218 -0.00094 0.00032
F13 -0.01451 -0.01455 -0.00760
F14 0.02587 0.01725 0.01548
F15 0.00637 0.01016 0.02046
F16 0.00726 -0.01088 0.00797
F17 0.03125 0.03430 0.00660
F18 0.00163 -0.00616 0.03931
F19 0.00349 0.00275 -0.00391
F20 0.01734 -0.01756 -0.00477
V1 0.00128 -0.01200 0.06164
V2 -0.00065 -0.01157 0.02580
V3 -0.00522 -0.00390 0.00762
Sb1 -0.00114 0.01136 -0.02058
Ce1 -0.00586 -0.00652 0.03048

F6 moved by -0.00246 -0.00390 -0.01427
F1 0.00017 -0.00221 -0.00120
F2 -0.00228 0.00585 0.00854
F3 0.00055 0.00070 -0.00259
F4 0.00199 0.00289 -0.00131
F5 0.01420 -0.01339 0.00001
F6 0.00839 0.00446 0.20366
F7 0.01762 0.01487 -0.01280
F8 -0.00241 -0.00022 -0.00370
F9 -0.00287 0.00399 -0.00126
F10 0.02217 -0.01383 -0.01428
F11 0.00335 -0.00377 0.00613
F12 0.00296 0.00005 -0.00502
F13 0.01735 0.01593 0.00568
F14 -0.02552 -0.01550 -0.01809
F15 -0.00605 -0.00934 -0.01645
F16 -0.00609 0.01006 -0.01093
F17 -0.02964 -0.03233 -0.00775
F18 -0.00197 0.00542 -0.03772
F19 -0.00343 -0.00348 0.00586
F20 -0.01836 0.01820 0.00477
V1 -0.00074 0.00716 -0.05373
V2 0.00135 0.00779 -0.02303
V3 0.00569 0.00302 -0.01492
Sb1 0.00159 -0.01372 0.02205
Ce1 0.00198 0.00730 -0.03192

F7 moved by 0.01500 0.00000 0.00001
F1 0.00029 0.00028 -0.00051
F2 0.00362 0.00080 0.00706
F3 0.00023 0.00041 0.00141
F4 0.00594 0.00233 0.00201
F5 -0.01295 -0.00014 0.00032
F6 0.00251 0.00336 -0.02096
F7 -0.20354 -0.18160 -0.00588
F8 -0.00227 -0.00199 -0.00240
F9 -0.00402 -0.00014 0.00478
F10 0.00208 -0.00028 0.00036
F11 -0.00010 0.00213 0.00420
F12 0.00687 0.00302 -0.00426
F13 0.00234 0.00150 -0.00095
F14 -0.00215 -0.00052 -0.00062
F15 0.00101 0.01276 0.02987
F16 0.02824 -0.00760 0.00687
F17 0.01030 0.00803 -0.00703
F18 -0.00023 0.00006 -0.00055
F19 0.00112 0.00050 0.00109
F20 -0.00146 0.00116 -0.00007
V1 0.00045 -0.00202 0.00567
V2 -0.00272 -0.00404 -0.00847
V3 0.17230 0.16396 -0.01326
Sb1 -0.00543 0.00161 0.00140
Ce1 -0.00243 -0.00366 -0.00006

F7 moved by -0.01500 0.00000 -0.00001
F1 0.00008 -0.00085 -0.00363
F2 -0.00416 0.00124 -0.00752
F3 0.00043 -0.00329 0.00304
F4 0.00062 0.00090 0.00383
F5 0.01125 0.00185 -0.00225
F6 -0.00203 -0.00362 0.02000
F7 0.20877 0.18980 0.00592
F8 -0.00194 -0.00003 -0.00253
F9 -0.00348 0.00312 0.00155
F10 -0.00251 0.00236 -0.00058
F11 0.00016 -0.00251 -0.00234
F12 -0.00167 -0.00379 -0.00049
F13 0.00045 -0.00028 -0.00063
F14 0.00176 0.00187 -0.00259
F15 -0.00031 -0.01162 -0.02583
F16 -0.02785 0.00669 -0.00992
F17 -0.00806 -0.00518 0.00609
F18 -0.00031 -0.00093 0.00136
F19 -0.00113 -0.00115 0.00091
F20 0.00043 -0.00047 0.00037
V1 0.00028 0.00085 -0.00706
V2 0.00352 -0.00004 0.01066
V3 -0.17835 -0.17571 0.01267
Sb1 0.00552 -0.00403 0.00009
Ce1 -0.00148 0.00472 -0.00110

F7 moved by 0.00556 0.01393 0.00001
F1 0.00041 -0.00005 -0.00031
F2 0.00159 -0.00085 0.00332
F3 -0.00017 0.00214 0.00056
F4 0.00548 0.00211 0.00130
F5 -0.01324 0.02851 -0.00690
F6 0.00357 -0.00026 -0.02396
F7 -0.23941 -0.30704 0.00120
F8 -0.00791 0.00802 -0.00289
F9 -0.00711 0.00143 -0.00009
F10 0.00250 -0.00071 0.00031
F11 0.00144 0.00450 0.00841
F12 0.00812 0.00557 -0.00455
F13 0.00215 0.00154 -0.00160
F14 -0.00249 -0.00092 -0.00038
F15 0.00744 0.01476 0.04015
F16 0.01114 -0.01414 0.00489
F17 0.01802 0.01239 -0.01121
F18 -0.00018 0.00031 -0.00104
F19 0.00113 0.00118 0.00166
F20 -0.00124 0.00106 -0.00090
V1 0.00003 -0.00206 0.00779
V2 -0.00440 -0.00024 -0.01059
V3 0.21097 0.25997 -0.01563
Sb1 0.00134 -0.00462 0.00778
Ce1 0.00081 -0.01266 0.00271

F7 moved by -0.00556 -0.01393 -0.00001
F1 -0.00003 -0.00053 -0.00384
F2 -0.00226 0.00283 -0.00411
F3 0.00083 -0.00505 0.00388
F4 0.00105 0.00105 0.00458
F5 0.01202 -0.02787 0.00527
F6 -0.00310 0.00019 0.02296
F7 0.25879 0.32540 -0.00119
F8 0.00353 -0.00997 -0.00212
F9 -0.00040 0.00148 0.00646
F10 -0.00296 0.00279 -0.00055
F11 -0.00126 -0.00490 -0.00635
F12 -0.00282 -0.00632 -0.00023
F13 0.00070 -0.00028 0.00008
F14 0.00212 0.00228 -0.00286
F15 -0.00678 -0.01371 -0.03681
F16 -0.00970 0.01326 -0.00774
F17 -0.01617 -0.00997 0.01067
F18 -0.00035 -0.00118 0.00183
F19 -0.00118 -0.00188 0.00036
F20 0.00023 -0.00036 0.00124
V1 0.00069 0.00083 -0.00912
V2 0.00516 -0.00358 0.01292
V3 -0.23222 -0.28096 0.01508
Sb1 -0.00106 0.00262 -0.00628
Ce1 -0.00483 0.01377 -0.00412

F7 moved by 0.00246 0.00390 0.01427
F1 0.00039 0.00108 0.00045
F2 0.00382 0.00066 0.00589
F3 0.00023 -0.00087 0.00206
F4 0.00366 0.00102 0.00322
F5 -0.00532 0.00399 -0.00443
F6 -0.01032 -0.01075 0.00959
F7 -0.08839 -0.09776 -0.04204
F8 -0.00380 0.00014 -0.00473
F9 -0.00070 -0.00192 0.00664
F10 0.00071 0.00069 0.00108
F11 0.00173 0.00447 0.00708
F12 0.00392 0.00052 -0.00389
F13 0.00101 0.00008 -0.00029
F14 -0.00081 0.00033 -0.00024
F15 0.00958 0.01498 0.01750
F16 0.00707 -0.00413 -0.00177
F17 0.00965 0.00780 -0.00509
F18 -0.00023 -0.00082 0.00300
F19 0.00057 0.00062 0.00110
F20 -0.00023 -0.00004 0.00019
V1 -0.00009 0.00121 -0.00760
V2 -0.00288 -0.00485 -0.00814
V3 0.07335 0.08477 0.01286
Sb1 -0.00167 0.00224 0.00559
Ce1 -0.00124 -0.00353 0.00197

F7 moved by -0.00246 -0.00390 -0.01427
F1 0.00000 -0.00164 -0.00457
F2 -0.00425 0.00130 -0.00638
F3 0.00041 -0.00203 0.00241
F4 0.00288 0.00218 0.00268
F5 0.00359 -0.00229 0.00240
F6 0.01042 0.01022 -0.01017
F7 0.08688 0.09445 0.03962
F8 -0.00044 -0.00219 -0.00024
F9 -0.00695 0.00497 -0.00043
F10 -0.00116 0.00138 -0.00128
F11 -0.00154 -0.00463 -0.00493
F12 0.00122 -0.00142 -0.00083
F13 0.00178 0.00111 -0.00128
F14 0.00043 0.00103 -0.00297
F15 -0.00928 -0.01424 -0.01350
F16 -0.00570 0.00312 -0.00107
F17 -0.00701 -0.00468 0.00382
F18 -0.00031 -0.00007 -0.00212
F19 -0.00057 -0.00124 0.00090
F20 -0.00073 0.00068 0.00012
V1 0.00082 -0.00229 0.00598
V2 0.00359 0.00082 0.01031
V3 -0.07332 -0.08462 -0.01119
Sb1 0.00207 -0.00447 -0.00424
Ce1 -0.00282 0.00447 -0.00303

F8 moved by 0.01500 0.00000 0.00001
F1 0.00032 0.00048 -0.00074
F2 -0.00010 0.00172 -0.00022
F3 0.00145 -0.00281 0.01020
F4 0.00599 0.00492 0.00607
F5 -0.00070 -0.00435 -0.00439
F6 0.00025 0.00014 -0.00020
F7 -0.00114 -0.00789 -0.00001
F8 -0.14932 -0.05083 -0.08300
F9 -0.00868 0.00044 0.00125
F10 -0.00051 0.00107 0.00046
F11 0.00422 -0.00292 0.00380
F12 0.03241 0.00192 0.00027
F13 0.00341 0.00190 0.00113
F14 0.00023 0.00068 -0.00098
F15 0.00001 0.00012 -0.00003
F16 -0.00122 0.01286 -0.00279
F17 0.00711 0.00769 -0.00164
F18 0.00011 -0.00059 0.00088
F19 -0.00071 -0.00100 -0.00124
F20 -0.00311 0.00200 0.00235
V1 0.00038 -0.00224 -0.00326
V2 -0.00222 -0.00120 -0.00166
V3 0.00409 -0.00141 0.00468
Sb1 0.10726 0.04475 0.07974
Ce1 0.00046 -0.00550 -0.01065

F8 moved by -0.01500 0.00000 -0.00001
F1 0.00006 -0.00104 -0.00339
F2 -0.00052 0.00037 -0.00047
F3 -0.00074 0.00002 -0.00586
F4 0.00057 -0.00172 -0.00019
F5 -0.00105 0.00610 0.00236
F6 0.00013 -0.00039 -0.00062
F7 -0.00079 0.00431 0.00014
F8 0.15032 0.05298 0.08459
F9 0.00120 0.00262 0.00516
F10 0.00004 0.00102 -0.00068
F11 -0.00423 0.00263 -0.00192
F12 -0.02841 -0.00290 -0.00508
F13 -0.00091 -0.00075 -0.00289
F14 -0.00062 0.00068 -0.00222
F15 0.00044 0.00089 0.00435
F16 0.00260 -0.01397 -0.00007
F17 -0.00467 -0.00471 0.00061
F18 -0.00063 -0.00030 -0.00008
F19 0.00064 0.00031 0.00329
F20 0.00192 -0.00124 -0.00201
V1 0.00039 0.00117 0.00173
V2 0.00300 -0.00282 0.00389
V3 -0.00387 0.00159 -0.00551
Sb1 -0.11159 -0.05102 -0.08450
Ce1 -0.00329 0.00610 0.00939

F8 moved by 0.00556 0.01393 0.00001
F1 0.00006 0.00119 -0.00001
F2 -0.00008 0.00283 -0.00023
F3 -0.00215 -0.00665 0.00155
F4 0.00658 0.00353 0.00576
F5 -0.01422 0.01515 -0.00159
F6 0.00004 0.00112 -0.00133
F7 -0.00188 0.00535 -0.00122
F8 -0.10320 -0.10742 -0.09840
F9 -0.00437 0.00758 0.01690
F10 -0.00070 0.00152 0.00026
F11 0.00369 -0.00362 0.00261
F12 0.01727 -0.00490 -0.00265
F13 0.00572 0.00347 0.00279
F14 0.00038 0.00116 -0.00117
F15 -0.00035 0.00192 0.00089
F16 0.00551 0.02805 -0.00331
F17 0.00976 0.01093 -0.00259
F18 -0.00010 -0.00075 0.00152
F19 -0.00097 -0.00278 -0.00111
F20 -0.00477 0.00320 0.00308
V1 0.00047 -0.00388 -0.00371
V2 -0.00131 -0.00275 -0.00198
V3 0.00812 -0.02198 0.00839
Sb1 0.07754 0.06363 0.07040
Ce1 -0.00107 0.00403 0.00516

F8 moved by -0.00556 -0.01393 -0.00001
F1 0.00032 -0.00176 -0.00413
F2 -0.00051 -0.00075 -0.00041
F3 0.00288 0.00382 0.00303
F4 -0.00001 -0.00028 0.00017
F5 0.01240 -0.01345 -0.00033
F6 0.00035 -0.00136 0.00054
F7 0.00006 -0.00884 0.00135
F8 0.10424 0.10779 0.09832
F9 -0.00309 -0.00460 -0.01083
F10 0.00023 0.00056 -0.00047
F11 -0.00352 0.00321 -0.00073
F12 -0.01220 0.00419 -0.00201
F13 -0.00284 -0.00221 -0.00431
F14 -0.00075 0.00023 -0.00202
F15 0.00080 -0.00094 0.00338
F16 -0.00461 -0.03004 0.00043
F17 -0.00704 -0.00775 0.00153
F18 -0.00040 -0.00015 -0.00065
F19 0.00104 0.00218 0.00304
F20 0.00381 -0.00252 -0.00275
V1 0.00021 0.00273 0.00205
V2 0.00203 -0.00131 0.00422
V3 -0.00811 0.02212 -0.00916
Sb1 -0.08209 -0.06790 -0.07439
Ce1 -0.00319 -0.00304 -0.00584

F8 moved by 0.00246 0.00390 0.01427
F1 -0.00029 0.00260 0.00319
F2 -0.00033 0.00318 0.00037
F3 0.01063 -0.00654 0.01728
F4 0.00894 0.00594 0.00618
F5 -0.01377 0.01357 -0.00685
F6 0.00013 0.00029 0.00058
F7 -0.00117 -0.00046 -0.00247
F8 -0.11504 -0.10088 -0.17729
F9 -0.00317 0.01949 0.02376
F10 0.00015 0.00017 0.00210
F11 0.00716 -0.00600 0.00543
F12 0.01398 -0.00271 -0.01102
F13 0.00961 0.00630 0.00686
F14 -0.00079 -0.00027 0.00060
F15 -0.00034 0.00038 -0.00340
F16 -0.00064 0.01490 -0.00972
F17 0.01126 0.01153 -0.00596
F18 -0.00027 -0.00173 0.00771
F19 -0.00893 -0.00730 0.00796
F20 -0.00873 0.00593 0.00652
V1 0.00065 -0.00411 -0.01516
V2 0.00135 0.00195 -0.01194
V3 0.00715 -0.01472 0.01513
Sb1 0.08248 0.05087 0.11406
Ce1 -0.00002 0.00752 0.02611

F8 moved by -0.00246 -0.00390 -0.01427
F1 0.00067 -0.00316 -0.00728
F2 -0.00029 -0.00102 -0.00109
F3 -0.01021 0.00387 -0.01307
F4 -0.00238 -0.00269 -0.00019
F5 0.01169 -0.01167 0.00450
F6 0.00024 -0.00052 -0.00147
F7 -0.00075 -0.00287 0.00254
F8 0.12055 0.10341 0.17839
F9 -0.00430 -0.01710 -0.01806
F10 -0.00063 0.00191 -0.00231
F11 -0.00708 0.00563 -0.00359
F12 -0.00860 0.00194 0.00653
F13 -0.00688 -0.00496 -0.00849
F14 0.00037 0.00165 -0.00377
F15 0.00077 0.00058 0.00765
F16 0.00197 -0.01557 0.00691
F17 -0.00856 -0.00836 0.00468
F18 -0.00019 0.00081 -0.00674
F19 0.00868 0.00645 -0.00586
F20 0.00729 -0.00502 -0.00609
V1 0.00008 0.00290 0.01345
V2 -0.00054 -0.00593 0.01416
V3 -0.00683 0.01457 -0.01567
Sb1 -0.09247 -0.05940 -0.12131
Ce1 -0.00260 -0.00553 -0.02379

F9 moved by 0.01500 0.00000 0.00001
F1 0.00367 -0.00431 -0.00691
F2 0.00002 0.00004 -0.00119
F3 0.00194 -0.01010 0.00203
F4 0.02932 0.00078 0.00163
F5 -0.00098 0.00034 -0.00128
F6 0.00001 0.00016 -0.00144
F7 -0.00126 -0.00529 0.00437
F8 -0.00702 0.00024 -0.00143
F9 -0.26332 0.11669 0.13735
F10 -0.00065 0.00127 0.00026
F11 -0.00033 0.00016 0.00034
F12 0.00541 -0.00228 -0.00635
F13 0.00060 0.00088 -0.00193
F14 0.00049 0.00087 -0.00163
F15 -0.00078 -0.00112 0.00275
F16 -0.00088 0.00575 -0.01200
F17 0.00083 0.00152 -0.00079
F18 0.00254 0.00452 -0.00370
F19 0.00064 0.00002 0.00025
F20 0.00062 -0.00045 0.00009
V1 -0.00112 -0.00280 0.00353
V2 -0.00100 0.00053 0.00431
V3 0.00787 0.00273 -0.00299
Sb1 0.22449 -0.11108 -0.11664
Ce1 -0.00110 0.00085 0.00140

F9 moved by -0.01500 0.00000 -0.00001
F1 -0.00323 0.00362 0.00261
F2 -0.00063 0.00198 0.00050
F3 -0.00121 0.00742 0.00235
F4 -0.02376 0.00235 0.00420
F5 -0.00070 0.00125 -0.00073
F6 0.00037 -0.00042 0.00059
F7 -0.00070 0.00174 -0.00420
F8 0.00286 -0.00234 -0.00363
F9 0.26881 -0.12272 -0.14113
F10 0.00019 0.00079 -0.00046
F11 0.00043 -0.00049 0.00151
F12 -0.00023 0.00140 0.00162
F13 0.00211 0.00027 0.00034
F14 -0.00089 0.00053 -0.00158
F15 0.00120 0.00216 0.00151
F16 0.00229 -0.00684 0.00927
F17 0.00164 0.00144 -0.00032
F18 -0.00305 -0.00530 0.00448
F19 -0.00060 -0.00066 0.00174
F20 -0.00158 0.00114 0.00021
V1 0.00187 0.00168 -0.00505
V2 0.00176 -0.00448 -0.00199
V3 -0.00757 -0.00251 0.00230
Sb1 -0.23657 0.11785 0.12831
Ce1 -0.00281 0.00007 -0.00243

F9 moved by 0.00556 0.01393 0.00001
F1 -0.00143 0.00160 0.00076
F2 -0.00028 0.00147 -0.00078
F3 -0.01221 0.00778 0.00270
F4 0.01677 -0.00523 0.00209
F5 -0.00289 0.00291 -0.00211
F6 0.00021 0.00053 -0.00339
F7 -0.00258 -0.00246 -0.00162
F8 -0.00502 0.00598 0.01432
F9 0.00818 -0.06018 -0.01271
F10 -0.00099 0.00231 -0.00061
F11 0.00050 -0.00061 0.00131
F12 0.00158 -0.00190 -0.00189
F13 0.00130 0.00047 -0.00231
F14 0.00081 0.00223 -0.00219
F15 -0.00095 0.00750 -0.00310
F16 0.00593 0.00081 -0.01511
F17 0.00295 0.00360 -0.00197
F18 0.00417 0.00629 -0.00639
F19 -0.00048 -0.00084 0.00141
F20 -0.00007 -0.00025 -0.00030
V1 -0.00074 -0.00359 0.00713
V2 0.00055 -0.00421 0.00039
V3 0.00477 -0.00547 0.00998
Sb1 -0.01783 0.04255 0.01706
Ce1 -0.00227 -0.00122 -0.00268

F9 moved by -0.00556 -0.01393 -0.00001
F1 0.00183 -0.00217 -0.00491
F2 -0.00033 0.00056 0.00010
F3 0.01258 -0.01049 0.00175
F4 -0.01035 0.00854 0.00378
F5 0.00123 -0.00133 0.00012
F6 0.00018 -0.00078 0.00253
F7 0.00067 -0.00100 0.00172
F8 0.00068 -0.00796 -0.01903
F9 -0.01707 0.06435 0.01979
F10 0.00052 -0.00024 0.00042
F11 -0.00038 0.00026 0.00055
F12 0.00358 0.00099 -0.00286
F13 0.00146 0.00070 0.00071
F14 -0.00119 -0.00083 -0.00103
F15 0.00142 -0.00672 0.00757
F16 -0.00470 -0.00169 0.01239
F17 -0.00050 -0.00066 0.00087
F18 -0.00450 -0.00688 0.00706
F19 0.00049 0.00019 0.00060
F20 -0.00089 0.00094 0.00061
V1 0.00146 0.00248 -0.00864
V2 0.00019 0.00021 0.00189
V3 -0.00454 0.00563 -0.01088
Sb1 0.01982 -0.04637 -0.01669
Ce1 -0.00167 0.00217 0.00160

F9 moved by 0.00246 0.00390 0.01427
F1 -0.00387 0.00522 0.00453
F2 -0.00050 0.00274 0.00164
F3 -0.00003 -0.00379 -0.00365
F4 0.01304 -0.00065 -0.00434
F5 -0.00059 0.00063 -0.00019
F6 0.00010 -0.00076 0.00334
F7 0.00013 -0.00619 0.00426
F8 -0.00515 0.01627 0.01977
F9 0.11825 -0.07894 -0.11854
F10 -0.00022 0.00123 0.00031
F11 0.00131 -0.00100 0.00283
F12 0.00092 -0.00045 -0.00294
F13 0.00078 -0.00159 0.00340
F14 -0.00047 0.00096 -0.00112
F15 -0.00006 -0.00027 -0.00229
F16 -0.00732 -0.00886 0.00923
F17 0.00144 0.00134 0.00038
F18 -0.00052 -0.00106 -0.00004
F19 -0.00148 -0.00122 0.00313
F20 -0.00126 0.00061 0.00152
V1 0.00270 0.00261 -0.00440
V2 0.00147 -0.00589 -0.00713
V3 -0.00148 0.00850 0.00126
Sb1 -0.11350 0.07250 0.10192
Ce1 -0.00372 -0.00202 -0.01285

F9 moved by -0.00246 -0.00390 -0.01427
F1 0.00442 -0.00591 -0.00879
F2 -0.00011 -0.00072 -0.00232
F3 0.00076 0.00083 0.00807
F4 -0.00648 0.00382 0.01028
F5 -0.00111 0.00098 -0.00183
F6 0.00029 0.00051 -0.00419
F7 -0.00198 0.00261 -0.00402
F8 0.00078 -0.01765 -0.02400
F9 -0.12152 0.08021 0.12371
F10 -0.00024 0.00083 -0.00049
F11 -0.00118 0.00063 -0.00098
F12 0.00423 -0.00046 -0.00184
F13 0.00204 0.00287 -0.00507
F14 0.00007 0.00042 -0.00209
F15 0.00050 0.00132 0.00657
F16 0.00839 0.00770 -0.01193
F17 0.00105 0.00162 -0.00150
F18 -0.00004 0.00012 0.00096
F19 0.00148 0.00057 -0.00112
F20 0.00027 0.00010 -0.00119
V1 -0.00202 -0.00376 0.00273
V2 -0.00074 0.00193 0.00939
V3 0.00172 -0.00832 -0.00194
Sb1 0.10960 -0.07322 -0.10017
Ce1 -0.00020 0.00291 0.01177

F10 moved by 0.01500 0.00000 0.00001
F1 0.01315 -0.02051 -0.00643
F2 0.01192 0.01205 0.01973
F3 0.00144 0.00072 0.00049
F4 0.00352 0.00093 0.00337
F5 0.00065 0.00032 -0.00114
F6 0.00662 -0.00303 -0.02474
F7 0.00133 0.00027 0.00009
F8 -0.00241 -0.00142 -0.00192
F9 -0.00422 0.00085 0.00342
F10 -0.15746 0.10243 -0.02006
F11 0.01836 -0.01611 0.01235
F12 0.00282 -0.00065 -0.00160
F13 -0.01032 -0.00495 -0.00374
F14 0.02947 0.01151 -0.00655
F15 0.00044 0.00083 0.00252
F16 0.00004 -0.00003 -0.00112
F17 -0.00049 0.00050 -0.00044
F18 0.00607 -0.01360 0.01292
F19 -0.00827 -0.00627 0.00447
F20 0.01957 -0.01943 -0.01318
V1 0.06147 -0.04323 0.00693
V2 0.01309 -0.00869 0.00815
V3 -0.00099 -0.00130 0.00516
Sb1 0.00042 -0.00057 -0.00226
Ce1 -0.00623 0.00931 0.00358

F10 moved by -0.01500 0.00000 -0.00001
F1 -0.01290 0.02056 0.00249
F2 -0.01256 -0.01028 -0.02084
F3 -0.00078 -0.00357 0.00396
F4 0.00302 0.00225 0.00252
F5 -0.00232 0.00126 -0.00087
F6 -0.00631 0.00278 0.02365
F7 -0.00328 -0.00380 0.00001
F8 -0.00187 -0.00061 -0.00304
F9 -0.00338 0.00215 0.00290
F10 0.15580 -0.09742 0.02326
F11 -0.01850 0.01607 -0.01073
F12 0.00232 -0.00024 -0.00312
F13 0.01289 0.00635 0.00225
F14 -0.02961 -0.01015 0.00328
F15 0.00000 0.00015 0.00176
F16 0.00127 -0.00093 -0.00178
F17 0.00297 0.00245 -0.00068
F18 -0.00665 0.01237 -0.01170
F19 0.00849 0.00544 -0.00228
F20 -0.02031 0.01981 0.01335
V1 -0.05553 0.03684 -0.00923
V2 -0.01634 0.00698 -0.00827
V3 0.00126 0.00156 -0.00591
Sb1 0.00004 -0.00179 0.00374
Ce1 0.00228 -0.00831 -0.00470

F10 moved by 0.00556 0.01393 0.00001
F1 -0.01266 0.01027 -0.00191
F2 0.00716 -0.00595 0.00781
F3 0.00186 0.00152 -0.00168
F4 0.00358 0.00304 0.00330
F5 -0.00105 0.00098 -0.00078
F6 -0.00124 -0.00322 0.00649
F7 -0.00133 -0.00226 0.00030
F8 -0.00220 -0.00068 -0.00324
F9 -0.00373 0.00244 0.00309
F10 0.03388 -0.09590 -0.00465
F11 -0.00761 0.00348 -0.00111
F12 0.00273 -0.00008 -0.00328
F13 -0.00118 0.01506 0.00579
F14 0.00108 -0.00810 -0.00164
F15 0.00030 0.00045 0.00278
F16 0.00092 -0.00067 -0.00149
F17 0.00150 0.00163 -0.00025
F18 -0.00867 0.00122 -0.00661
F19 -0.00258 0.00989 -0.01028
F20 -0.01110 0.00562 0.00532
V1 -0.01183 0.05458 0.00016
V2 0.01585 0.01975 0.00472
V3 0.00010 0.00065 -0.00341
Sb1 -0.00038 -0.00510 0.00338
Ce1 -0.00342 -0.00871 -0.00277

F10 moved by -0.00556 -0.01393 -0.00001
F1 0.01279 -0.01071 -0.00220
F2 -0.00778 0.00806 -0.00857
F3 -0.00127 -0.00443 0.00623
F4 0.00296 0.00016 0.00260
F5 -0.00063 0.00062 -0.00122
F6 0.00153 0.00306 -0.00731
F7 -0.00059 -0.00124 -0.00017
F8 -0.00207 -0.00133 -0.00169
F9 -0.00385 0.00055 0.00323
F10 -0.03552 0.09834 0.00449
F11 0.00780 -0.00390 0.00303
F12 0.00239 -0.00081 -0.00142
F13 0.00413 -0.01445 -0.00760
F14 -0.00143 0.00944 -0.00154
F15 0.00014 0.00055 0.00155
F16 0.00039 -0.00031 -0.00139
F17 0.00096 0.00132 -0.00085
F18 0.00832 -0.00203 0.00764
F19 0.00244 -0.01036 0.01199
F20 0.01014 -0.00495 -0.00505
V1 0.01348 -0.05590 -0.00172
V2 -0.01481 -0.02373 -0.00228
V3 0.00012 -0.00042 0.00258
Sb1 0.00083 0.00277 -0.00199
Ce1 -0.00049 0.00961 0.00173

F10 moved by 0.00246 0.00390 0.01427
F1 -0.00523 0.00210 -0.01000
F2 0.01768 0.00356 0.01775
F3 -0.00107 -0.00452 0.00508
F4 0.00340 0.00168 0.00371
F5 -0.00051 0.00112 0.00040
F6 -0.01084 0.00740 0.01367
F7 -0.00048 -0.00151 0.00116
F8 -0.00161 -0.00079 -0.00058
F9 -0.00346 0.00106 0.00368
F10 -0.01961 -0.01712 -0.09261
F11 0.00653 -0.00372 0.00270
F12 0.00211 -0.00044 -0.00078
F13 -0.00183 0.00487 -0.00229
F14 0.00632 0.00091 -0.00734
F15 0.00074 0.00150 0.00539
F16 0.00108 -0.00132 -0.00001
F17 0.00091 0.00157 0.00059
F18 0.00467 -0.00931 -0.00090
F19 0.00053 -0.00774 0.00447
F20 0.00149 -0.00266 -0.00221
V1 -0.01807 0.03218 0.02860
V2 0.02207 -0.00897 0.04561
V3 -0.00140 -0.00140 -0.00965
Sb1 -0.00061 0.00122 -0.00564
Ce1 -0.00283 0.00026 -0.00078

F10 moved by -0.00246 -0.00390 -0.01427
F1 0.00558 -0.00269 0.00584
F2 -0.01907 -0.00178 -0.01923
F3 0.00168 0.00161 -0.00061
F4 0.00313 0.00153 0.00218
F5 -0.00115 0.00044 -0.00238
F6 0.01162 -0.00783 -0.01496
F7 -0.00145 -0.00199 -0.00104
F8 -0.00266 -0.00121 -0.00435
F9 -0.00412 0.00194 0.00263
F10 0.02103 0.01800 0.09318
F11 -0.00643 0.00336 -0.00084
F12 0.00301 -0.00044 -0.00392
F13 0.00467 -0.00376 0.00074
F14 -0.00675 0.00040 0.00417
F15 -0.00030 -0.00050 -0.00106
F16 0.00023 0.00037 -0.00288
F17 0.00154 0.00135 -0.00167
F18 -0.00502 0.00831 0.00178
F19 -0.00053 0.00724 -0.00250
F20 -0.00268 0.00343 0.00264
V1 0.01844 -0.03262 -0.02958
V2 -0.02241 0.00599 -0.04357
V3 0.00166 0.00165 0.00882
Sb1 0.00106 -0.00356 0.00706
Ce1 -0.00109 0.00069 -0.00042

F11 moved by 0.01500 0.00000 0.00001
F1 0.00448 0.00489 0.01520
F2 0.00153 -0.01740 -0.00689
F3 0.00061 -0.00185 0.00347
F4 0.00404 0.00217 0.00382
F5 0.00576 -0.00410 0.00423
F6 0.00124 0.00085 -0.00433
F7 -0.00108 -0.00017 0.00140
F8 0.00193 0.00124 0.00379
F9 -0.00416 0.00212 0.00435
F10 0.01826 -0.01467 0.00786
F11 -0.13772 0.07615 -0.06874
F12 0.00360 0.00023 -0.00346
F13 -0.00410 -0.00537 -0.00504
F14 -0.00903 0.00037 -0.00367
F15 0.00048 0.00092 0.00499
F16 0.00189 -0.00098 -0.00111
F17 -0.00306 -0.00297 0.00200
F18 0.00028 -0.00155 0.00079
F19 0.03359 0.00865 -0.00337
F20 0.00633 -0.00422 -0.00530
V1 -0.00468 0.01204 0.00642
V2 0.08504 -0.04899 0.05004
V3 -0.00195 0.00297 -0.00351
Sb1 -0.00412 -0.00365 -0.00480
Ce1 0.00086 -0.00676 0.00188

F11 moved by -0.01500 0.00000 -0.00001
F1 -0.00425 -0.00525 -0.01907
F2 -0.00229 0.01962 0.00607
F3 0.00002 -0.00104 0.00098
F4 0.00249 0.00104 0.00206
F5 -0.00828 0.00652 -0.00672
F6 -0.00084 -0.00115 0.00361
F7 -0.00080 -0.00321 -0.00126
F8 -0.00646 -0.00312 -0.00854
F9 -0.00340 0.00088 0.00195
F10 -0.01861 0.01662 -0.00796
F11 0.13228 -0.07229 0.06588
F12 0.00148 -0.00111 -0.00123
F13 0.00605 0.00642 0.00283
F14 0.00857 0.00115 0.00031
F15 -0.00006 0.00004 -0.00077
F16 -0.00063 0.00010 -0.00183
F17 0.00560 0.00588 -0.00305
F18 -0.00079 0.00066 0.00000
F19 -0.03341 -0.00949 0.00553
F20 -0.00828 0.00538 0.00565
V1 0.00545 -0.01295 -0.00786
V2 -0.07857 0.03986 -0.04341
V3 0.00240 -0.00307 0.00285
Sb1 0.00455 0.00127 0.00622
Ce1 -0.00224 0.00717 -0.00224

F11 moved by 0.00556 0.01393 0.00001
F1 0.00282 -0.00761 -0.00058
F2 -0.00581 0.01273 0.00138
F3 0.00031 -0.00089 0.00135
F4 0.00301 0.00112 0.00246
F5 -0.00570 0.00582 -0.00514
F6 0.00154 0.00375 0.00049
F7 0.00114 0.00264 0.00353
F8 -0.00319 -0.00254 -0.00471
F9 -0.00362 0.00117 0.00290
F10 -0.00842 0.00496 -0.00073
F11 0.01892 -0.06805 0.02105
F12 0.00375 -0.00130 -0.00435
F13 0.00503 0.01119 0.00411
F14 0.00241 0.01298 -0.01192
F15 0.00028 0.00071 0.00112
F16 0.00055 -0.00072 -0.00108
F17 0.00471 0.00718 -0.00352
F18 0.00012 0.00109 -0.00038
F19 0.00361 -0.00992 0.00539
F20 -0.00478 0.00495 0.00376
V1 -0.00478 -0.01763 -0.00136
V2 -0.00155 0.03486 -0.01528
V3 -0.00273 -0.00908 -0.00068
Sb1 0.00026 0.00101 0.00315
Ce1 -0.00791 0.01150 -0.00095

F11 moved by -0.00556 -0.01393 -0.00001
F1 -0.00248 0.00700 -0.00363
F2 0.00532 -0.01068 -0.00205
F3 0.00033 -0.00199 0.00311
F4 0.00352 0.00207 0.00341
F5 0.00375 -0.00386 0.00294
F6 -0.00123 -0.00408 -0.00125
F7 -0.00307 -0.00617 -0.00350
F8 -0.00115 0.00060 -0.00013
F9 -0.00395 0.00182 0.00340
F10 0.00778 -0.00273 0.00043
F11 -0.01856 0.06750 -0.01931
F12 0.00138 0.00040 -0.00037
F13 -0.00258 -0.00975 -0.00579
F14 -0.00277 -0.01180 0.00907
F15 0.00015 0.00026 0.00313
F16 0.00074 -0.00019 -0.00184
F17 -0.00218 -0.00417 0.00242
F18 -0.00057 -0.00200 0.00121
F19 -0.00372 0.00914 -0.00335
F20 0.00339 -0.00409 -0.00342
V1 0.00554 0.01649 -0.00026
V2 0.00225 -0.03850 0.01741
V3 0.00306 0.00915 -0.00001
Sb1 0.00016 -0.00334 -0.00171
Ce1 0.00489 -0.01116 0.00012

F11 moved by 0.00246 0.00390 0.01427
F1 0.01448 -0.00240 0.01641
F2 -0.00245 -0.00306 -0.00651
F3 0.00014 -0.00211 0.00435
F4 0.00387 0.00262 0.00494
F5 -0.00073 0.00085 -0.00088
F6 0.00090 0.00137 -0.00569
F7 0.00267 0.00576 0.00476
F8 0.00048 -0.00062 0.00119
F9 -0.00432 0.00206 0.00499
F10 0.00954 -0.00528 0.00182
F11 -0.06818 0.03294 -0.08694
F12 -0.00025 0.00001 0.00200
F13 0.00028 0.00312 -0.00166
F14 -0.00345 -0.00838 0.00155
F15 0.00057 0.00139 0.00552
F16 0.00102 -0.00039 -0.00065
F17 0.00083 -0.00038 -0.00040
F18 0.00011 -0.00119 0.00158
F19 0.00732 0.00368 -0.00620
F20 0.00292 -0.00181 -0.00299
V1 -0.00200 0.00505 0.00469
V2 0.04970 -0.03407 0.06333
V3 -0.00375 -0.00477 -0.00295
Sb1 0.00047 -0.00399 -0.00902
Ce1 -0.01016 0.00952 0.00678

F11 moved by -0.00246 -0.00390 -0.01427
F1 -0.01354 0.00179 -0.01977
F2 0.00182 0.00521 0.00583
F3 0.00050 -0.00075 0.00008
F4 0.00266 0.00058 0.00093
F5 -0.00123 0.00102 -0.00124
F6 -0.00054 -0.00164 0.00497
F7 -0.00469 -0.00951 -0.00485
F8 -0.00486 -0.00126 -0.00606
F9 -0.00326 0.00094 0.00132
F10 -0.01007 0.00742 -0.00209
F11 0.06560 -0.03065 0.08814
F12 0.00544 -0.00089 -0.00679
F13 0.00212 -0.00186 -0.00021
F14 0.00302 0.00967 -0.00474
F15 -0.00014 -0.00044 -0.00127
F16 0.00028 -0.00054 -0.00227
F17 0.00162 0.00335 -0.00063
F18 -0.00058 0.00029 -0.00080
F19 -0.00742 -0.00431 0.00815
F20 -0.00422 0.00264 0.00325
V1 0.00274 -0.00608 -0.00618
V2 -0.04718 0.02811 -0.06090
V3 0.00417 0.00501 0.00217
Sb1 -0.00005 0.00165 0.01048
Ce1 0.00782 -0.00982 -0.00751

F12 moved by 0.01500 0.00000 0.00001
F1 -0.00006 -0.00073 -0.00295
F2 -0.00046 0.00124 -0.00060
F3 0.00118 0.00006 -0.00521
F4 -0.00187 0.00300 0.00525
F5 -0.00134 0.00394 0.00000
F6 0.00028 -0.00033 -0.00078
F7 0.00329 0.00239 -0.00039
F8 0.02882 0.00279 0.00319
F9 -0.00101 -0.00069 0.00154
F10 0.00002 0.00112 -0.00063
F11 0.00113 0.00066 -0.00243
F12 -0.22899 0.08849 0.15632
F13 0.00204 0.00078 -0.00112
F14 -0.00049 0.00085 -0.00198
F15 0.00031 -0.00032 0.00305
F16 0.00763 -0.01366 -0.00013
F17 0.00336 -0.00259 -0.00181
F18 0.00026 -0.00079 0.00217
F19 -0.00078 -0.00075 0.00255
F20 -0.00107 0.00059 -0.00001
V1 -0.00014 -0.00042 -0.00129
V2 0.00274 -0.00341 0.00492
V3 -0.00434 0.00434 -0.00157
Sb1 0.19551 -0.08501 -0.15443
Ce1 -0.00603 -0.00161 -0.00363

F12 moved by -0.01500 0.00000 -0.00001
F1 0.00046 0.00017 -0.00118
F2 -0.00014 0.00081 -0.00007
F3 -0.00063 -0.00284 0.00955
F4 0.00826 0.00025 0.00074
F5 -0.00036 -0.00237 -0.00199
F6 0.00010 0.00008 -0.00004
F7 -0.00527 -0.00601 0.00052
F8 -0.03201 -0.00469 -0.00800
F9 -0.00665 0.00371 0.00479
F10 -0.00049 0.00095 0.00044
F11 -0.00098 -0.00106 0.00438
F12 0.22441 -0.08329 -0.15056
F13 0.00073 0.00041 -0.00047
F14 0.00010 0.00055 -0.00123
F15 0.00013 0.00130 0.00123
F16 -0.00634 0.01249 -0.00272
F17 -0.00089 0.00566 0.00074
F18 -0.00080 -0.00010 -0.00135
F19 0.00077 0.00009 -0.00056
F20 0.00009 0.00010 0.00033
V1 0.00084 -0.00071 -0.00028
V2 -0.00206 -0.00060 -0.00267
V3 0.00454 -0.00406 0.00080
Sb1 -0.18607 0.07659 0.14520
Ce1 0.00224 0.00249 0.00243

F12 moved by 0.00556 0.01393 0.00001
F1 0.00042 0.00042 -0.00136
F2 -0.00020 0.00161 -0.00059
F3 0.00565 -0.00434 -0.00806
F4 -0.00177 0.00569 0.01604
F5 0.00041 0.01152 0.00166
F6 0.00004 0.00043 -0.00117
F7 0.00371 0.00441 -0.00097
F8 0.01141 -0.00513 -0.00158
F9 -0.00448 -0.00006 0.00307
F10 -0.00033 0.00150 -0.00038
F11 0.00108 -0.00097 0.00032
F12 -0.00097 -0.05034 -0.01868
F13 0.00176 0.00071 -0.00060
F14 -0.00004 0.00109 -0.00189
F15 -0.00013 0.00328 0.00388
F16 -0.01338 0.01310 -0.00284
F17 0.00064 0.00505 -0.00012
F18 -0.00023 -0.00055 -0.00006
F19 -0.00080 -0.00172 0.00143
F20 -0.00072 0.00036 0.00065
V1 0.00015 -0.00104 0.00021
V2 0.00048 -0.00291 0.00189
V3 0.00465 -0.01536 -0.00020
Sb1 -0.00318 0.03280 0.01505
Ce1 -0.00418 0.00037 -0.00571

F12 moved by -0.00556 -0.01393 -0.00001
F1 -0.00003 -0.00098 -0.00278
F2 -0.00041 0.00045 -0.00007
F3 -0.00497 0.00142 0.01238
F4 0.00836 -0.00252 -0.01037
F5 -0.00190 -0.00962 -0.00350
F6 0.00034 -0.00068 0.00036
F7 -0.00579 -0.00807 0.00112
F8 -0.01559 0.00298 -0.00338
F9 -0.00314 0.00309 0.00326
F10 -0.00014 0.00057 0.00019
F11 -0.00095 0.00061 0.00156
F12 0.00736 0.04840 0.01259
F13 0.00102 0.00048 -0.00099
F14 -0.00035 0.00029 -0.00132
F15 0.00057 -0.00225 0.00040
F16 0.01491 -0.01421 -0.00004
F17 0.00177 -0.00207 -0.00095
F18 -0.00032 -0.00034 0.00093
F19 0.00081 0.00107 0.00056
F20 -0.00027 0.00035 -0.00033
V1 0.00058 -0.00008 -0.00183
V2 0.00026 -0.00111 0.00032
V3 -0.00434 0.01556 -0.00061
Sb1 0.00199 -0.03400 -0.01208
Ce1 0.00024 0.00061 0.00458

F12 moved by 0.00246 0.00390 0.01427
F1 0.00058 0.00151 0.00126
F2 -0.00028 0.00104 0.00068
F3 -0.00817 -0.00559 0.00873
F4 -0.00236 0.01440 0.01787
F5 0.00054 0.00864 -0.00062
F6 0.00016 -0.00033 0.00210
F7 -0.00117 -0.00124 -0.00109
F8 0.00599 -0.00327 -0.01077
F9 -0.00760 0.00294 0.00261
F10 0.00048 -0.00008 0.00158
F11 -0.00068 -0.00199 0.00562
F12 0.12997 -0.08179 -0.15963
F13 0.00224 0.00160 0.00120
F14 -0.00114 -0.00043 -0.00030
F15 -0.00007 0.00013 -0.00105
F16 -0.00190 0.00115 -0.00684
F17 0.00062 0.00609 -0.00057
F18 0.00030 -0.00152 0.00446
F19 0.00115 -0.00312 0.00862
F20 -0.00125 0.00119 0.00246
V1 0.00029 0.00082 -0.00914
V2 0.00120 0.00174 -0.01066
V3 0.00348 -0.00710 0.00530
Sb1 -0.11811 0.06863 0.14585
Ce1 -0.00425 -0.00350 -0.00766

F12 moved by -0.00246 -0.00390 -0.01427
F1 -0.00020 -0.00208 -0.00539
F2 -0.00033 0.00097 -0.00137
F3 0.00896 0.00286 -0.00437
F4 0.00901 -0.01172 -0.01252
F5 -0.00215 -0.00690 -0.00140
F6 0.00023 0.00007 -0.00297
F7 -0.00073 -0.00222 0.00119
F8 -0.01034 0.00124 0.00574
F9 0.00001 0.00008 0.00375
F10 -0.00094 0.00213 -0.00176
F11 0.00076 0.00159 -0.00366
F12 -0.13229 0.08372 0.15855
F13 0.00055 -0.00041 -0.00277
F14 0.00074 0.00180 -0.00291
F15 0.00051 0.00086 0.00536
F16 0.00307 -0.00197 0.00398
F17 0.00183 -0.00306 -0.00056
F18 -0.00087 0.00064 -0.00361
F19 -0.00105 0.00238 -0.00640
F20 0.00028 -0.00048 -0.00214
V1 0.00043 -0.00196 0.00755
V2 -0.00042 -0.00565 0.01287
V3 -0.00320 0.00723 -0.00603
Sb1 0.12588 -0.07366 -0.14770
Ce1 0.00023 0.00445 0.00659

F13 moved by 0.01500 0.00000 0.00001
F1 0.00111 -0.00049 -0.00372
F2 0.00289 -0.00760 -0.00126
F3 0.00128 -0.00273 0.00169
F4 0.00426 0.00147 0.00318
F5 0.00608 -0.00531 0.00278
F6 0.00420 0.00950 -0.02048
F7 -0.00004 -0.00130 -0.00063
F8 -0.00019 0.00286 0.00496
F9 -0.00451 0.00173 0.00251
F10 -0.01202 0.00278 -0.00206
F11 -0.00543 0.00645 -0.00114
F12 0.00323 -0.00033 -0.00164
F13 -0.14230 -0.09085 -0.05104
F14 0.01992 0.02065 -0.00541
F15 0.00040 0.00100 0.00461
F16 0.00081 -0.00011 -0.00155
F17 -0.00588 -0.00417 0.00354
F18 0.00464 0.00530 0.01679
F19 0.00627 0.00620 -0.00287
F20 0.03474 -0.00805 -0.00765
V1 0.08285 0.05506 0.02791
V2 -0.00471 -0.00701 0.01744
V3 -0.00019 0.00561 0.00337
Sb1 -0.00356 -0.00209 -0.00168
Ce1 0.00616 0.01136 0.01237

F13 moved by -0.01500 0.00000 -0.00001
F1 -0.00074 -0.00001 -0.00039
F2 -0.00358 0.01008 0.00049
F3 -0.00062 -0.00015 0.00274
F4 0.00228 0.00172 0.00268
F5 -0.00872 0.00782 -0.00530
F6 -0.00396 -0.00975 0.01956
F7 -0.00190 -0.00216 0.00073
F8 -0.00434 -0.00475 -0.00974
F9 -0.00302 0.00128 0.00372
F10 0.01128 -0.00086 0.00179
F11 0.00479 -0.00614 0.00263
F12 0.00191 -0.00057 -0.00309
F13 0.13946 0.08651 0.04781
F14 -0.02016 -0.01907 0.00221
F15 0.00001 -0.00005 -0.00043
F16 0.00045 -0.00075 -0.00141
F17 0.00841 0.00714 -0.00448
F18 -0.00511 -0.00604 -0.01562
F19 -0.00655 -0.00699 0.00497
F20 -0.03607 0.00926 0.00790
V1 -0.07673 -0.05006 -0.02724
V2 0.00570 0.00267 -0.01519
V3 0.00079 -0.00564 -0.00401
Sb1 0.00387 -0.00025 0.00326
Ce1 -0.00744 -0.01333 -0.01354

F13 moved by 0.00556 0.01393 0.00001
F1 -0.00076 0.00574 -0.00185
F2 -0.00130 0.00166 -0.00308
F3 0.00083 -0.00368 0.00366
F4 0.00431 0.00121 0.00298
F5 0.00702 -0.00676 0.00372
F6 0.00970 0.01291 -0.02700
F7 0.00021 -0.00102 -0.00101
F8 -0.00021 0.00278 0.00496
F9 -0.00377 0.00136 0.00075
F10 -0.00999 0.01874 -0.00029
F11 -0.00745 0.01483 0.00005
F12 0.00298 -0.00035 -0.00115
F13 -0.13806 -0.15582 -0.05219
F14 0.02612 0.02103 -0.00652
F15 0.00041 0.00113 0.00504
F16 0.00084 0.00021 -0.00201
F17 -0.00629 -0.00635 0.00464
F18 0.00888 0.00083 0.01855
F19 0.00629 0.00788 -0.00312
F20 0.02009 -0.01770 -0.00846
V1 0.08355 0.10833 0.03918
V2 0.00202 -0.02592 0.01674
V3 -0.00021 0.00740 0.00499
Sb1 -0.00437 0.00026 -0.00199
Ce1 -0.00086 0.01123 0.00345

F13 moved by -0.00556 -0.01393 -0.00001
F1 0.00115 -0.00628 -0.00228
F2 0.00071 0.00031 0.00235
F3 -0.00016 0.00080 0.00071
F4 0.00224 0.00199 0.00290
F5 -0.00908 0.00882 -0.00597
F6 -0.00917 -0.01292 0.02546
F7 -0.00213 -0.00247 0.00110
F8 -0.00418 -0.00474 -0.00979
F9 -0.00379 0.00165 0.00552
F10 0.00918 -0.01630 0.00014
F11 0.00720 -0.01509 0.00157
F12 0.00216 -0.00054 -0.00357
F13 0.13110 0.14853 0.04762
F14 -0.02611 -0.01938 0.00335
F15 0.00001 -0.00016 -0.00076
F16 0.00044 -0.00113 -0.00092
F17 0.00874 0.00920 -0.00553
F18 -0.00900 -0.00170 -0.01714
F19 -0.00645 -0.00858 0.00515
F20 -0.02171 0.01823 0.00876
V1 -0.07299 -0.10059 -0.03695
V2 -0.00124 0.02192 -0.01433
V3 0.00069 -0.00716 -0.00566
Sb1 0.00472 -0.00264 0.00357
Ce1 -0.00232 -0.01188 -0.00529

F13 moved by 0.00246 0.00390 0.01427
F1 0.00057 -0.00010 -0.00490
F2 0.00177 -0.00553 -0.00343
F3 -0.00051 -0.00256 0.00669
F4 0.00359 0.00102 0.00414
F5 0.00582 -0.00556 0.00391
F6 -0.00429 -0.00462 -0.01171
F7 -0.00076 -0.00229 0.00045
F8 0.00028 0.00325 0.00674
F9 -0.00490 0.00035 0.00716
F10 -0.00651 0.01415 -0.00354
F11 -0.00640 0.01126 -0.00153
F12 0.00242 -0.00011 -0.00004
F13 -0.09254 -0.08049 -0.09170
F14 0.02033 0.01716 -0.00612
F15 0.00045 0.00144 0.00734
F16 0.00143 -0.00199 0.00023
F17 -0.00558 -0.00629 0.01109
F18 0.01232 0.00724 0.01475
F19 0.00716 0.00795 -0.00401
F20 0.01397 -0.01119 -0.01138
V1 0.03364 0.04348 0.04426
V2 -0.00026 -0.01290 0.02263
V3 0.00177 0.00916 -0.00673
Sb1 -0.00068 0.00049 -0.01312
Ce1 0.01691 0.01660 0.02885

F13 moved by -0.00246 -0.00390 -0.01427
F1 -0.00021 -0.00041 0.00078
F2 -0.00246 0.00785 0.00274
F3 0.00114 -0.00030 -0.00227
F4 0.00294 0.00217 0.00169
F5 -0.00837 0.00806 -0.00642
F6 0.00458 0.00423 0.01132
F7 -0.00119 -0.00118 -0.00034
F8 -0.00478 -0.00516 -0.01153
F9 -0.00266 0.00263 -0.00087
F10 0.00600 -0.01195 0.00324
F11 0.00588 -0.01127 0.00308
F12 0.00272 -0.00080 -0.00470
F13 0.09375 0.08001 0.09136
F14 -0.02068 -0.01577 0.00294
F15 -0.00003 -0.00048 -0.00319
F16 -0.00017 0.00112 -0.00317
F17 0.00820 0.00942 -0.01246
F18 -0.01240 -0.00793 -0.01352
F19 -0.00751 -0.00886 0.00618
F20 -0.01607 0.01238 0.01172
V1 -0.02995 -0.04158 -0.04580
V2 0.00125 0.00880 -0.02050
V3 -0.00132 -0.00934 0.00600
Sb1 0.00104 -0.00282 0.01479
Ce1 -0.01969 -0.01889 -0.03104

F14 moved by 0.01500 0.00000 0.00001
F1 0.01350 0.02120 0.00323
F2 0.01284 -0.01092 -0.02115
F3 0.00131 -0.00285 0.00324
F4 0.00329 0.00228 0.00282
F5 -0.00194 0.00112 -0.00110
F6 0.00753 0.00313 0.02426
F7 -0.00292 -0.00348 0.00021
F8 -0.00170 -0.00058 -0.00329
F9 -0.00311 0.00229 0.00254
F10 0.02917 -0.00941 0.00450
F11 -0.00887 0.00601 -0.00256
F12 0.00227 -0.00016 -0.00337
F13 0.02133 0.02057 0.01174
F14 -0.16261 -0.10370 0.02852
F15 -0.00007 0.00035 0.00215
F16 0.00140 -0.00096 -0.00199
F17 0.00345 0.00272 -0.00029
F18 0.00520 0.01294 -0.01298
F19 0.01930 0.01570 -0.01100
F20 -0.01170 0.00610 0.00376
V1 0.05289 0.03525 -0.01000
V2 0.02468 0.01164 -0.01209
V3 0.00167 0.00108 -0.00657
Sb1 -0.00034 -0.00209 0.00447
Ce1 -0.00658 -0.00832 -0.00502

F14 moved by -0.01500 0.00000 -0.00001
F1 -0.01298 -0.02113 -0.00716
F2 -0.01338 0.01267 0.02002
F3 -0.00068 0.00000 0.00121
F4 0.00325 0.00092 0.00308
F5 0.00025 0.00048 -0.00090
F6 -0.00709 -0.00340 -0.02541
F7 0.00099 -0.00004 -0.00009
F8 -0.00257 -0.00143 -0.00168
F9 -0.00448 0.00069 0.00378
F10 -0.02989 0.01144 -0.00475
F11 0.00873 -0.00656 0.00460
F12 0.00286 -0.00073 -0.00135
F13 -0.01879 -0.01967 -0.01349
F14 0.16277 0.10760 -0.02816
F15 0.00051 0.00062 0.00206
F16 -0.00008 -0.00002 -0.00092
F17 -0.00095 0.00024 -0.00084
F18 -0.00561 -0.01412 0.01421
F19 -0.01902 -0.01602 0.01274
F20 0.01089 -0.00522 -0.00336
V1 -0.05727 -0.04156 0.00789
V2 -0.01944 -0.01302 0.01172
V3 -0.00144 -0.00083 0.00587
Sb1 0.00080 -0.00027 -0.00299
Ce1 0.00263 0.00927 0.00394

F14 moved by 0.00556 0.01393 0.00001
F1 0.02361 0.02644 0.00244
F2 0.00115 -0.01477 -0.00695
F3 0.00002 -0.00017 -0.00013
F4 0.00337 0.00317 0.00295
F5 -0.00162 0.00090 -0.00073
F6 0.00717 -0.00071 0.02438
F7 -0.00281 -0.00355 0.00028
F8 -0.00199 -0.00039 -0.00384
F9 -0.00339 0.00326 0.00277
F10 0.02074 -0.01554 0.00362
F11 -0.00357 0.01473 -0.01269
F12 0.00260 0.00001 -0.00394
F13 0.02698 0.02068 0.01311
F14 -0.15627 -0.17344 0.01639
F15 0.00012 0.00051 0.00374
F16 0.00127 -0.00092 -0.00180
F17 0.00297 0.00259 0.00001
F18 0.01240 0.01230 -0.01729
F19 0.02196 0.01490 -0.00978
F20 -0.00644 0.01851 0.00938
V1 0.05007 0.07954 -0.00685
V2 0.00399 0.03105 -0.00636
V3 0.00151 0.00132 -0.00850
Sb1 -0.00017 -0.00547 0.00614
Ce1 -0.00366 -0.01502 -0.00634

F14 moved by -0.00556 -0.01393 -0.00001
F1 -0.02230 -0.02594 -0.00631
F2 -0.00208 0.01667 0.00656
F3 0.00059 -0.00262 0.00453
F4 0.00319 0.00003 0.00295
F5 -0.00010 0.00073 -0.00131
F6 -0.00678 0.00065 -0.02555
F7 0.00088 0.00004 -0.00016
F8 -0.00230 -0.00164 -0.00113
F9 -0.00422 -0.00028 0.00356
F10 -0.02125 0.01776 -0.00381
F11 0.00363 -0.01499 0.01429
F12 0.00254 -0.00089 -0.00078
F13 -0.02483 -0.01992 -0.01503
F14 0.16067 0.18003 -0.01637
F15 0.00031 0.00046 0.00046
F16 0.00004 -0.00007 -0.00108
F17 -0.00047 0.00040 -0.00116
F18 -0.01328 -0.01352 0.01899
F19 -0.02172 -0.01540 0.01171
F20 0.00556 -0.01826 -0.00928
V1 -0.05812 -0.08863 0.00429
V2 0.00084 -0.03265 0.00609
V3 -0.00128 -0.00108 0.00784
Sb1 0.00064 0.00311 -0.00470
Ce1 -0.00016 0.01593 0.00542

F14 moved by 0.00246 0.00390 0.01427
F1 0.01025 0.00940 -0.00815
F2 -0.01486 0.00022 0.01121
F3 0.00144 -0.00410 0.00477
F4 0.00312 0.00165 0.00335
F5 -0.00033 0.00069 0.00031
F6 0.01312 0.00837 0.02023
F7 -0.00064 -0.00144 0.00109
F8 -0.00149 -0.00059 -0.00085
F9 -0.00365 0.00145 0.00365
F10 0.00276 -0.00241 -0.00423
F11 -0.00336 -0.00559 0.00314
F12 0.00219 -0.00045 -0.00145
F13 0.00625 0.00387 0.00101
F14 -0.02697 -0.04862 -0.08614
F15 0.00075 0.00236 0.00913
F16 0.00091 -0.00120 -0.00016
F17 0.00109 0.00180 0.00142
F18 -0.00431 -0.00649 -0.00363
F19 -0.00046 0.00137 -0.00097
F20 -0.00072 0.00613 -0.00007
V1 0.03559 0.04447 0.02442
V2 -0.01774 -0.00748 0.04198
V3 -0.00024 -0.00194 -0.01392
Sb1 0.00017 0.00062 -0.00371
Ce1 -0.00286 -0.00220 -0.00239

F14 moved by -0.00246 -0.00390 -0.01427
F1 -0.00971 -0.00983 0.00390
F2 0.01471 0.00170 -0.01221
F3 -0.00077 0.00117 -0.00028
F4 0.00341 0.00154 0.00254
F5 -0.00129 0.00086 -0.00227
F6 -0.01334 -0.00893 -0.02189
F7 -0.00125 -0.00203 -0.00097
F8 -0.00277 -0.00142 -0.00407
F9 -0.00392 0.00154 0.00266
F10 -0.00321 0.00451 0.00404
F11 0.00352 0.00532 -0.00127
F12 0.00293 -0.00043 -0.00326
F13 -0.00340 -0.00266 -0.00257
F14 0.02731 0.05083 0.08247
F15 -0.00031 -0.00133 -0.00465
F16 0.00040 0.00025 -0.00274
F17 0.00132 0.00108 -0.00250
F18 0.00372 0.00561 0.00450
F19 0.00034 -0.00210 0.00303
F20 -0.00024 -0.00557 0.00042
V1 -0.03566 -0.04629 -0.02516
V2 0.01856 0.00365 -0.03914
V3 0.00043 0.00217 0.01312
Sb1 0.00030 -0.00295 0.00512
Ce1 -0.00109 0.00324 0.00118

F15 moved by 0.01500 0.00000 0.00001
F1 0.00028 -0.00021 -0.00225
F2 0.00003 0.00126 0.00002
F3 0.00147 -0.00450 0.00130
F4 0.00356 0.00091 0.00308
F5 0.00440 -0.00187 0.01221
F6 -0.00095 0.00129 0.00579
F7 -0.00038 0.00564 0.00788
F8 -0.00234 -0.00155 -0.00286
F9 -0.00477 0.00060 0.00329
F10 -0.00002 0.00103 0.00040
F11 0.00034 -0.00023 0.00128
F12 0.00265 -0.00086 -0.00254
F13 0.00161 0.00073 -0.00059
F14 -0.00048 0.00071 -0.00101
F15 -0.03894 -0.01266 -0.03697
F16 0.00260 -0.00970 -0.00798
F17 0.00304 0.00220 -0.01614
F18 0.00011 0.00031 0.00302
F19 0.00001 -0.00047 0.00096
F20 -0.00067 0.00049 0.00076
V1 0.00043 -0.00035 -0.00608
V2 0.00006 -0.00190 0.00043
V3 0.03314 0.01313 0.03794
Sb1 0.00034 0.00481 -0.00052
Ce1 -0.00552 0.00113 -0.00137

F15 moved by -0.01500 0.00000 -0.00001
F1 0.00011 -0.00038 -0.00193
F2 -0.00063 0.00075 -0.00072
F3 -0.00081 0.00153 0.00314
F4 0.00297 0.00230 0.00283
F5 -0.00604 0.00341 -0.01389
F6 0.00136 -0.00153 -0.00687
F7 -0.00175 -0.00920 -0.00769
F8 -0.00191 -0.00047 -0.00206
F9 -0.00279 0.00237 0.00306
F10 -0.00044 0.00104 -0.00063
F11 -0.00021 -0.00015 0.00060
F12 0.00247 -0.00003 -0.00214
F13 0.00118 0.00046 -0.00099
F14 0.00010 0.00066 -0.00222
F15 0.04040 0.01464 0.04315
F16 -0.00126 0.00887 0.00522
F17 -0.00041 0.00082 0.01523
F18 -0.00066 -0.00121 -0.00225
F19 -0.00002 -0.00018 0.00104
F20 -0.00030 0.00017 -0.00045
V1 0.00031 -0.00079 0.00472
V2 0.00071 -0.00206 0.00193
V3 -0.03392 -0.01386 -0.04113
Sb1 0.00010 -0.00712 0.00183
Ce1 0.00144 -0.00013 0.00026

F15 moved by 0.00556 0.01393 0.00001
F1 0.00016 -0.00009 -0.00131
F2 -0.00010 0.00159 0.00118
F3 -0.00238 0.00355 0.00270
F4 0.00320 0.00207 0.00239
F5 0.00042 -0.00326 -0.00233
F6 0.00065 -0.00071 0.01147
F7 0.01080 0.01089 0.01274
F8 -0.00257 0.00037 -0.00309
F9 -0.00568 0.00902 0.00054
F10 0.00016 0.00087 0.00104
F11 0.00058 -0.00016 0.00190
F12 0.00185 0.00244 -0.00347
F13 0.00197 0.00110 0.00003
F14 -0.00042 0.00078 0.00042
F15 -0.02679 -0.08458 -0.12755
F16 -0.00397 0.00590 0.00197
F17 -0.00052 -0.00641 -0.01356
F18 0.00086 0.00097 0.00581
F19 -0.00035 -0.00039 0.00154
F20 -0.00089 0.00079 0.00098
V1 -0.00087 -0.00057 -0.01197
V2 0.00046 -0.00205 -0.00371
V3 0.02030 0.06956 0.11886
Sb1 0.00544 -0.01207 0.00541
Ce1 -0.00232 0.00046 -0.00199

F15 moved by -0.00556 -0.01393 -0.00001
F1 0.00022 -0.00047 -0.00283
F2 -0.00050 0.00045 -0.00184
F3 0.00308 -0.00648 0.00173
F4 0.00334 0.00111 0.00350
F5 -0.00216 0.00494 0.00029
F6 -0.00026 0.00048 -0.01255
F7 -0.01237 -0.01408 -0.01234
F8 -0.00169 -0.00238 -0.00185
F9 -0.00191 -0.00577 0.00568
F10 -0.00061 0.00122 -0.00127
F11 -0.00046 -0.00023 0.00001
F12 0.00331 -0.00339 -0.00122
F13 0.00081 0.00011 -0.00161
F14 0.00005 0.00059 -0.00364
F15 0.02796 0.08671 0.12955
F16 0.00523 -0.00689 -0.00473
F17 0.00289 0.00932 0.01272
F18 -0.00145 -0.00191 -0.00512
F19 0.00033 -0.00027 0.00047
F20 -0.00010 -0.00012 -0.00068
V1 0.00159 -0.00061 0.01063
V2 0.00030 -0.00196 0.00593
V3 -0.02092 -0.07092 -0.11767
Sb1 -0.00504 0.00993 -0.00397
Ce1 -0.00164 0.00053 0.00081

F15 moved by 0.00246 0.00390 0.01427
F1 -0.00042 0.00197 0.00418
F2 -0.00011 0.00566 0.00548
F3 -0.00254 0.00595 0.00083
F4 0.00417 0.00100 0.00070
F5 0.01552 -0.00847 0.01179
F6 -0.00082 -0.00039 0.02214
F7 0.02952 0.03175 0.00685
F8 -0.00438 -0.00108 -0.00776
F9 -0.00376 -0.00226 -0.00052
F10 0.00022 0.00148 0.00326
F11 0.00295 -0.00229 0.00476
F12 0.00322 0.00182 -0.00643
F13 0.00400 0.00279 0.00381
F14 -0.00025 0.00238 0.00541
F15 -0.04962 -0.14641 -0.41146
F16 -0.00593 0.01128 -0.00544
F17 -0.02886 -0.02536 0.02132
F18 0.00138 0.00113 0.01070
F19 -0.00271 -0.00267 0.00361
F20 -0.00274 0.00255 0.00403
V1 -0.00357 -0.00521 -0.02905
V2 0.00155 -0.00528 -0.01985
V3 0.03941 0.12952 0.36224
Sb1 0.00148 -0.00893 0.02374
Ce1 0.00227 0.00897 -0.01430

F15 moved by -0.00246 -0.00390 -0.01427
F1 0.00081 -0.00248 -0.00824
F2 -0.00046 -0.00356 -0.00607
F3 0.00321 -0.00879 0.00365
F4 0.00239 0.00218 0.00518
F5 -0.01684 0.00975 -0.01344
F6 0.00109 0.00008 -0.02266
F7 -0.03003 -0.03382 -0.00716
F8 0.00006 -0.00089 0.00271
F9 -0.00378 0.00507 0.00683
F10 -0.00069 0.00059 -0.00346
F11 -0.00284 0.00195 -0.00284
F12 0.00192 -0.00263 0.00166
F13 -0.00124 -0.00154 -0.00538
F14 -0.00015 -0.00102 -0.00866
F15 0.04662 0.13605 0.38421
F16 0.00710 -0.01221 0.00248
F17 0.03077 0.02774 -0.02207
F18 -0.00184 -0.00211 -0.00980
F19 0.00269 0.00203 -0.00161
F20 0.00172 -0.00188 -0.00370
V1 0.00427 0.00415 0.02730
V2 -0.00084 0.00115 0.02187
V3 -0.03673 -0.11839 -0.33192
Sb1 -0.00107 0.00663 -0.02201
Ce1 -0.00615 -0.00812 0.01315

F16 moved by 0.01500 0.00000 0.00001
F1 0.00065 0.00033 -0.00151
F2 0.00118 0.00232 -0.00227
F3 -0.00089 -0.00389 0.00368
F4 0.00659 -0.00392 0.01679
F5 0.01134 -0.01073 0.00673
F6 0.00058 -0.00161 0.00699
F7 0.02761 -0.00175 0.00197
F8 -0.00409 0.00516 -0.00525
F9 -0.00540 0.00786 -0.00659
F10 -0.00086 0.00156 0.00030
F11 0.00134 -0.00080 0.00129
F12 0.00953 -0.01831 -0.00126
F13 0.00161 0.00074 0.00003
F14 0.00054 0.00106 -0.00156
F15 0.00213 -0.00526 -0.00354
F16 -0.12390 0.04667 0.00237
F17 -0.00434 -0.00243 0.00162
F18 -0.00003 -0.00094 0.00216
F19 -0.00097 -0.00125 0.00018
F20 -0.00034 0.00001 0.00140
V1 0.00019 0.00029 -0.00693
V2 -0.00136 -0.00280 0.00191
V3 0.05279 -0.03342 -0.00124
Sb1 0.02933 0.01672 -0.01271
Ce1 -0.00323 0.00432 -0.00453

F16 moved by -0.01500 0.00000 -0.00001
F1 -0.00026 -0.00087 -0.00261
F2 -0.00179 -0.00027 0.00169
F3 0.00154 0.00092 0.00083
F4 -0.00003 0.00715 -0.01111
F5 -0.01276 0.01206 -0.00850
F6 -0.00022 0.00135 -0.00768
F7 -0.02852 -0.00185 -0.00178
F8 -0.00026 -0.00723 0.00023
F9 -0.00223 -0.00485 0.01283
F10 0.00039 0.00051 -0.00050
F11 -0.00121 0.00043 0.00059
F12 -0.00444 0.01773 -0.00347
F13 0.00117 0.00045 -0.00158
F14 -0.00092 0.00032 -0.00165
F15 -0.00174 0.00616 0.00764
F16 0.12150 -0.04356 -0.00618
F17 0.00671 0.00538 -0.00271
F18 -0.00051 0.00004 -0.00127
F19 0.00098 0.00059 0.00180
F20 -0.00064 0.00066 -0.00106
V1 0.00053 -0.00138 0.00524
V2 0.00209 -0.00129 0.00028
V3 -0.04933 0.03001 0.00111
Sb1 -0.02927 -0.01931 0.01447
Ce1 -0.00079 -0.00323 0.00339

F16 moved by 0.00556 0.01393 0.00001
F1 0.00016 -0.00216 -0.00386
F2 0.00090 -0.00170 -0.00495
F3 0.00014 0.00463 -0.00182
F4 0.00116 -0.00223 0.00147
F5 -0.01411 0.01279 -0.00478
F6 -0.00110 0.00073 -0.00805
F7 0.00274 -0.01279 0.00136
F8 0.00990 0.02589 0.00269
F9 0.00151 0.00270 -0.00931
F10 -0.00004 0.00089 -0.00075
F11 0.00003 -0.00047 0.00123
F12 -0.00713 0.01148 -0.00338
F13 0.00172 0.00121 -0.00225
F14 -0.00035 0.00058 -0.00216
F15 -0.00763 0.00817 0.01022
F16 -0.00292 -0.15427 0.07205
F17 0.00317 0.01956 -0.00912
F18 -0.00028 0.00067 -0.00256
F19 -0.00061 -0.00010 0.00341
F20 -0.00083 0.00091 -0.00106
V1 0.00010 -0.00374 0.00813
V2 0.00118 0.00494 0.00500
V3 0.01300 0.01705 -0.00220
Sb1 0.00305 0.07601 -0.04873
Ce1 -0.00377 -0.01081 -0.00058

F16 moved by -0.00556 -0.01393 -0.00001
F1 0.00023 0.00160 -0.00028
F2 -0.00152 0.00377 0.00430
F3 0.00049 -0.00753 0.00628
F4 0.00536 0.00529 0.00449
F5 0.01243 -0.01123 0.00273
F6 0.00148 -0.00093 0.00718
F7 -0.00477 0.00930 -0.00126
F8 -0.01363 -0.02685 -0.00756
F9 -0.00900 0.00014 0.01547
F10 -0.00044 0.00119 0.00054
F11 0.00011 0.00009 0.00065
F12 0.01197 -0.01217 -0.00131
F13 0.00107 0.00000 0.00068
F14 -0.00004 0.00082 -0.00106
F15 0.00820 -0.00724 -0.00614
F16 0.00430 0.14821 -0.07040
F17 -0.00056 -0.01708 0.00824
F18 -0.00025 -0.00157 0.00339
F19 0.00060 -0.00058 -0.00139
F20 -0.00017 -0.00021 0.00138
V1 0.00061 0.00259 -0.00966
V2 -0.00045 -0.00895 -0.00271
V3 -0.01234 -0.01732 0.00182
Sb1 -0.00358 -0.07313 0.04533
Ce1 -0.00015 0.01173 -0.00066

F16 moved by 0.00246 0.00390 0.01427
F1 0.00009 0.00224 0.00145
F2 -0.00210 0.00199 0.00431
F3 0.00008 -0.00550 0.00342
F4 0.01011 -0.00714 0.01458
F5 0.00429 -0.00129 -0.00210
F6 0.00344 -0.00443 0.00800
F7 0.00981 -0.00151 -0.00212
F8 -0.00025 0.00535 -0.00894
F9 -0.01240 -0.00772 0.01407
F10 0.00009 0.00084 0.00117
F11 0.00048 -0.00005 0.00173
F12 0.00155 -0.00017 -0.00765
F13 0.00145 0.00023 0.00072
F14 -0.00071 0.00052 -0.00033
F15 -0.00807 0.00819 -0.00033
F16 -0.00338 0.03019 -0.09324
F17 0.00026 -0.00255 -0.00053
F18 -0.00015 -0.00161 0.00381
F19 -0.00149 0.00181 0.00553
F20 -0.00049 0.00001 0.00172
V1 0.00034 0.00266 -0.01101
V2 0.00264 -0.00582 -0.00889
V3 -0.00940 0.00787 0.02117
Sb1 0.00641 -0.02447 0.05723
Ce1 -0.00260 0.00028 -0.00374

F16 moved by -0.00246 -0.00390 -0.01427
F1 0.00028 -0.00281 -0.00558
F2 0.00144 0.00002 -0.00491
F3 0.00055 0.00261 0.00107
F4 -0.00388 0.01058 -0.00911
F5 -0.00601 0.00296 0.00007
F6 -0.00293 0.00404 -0.00868
F7 -0.01170 -0.00195 0.00216
F8 -0.00399 -0.00736 0.00394
F9 0.00510 0.01090 -0.00796
F10 -0.00056 0.00123 -0.00137
F11 -0.00037 -0.00031 0.00014
F12 0.00358 -0.00076 0.00299
F13 0.00131 0.00095 -0.00231
F14 0.00033 0.00086 -0.00288
F15 0.00867 -0.00734 0.00470
F16 0.00521 -0.03333 0.09098
F17 0.00219 0.00551 -0.00062
F18 -0.00040 0.00073 -0.00295
F19 0.00146 -0.00236 -0.00338
F20 -0.00049 0.00068 -0.00141
V1 0.00038 -0.00378 0.00940
V2 -0.00184 0.00182 0.01112
V3 0.00900 -0.00727 -0.02190
Sb1 -0.00602 0.02365 -0.05620
Ce1 -0.00134 0.00064 0.00272

F17 moved by 0.01500 0.00000 0.00001
F1 0.00049 -0.00139 -0.00507
F2 0.00269 -0.00562 -0.00452
F3 0.00115 -0.00221 0.00209
F4 0.00307 0.00201 0.00172
F5 0.03529 -0.01163 0.00686
F6 0.00630 0.01004 0.02784
F7 0.00833 0.01303 0.00317
F8 0.00375 0.00562 0.00502
F9 -0.00420 0.00352 0.00288
F10 -0.00194 0.00200 -0.00041
F11 -0.00417 0.00521 -0.00020
F12 0.00466 -0.00189 -0.00295
F13 -0.00569 -0.00458 -0.00540
F14 0.00201 0.00166 -0.00237
F15 0.00192 -0.00209 -0.02918
F16 -0.00488 0.00363 -0.00259
F17 -0.13769 -0.08763 0.05845
F18 -0.00048 -0.00107 -0.00020
F19 0.00804 0.00875 -0.00054
F20 0.00784 -0.00661 -0.00423
V1 0.00156 0.00939 -0.00909
V2 -0.00186 -0.00369 0.00960
V3 0.06652 0.05210 -0.02390
Sb1 -0.00454 -0.00768 -0.00052
Ce1 0.01186 0.01908 -0.02645

F17 moved by -0.01500 0.00000 -0.00001
F1 -0.00011 0.00081 0.00092
F2 -0.00327 0.00771 0.00388
F3 -0.00052 -0.00069 0.00239
F4 0.00347 0.00120 0.00420
F5 -0.03634 0.01312 -0.00887
F6 -0.00603 -0.01019 -0.02847
F7 -0.01002 -0.01640 -0.00313
F8 -0.00805 -0.00773 -0.01007
F9 -0.00339 -0.00051 0.00345
F10 0.00148 0.00007 0.00019
F11 0.00439 -0.00561 0.00207
F12 0.00040 0.00102 -0.00172
F13 0.00856 0.00582 0.00375
F14 -0.00239 -0.00030 -0.00085
F15 -0.00158 0.00293 0.03271
F16 0.00612 -0.00473 -0.00023
F17 0.13718 0.08699 -0.05895
F18 -0.00005 0.00019 0.00106
F19 -0.00813 -0.00947 0.00252
F20 -0.00888 0.00732 0.00457
V1 -0.00074 -0.01046 0.00761
V2 0.00263 -0.00026 -0.00732
V3 -0.06213 -0.04672 0.02134
Sb1 0.00508 0.00539 0.00182
Ce1 -0.01769 -0.01956 0.02715

F17 moved by 0.00556 0.01393 0.00001
F1 0.00035 -0.00069 -0.00462
F2 -0.00108 0.00159 0.00190
F3 0.00096 -0.00245 0.00280
F4 0.00281 0.00315 0.00185
F5 0.02161 -0.01734 0.00889
F6 0.01317 0.01237 0.03874
F7 0.00861 0.01255 0.00377
F8 0.00580 0.00844 0.00701
F9 -0.00391 0.00436 0.00232
F10 -0.00175 0.00189 -0.00010
F11 -0.00553 0.00908 -0.00253
F12 -0.00049 0.00413 0.00117
F13 -0.00647 -0.00696 -0.00776
F14 0.00180 0.00169 -0.00191
F15 0.00146 -0.00875 -0.03368
F16 -0.00506 0.02102 -0.01067
F17 -0.13375 -0.13298 0.05435
F18 -0.00043 -0.00156 0.00035
F19 0.00868 0.01082 -0.00125
F20 0.00993 -0.00919 -0.00606
V1 0.00163 0.01488 -0.01254
V2 -0.00045 -0.01123 0.00817
V3 0.07559 0.08318 -0.02762
Sb1 -0.00166 -0.01725 -0.00095
Ce1 0.00820 0.01918 -0.02160

F17 moved by -0.00556 -0.01393 -0.00001
F1 0.00004 0.00009 0.00042
F2 0.00054 0.00026 -0.00272
F3 -0.00032 -0.00043 0.00167
F4 0.00371 0.00006 0.00405
F5 -0.02331 0.01872 -0.01085
F6 -0.01249 -0.01238 -0.03878
F7 -0.01045 -0.01575 -0.00386
F8 -0.01016 -0.01053 -0.01207
F9 -0.00367 -0.00134 0.00398
F10 0.00126 0.00020 -0.00013
F11 0.00575 -0.00951 0.00444
F12 0.00558 -0.00499 -0.00584
F13 0.00928 0.00818 0.00604
F14 -0.00215 -0.00032 -0.00133
F15 -0.00116 0.00932 0.03684
F16 0.00619 -0.02152 0.00756
F17 0.13036 0.13099 -0.05418
F18 -0.00011 0.00067 0.00051
F19 -0.00867 -0.01148 0.00320
F20 -0.01099 0.00993 0.00639
V1 -0.00076 -0.01587 0.01105
V2 0.00117 0.00740 -0.00574
V3 -0.06735 -0.07690 0.02443
Sb1 0.00222 0.01483 0.00233
Ce1 -0.01452 -0.01971 0.02260

F17 moved by 0.00246 0.00390 0.01427
F1 0.00012 0.00074 -0.00025
F2 -0.00299 0.00576 0.00215
F3 0.00017 -0.00139 0.00362
F4 0.00359 0.00155 0.00423
F5 -0.00241 0.00378 -0.00704
F6 0.01546 0.01725 0.01403
F7 -0.00397 -0.00560 0.00031
F8 -0.00065 0.00036 -0.00401
F9 -0.00408 0.00105 0.00427
F10 -0.00065 0.00161 0.00092
F11 0.00062 -0.00125 0.00065
F12 0.00064 0.00163 -0.00145
F13 0.00254 0.00184 0.00724
F14 0.00076 0.00153 0.00004
F15 -0.01400 -0.00950 0.01669
F16 0.00082 -0.00403 -0.00170
F17 0.01197 -0.00733 -0.06710
F18 0.00024 -0.00071 0.00516
F19 -0.00242 -0.00315 0.00112
F20 -0.00088 0.00091 0.00136
V1 -0.00317 -0.00298 -0.01497
V2 0.00083 -0.00456 -0.00249
V3 0.01449 0.01456 0.01701
Sb1 0.00079 -0.00063 -0.00398
Ce1 -0.01784 -0.01153 0.02420

F17 moved by -0.00246 -0.00390 -0.01427
F1 0.00027 -0.00131 -0.00390
F2 0.00231 -0.00364 -0.00279
F3 0.00046 -0.00149 0.00085
F4 0.00294 0.00164 0.00168
F5 0.00065 -0.00216 0.00506
F6 -0.01457 -0.01688 -0.01453
F7 0.00204 0.00207 -0.00022
F8 -0.00367 -0.00244 -0.00095
F9 -0.00351 0.00193 0.00206
F10 0.00018 0.00047 -0.00113
F11 -0.00048 0.00087 0.00123
F12 0.00451 -0.00256 -0.00326
F13 0.00028 -0.00063 -0.00850
F14 -0.00113 -0.00013 -0.00324
F15 0.01493 0.01089 -0.01251
F16 0.00054 0.00295 -0.00112
F17 -0.00930 0.01038 0.06585
F18 -0.00075 -0.00018 -0.00430
F19 0.00243 0.00250 0.00088
F20 -0.00006 -0.00026 -0.00106
V1 0.00379 0.00180 0.01339
V2 -0.00008 0.00054 0.00475
V3 -0.01527 -0.01528 -0.01787
Sb1 -0.00031 -0.00161 0.00537
Ce1 0.01379 0.01243 -0.02573

F18 moved by 0.01500 0.00000 0.00001
F1 0.00076 -0.00043 -0.00214
F2 0.00095 0.00097 -0.00021
F3 0.00965 -0.00125 0.00239
F4 0.00527 -0.00047 0.00396
F5 -0.00054 0.00062 -0.00107
F6 0.00097 -0.00041 0.00162
F7 -0.00093 -0.00168 0.00009
F8 -0.00181 -0.00094 -0.00254
F9 -0.00101 0.00498 0.00147
F10 0.00613 -0.01061 0.00697
F11 0.00061 -0.00002 0.00116
F12 0.00310 -0.00062 -0.00177
F13 0.00632 0.00826 0.00921
F14 0.00518 0.01237 -0.01002
F15 0.00061 0.00161 0.00348
F16 0.00089 -0.00058 -0.00133
F17 0.00100 0.00136 0.00007
F18 -0.03512 -0.00120 -0.01669
F19 0.00052 -0.00060 0.00100
F20 0.00246 -0.00641 -0.00954
V1 0.01250 -0.00316 0.01649
V2 -0.00725 -0.00149 0.00079
V3 0.00077 -0.00032 -0.00208
Sb1 -0.00464 -0.00060 0.00005
Ce1 -0.00642 0.00056 -0.00132

F18 moved by -0.01500 0.00000 -0.00001
F1 -0.00038 -0.00017 -0.00202
F2 -0.00155 0.00106 -0.00043
F3 -0.00899 -0.00164 0.00218
F4 0.00129 0.00357 0.00196
F5 -0.00112 0.00095 -0.00089
F6 -0.00064 0.00014 -0.00212
F7 -0.00100 -0.00184 0.00005
F8 -0.00245 -0.00107 -0.00234
F9 -0.00661 -0.00212 0.00489
F10 -0.00658 0.01276 -0.00738
F11 -0.00048 -0.00035 0.00074
F12 0.00203 -0.00028 -0.00289
F13 -0.00345 -0.00701 -0.01095
F14 -0.00565 -0.01091 0.00663
F15 -0.00015 -0.00057 0.00091
F16 0.00044 -0.00041 -0.00154
F17 0.00145 0.00157 -0.00115
F18 0.03423 0.00094 0.01413
F19 -0.00054 -0.00005 0.00103
F20 -0.00357 0.00712 0.00977
V1 -0.01130 0.00134 -0.01433
V2 0.00803 -0.00243 0.00139
V3 -0.00056 0.00052 0.00109
Sb1 0.00506 -0.00160 0.00122
Ce1 0.00248 0.00038 0.00008

F18 moved by 0.00556 0.01393 0.00001
F1 0.00040 0.00156 -0.00091
F2 0.00016 0.00001 -0.00136
F3 0.00353 -0.00264 0.00216
F4 0.00171 0.00356 0.00204
F5 -0.00046 0.00017 -0.00094
F6 0.00054 0.00190 -0.00575
F7 -0.00049 -0.00117 -0.00052
F8 -0.00214 -0.00123 -0.00363
F9 0.00167 0.00741 -0.00007
F10 -0.00993 0.00312 -0.00575
F11 -0.00077 0.00183 -0.00005
F12 0.00245 -0.00049 -0.00314
F13 0.00844 0.00264 0.00961
F14 0.01451 0.01305 -0.01518
F15 0.00110 0.00210 0.00385
F16 0.00030 0.00077 -0.00280
F17 0.00056 0.00056 -0.00024
F18 -0.01397 -0.04454 0.07196
F19 0.00124 0.00148 -0.00010
F20 -0.00435 -0.00324 0.00375
V1 0.00216 0.02291 -0.06180
V2 -0.00266 -0.00786 0.00400
V3 0.00056 0.00022 0.00137
Sb1 -0.00114 -0.00115 0.00574
Ce1 -0.00340 -0.00104 -0.00222

F18 moved by -0.00556 -0.01393 -0.00001
F1 -0.00002 -0.00216 -0.00325
F2 -0.00076 0.00202 0.00069
F3 -0.00291 -0.00022 0.00231
F4 0.00487 -0.00041 0.00388
F5 -0.00122 0.00142 -0.00104
F6 -0.00014 -0.00218 0.00529
F7 -0.00144 -0.00235 0.00066
F8 -0.00212 -0.00076 -0.00127
F9 -0.00953 -0.00475 0.00653
F10 0.00948 -0.00110 0.00552
F11 0.00089 -0.00219 0.00193
F12 0.00268 -0.00040 -0.00156
F13 -0.00570 -0.00132 -0.01137
F14 -0.01463 -0.01138 0.01143
F15 -0.00060 -0.00102 0.00057
F16 0.00103 -0.00176 -0.00006
F17 0.00191 0.00240 -0.00085
F18 0.01382 0.04514 -0.07355
F19 -0.00124 -0.00213 0.00211
F20 0.00337 0.00397 -0.00332
V1 -0.00192 -0.02554 0.06287
V2 0.00340 0.00391 -0.00178
V3 -0.00033 -0.00002 -0.00236
Sb1 0.00162 -0.00117 -0.00442
Ce1 -0.00051 0.00192 0.00108

F18 moved by 0.00246 0.00390 0.01427
F1 0.00023 -0.00294 -0.00472
F2 -0.00008 -0.00072 0.00021
F3 0.00184 -0.00299 0.00286
F4 0.00497 -0.00178 0.00298
F5 0.00064 0.00028 0.00316
F6 0.00022 -0.00594 0.03775
F7 -0.00171 -0.00266 0.00290
F8 -0.00168 -0.00017 0.00407
F9 -0.00590 -0.00189 0.00370
F10 0.00906 -0.01105 -0.00122
F11 0.00026 -0.00060 0.00210
F12 0.00427 -0.00166 0.00152
F13 0.01894 0.01360 0.01081
F14 -0.00877 -0.00867 -0.00379
F15 0.00300 0.00562 0.01126
F16 0.00218 -0.00380 0.00225
F17 0.00040 0.00130 0.00437
F18 -0.02051 0.06357 -0.40503
F19 -0.00011 -0.00082 0.00222
F20 -0.01633 0.01062 0.00992
V1 0.01689 -0.05657 0.36636
V2 -0.00030 0.00530 0.00184
V3 -0.00224 -0.00386 -0.02764
Sb1 -0.00230 0.01039 -0.01173
Ce1 -0.00297 -0.00466 -0.01613

F18 moved by -0.00246 -0.00390 -0.01427
F1 0.00015 0.00242 0.00063
F2 -0.00052 0.00282 -0.00081
F3 -0.00113 0.00013 0.00148
F4 0.00152 0.00500 0.00284
F5 -0.00224 0.00125 -0.00514
F6 0.00010 0.00582 -0.03994
F7 -0.00016 -0.00078 -0.00282
F8 -0.00262 -0.00188 -0.00906
F9 -0.00159 0.00495 0.00251
F10 -0.00966 0.01312 0.00128
F11 -0.00009 0.00019 -0.00017
F12 0.00092 0.00074 -0.00623
F13 -0.01652 -0.01266 -0.01269
F14 0.00834 0.00990 0.00098
F15 -0.00253 -0.00457 -0.00697
F16 -0.00090 0.00291 -0.00522
F17 0.00202 0.00157 -0.00548
F18 0.02034 -0.07268 0.43588
F19 0.00005 0.00015 -0.00019
F20 0.01569 -0.01028 -0.00971
V1 -0.01637 0.06400 -0.39703
V2 0.00112 -0.00933 0.00019
V3 0.00245 0.00411 0.02720
Sb1 0.00269 -0.01274 0.01356
Ce1 -0.00108 0.00574 0.01492

F19 moved by 0.01500 0.00000 0.00001
F1 0.00491 -0.00519 -0.01827
F2 0.00173 0.01971 0.00617
F3 -0.00010 -0.00101 0.00102
F4 0.00258 0.00123 0.00229
F5 -0.00451 0.00431 -0.00345
F6 0.00143 -0.00188 0.00343
F7 0.00016 -0.00097 0.00024
F8 -0.00283 -0.00186 -0.01145
F9 -0.00317 0.00072 0.00172
F10 -0.00858 0.00174 0.00165
F11 0.03335 -0.00959 0.00553
F12 0.00179 -0.00100 -0.00087
F13 0.00779 0.00494 0.00463
F14 0.01885 0.01647 -0.00958
F15 0.00024 0.00013 -0.00056
F16 -0.00033 -0.00074 -0.00272
F17 0.00935 0.00758 -0.00622
F18 0.00030 0.00067 -0.00004
F19 -0.13712 -0.07216 0.06717
F20 -0.00573 0.00563 0.00402
V1 -0.00509 -0.01287 -0.00805
V2 0.08127 0.03883 -0.04374
V3 -0.00147 -0.00358 0.00274
Sb1 0.00509 0.00100 0.00834
Ce1 0.00009 0.00780 -0.00399

F19 moved by -0.01500 0.00000 -0.00001
F1 -0.00441 0.00483 0.01443
F2 -0.00228 -0.01777 -0.00695
F3 0.00073 -0.00187 0.00345
F4 0.00395 0.00198 0.00362
F5 0.00265 -0.00261 0.00137
F6 -0.00108 0.00161 -0.00428
F7 -0.00209 -0.00253 -0.00013
F8 -0.00157 -0.00019 0.00647
F9 -0.00441 0.00227 0.00461
F10 0.00815 0.00050 -0.00202
F11 -0.03380 0.00926 -0.00367
F12 0.00335 0.00011 -0.00377
F13 -0.00514 -0.00373 -0.00631
F14 -0.01948 -0.01529 0.00653
F15 0.00020 0.00087 0.00488
F16 0.00160 -0.00017 -0.00012
F17 -0.00684 -0.00468 0.00506
F18 -0.00077 -0.00159 0.00089
F19 0.14226 0.07514 -0.06950
F20 0.00456 -0.00499 -0.00366
V1 0.00589 0.01179 0.00652
V2 -0.08631 -0.04774 0.05047
V3 0.00177 0.00373 -0.00355
Sb1 -0.00455 -0.00332 -0.00710
Ce1 -0.00238 -0.00569 0.00278

F19 moved by 0.00556 0.01393 0.00001
F1 0.00102 -0.01075 -0.01256
F2 0.00712 0.02654 0.00575
F3 0.00015 -0.00065 0.00053
F4 0.00272 0.00086 0.00228
F5 -0.00614 0.00749 -0.00527
F6 -0.00090 0.00373 0.00307
F7 0.00022 -0.00022 0.00057
F8 -0.00301 -0.00363 -0.01185
F9 -0.00325 0.00056 0.00187
F10 -0.00873 0.01356 -0.00910
F11 0.02101 -0.01656 0.00860
F12 0.00189 -0.00190 -0.00403
F13 0.00996 0.00804 0.00685
F14 0.02154 0.01583 -0.00793
F15 0.00010 0.00036 -0.00113
F16 -0.00056 0.00001 0.00012
F17 0.01282 0.01159 -0.00911
F18 -0.00030 0.00188 -0.00067
F19 -0.11809 -0.12114 0.06964
F20 -0.00897 0.01506 0.00821
V1 0.00183 -0.02656 -0.00615
V2 0.05818 0.06201 -0.04462
V3 -0.00003 -0.01058 0.00151
Sb1 0.00338 0.00395 0.00818
Ce1 0.00803 0.02044 -0.00475

F19 moved by -0.00556 -0.01393 -0.00001
F1 -0.00050 0.01039 0.00837
F2 -0.00795 -0.02499 -0.00653
F3 0.00048 -0.00224 0.00396
F4 0.00381 0.00233 0.00363
F5 0.00427 -0.00573 0.00314
F6 0.00127 -0.00391 -0.00394
F7 -0.00213 -0.00321 -0.00045
F8 -0.00137 0.00149 0.00684
F9 -0.00433 0.00242 0.00445
F10 0.00831 -0.01145 0.00901
F11 -0.02077 0.01624 -0.00679
F12 0.00324 0.00099 -0.00056
F13 -0.00714 -0.00678 -0.00837
F14 -0.02210 -0.01450 0.00477
F15 0.00034 0.00064 0.00542
F16 0.00183 -0.00091 -0.00298
F17 -0.01012 -0.00851 0.00779
F18 -0.00023 -0.00277 0.00154
F19 0.12229 0.12155 -0.07207
F20 0.00771 -0.01411 -0.00769
V1 -0.00100 0.02519 0.00460
V2 -0.06429 -0.06997 0.05198
V3 0.00031 0.01050 -0.00228
Sb1 -0.00282 -0.00621 -0.00696
Ce1 -0.00913 -0.01655 0.00316

F19 moved by 0.00246 0.00390 0.01427
F1 -0.01220 -0.00378 0.00947
F2 0.00303 0.00358 -0.00469
F3 0.00016 -0.00207 0.00399
F4 0.00392 0.00250 0.00509
F5 -0.00164 0.00065 -0.00173
F6 -0.00047 0.00151 -0.00417
F7 -0.00047 -0.00065 0.00013
F8 -0.00453 -0.00301 0.00197
F9 -0.00431 0.00189 0.00476
F10 0.00006 -0.00818 0.00389
F11 0.00370 0.00083 -0.00477
F12 0.00377 -0.00100 0.00444
F13 0.00042 0.00017 -0.00204
F14 -0.00416 -0.00054 -0.00218
F15 0.00015 0.00099 0.00354
F16 -0.00050 0.00235 0.00266
F17 0.00345 0.00293 -0.00238
F18 -0.00025 -0.00086 0.00157
F19 0.02311 0.00810 -0.06247
F20 -0.00104 0.00444 0.00034
V1 0.00075 0.00127 0.00214
V2 -0.02067 -0.01656 0.04667
V3 0.00097 -0.00416 -0.00087
Sb1 0.00106 -0.00229 -0.01264
Ce1 0.00569 0.01180 0.00729

F19 moved by -0.00246 -0.00390 -0.01427
F1 0.01219 0.00311 -0.01324
F2 -0.00368 -0.00159 0.00407
F3 0.00048 -0.00079 0.00045
F4 0.00261 0.00070 0.00078
F5 0.00001 0.00090 -0.00024
F6 0.00086 -0.00175 0.00336
F7 -0.00145 -0.00286 0.00000
F8 0.00035 0.00106 -0.00702
F9 -0.00327 0.00110 0.00154
F10 -0.00055 0.01010 -0.00405
F11 -0.00353 -0.00120 0.00667
F12 0.00128 0.00017 -0.00934
F13 0.00235 0.00103 0.00045
F14 0.00391 0.00206 -0.00109
F15 0.00029 0.00000 0.00078
F16 0.00185 -0.00344 -0.00570
F17 -0.00101 -0.00001 0.00132
F18 -0.00027 -0.00003 -0.00075
F19 -0.02284 -0.00842 0.06539
F20 0.00006 -0.00368 -0.00001
V1 -0.00007 -0.00249 -0.00370
V2 0.02174 0.01263 -0.04527
V3 -0.00078 0.00447 0.00001
Sb1 -0.00063 -0.00005 0.01418
Ce1 -0.00992 -0.01110 -0.00859

F20 moved by 0.01500 0.00000 0.00001
F1 0.00105 0.00018 -0.00014
F2 0.00338 0.01069 0.00071
F3 0.00088 -0.00026 0.00212
F4 0.00292 0.00153 0.00429
F5 -0.00651 0.00471 -0.00489
F6 0.00569 -0.01161 0.02050
F7 -0.00193 -0.00214 0.00058
F8 -0.00485 -0.00453 -0.00936
F9 -0.00268 0.00150 0.00214
F10 0.01956 -0.01819 0.00392
F11 0.00701 -0.00710 0.00520
F12 0.00199 -0.00047 -0.00307
F13 0.03602 0.00892 0.00631
F14 -0.01144 -0.00139 0.00060
F15 0.00001 0.00012 -0.00015
F16 0.00075 -0.00082 -0.00140
F17 0.00961 0.00939 -0.00454
F18 0.00278 -0.00576 -0.01535
F19 -0.00536 -0.00732 0.00330
F20 -0.13788 0.08470 0.05382
V1 0.07264 -0.04579 -0.03144
V2 -0.00427 0.00229 -0.01591
V3 0.00103 -0.00557 -0.00428
Sb1 0.00112 -0.00050 0.00391
Ce1 0.00847 -0.01265 -0.01686

F20 moved by -0.01500 0.00000 -0.00001
F1 -0.00067 -0.00068 -0.00397
F2 -0.00409 -0.00820 -0.00147
F3 -0.00025 -0.00262 0.00230
F4 0.00358 0.00167 0.00151
F5 0.00394 -0.00227 0.00251
F6 -0.00518 0.01141 -0.02146
F7 -0.00001 -0.00133 -0.00048
F8 0.00029 0.00264 0.00460
F9 -0.00490 0.00150 0.00415
F10 -0.02029 0.02054 -0.00417
F11 -0.00759 0.00726 -0.00368
F12 0.00315 -0.00044 -0.00166
F13 -0.03481 -0.00772 -0.00850
F14 0.01117 0.00254 -0.00384
F15 0.00040 0.00083 0.00431
F16 0.00051 -0.00005 -0.00155
F17 -0.00704 -0.00639 0.00347
F18 -0.00324 0.00496 0.01648
F19 0.00507 0.00662 -0.00116
F20 0.14007 -0.08859 -0.05471
V1 -0.07678 0.05041 0.03244
V2 0.00533 -0.00661 0.01814
V3 -0.00061 0.00558 0.00363
Sb1 -0.00066 -0.00184 -0.00236
Ce1 -0.00738 0.01071 0.01548

F20 moved by 0.00556 0.01393 0.00001
F1 0.00171 0.00590 -0.00070
F2 0.00374 0.00930 -0.00258
F3 0.00040 -0.00263 0.00371
F4 0.00266 0.00133 0.00115
F5 0.00044 -0.00172 0.00073
F6 -0.00718 0.00607 -0.01146
F7 -0.00054 -0.00148 -0.00033
F8 -0.00153 -0.00008 -0.00058
F9 -0.00412 0.00120 0.00325
F10 -0.01104 0.00635 -0.00186
F11 -0.00173 0.00344 -0.00054
F12 0.00258 -0.00053 -0.00182
F13 0.00638 -0.01101 -0.00419
F14 0.00082 0.01653 -0.00033
F15 0.00031 0.00077 0.00341
F16 0.00042 0.00004 -0.00187
F17 -0.00214 -0.00256 0.00154
F18 -0.00544 -0.00355 0.00616
F19 0.00306 0.00966 0.00144
F20 0.02925 -0.08532 -0.01493
V1 -0.01729 0.06344 0.01859
V2 -0.00515 -0.02282 0.00433
V3 0.00014 0.00329 0.00149
Sb1 0.00100 0.00068 -0.00058
Ce1 0.00325 0.00363 -0.00402

F20 moved by -0.00556 -0.01393 -0.00001
F1 -0.00135 -0.00658 -0.00343
F2 -0.00422 -0.00713 0.00179
F3 0.00024 -0.00023 0.00074
F4 0.00388 0.00188 0.00475
F5 -0.00207 0.00329 -0.00267
F6 0.00744 -0.00634 0.01044
F7 -0.00137 -0.00201 0.00046
F8 -0.00272 -0.00191 -0.00433
F9 -0.00346 0.00180 0.00307
F10 0.01062 -0.00439 0.00164
F11 0.00178 -0.00376 0.00240
F12 0.00256 -0.00035 -0.00290
F13 -0.00369 0.01226 0.00262
F14 -0.00134 -0.01460 -0.00268
F15 0.00014 0.00024 0.00095
F16 0.00090 -0.00101 -0.00102
F17 0.00458 0.00547 -0.00262
F18 0.00493 0.00259 -0.00526
F19 -0.00305 -0.01049 0.00049
F20 -0.02864 0.08533 0.01459
V1 0.01693 -0.06433 -0.01972
V2 0.00590 0.01891 -0.00208
V3 0.00006 -0.00303 -0.00236
Sb1 -0.00056 -0.00304 0.00202
Ce1 -0.00749 -0.00265 0.00314

F20 moved by 0.00246 0.00390 0.01427
F1 0.00006 0.00000 -0.00441
F2 -0.00137 -0.00302 -0.00351
F3 0.00114 -0.00227 0.00607
F4 0.00425 0.00053 0.00633
F5 0.00264 -0.00370 0.00842
F6 0.00644 -0.00862 -0.00563
F7 -0.00112 -0.00272 0.00033
F8 -0.00006 0.00121 0.00299
F9 -0.00387 0.00097 0.00460
F10 -0.01466 0.01168 -0.00343
F11 -0.00516 0.00609 -0.00297
F12 0.00237 0.00008 -0.00008
F13 -0.00232 -0.00798 -0.00986
F14 0.00277 0.01321 -0.00422
F15 0.00080 0.00116 0.00593
F16 0.00175 -0.00205 0.00026
F17 -0.00334 -0.00383 0.00301
F18 -0.01081 0.00571 0.01061
F19 0.00418 0.00869 -0.00102
F20 0.05075 -0.05410 -0.07296
V1 -0.01086 0.02888 0.03875
V2 -0.00065 -0.01143 0.01792
V3 -0.00313 0.00781 -0.00736
Sb1 -0.00291 0.00026 -0.01202
Ce1 -0.01692 0.01336 0.02227

F20 moved by -0.00246 -0.00390 -0.01427
F1 0.00033 -0.00056 0.00028
F2 0.00075 0.00503 0.00287
F3 -0.00049 -0.00060 -0.00159
F4 0.00227 0.00264 -0.00042
F5 -0.00434 0.00539 -0.01072
F6 -0.00609 0.00845 0.00501
F7 -0.00082 -0.00080 -0.00021
F8 -0.00418 -0.00320 -0.00797
F9 -0.00371 0.00202 0.00170
F10 0.01425 -0.00970 0.00323
F11 0.00537 -0.00655 0.00489
F12 0.00276 -0.00098 -0.00464
F13 0.00523 0.00928 0.00836
F14 -0.00324 -0.01167 0.00099
F15 -0.00036 -0.00018 -0.00167
F16 -0.00045 0.00111 -0.00316
F17 0.00593 0.00694 -0.00416
F18 0.01006 -0.00647 -0.00947
F19 -0.00416 -0.00945 0.00300
F20 -0.05195 0.05450 0.07415
V1 0.01088 -0.02945 -0.04079
V2 0.00136 0.00752 -0.01577
V3 0.00344 -0.00772 0.00656
Sb1 0.00337 -0.00254 0.01350
Ce1 0.01377 -0.01311 -0.02395

V1 moved by 0.01500 0.00000 0.00001
F1 -0.00920 -0.00039 -0.00241
F2 -0.01595 0.00090 -0.00043
F3 -0.00526 -0.00194 0.00285
F4 0.00120 0.00239 0.00029
F5 -0.00122 0.00090 0.00194
F6 0.01637 -0.00129 -0.00094
F7 -0.00086 -0.00214 -0.00034
F8 -0.00213 -0.00088 -0.00222
F9 -0.00532 0.00091 0.00606
F10 0.05545 -0.03317 -0.01892
F11 -0.00506 -0.00371 0.00029
F12 0.00209 -0.00048 -0.00235
F13 0.07832 0.04978 0.00344
F14 0.05762 0.03970 0.01682
F15 0.00028 -0.00086 -0.00163
F16 0.00049 -0.00069 -0.00138
F17 0.00238 0.00231 -0.00465
F18 0.01146 -0.00255 0.01466
F19 -0.00547 0.00341 0.00136
F20 0.07680 -0.05096 -0.01229
V1 -0.41071 -0.00125 -0.00803
V2 0.09906 -0.00175 0.00163
V3 -0.00561 0.00186 0.00432
Sb1 0.00906 -0.00092 -0.00025
Ce1 0.05620 0.00073 0.00220

V1 moved by -0.01500 0.00000 -0.00001
F1 0.00959 -0.00010 -0.00170
F2 0.01534 0.00080 -0.00017
F3 0.00591 -0.00082 0.00139
F4 0.00537 0.00081 0.00558
F5 -0.00042 0.00070 -0.00394
F6 -0.01603 0.00046 0.00200
F7 -0.00104 -0.00136 0.00045
F8 -0.00218 -0.00114 -0.00272
F9 -0.00232 0.00208 0.00025
F10 -0.06158 0.04090 0.01943
F11 0.00508 0.00337 0.00158
F12 0.00307 -0.00041 -0.00238
F13 -0.08123 -0.05503 -0.00727
F14 -0.05252 -0.03271 -0.01938
F15 0.00016 0.00184 0.00591
F16 0.00081 -0.00026 -0.00151
F17 0.00003 0.00057 0.00357
F18 -0.01235 0.00260 -0.01799
F19 0.00544 -0.00408 0.00066
F20 -0.07256 0.04558 0.01002
V1 0.41237 0.00092 0.01213
V2 -0.09829 -0.00153 0.00083
V3 0.00584 -0.00165 -0.00494
Sb1 -0.00859 -0.00153 0.00182
Ce1 -0.05990 -0.00007 -0.00361

V1 moved by 0.00556 0.01393 0.00001
F1 -0.00330 -0.01832 -0.00810
F2 -0.00611 0.01620 0.01075
F3 -0.00186 0.00319 0.00355
F4 0.00380 -0.00099 0.00555
F5 -0.00777 0.00925 -0.00673
F6 0.00459 0.02674 -0.01705
F7 -0.00224 -0.00277 0.00211
F8 -0.00371 -0.00362 -0.00481
F9 -0.00643 -0.00095 0.00827
F10 -0.01654 0.05773 0.01175
F11 0.00969 -0.02315 0.01006
F12 0.00252 -0.00099 -0.00087
F13 0.07433 0.10031 0.00909
F14 0.06066 0.08817 0.02487
F15 0.00045 -0.00006 -0.00388
F16 0.00137 -0.00403 0.00253
F17 0.01091 0.01352 -0.00920
F18 0.00232 0.02434 -0.06007
F19 -0.01343 -0.02021 0.01074
F20 -0.01670 0.06376 0.00959
V1 -0.15286 -0.40911 0.01870
V2 0.03841 0.05847 -0.04308
V3 -0.00287 -0.01349 -0.00715
Sb1 0.00533 0.00311 -0.01436
Ce1 0.01946 0.03282 0.04774

V1 moved by -0.00556 -0.01393 -0.00001
F1 0.00360 0.01804 0.00408
F2 0.00542 -0.01413 -0.01139
F3 0.00252 -0.00608 0.00087
F4 0.00276 0.00413 0.00032
F5 0.00593 -0.00749 0.00461
F6 -0.00446 -0.02772 0.01710
F7 0.00033 -0.00069 -0.00198
F8 -0.00058 0.00165 -0.00008
F9 -0.00115 0.00389 -0.00202
F10 0.01432 -0.05495 -0.01191
F11 -0.00984 0.02293 -0.00821
F12 0.00262 0.00009 -0.00382
F13 -0.08252 -0.10855 -0.01472
F14 -0.05165 -0.07835 -0.02679
F15 -0.00002 0.00102 0.00806
F16 -0.00008 0.00311 -0.00545
F17 -0.00841 -0.01054 0.00813
F18 -0.00237 -0.02386 0.05783
F19 0.01346 0.01961 -0.00876
F20 0.01726 -0.06391 -0.00992
V1 0.15467 0.40848 -0.01493
V2 -0.03678 -0.06263 0.04535
V3 0.00318 0.01356 0.00659
Sb1 -0.00497 -0.00530 0.01579
Ce1 -0.02323 -0.03239 -0.04873

V1 moved by 0.00246 0.00390 0.01427
F1 -0.00109 -0.00231 0.00490
F2 -0.00320 0.02077 0.01472
F3 -0.00014 0.00578 -0.00548
F4 0.00021 0.00608 -0.00054
F5 0.00086 -0.00178 -0.01130
F6 0.00506 -0.01935 0.05472
F7 0.00479 0.00423 -0.00894
F8 -0.00494 -0.00370 -0.01650
F9 -0.00051 0.00726 -0.00125
F10 0.00696 0.01222 0.03030
F11 0.00917 -0.01002 0.00851
F12 0.00202 0.00067 -0.01055
F13 0.05281 0.06008 0.03580
F14 0.01075 0.02425 0.03338
F15 -0.00488 -0.00934 -0.02457
F16 -0.00495 0.00995 -0.01267
F17 -0.00389 -0.00397 -0.01360
F18 0.01572 -0.06810 0.39792
F19 -0.01094 -0.00834 0.00852
F20 -0.03073 0.04679 0.03897
V1 -0.07665 -0.08939 -0.62789
V2 0.01584 0.00715 -0.06045
V3 0.00361 0.00755 0.10138
Sb1 0.00532 -0.02626 0.04082
Ce1 0.00878 0.02971 0.02380

V1 moved by -0.00246 -0.00390 -0.01427
F1 0.00146 0.00186 -0.00896
F2 0.00263 -0.01889 -0.01561
F3 0.00076 -0.00859 0.00995
F4 0.00630 -0.00283 0.00647
F5 -0.00268 0.00349 0.00925
F6 -0.00468 0.02251 -0.06553
F7 -0.00663 -0.00764 0.00905
F8 0.00067 0.00173 0.01151
F9 -0.00702 -0.00422 0.00758
F10 -0.00685 -0.01059 -0.03070
F11 -0.00926 0.00983 -0.00680
F12 0.00307 -0.00151 0.00581
F13 -0.05298 -0.06156 -0.03686
F14 -0.01021 -0.02196 -0.03702
F15 0.00525 0.01017 0.02864
F16 0.00625 -0.01091 0.00976
F17 0.00642 0.00694 0.01253
F18 -0.01594 0.05881 -0.36749
F19 0.01105 0.00779 -0.00667
F20 0.03052 -0.04653 -0.03779
V1 0.07762 0.09603 0.60556
V2 -0.01503 -0.01147 0.06323
V3 -0.00332 -0.00712 -0.10225
Sb1 -0.00485 0.02375 -0.03935
Ce1 -0.01253 -0.02916 -0.02428

V2 moved by 0.01500 0.00000 0.00001
F1 0.00874 -0.00230 -0.00448
F2 0.01144 0.00148 -0.00091
F3 0.00124 -0.00130 0.00208
F4 0.00247 0.00062 0.00208
F5 -0.00141 -0.00008 -0.00134
F6 -0.00988 0.00040 0.00025
F7 -0.00411 -0.00564 -0.00174
F8 -0.00480 -0.00169 -0.00076
F9 -0.00518 0.00225 0.00436
F10 0.01662 0.01042 0.01907
F11 0.07871 -0.03217 0.04479
F12 0.00497 -0.00128 -0.00170
F13 -0.00413 0.00444 -0.00195
F14 0.01944 -0.00779 -0.02124
F15 -0.00011 0.00070 0.00334
F16 -0.00107 0.00111 0.00077
F17 -0.00094 0.00153 0.00033
F18 -0.00789 -0.00066 0.00108
F19 0.08685 0.03477 -0.04705
F20 -0.00561 -0.00351 0.00101
V1 0.09907 0.00027 -0.00170
V2 -0.34593 -0.00490 0.00992
V3 0.00736 0.00207 -0.00172
Sb1 0.00223 0.00031 -0.00430
Ce1 0.05189 0.00090 -0.00016

V2 moved by -0.01500 0.00000 -0.00001
F1 -0.00839 -0.00066 -0.00351
F2 -0.01214 0.00344 0.00181
F3 -0.00060 -0.00152 0.00233
F4 0.00408 0.00259 0.00381
F5 -0.00056 0.00201 -0.00085
F6 0.01024 -0.00042 -0.00098
F7 0.00213 0.00215 0.00186
F8 0.00044 -0.00026 -0.00408
F9 -0.00242 0.00076 0.00197
F10 -0.01280 -0.01079 -0.01694
F11 -0.08470 0.03726 -0.04781
F12 0.00016 0.00040 -0.00301
F13 0.00653 -0.00322 0.00013
F14 -0.02468 0.00637 0.02071
F15 0.00054 0.00026 0.00089
F16 0.00239 -0.00204 -0.00367
F17 0.00347 0.00140 -0.00140
F18 0.00742 -0.00023 -0.00016
F19 -0.08081 -0.03030 0.04423
F20 0.00425 0.00439 -0.00068
V1 -0.09833 -0.00198 0.00051
V2 0.34695 -0.00464 -0.00105
V3 -0.00700 -0.00197 0.00090
Sb1 -0.00182 -0.00272 0.00575
Ce1 -0.05436 -0.00035 -0.00073

V2 moved by 0.00556 0.01393 0.00001
F1 0.00187 0.14806 0.16548
F2 0.00385 0.15905 0.09503
F3 0.00047 -0.00828 0.00821
F4 0.00029 -0.00228 -0.00093
F5 0.00021 -0.00682 -0.00102
F6 -0.00298 -0.00251 -0.00904
F7 -0.00398 -0.00081 -0.00370
F8 -0.00235 -0.00228 0.00214
F9 -0.00197 -0.00136 0.00023
F10 -0.00207 0.02971 -0.00640
F11 -0.01081 0.03991 -0.01963
F12 0.00215 -0.00113 0.00183
F13 -0.00498 -0.02012 -0.00487
F14 0.01752 0.02434 -0.02302
F15 0.00017 0.00049 -0.00052
F16 -0.00069 0.00732 -0.00620
F17 -0.00117 -0.00719 -0.00005
F18 -0.00259 -0.00662 0.00939
F19 0.07484 0.06361 -0.05348
F20 0.00195 -0.02372 -0.00337
V1 0.03646 0.06060 -0.00845
V2 -0.12979 -0.54024 -0.14668
V3 0.00477 0.00321 0.01790
Sb1 0.00219 0.00507 -0.00290
Ce1 0.01665 0.08192 -0.00993

V2 moved by -0.00556 -0.01393 -0.00001
F1 -0.00273 -0.14405 -0.16024
F2 -0.00290 -0.16765 -0.10498
F3 0.00015 0.00546 -0.00382
F4 0.00624 0.00549 0.00680
F5 -0.00186 0.00841 -0.00093
F6 0.00344 0.00227 0.00819
F7 0.00206 -0.00273 0.00385
F8 -0.00189 0.00032 -0.00711
F9 -0.00561 0.00437 0.00608
F10 0.00155 -0.02746 0.00581
F11 0.01097 -0.04066 0.02150
F12 0.00298 0.00026 -0.00652
F13 0.00776 0.02131 0.00327
F14 -0.02172 -0.02500 0.02222
F15 0.00027 0.00050 0.00484
F16 0.00200 -0.00831 0.00333
F17 0.00370 0.01020 -0.00104
F18 0.00216 0.00566 -0.00850
F19 -0.06764 -0.06037 0.04998
F20 -0.00274 0.02428 0.00359
V1 -0.03649 -0.06135 0.00728
V2 0.12708 0.54088 0.15220
V3 -0.00457 -0.00292 -0.01885
Sb1 -0.00170 -0.00745 0.00435
Ce1 -0.02051 -0.08153 0.00873

V2 moved by 0.00246 0.00390 0.01427
F1 0.00025 0.23385 0.30386
F2 0.00054 0.12292 0.10406
F3 0.00103 0.00032 -0.00383
F4 -0.00123 -0.00368 -0.00715
F5 -0.00660 0.00000 -0.00702
F6 -0.00041 -0.00524 0.02264
F7 -0.01105 -0.01009 -0.00648
F8 -0.00501 -0.00356 -0.01315
F9 -0.00033 -0.00127 -0.00587
F10 0.00841 0.00981 0.04257
F11 0.04546 -0.02442 0.06174
F12 0.00620 -0.00135 -0.01336
F13 0.01475 0.00470 0.01423
F14 -0.00456 0.00541 0.03361
F15 -0.00051 -0.00414 -0.01811
F16 0.00092 0.00545 -0.01378
F17 0.00856 0.00304 -0.00651
F18 -0.00170 0.00088 0.00311
F19 -0.02003 -0.01256 0.04653
F20 -0.01634 0.00310 0.01621
V1 0.01702 -0.02871 -0.05263
V2 -0.05030 -0.31323 -0.56880
V3 0.00903 0.01189 0.03433
Sb1 -0.00092 0.00054 0.04707
Ce1 0.00678 0.00626 -0.01324

V2 moved by -0.00246 -0.00390 -0.01427
F1 -0.00115 -0.21392 -0.28624
F2 -0.00056 -0.13341 -0.11082
F3 -0.00040 -0.00320 0.00830
F4 0.00764 0.00674 0.01294
F5 0.00481 0.00170 0.00491
F6 0.00081 0.00501 -0.02361
F7 0.00927 0.00671 0.00661
F8 0.00070 0.00149 0.00808
F9 -0.00718 0.00416 0.01211
F10 -0.00789 -0.00838 -0.04243
F11 -0.04708 0.02622 -0.06005
F12 -0.00110 0.00041 0.00867
F13 -0.01204 -0.00358 -0.01580
F14 0.00445 -0.00380 -0.03723
F15 0.00099 0.00516 0.02227
F16 0.00032 -0.00640 0.01088
F17 -0.00597 0.00000 0.00528
F18 0.00115 -0.00181 -0.00204
F19 0.01959 0.01200 -0.04367
F20 0.01536 -0.00249 -0.01589
V1 -0.01612 0.02780 0.05091
V2 0.05253 0.29949 0.55473
V3 -0.00889 -0.01195 -0.03483
Sb1 0.00148 -0.00262 -0.04549
Ce1 -0.01074 -0.00542 0.01244

V3 moved by 0.01500 0.00000 0.00001
F1 -0.00025 -0.00122 -0.00363
F2 -0.00744 -0.00027 -0.00352
F3 0.00104 0.00047 0.00251
F4 -0.00227 0.00295 -0.00169
F5 0.09585 -0.07042 0.00436
F6 0.01790 -0.00123 -0.00911
F7 0.17753 0.17249 0.00078
F8 0.00185 0.00617 0.00229
F9 0.00391 0.00345 -0.00038
F10 -0.00138 0.00149 -0.00165
F11 -0.00219 -0.00238 -0.00232
F12 -0.00188 0.00616 0.00014
F13 0.00070 0.00028 0.00082
F14 0.00140 0.00157 -0.00250
F15 0.03429 0.00959 0.03488
F16 0.04978 -0.00549 -0.01821
F17 0.06326 0.05016 -0.00885
F18 0.00037 -0.00023 -0.00221
F19 -0.00160 0.00015 0.00205
F20 0.00025 0.00009 -0.00340
V1 -0.00531 -0.00141 0.00408
V2 0.00753 0.00025 0.00891
V3 -0.49060 -0.12131 -0.03077
Sb1 0.00024 -0.05209 0.02578
Ce1 0.05700 0.00070 0.00163

V3 moved by -0.01500 0.00000 -0.00001
F1 0.00065 0.00061 -0.00061
F2 0.00683 0.00216 0.00255
F3 -0.00037 -0.00344 0.00199
F4 0.00875 0.00018 0.00761
F5 -0.09164 0.06452 -0.00376
F6 -0.01733 0.00069 0.00788
F7 -0.17318 -0.16433 -0.00103
F8 -0.00613 -0.00814 -0.00711
F9 -0.01152 -0.00041 0.00673
F10 0.00081 0.00064 0.00138
F11 0.00214 0.00213 0.00407
F12 0.00697 -0.00707 -0.00478
F13 0.00179 0.00087 -0.00263
F14 -0.00172 -0.00016 -0.00075
F15 -0.03282 -0.00814 -0.02900
F16 -0.05241 0.00807 0.01497
F17 -0.06539 -0.05236 0.01003
F18 -0.00085 -0.00070 0.00307
F19 0.00153 -0.00082 -0.00007
F20 -0.00136 0.00061 0.00367
V1 0.00611 0.00049 -0.00578
V2 -0.00676 -0.00408 -0.00621
V3 0.48598 0.11890 0.02472
Sb1 0.00028 0.05024 -0.02483
Ce1 -0.06036 -0.00053 -0.00211

V3 moved by 0.00556 0.01393 0.00001
F1 0.00004 0.00001 -0.00273
F2 -0.00429 0.00698 -0.00446
F3 0.00200 -0.01030 0.00332
F4 0.00235 -0.00221 0.00719
F5 -0.02998 0.05451 -0.01484
F6 0.00659 0.02220 -0.01320
F7 0.23253 0.27877 -0.00088
F8 -0.00199 -0.01985 -0.00887
F9 0.00157 -0.00432 0.01146
F10 -0.00203 0.00230 -0.00227
F11 0.00200 -0.01123 -0.00281
F12 0.00474 -0.01496 -0.00442
F13 0.00644 0.00567 0.00660
F14 0.00127 0.00188 -0.00431
F15 0.02546 0.06966 0.11346
F16 -0.01030 0.02595 -0.00294
F17 0.06637 0.07848 -0.01210
F18 -0.00032 -0.00014 -0.00443
F19 -0.00400 -0.00934 0.00024
F20 -0.00534 0.00542 0.00590
V1 -0.00014 -0.01495 0.01166
V2 0.00500 0.00104 0.01479
V3 -0.29861 -0.56887 -0.03905
Sb1 -0.01873 0.05835 -0.02116
Ce1 0.01935 0.04490 -0.03615

V3 moved by -0.00556 -0.01393 -0.00001
F1 0.00035 -0.00058 -0.00148
F2 0.00365 -0.00491 0.00367
F3 -0.00136 0.00732 0.00123
F4 0.00412 0.00545 -0.00126
F5 0.02910 -0.05309 0.01354
F6 -0.00625 -0.02247 0.01217
F7 -0.21333 -0.26110 0.00068
F8 -0.00210 0.01779 0.00394
F9 -0.00900 0.00731 -0.00501
F10 0.00146 -0.00017 0.00202
F11 -0.00195 0.01086 0.00451
F12 0.00019 0.01418 -0.00015
F13 -0.00372 -0.00448 -0.00823
F14 -0.00160 -0.00044 0.00109
F15 -0.02448 -0.06739 -0.11227
F16 0.01070 -0.02690 0.00015
F17 -0.07314 -0.08289 0.01521
F18 -0.00010 -0.00082 0.00541
F19 0.00406 0.00875 0.00165
F20 0.00442 -0.00484 -0.00560
V1 0.00087 0.01407 -0.01362
V2 -0.00414 -0.00517 -0.01215
V3 0.28706 0.55430 0.03696
Sb1 0.01902 -0.06082 0.02216
Ce1 -0.02383 -0.04402 0.03541

V3 moved by 0.00246 0.00390 0.01427
F1 0.00082 -0.00721 -0.01467
F2 -0.00160 -0.00792 -0.00885
F3 0.00249 -0.00760 0.00069
F4 0.00021 0.00399 0.00264
F5 0.01819 -0.01670 0.02748
F6 0.00035 0.02149 0.00681
F7 0.06020 0.07370 0.01563
F8 0.00292 0.00128 0.00859
F9 -0.00435 0.01156 0.00397
F10 0.00453 -0.00375 -0.00950
F11 -0.00254 -0.00259 -0.00252
F12 0.00185 -0.00342 0.00275
F13 0.00627 0.00613 -0.00674
F14 -0.00564 -0.00494 -0.01322
F15 0.04555 0.12106 0.33200
F16 0.00002 0.00449 0.01975
F17 0.00324 0.00928 0.02133
F18 -0.00175 0.00224 -0.02880
F19 0.00172 -0.00216 -0.00024
F20 -0.00570 0.00534 -0.00570
V1 0.00419 -0.01364 0.10663
V2 0.00086 0.01834 0.03453
V3 -0.13634 -0.18884 -0.46956
Sb1 0.00210 -0.01231 -0.01711
Ce1 0.00241 -0.00787 -0.00586

V3 moved by -0.00246 -0.00390 -0.01427
F1 -0.00046 0.00669 0.01073
F2 0.00099 0.01008 0.00837
F3 -0.00191 0.00495 0.00366
F4 0.00639 -0.00081 0.00316
F5 -0.02138 0.01919 -0.02908
F6 -0.00049 -0.02069 -0.00037
F7 -0.06088 -0.07589 -0.01831
F8 -0.00728 -0.00318 -0.01366
F9 -0.00319 -0.00875 0.00216
F10 -0.00498 0.00585 0.00931
F11 0.00269 0.00210 0.00452
F12 0.00331 0.00262 -0.00762
F13 -0.00340 -0.00477 0.00518
F14 0.00520 0.00635 0.01012
F15 -0.04762 -0.13059 -0.35825
F16 0.00191 -0.00624 -0.02180
F17 -0.00041 -0.00587 -0.02213
F18 0.00132 -0.00306 0.02996
F19 -0.00185 0.00135 0.00236
F20 0.00454 -0.00453 0.00606
V1 -0.00358 0.01220 -0.10794
V2 -0.00002 -0.02226 -0.03282
V3 0.13857 0.19650 0.49276
Sb1 -0.00160 0.00972 0.01963
Ce1 -0.00590 0.00898 0.00402

Sb1 moved by 0.01500 0.00000 0.00001
F1 -0.00202 -0.00055 -0.00247
F2 -0.00033 -0.00021 -0.00024
F3 0.02895 0.00331 -0.00165
F4 0.17652 0.11459 0.12121
F5 0.00585 -0.00039 0.00049
F6 -0.00026 0.00016 -0.00185
F7 -0.00631 0.00192 -0.00197
F8 0.10986 0.04331 0.06230
F9 0.23313 -0.11534 -0.12844
F10 -0.00002 0.00028 -0.00082
F11 -0.00428 0.00160 0.00148
F12 0.18874 -0.07619 -0.13649
F13 -0.00225 -0.00278 -0.00008
F14 -0.00080 0.00047 -0.00151
F15 0.00036 0.00611 0.00200
F16 0.02997 -0.00832 0.00201
F17 -0.00358 0.00126 0.00090
F18 -0.00507 -0.00008 -0.00125
F19 0.00477 0.00106 0.00070
F20 0.00036 0.00085 -0.00339
V1 0.00916 0.00150 0.00224
V2 0.00245 -0.00070 -0.00084
V3 -0.00021 -0.02034 0.00706
Sb1 -0.76253 0.03415 0.05717
Ce1 -0.00243 0.01427 0.02345

Sb1 moved by -0.01500 0.00000 -0.00001
F1 0.00240 -0.00002 -0.00167
F2 -0.00029 0.00226 -0.00042
F3 -0.02841 -0.00830 0.00763
F4 -0.17654 -0.11929 -0.12371
F5 -0.00752 0.00203 -0.00247
F6 0.00066 -0.00043 0.00107
F7 0.00464 -0.00504 0.00196
F8 -0.10900 -0.04120 -0.06072
F9 -0.22794 0.10910 0.12439
F10 -0.00038 0.00175 0.00062
F11 0.00438 -0.00197 0.00039
F12 -0.19284 0.08149 0.14267
F13 0.00510 0.00403 -0.00146
F14 0.00035 0.00085 -0.00169
F15 0.00012 -0.00510 0.00236
F16 -0.02862 0.00796 -0.00546
F17 0.00608 0.00166 -0.00201
F18 0.00457 -0.00098 0.00257
F19 -0.00483 -0.00174 0.00135
F20 -0.00147 -0.00009 0.00376
V1 -0.00845 -0.00249 -0.00434
V2 -0.00161 -0.00329 0.00305
V3 -0.00016 0.02030 -0.00788
Sb1 0.76122 -0.02818 -0.05535
Ce1 -0.00146 -0.01340 -0.02460

Sb1 moved by 0.00556 0.01393 0.00001
F1 -0.00077 -0.00545 -0.00713
F2 -0.00126 -0.00026 0.00367
F3 0.01442 0.24440 -0.15384
F4 0.17510 0.15878 0.13747
F5 0.01531 -0.01923 0.00138
F6 0.00136 -0.00357 0.01198
F7 -0.00034 -0.00513 0.00341
F8 0.08550 0.06371 0.05619
F9 -0.02545 0.04751 0.02268
F10 0.00039 -0.00339 0.00301
F11 -0.00383 0.00355 -0.00204
F12 -0.00104 0.03310 0.01040
F13 -0.00079 0.00115 0.00075
F14 -0.00126 -0.00333 0.00141
F15 0.00579 -0.01068 -0.00296
F16 0.02874 0.06151 -0.04244
F17 -0.00664 -0.01223 0.00520
F18 -0.00160 -0.00046 0.01102
F19 0.00376 0.00445 -0.00169
F20 0.00046 0.00213 -0.00034
V1 0.00392 0.00421 -0.02518
V2 0.00254 0.00424 0.00013
V3 -0.04745 0.07125 -0.02142
Sb1 -0.25034 -0.65319 -0.04194
Ce1 0.00346 0.01684 0.03030

Sb1 moved by -0.00556 -0.01393 -0.00001
F1 0.00117 0.00486 0.00301
F2 0.00065 0.00227 -0.00438
F3 -0.01489 -0.23395 0.14607
F4 -0.17959 -0.16188 -0.14212
F5 -0.01688 0.02071 -0.00355
F6 -0.00097 0.00332 -0.01286
F7 -0.00151 0.00162 -0.00333
F8 -0.08459 -0.06365 -0.05550
F9 0.01637 -0.04306 -0.01531
F10 -0.00086 0.00547 -0.00318
F11 0.00394 -0.00393 0.00394
F12 0.00778 -0.03516 -0.01658
F13 0.00358 0.00008 -0.00235
F14 0.00086 0.00472 -0.00460
F15 -0.00539 0.01158 0.00703
F16 -0.02644 -0.06825 0.04464
F17 0.00911 0.01521 -0.00638
F18 0.00101 -0.00042 -0.01007
F19 -0.00379 -0.00513 0.00376
F20 -0.00150 -0.00141 0.00066
V1 -0.00317 -0.00545 0.02350
V2 -0.00178 -0.00813 0.00205
V3 0.04757 -0.07082 0.02109
Sb1 0.25658 0.64744 0.05576
Ce1 -0.00726 -0.01612 -0.03131

Sb1 moved by 0.00246 0.00390 0.01427
F1 0.00002 -0.00957 -0.01656
F2 0.00022 -0.00332 -0.00853
F3 0.00268 -0.08295 0.10099
F4 0.17468 0.14307 0.17623
F5 0.00181 -0.00767 -0.00411
F6 -0.00024 0.00281 -0.01926
F7 -0.00046 0.00452 0.00383
F8 0.11159 0.06534 0.11352
F9 -0.10995 0.07019 0.10434
F10 -0.00289 0.00366 -0.00621
F11 -0.00652 0.00556 -0.00996
F12 -0.13339 0.07633 0.14669
F13 -0.00187 -0.00141 -0.01335
F14 0.00305 0.00370 -0.00693
F15 0.00068 0.00298 0.02242
F16 -0.00274 -0.02675 0.05764
F17 -0.00241 -0.00366 -0.00294
F18 -0.00147 0.00499 -0.01082
F19 0.00875 0.00597 -0.01589
F20 0.00286 -0.00170 -0.01277
V1 0.00086 -0.01408 0.03704
V2 -0.00377 -0.00212 0.04840
V3 0.01069 -0.01292 -0.01998
Sb1 -0.06023 -0.25097 -0.73471
Ce1 0.00804 0.02789 0.07095

Sb1 moved by -0.00246 -0.00390 -0.01427
F1 0.00038 0.00904 0.01243
F2 -0.00081 0.00538 0.00787
F3 -0.00170 0.08245 -0.09627
F4 -0.18187 -0.15030 -0.17872
F5 -0.00328 0.00898 0.00221
F6 0.00063 -0.00307 0.01848
F7 -0.00142 -0.00796 -0.00366
F8 -0.10554 -0.06137 -0.11009
F9 0.10684 -0.06894 -0.09847
F10 0.00242 -0.00155 0.00597
F11 0.00665 -0.00592 0.01185
F12 0.13112 -0.07454 -0.14807
F13 0.00455 0.00251 0.01181
F14 -0.00341 -0.00230 0.00370
F15 -0.00022 -0.00197 -0.01810
F16 0.00420 0.02396 -0.05984
F17 0.00481 0.00650 0.00194
F18 0.00097 -0.00592 0.01157
F19 -0.00868 -0.00657 0.01768
F20 -0.00373 0.00226 0.01314
V1 -0.00019 0.01312 -0.03846
V2 0.00440 -0.00207 -0.04603
V3 -0.01082 0.01345 0.01880
Sb1 0.06651 0.25141 0.73246
Ce1 -0.01182 -0.02665 -0.07218

Ce1 moved by 0.01500 0.00000 0.00001
F1 -0.00440 -0.00038 -0.00232
F2 0.00142 0.00258 -0.00052
F3 0.00075 -0.00171 0.00135
F4 0.00396 0.00153 0.00396
F5 0.00397 0.00154 0.01643
F6 -0.00683 -0.00108 -0.00311
F7 -0.00141 0.00141 0.00009
F8 -0.00033 -0.00062 -0.00130
F9 -0.00294 0.00083 0.00135
F10 -0.00447 0.00109 -0.00029
F11 0.00115 -0.00820 -0.00665
F12 -0.00164 -0.00111 -0.00373
F13 0.00776 -0.00052 0.01784
F14 -0.00477 0.00066 -0.00174
F15 -0.00325 0.00150 0.00692
F16 -0.00051 -0.00202 -0.00147
F17 0.01692 0.00864 -0.02253
F18 -0.00467 -0.00023 0.00018
F19 0.00060 0.00758 0.00680
F20 0.00560 0.00382 -0.01676
V1 0.05849 -0.00044 0.00066
V2 0.05342 -0.00340 0.00150
V3 0.05886 0.00008 -0.00629
Sb1 -0.00013 0.00485 0.00954
Ce1 -0.17758 -0.01647 0.00011

Ce1 moved by -0.01500 0.00000 -0.00001
F1 0.00476 -0.00005 -0.00177
F2 -0.00214 0.00041 0.00001
F3 -0.00014 -0.00116 0.00306
F4 0.00255 0.00169 0.00193
F5 -0.00731 0.00205 -0.02000
F6 0.00720 0.00071 0.00233
F7 -0.00050 -0.00491 0.00002
F8 -0.00417 -0.00114 -0.00328
F9 -0.00463 0.00215 0.00493
F10 0.00394 0.00101 0.00005
F11 -0.00121 0.00742 0.00848
F12 0.00667 0.00029 -0.00086
F13 -0.00465 0.00307 -0.01843
F14 0.00433 0.00071 -0.00146
F15 0.00369 -0.00056 -0.00270
F16 0.00177 0.00112 -0.00145
F17 -0.01253 -0.00398 0.01945
F18 0.00422 -0.00069 0.00059
F19 -0.00190 -0.00982 -0.00453
F20 -0.00918 -0.00170 0.01920
V1 -0.05774 -0.00017 -0.00171
V2 -0.05225 -0.00145 0.00076
V3 -0.05858 0.00033 0.00530
Sb1 0.00081 -0.00718 -0.00807
Ce1 0.17701 0.01177 -0.00183

Ce1 moved by 0.00556 0.01393 0.00001
F1 -0.00154 -0.00330 0.00092
F2 0.00059 -0.03764 -0.01778
F3 -0.00055 0.00149 -0.00295
F4 0.00314 0.00131 0.00317
F5 -0.01099 0.00991 -0.00939
F6 -0.00263 -0.00847 -0.00579
F7 -0.00501 -0.01204 0.00002
F8 -0.00708 0.00488 0.00348
F9 -0.00309 -0.00058 0.00048
F10 0.00623 -0.01116 0.00151
F11 -0.00582 0.01102 0.00464
F12 -0.00085 -0.00011 -0.00660
F13 0.01554 0.00696 0.01994
F14 -0.01004 -0.01155 0.00039
F15 -0.00055 0.00057 0.01208
F16 0.00357 -0.01353 0.00117
F17 0.02581 0.01677 -0.02743
F18 -0.00187 -0.00188 -0.00448
F19 0.00543 0.01735 0.00906
F20 -0.00897 0.00915 0.00609
V1 0.02263 0.03170 0.01971
V2 0.02063 0.07884 -0.01505
V3 0.02288 0.04377 -0.02282
Sb1 0.01280 0.01237 0.02532
Ce1 -0.08025 -0.14593 0.00433

Ce1 moved by -0.00556 -0.01393 -0.00001
F1 0.00198 0.00270 -0.00518
F2 -0.00115 0.04011 0.01689
F3 0.00118 -0.00437 0.00738
F4 0.00339 0.00187 0.00273
F5 0.00823 -0.00749 0.00691
F6 0.00289 0.00832 0.00500
F7 0.00317 0.00876 0.00013
F8 0.00255 -0.00694 -0.00892
F9 -0.00448 0.00356 0.00582
F10 -0.00688 0.01343 -0.00185
F11 0.00620 -0.01149 -0.00291
F12 0.00599 -0.00081 0.00195
F13 -0.01237 -0.00526 -0.02073
F14 0.00975 0.01302 -0.00366
F15 0.00094 0.00042 -0.00792
F16 -0.00237 0.01267 -0.00402
F17 -0.02098 -0.01254 0.02421
F18 0.00136 0.00101 0.00529
F19 -0.00811 -0.02110 -0.00653
F20 0.00698 -0.00794 -0.00573
V1 -0.02137 -0.03326 -0.02101
V2 -0.02036 -0.08295 0.01796
V3 -0.02199 -0.04429 0.02201
Sb1 -0.01238 -0.01461 -0.02411
Ce1 0.07783 0.14707 -0.00368

Ce1 moved by 0.00246 0.00390 0.01427
F1 -0.00053 0.00126 -0.00123
F2 -0.00002 -0.00666 0.00478
F3 -0.00162 0.00057 -0.01261
F4 0.00084 -0.00058 -0.00743
F5 0.01690 -0.00720 0.02970
F6 -0.00082 -0.00520 0.02971
F7 -0.00161 -0.00119 0.00155
F8 -0.01282 0.00904 0.02138
F9 -0.00172 -0.00203 -0.00953
F10 0.00540 -0.00646 0.00062
F11 0.00047 0.00099 0.00899
F12 -0.00149 -0.00445 -0.00914
F13 0.01911 0.00267 0.03498
F14 -0.00751 -0.00707 -0.00085
F15 -0.00094 -0.00054 -0.00806
F16 -0.00229 -0.00272 -0.00370
F17 -0.01644 -0.00614 0.02360
F18 -0.00155 -0.00229 -0.01578
F19 -0.00123 0.00280 0.01282
F20 -0.01856 0.00564 0.02641
V1 0.01285 0.05699 0.01515
V2 0.00933 0.01126 -0.01407
V3 0.01150 -0.02494 -0.00197
Sb1 0.02640 0.02518 0.06939
Ce1 -0.03367 -0.03902 -0.19468

Ce1 moved by -0.00246 -0.00390 -0.01427
F1 0.00090 -0.00170 -0.00272
F2 -0.00057 0.00880 -0.00537
F3 0.00230 -0.00343 0.01706
F4 0.00572 0.00381 0.01327
F5 -0.01995 0.00996 -0.03264
F6 0.00117 0.00487 -0.03047
F7 -0.00029 -0.00221 -0.00148
F8 0.00844 -0.01294 -0.02990
F9 -0.00584 0.00507 0.01579
F10 -0.00581 0.00839 -0.00076
F11 -0.00031 -0.00132 -0.00696
F12 0.00673 0.00361 0.00441
F13 -0.01378 0.00003 -0.03415
F14 0.00701 0.00834 -0.00226
F15 0.00137 0.00148 0.01216
F16 0.00355 0.00197 0.00072
F17 0.01962 0.00974 -0.02470
F18 0.00107 0.00133 0.01682
F19 0.00116 -0.00353 -0.01070
F20 0.01594 -0.00419 -0.02518
V1 -0.01179 -0.05758 -0.01690
V2 -0.00860 -0.01495 0.01570
V3 -0.01146 0.02487 0.00158
Sb1 -0.02647 -0.02810 -0.06835
Ce1 0.02986 0.03760 0.19504
```

### The modes' shifts

Each relaxed mode's eigenvector was applied to the two cells' dynamical matrices, which gives its frequency in each to first order and keeps the modes paired. The bulk modulus from the two cells is 0.5777/0.02400 = 24.1 GPa. For the highest mode the slope is (808.41 − 807.31)/0.5777 = 1.89 cm⁻¹ per GPa, and its Grüneisen parameter, the modulus times the slope over the frequency, is 24.1 × 1.89/807.9 = 0.06. An error bar is half the difference between the slopes from squeezing and from stretching, so it holds both the noise and the curvature.

| cm⁻¹ | Symmetry | Squeezed | Stretched | Slope (cm⁻¹ per GPa) | Grüneisen parameter | Kinetic energy and motion |
| --- | --- | --- | --- | --- | --- | --- |
| 37.57 | A | 39.50 | 36.71 | 4.84 ± 1.76 | 3.10 | F 67%, Sb 18% |
| 65.82 | A | 67.56 | 64.27 | 5.69 ± 0.22 | 2.08 | F 75%, Sb 17% |
| 70.74 | A | 72.50 | 69.50 | 5.20 ± 0.79 | 1.77 | F 54%, Sb 19%, V 17% |
| 78.60 | A | 79.71 | 77.33 | 4.11 ± 0.34 | 1.26 | F 76% |
| 80.81 | A | 81.69 | 80.54 | 1.99 ± 1.02 | 0.59 | F 74%, Ce 18% |
| 86.85 | A | 87.66 | 85.45 | 3.83 ± 1.10 | 1.06 | F 80% |
| 92.94 | A | 94.25 | 91.29 | 5.12 ± 0.68 | 1.33 | F 82% |
| 98.23 | A | 100.68 | 95.94 | 8.21 ± 0.14 | 2.01 | F 80%, V 18% |
| 104.79 | A | 105.75 | 103.85 | 3.29 ± 0.01 | 0.76 | F 81% |
| 107.71 | A | 109.30 | 106.70 | 4.49 ± 0.95 | 1.00 | F 87% |
| 110.38 | A | 111.45 | 109.40 | 3.55 ± 0.11 | 0.77 | F 84% |
| 119.48 | A | 121.17 | 118.03 | 5.42 ± 0.32 | 1.09 | F 83% |
| 125.51 | A | 126.20 | 124.47 | 2.99 ± 0.66 | 0.57 | F 67%, Ce 24% |
| 134.91 | A | 136.07 | 133.75 | 4.02 ± 0.07 | 0.72 | F 71% |
| 138.19 | A | 139.80 | 136.51 | 5.69 ± 0.22 | 0.99 | F 74% |
| 146.63 | A | 148.02 | 145.36 | 4.61 ± 0.11 | 0.76 | F 86% |
| 151.75 | A | 153.68 | 149.81 | 6.71 ± 0.14 | 1.06 | F 82% |
| 154.11 | A | 155.46 | 153.06 | 4.14 ± 0.44 | 0.65 | F 83% |
| 161.60 | A | 163.52 | 160.04 | 6.02 ± 0.52 | 0.90 | F 90% |
| 167.24 | A | 168.54 | 165.89 | 4.60 ± 0.16 | 0.66 | F 82% |
| 170.05 | A | 171.43 | 168.76 | 4.61 ± 0.09 | 0.65 | F 81% |
| 171.75 | A | 172.81 | 170.30 | 4.36 ± 0.77 | 0.61 | F 83% |
| 176.41 | A | 178.08 | 174.79 | 5.70 ± 0.02 | 0.78 | F 93% |
| 182.37 | A | 184.04 | 180.52 | 6.10 ± 0.42 | 0.81 | F 83% |
| 193.22 | A | 194.27 | 192.38 | 3.27 ± 0.31 | 0.41 | F 91% |
| 196.04 | A | 197.40 | 194.84 | 4.43 ± 0.19 | 0.54 | F 96% |
| 202.86 | A | 203.55 | 202.08 | 2.55 ± 0.20 | 0.30 | F 80%, V 19% |
| 207.84 | A | 208.69 | 207.06 | 2.82 ± 0.07 | 0.33 | F 83% |
| 217.03 | A | 217.00 | 217.07 | -0.12 ± 0.01 | -0.01 | F 80%, V 16% |
| 227.27 | A | 228.18 | 226.40 | 3.07 ± 0.04 | 0.33 | F 93% |
| 229.96 | A | 231.53 | 228.67 | 4.95 ± 0.39 | 0.52 | F 92% |
| 232.04 | A | 233.93 | 230.44 | 6.04 ± 0.40 | 0.63 | F 94% |
| 232.96 | A | 234.14 | 231.68 | 4.25 ± 0.27 | 0.44 | F 91% |
| 241.62 | A | 242.78 | 240.52 | 3.91 ± 0.03 | 0.39 | F 94% |
| 251.45 | A | 252.03 | 250.97 | 1.83 ± 0.17 | 0.18 | F 76% |
| 256.41 | A | 257.45 | 255.45 | 3.46 ± 0.09 | 0.32 | F 85% |
| 261.75 | A | 262.15 | 261.35 | 1.39 ± 0.04 | 0.13 | F 83% |
| 266.42 | A | 267.19 | 265.77 | 2.47 ± 0.17 | 0.22 | F 85% |
| 271.38 | A | 272.56 | 270.32 | 3.88 ± 0.15 | 0.34 | F 86% |
| 284.98 | A | 285.81 | 284.27 | 2.66 ± 0.16 | 0.23 | F 74%, V 18% |
| 288.62 | A | 289.68 | 287.68 | 3.47 ± 0.15 | 0.29 | F 88% |
| 294.06 | A | 295.09 | 293.13 | 3.40 ± 0.13 | 0.28 | F 72%, V 24% |
| 298.07 | A | 299.42 | 296.75 | 4.62 ± 0.03 | 0.37 | F 79%, V 18% |
| 307.33 | A | 308.06 | 306.44 | 2.81 ± 0.34 | 0.22 | F 74%, V 21% |
| 308.35 | A | 309.45 | 307.22 | 3.87 ± 0.13 | 0.30 | F 83% |
| 314.26 | A | 315.23 | 313.20 | 3.50 ± 0.22 | 0.27 | F 93% |
| 327.10 | A | 327.55 | 326.64 | 1.57 ± 0.04 | 0.12 | F 70%, V 25% |
| 336.33 | A | 336.61 | 335.83 | 1.35 ± 0.41 | 0.10 | F 80%, V 18% |
| 341.13 | A | 342.35 | 339.92 | 4.21 ± 0.06 | 0.30 | F 86% |
| 348.15 | A | 349.50 | 346.76 | 4.75 ± 0.15 | 0.33 | F 75%, V 25% |
| 377.78 | A | 378.98 | 376.57 | 4.18 ± 0.11 | 0.27 | F 74%, V 26% |
| 395.23 | A | 396.71 | 393.69 | 5.23 ± 0.20 | 0.32 | F 81% |
| 431.18 | A | 432.06 | 429.85 | 3.82 ± 0.85 | 0.21 | F 93%; stretches V–F |
| 467.93 | A | 470.24 | 465.30 | 8.54 ± 0.71 | 0.44 | F 96% |
| 484.63 | A | 487.64 | 481.66 | 10.36 ± 0.13 | 0.51 | F 97%; stretches V–F |
| 492.00 | A | 493.84 | 488.58 | 9.10 ± 2.91 | 0.45 | F 74%, V 26%; stretches V–F |
| 502.46 | A | 505.41 | 499.37 | 10.44 ± 0.45 | 0.50 | F 70%, V 30%; stretches V–F |
| 511.18 | A | 513.50 | 508.59 | 8.49 ± 0.62 | 0.40 | F 77%, V 23%; stretches V–F |
| 528.44 | A | 531.05 | 525.71 | 9.25 ± 0.36 | 0.42 | F 61%, V 39%; stretches V–F |
| 533.91 | A | 536.15 | 531.36 | 8.29 ± 0.71 | 0.37 | F 92% |
| 562.82 | A | 563.61 | 560.95 | 4.60 ± 1.97 | 0.20 | F 76%, V 24%; stretches V–F |
| 594.92 | A | 595.61 | 594.14 | 2.54 ± 0.19 | 0.10 | F 87%; stretches V–F |
| 625.62 | A | 626.75 | 624.38 | 4.10 ± 0.28 | 0.16 | F 87%; stretches V–F |
| 639.53 | A | 640.52 | 638.36 | 3.74 ± 0.37 | 0.14 | F 93%; stretches V–F |
| 652.07 | A | 653.57 | 650.47 | 5.37 ± 0.28 | 0.20 | F 87%; stretches V–F |
| 671.47 | A | 672.62 | 670.26 | 4.08 ± 0.16 | 0.15 | F 86% |
| 682.34 | A | 684.20 | 680.16 | 6.99 ± 0.70 | 0.25 | F 85% |
| 702.32 | A | 703.71 | 700.61 | 5.35 ± 0.67 | 0.18 | F 78%, Sb 21% |
| 735.89 | A | 736.47 | 735.33 | 1.98 ± 0.03 | 0.06 | F 80%, V 19%; stretches V–F |
| 746.74 | A | 747.04 | 746.26 | 1.35 ± 0.33 | 0.04 | F 68%, V 32%; stretches V–F |
| 782.22 | A | 784.00 | 780.38 | 6.26 ± 0.23 | 0.19 | F 72%, V 28%; stretches V–F |
| 807.88 | A | 808.41 | 807.31 | 1.89 ± 0.10 | 0.06 | F 66%, V 34%; stretches V–F |

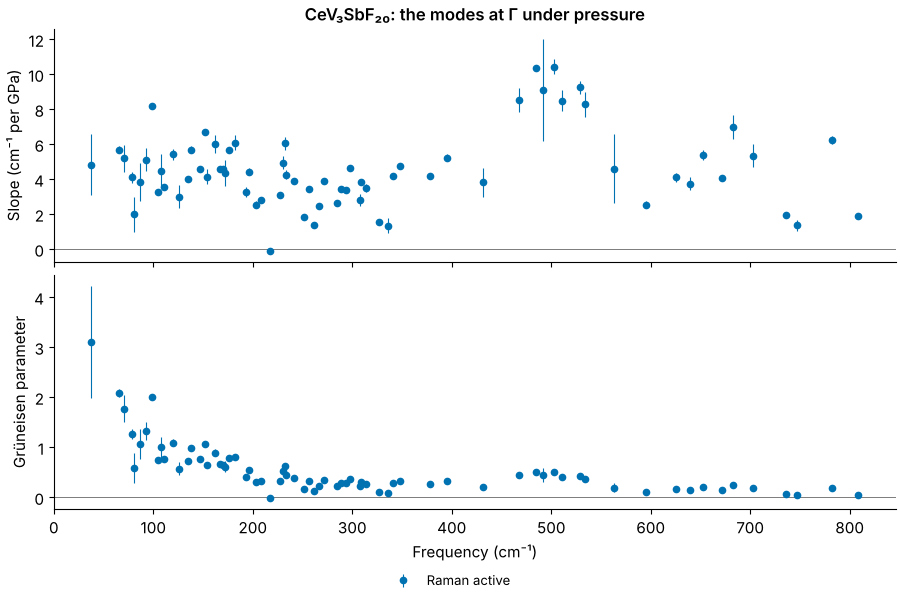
The slope with pressure (top) and the Grüneisen parameter (bottom) of each mode at Γ of polymorph S1 of CeV3SbF20. An error bar is half the difference between the slopes from squeezing and from stretching.

The error bars are numerical, and rounded up. They leave out the functional's own error, which is usually the larger, and all effects of temperature.

```
Our DFT code, r²SCAN+rVV10+U with spin, the forces in the squeezed cell: 25 atoms (P1 at rest), 5×4×3 k-points, 500 eV, 22 s (median of 151 runs) on one NVIDIA GB200 GPU
Our DFT code, r²SCAN+rVV10+U with spin, the forces in the stretched cell: 25 atoms (P1 at rest), 5×4×3 k-points, 500 eV, 19 s (median of 151 runs) on one NVIDIA GB200 GPU
```

## The linear electro-optic effect: polymorph S1 of CeV3SbF20

The modes are from r²SCAN+rVV10 with a Hubbard U of 4.28 eV on Ce and 5.24 eV on V, and the response to a field from HSE06, in our DFT code. The log of the vibrations tells of the spins and the U.

A field changes the inverse of ε∞ by r times the field, which is the linear electro-optic effect. In a field too fast for the crystal to change its shape, r has two parts. The electrons' is −4d/n⁴ along a principal axis, from the second-harmonic tensor d that was calculated for the second harmonics, in HSE06. In pm/V, with the light's pairs xx, yy, zz, yz, xz and xy as rows and the field along x, y and z as columns, it is:

```
-0.348   0.447   0.207
-0.202   0.358   0.181
-0.006   0.215   0.271
-0.112   0.187   0.208
 0.215  -0.114  -0.007
 0.447  -0.204  -0.107
```

The ions' part comes from modes that both carry a dipole p and have a Raman tensor R. A field E moves the mode by p·E/ω², which changes ε∞ by 4πR/V times that. The dipoles and tensors are those calculated for the infrared and Raman spectra. The tensors are from frozen modes in HSE06, in version 0.2.0. Each mode gives the following to r₃₁, the largest entry of the whole, and to its own largest entry, in pm/V:

| cm⁻¹ | Symmetry | Size of p (e/√amu) | Size of R (Å²/√amu) | To r₃₁ | Its largest |
| --- | --- | --- | --- | --- | --- |
| 37.6 | A | 0.0748 | 0.050 | 0.0903 | 0.1646 |
| 65.8 | A | 0.0645 | 0.102 | 0.1755 | 0.1755 |
| 70.7 | A | 0.1129 | 0.158 | -0.0707 | 0.3626 |
| 78.6 | A | 0.1153 | 0.091 | 0.0094 | 0.1293 |
| 80.8 | A | 0.1653 | 0.248 | 0.0831 | 0.8678 |
| 86.9 | A | 0.1686 | 0.133 | 0.1440 | 0.2125 |
| 92.9 | A | 0.1281 | 0.147 | -0.0648 | 0.2013 |
| 98.2 | A | 0.0475 | 0.192 | 0.0587 | 0.0768 |
| 104.8 | A | 0.1605 | 0.190 | 0.3528 | 0.3528 |
| 107.7 | A | 0.1941 | 0.239 | -0.4008 | 0.4008 |
| 110.4 | A | 0.1212 | 0.076 | 0.0000 | 0.0667 |
| 119.5 | A | 0.1375 | 0.197 | 0.2722 | 0.2722 |
| 125.5 | A | 0.2583 | 0.178 | 0.2145 | 0.2412 |
| 134.9 | A | 0.2869 | 0.220 | -0.0130 | 0.4738 |
| 138.2 | A | 0.2025 | 0.220 | -0.0411 | 0.2941 |
| 146.6 | A | 0.1155 | 0.245 | -0.0532 | 0.1456 |
| 151.8 | A | 0.3205 | 0.328 | 0.0918 | 0.4193 |
| 154.1 | A | 0.1949 | 0.240 | 0.1054 | 0.1462 |
| 161.6 | A | 0.2808 | 0.174 | 0.1059 | 0.1621 |
| 167.2 | A | 0.3453 | 0.128 | -0.0673 | 0.1265 |
| 170.0 | A | 0.1401 | 0.297 | -0.0729 | 0.1523 |
| 171.8 | A | 0.2129 | 0.384 | 0.1369 | 0.2182 |
| 176.4 | A | 0.0452 | 0.190 | 0.0004 | 0.0320 |
| 182.4 | A | 0.1646 | 0.149 | 0.0003 | 0.0973 |
| 193.2 | A | 0.2277 | 0.244 | 0.0180 | 0.1481 |
| 196.0 | A | 0.0272 | 0.222 | -0.0081 | 0.0187 |
| 202.9 | A | 0.1782 | 0.456 | 0.0684 | 0.1369 |
| 207.8 | A | 0.2446 | 0.308 | 0.0261 | 0.1866 |
| 217.0 | A | 0.4461 | 0.417 | -0.0269 | 0.3740 |
| 227.3 | A | 0.1336 | 0.377 | -0.0116 | 0.1074 |
| 230.0 | A | 0.1822 | 0.358 | 0.0750 | 0.0929 |
| 232.0 | A | 0.1221 | 0.462 | -0.0026 | 0.0767 |
| 233.0 | A | 0.1815 | 0.566 | -0.0750 | 0.1298 |
| 241.6 | A | 0.2578 | 0.585 | -0.0019 | 0.2538 |
| 251.4 | A | 0.3114 | 0.339 | 0.0000 | 0.2549 |
| 256.4 | A | 0.4192 | 0.524 | 0.0738 | 0.3942 |
| 261.7 | A | 0.3033 | 0.436 | -0.0555 | 0.1746 |
| 266.4 | A | 0.2895 | 0.468 | -0.0013 | 0.1937 |
| 271.4 | A | 0.2685 | 0.538 | 0.1708 | 0.2269 |
| 285.0 | A | 0.2189 | 0.405 | 0.0482 | 0.0874 |
| 288.6 | A | 0.2546 | 0.476 | -0.0383 | 0.1637 |
| 294.1 | A | 0.1744 | 0.439 | -0.0573 | 0.0857 |
| 298.1 | A | 0.1228 | 0.558 | -0.0043 | 0.0669 |
| 307.3 | A | 0.0384 | 0.411 | 0.0020 | 0.0154 |
| 308.3 | A | 0.1955 | 0.247 | 0.0082 | 0.0423 |
| 314.3 | A | 0.0668 | 0.296 | 0.0008 | 0.0260 |
| 327.1 | A | 0.1359 | 0.545 | -0.0011 | 0.0492 |
| 336.3 | A | 0.0964 | 0.338 | 0.0093 | 0.0226 |
| 341.1 | A | 0.1102 | 0.400 | -0.0020 | 0.0238 |
| 348.1 | A | 0.1980 | 0.408 | 0.0076 | 0.0821 |
| 377.8 | A | 0.1807 | 0.253 | -0.0004 | 0.0438 |
| 395.2 | A | 0.1046 | 0.549 | -0.0298 | 0.0331 |
| 431.2 | A | 0.2817 | 0.536 | -0.0833 | 0.0833 |
| 467.9 | A | 0.4869 | 0.678 | 0.0140 | 0.1019 |
| 484.6 | A | 0.2942 | 0.422 | -0.0332 | 0.0445 |
| 492.0 | A | 1.3657 | 0.605 | 0.0400 | 0.3003 |
| 502.5 | A | 0.9819 | 0.794 | 0.0452 | 0.3318 |
| 511.2 | A | 0.5352 | 0.420 | 0.0288 | 0.0652 |
| 528.4 | A | 0.4145 | 0.607 | -0.0235 | 0.0883 |
| 533.9 | A | 0.5725 | 0.887 | 0.1481 | 0.1481 |
| 562.8 | A | 0.6217 | 1.017 | 0.0800 | 0.2108 |
| 594.9 | A | 0.8939 | 1.504 | -0.0291 | 0.4304 |
| 625.6 | A | 0.3168 | 1.322 | 0.0066 | 0.1539 |
| 639.5 | A | 0.4043 | 1.015 | 0.0266 | 0.1134 |
| 652.1 | A | 0.5224 | 3.661 | 0.0733 | 0.4890 |
| 671.5 | A | 0.3200 | 0.880 | 0.0145 | 0.0713 |
| 682.3 | A | 0.3977 | 0.777 | -0.0583 | 0.0583 |
| 702.3 | A | 0.4685 | 0.383 | -0.0055 | 0.0332 |
| 735.9 | A | 0.7430 | 0.821 | -0.0111 | 0.1726 |
| 746.7 | A | 0.6983 | 1.227 | 0.0464 | 0.1347 |
| 782.2 | A | 0.3715 | 1.058 | 0.0072 | 0.0710 |
| 807.9 | A | 0.5191 | 2.894 | -0.0187 | 0.3380 |

Together with the electrons' part, the tensor at zero strain is:

```
 0.165   0.038   0.033
-0.152   1.212   0.132
 1.512  -0.784   0.359
-0.012  -0.148   0.148
 0.193  -0.265   0.883
 0.987  -0.433   0.039
```

So r₃₁ is -0.006 from the electrons plus 1.518 from the ions, or 1.512 pm/V. The estimate for d gives an error of 0.002, an error of 0.0961 Å² in each atom's Raman slopes 0.155, the tests of the frequencies 0.005 and the error of ε∞ 0.004, which is 0.155 in quadrature. A slow field also strains the crystal, which adds a part that isn't included. The light's frequency is taken as zero.

The entries depend on the axes, which are the Cartesian ones of the relaxed cell. Over all directions the largest coefficient is 2.02, with the light polarised along (0.43, 0.20, 0.88) and the field along (0.75, -0.44, 0.50).

The error bars are numerical, and rounded up. They leave out the functional's own error, which is usually the larger, and all effects of temperature.

For polymorph S1 of CeV3SbF20, the program warns that it left out part of an open shell's relaxation, as too slow or unstable, so its third-order tensors aren't the fully static ones, and may be far off; the program warns that a resonance of an open shell makes its tensors uncertain.

## Thermal expansion and heat capacity of polymorph S1

The phonons here are calculated in the learned interatomic potential that was used for the structure search.

A harmonic crystal doesn't expand. A real one does because its frequencies change with strain, so that straining it can lower the phonons' free energy at the cost of some elastic energy. Two routes are taken. The first expands to first order about the static structure, which gives every direction. The second finds the least of the free energy over several volumes, which also gives the bulk modulus against temperature, but it keeps the static shape of the cell at each volume. Neither includes the change of frequency that the phonons' own amplitudes bring.

### Polymorph S1

The structure (P1, 25 atoms) was taken from DFT and relaxed again in the learned potential, since phonons need a structure at rest in the forces that are used. Its volume went from 13.768 to 14.017 Å³ per atom, a change of 1.8%, and the furthest that an atom moved within the cell was 0.085 Å. The conventional cell is then a = 5.715, b = 7.642 and c = 9.049 Å, with α = 72.8°, β = 80.9° and γ = 68.4°.

The force constants come from moving each of the 25 atoms of the primitive cell by ±0.02 Å along three axes, in a supercell of 3175 atoms whose shortest repeat is 37.5 Å. On a mesh of 12×8×6 wave vectors, which avoids Γ, the frequencies reach 25.45 THz and average 9.47 THz. The lowest is 0.05 THz, so none is imaginary.

The mesh's modes are spread as follows, per atom of the crystal. Each mode is divided among the elements by their shares of its kinetic energy.

| Frequency (THz) | All | F | V | Sb | Ce |
| --- | --- | --- | --- | --- | --- |
| 0.00 to 0.85 | 0.0226 | 0.0115 | 0.0034 | 0.0039 | 0.0038 |
| 0.85 to 1.70 | 0.1131 | 0.0609 | 0.0113 | 0.0251 | 0.0158 |
| 1.70 to 2.55 | 0.1835 | 0.1285 | 0.0228 | 0.0175 | 0.0148 |
| 2.55 to 3.39 | 0.2104 | 0.1629 | 0.0218 | 0.0084 | 0.0173 |
| 3.39 to 4.24 | 0.1565 | 0.1266 | 0.0122 | 0.0041 | 0.0136 |
| 4.24 to 5.09 | 0.2192 | 0.1786 | 0.0159 | 0.0038 | 0.0210 |
| 5.09 to 5.94 | 0.2099 | 0.1809 | 0.0105 | 0.0034 | 0.0151 |
| 5.94 to 6.79 | 0.1578 | 0.1371 | 0.0158 | 0.0009 | 0.0041 |
| 6.79 to 7.64 | 0.2056 | 0.1865 | 0.0130 | 0.0033 | 0.0029 |
| 7.64 to 8.48 | 0.1837 | 0.1513 | 0.0172 | 0.0137 | 0.0015 |
| 8.48 to 9.33 | 0.1753 | 0.1403 | 0.0259 | 0.0065 | 0.0026 |
| 9.33 to 10.18 | 0.1442 | 0.1167 | 0.0203 | 0.0032 | 0.0040 |
| 10.18 to 11.03 | 0.1154 | 0.0919 | 0.0206 | 0.0012 | 0.0018 |
| 11.03 to 11.88 | 0.0629 | 0.0456 | 0.0163 | 0.0001 | 0.0010 |
| 11.88 to 12.73 | 0.0400 | 0.0321 | 0.0059 | 0.0017 | 0.0003 |
| 12.73 to 13.57 | 0.0400 | 0.0370 | 0.0029 | 0.0001 | 0.0000 |
| 14.42 to 15.27 | 0.1183 | 0.1021 | 0.0157 | 0.0004 | 0.0001 |
| 15.27 to 16.12 | 0.0675 | 0.0514 | 0.0158 | 0.0002 | 0.0001 |
| 16.12 to 16.97 | 0.0688 | 0.0541 | 0.0134 | 0.0012 | 0.0001 |
| 16.97 to 17.82 | 0.0521 | 0.0404 | 0.0113 | 0.0002 | 0.0001 |
| 17.82 to 18.66 | 0.0260 | 0.0212 | 0.0047 | 0.0000 | 0.0001 |
| 18.66 to 19.51 | 0.0594 | 0.0516 | 0.0075 | 0.0003 | 0.0001 |
| 19.51 to 20.36 | 0.0785 | 0.0706 | 0.0063 | 0.0014 | 0.0001 |
| 20.36 to 21.21 | 0.0703 | 0.0601 | 0.0022 | 0.0080 | 0.0000 |
| 21.21 to 22.06 | 0.0592 | 0.0475 | 0.0013 | 0.0104 | 0.0000 |
| 22.06 to 22.91 | 0.0375 | 0.0269 | 0.0100 | 0.0005 | 0.0000 |
| 22.91 to 23.75 | 0.0425 | 0.0316 | 0.0105 | 0.0003 | 0.0000 |
| 23.75 to 24.60 | 0.0399 | 0.0271 | 0.0126 | 0.0001 | 0.0000 |
| 24.60 to 25.45 | 0.0401 | 0.0271 | 0.0129 | 0.0002 | 0.0000 |

#### Heat capacity and entropy

With x = hν/kT, a mode adds k·x²eˣ/(eˣ − 1)² to the heat capacity, k[x/(eˣ − 1) − ln(1 − e⁻ˣ)] to the entropy, and hν/2 + kT ln(1 − e⁻ˣ) to the free energy. These are averaged over the mesh, and given per atom. The mean square frequency is 131.68 THz², which corresponds to a Debye temperature of (h/k)·√(5⟨ν²⟩/3) = 711 K.

| T (K) | Free energy (meV) | Energy (meV) | Entropy (k) | Cv (k) | Cv (J/(g K)) |
| --- | --- | --- | --- | --- | --- |
| 0 | 58.77 | 58.77 | 0.0000 | 0.0000 | 0.0000 |
| 30 | 58.68 | 58.98 | 0.1187 | 0.2424 | 0.0634 |
| 40 | 58.54 | 59.25 | 0.2078 | 0.3851 | 0.1007 |
| 50 | 58.31 | 59.65 | 0.3096 | 0.5334 | 0.1395 |
| 75 | 57.34 | 61.19 | 0.5950 | 0.8933 | 0.2337 |
| 100 | 55.74 | 63.46 | 0.8961 | 1.2056 | 0.3154 |
| 125 | 53.49 | 66.35 | 1.1938 | 1.4640 | 0.3829 |
| 150 | 50.60 | 69.74 | 1.4802 | 1.6772 | 0.4387 |
| 200 | 43.06 | 77.71 | 2.0102 | 2.0041 | 0.5242 |
| 250 | 33.36 | 86.87 | 2.4838 | 2.2365 | 0.5850 |
| 300 | 21.73 | 96.89 | 2.9072 | 2.4038 | 0.6288 |
| 350 | 8.37 | 107.52 | 3.2874 | 2.5258 | 0.6607 |
| 400 | −6.54 | 118.61 | 3.6308 | 2.6161 | 0.6843 |
| 450 | −22.87 | 130.03 | 3.9431 | 2.6842 | 0.7021 |
| 500 | −40.48 | 141.72 | 4.2287 | 2.7364 | 0.7158 |
| 600 | −79.16 | 165.63 | 4.7346 | 2.8093 | 0.7348 |
| 700 | −121.89 | 190.06 | 5.1714 | 2.8562 | 0.7471 |
| 800 | −168.14 | 214.82 | 5.5550 | 2.8880 | 0.7554 |
| 900 | −217.50 | 239.81 | 5.8965 | 2.9104 | 0.7613 |
| 1000 | −269.66 | 264.96 | 6.2041 | 2.9268 | 0.7656 |

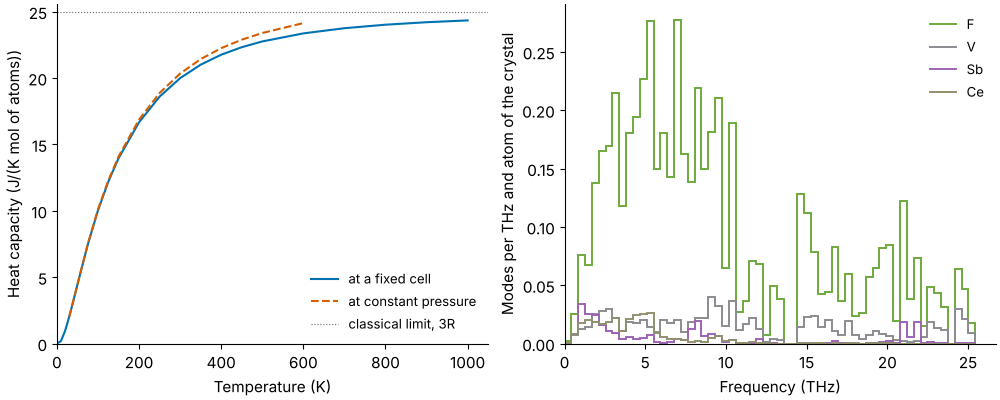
The lattice's heat capacity in S1 (left), and the density of the phonons from which it comes, divided among the elements by their shares of each mode's kinetic energy (right). The curve at constant pressure ends before the strain from warming passes 1.7% in the mean or 3% in one direction.

#### Stiffness

The cell was strained by ±0.6% in each of the six Voigt directions, with shears as engineering strains, and its atoms were relaxed each time. x, y and z are the Cartesian axes in which the conventional cell's unit vectors are a = (1.000, 0.000, −0.002), b = (0.369, 0.930, −0.002), c = (0.160, 0.256, 0.953). Stresses are in GPa, and positive in tension.

| Strain | xx | yy | zz | yz | xz | xy | Energy (meV/atom) | Largest shift (Å) |
| --- | --- | --- | --- | --- | --- | --- | --- | --- |
| +xx | 0.397 | 0.181 | 0.079 | −0.017 | 0.031 | 0.009 | 0.105 | 0.033 |
| −xx | −0.409 | −0.189 | −0.083 | 0.021 | −0.032 | −0.007 | 0.107 | 0.031 |
| +yy | 0.179 | 0.213 | 0.073 | −0.029 | 0.006 | −0.031 | 0.057 | 0.028 |
| −yy | −0.192 | −0.240 | −0.078 | 0.031 | −0.006 | 0.033 | 0.062 | 0.026 |
| +zz | 0.077 | 0.071 | 0.129 | 0.019 | 0.016 | 0.008 | 0.034 | 0.024 |
| −zz | −0.085 | −0.080 | −0.145 | −0.021 | −0.017 | −0.009 | 0.037 | 0.024 |
| +yz | −0.021 | −0.031 | 0.017 | 0.100 | 0.011 | 0.006 | 0.029 | 0.017 |
| −yz | 0.017 | 0.029 | −0.023 | −0.098 | −0.011 | −0.006 | 0.026 | 0.019 |
| +xz | 0.030 | 0.005 | 0.014 | 0.011 | 0.079 | 0.009 | 0.021 | 0.022 |
| −xz | −0.033 | −0.007 | −0.019 | −0.011 | −0.079 | −0.009 | 0.020 | 0.023 |
| +xy | 0.007 | −0.032 | 0.007 | 0.007 | 0.009 | 0.233 | 0.064 | 0.014 |
| −xy | −0.009 | 0.031 | −0.010 | −0.005 | −0.009 | −0.232 | 0.064 | 0.014 |

Each column of the stiffness is the difference between two such stresses over 0.012. So C₁₁ = (0.397 − (−0.409))/0.012 = 67.1 GPa. Making the matrix symmetric and giving it the relaxed structure's symmetry changes no entry by more than 0.1 GPa.

| C (GPa) | xx | yy | zz | yz | xz | xy |
| --- | --- | --- | --- | --- | --- | --- |
| xx | 67.1 | 30.9 | 13.4 | −3.1 | 5.2 | 1.3 |
| yy | 30.9 | 37.7 | 12.6 | −5.0 | 1.0 | −5.3 |
| zz | 13.4 | 12.6 | 22.8 | 3.3 | 2.7 | 1.4 |
| yz | −3.1 | −5.0 | 3.3 | 16.5 | 1.8 | 1.0 |
| xz | 5.2 | 1.0 | 2.7 | 1.8 | 13.1 | 1.5 |
| xy | 1.3 | −5.3 | 1.4 | 1.0 | 1.5 | 38.8 |

Its least eigenvalue is 10.0 GPa, so it resists every strain. Its inverse is the compliance S, and one over the sum of S's upper left nine entries is the static bulk modulus under even pressure, 19.4 GPa.

#### Grüneisen parameters

The force constants were calculated again in each of the twelve strained cells. A mode with eigenvector e and angular frequency ω then has γᵢ = −⟨e|∂D/∂εᵢ|e⟩/(2ω²) = −∂ln ω/∂εᵢ, where D is the dynamical matrix, and its volume parameter is the mean of γ along x, y and z. The optical modes at Γ are these. Modes within 0.005 THz share their mean. No separate long-range electric term is added to the phonons, so the splitting of longitudinal from transverse optical modes is missing at Γ and rough near it.

| Mode | THz | Mostly | γ xx | γ yy | γ zz | γ volume |
| --- | --- | --- | --- | --- | --- | --- |
| 4 | 1.03 | F 68% | 1.78 | 3.24 | 1.16 | 2.06 |
| 5 | 1.89 | F 78% | 2.36 | 1.61 | 2.79 | 2.25 |
| 6 | 2.08 | F 55% | 0.61 | 0.94 | 1.77 | 1.11 |
| 7 | 2.26 | F 80% | 0.49 | 1.69 | 1.14 | 1.10 |
| 8 | 2.43 | F 83% | −1.12 | 1.15 | 1.05 | 0.36 |
| 9 | 2.64 | F 73% | 0.05 | 1.16 | 0.72 | 0.64 |
| 10 | 2.75 | F 72% | 0.57 | 2.40 | 1.95 | 1.64 |
| 11 | 2.82 | F 88% | 0.34 | 2.97 | 0.83 | 1.38 |
| 12 | 3.24 | F 82% | −0.17 | 0.90 | 0.73 | 0.49 |
| 13 | 3.29 | F 84% | −0.32 | 0.96 | 0.85 | 0.50 |
| 14 | 3.29 | F 90% | −0.32 | 0.96 | 0.85 | 0.50 |
| 15 | 3.56 | F 81% | 0.16 | 1.41 | 0.91 | 0.82 |
| 16 | 3.94 | F 69% | −0.43 | 0.53 | 0.70 | 0.27 |
| 17 | 4.09 | F 74% | 1.47 | 1.71 | 0.59 | 1.26 |
| 18 | 4.18 | F 69% | 0.54 | 0.65 | 0.79 | 0.66 |
| 19 | 4.47 | F 87% | 0.49 | 1.05 | 0.68 | 0.74 |
| 20 | 4.59 | F 83% | 0.94 | 1.34 | 0.93 | 1.07 |
| 21 | 4.68 | F 81% | 0.44 | 0.60 | 0.51 | 0.52 |
| 22 | 4.91 | F 90% | 1.12 | 1.77 | 0.50 | 1.13 |
| 23 | 5.11 | F 81% | 0.57 | 1.06 | 0.51 | 0.71 |
| 24 | 5.20 | F 85% | 1.02 | 1.28 | 0.43 | 0.91 |
| 25 | 5.30 | F 78% | 1.27 | 0.63 | 0.41 | 0.77 |
| 26 | 5.39 | F 84% | 1.17 | 0.50 | 0.62 | 0.76 |
| 27 | 5.51 | F 89% | 0.96 | 1.27 | 0.44 | 0.89 |
| 28 | 5.97 | F 91% | 0.43 | 0.39 | 0.43 | 0.42 |
| 29 | 6.07 | F 95% | 0.30 | 0.92 | 0.32 | 0.51 |
| 30 | 6.25 | F 78% | −0.01 | 0.18 | 0.29 | 0.15 |
| 31 | 6.49 | F 86% | 0.19 | 0.31 | 0.31 | 0.27 |
| 32 | 6.81 | F 82% | 0.21 | 0.11 | −0.10 | 0.07 |
| 33 | 6.98 | F 91% | 0.21 | 0.91 | 0.17 | 0.43 |
| 34 | 7.06 | F 93% | 0.17 | 0.81 | 0.42 | 0.47 |
| 35 | 7.11 | F 95% | 0.54 | 0.70 | 0.44 | 0.56 |
| 36 | 7.21 | F 90% | 0.18 | 0.39 | 0.29 | 0.29 |
| 37 | 7.50 | F 93% | −0.10 | 0.27 | 0.28 | 0.15 |
| 38 | 7.86 | F 74% | 0.42 | 0.27 | 0.03 | 0.24 |
| 39 | 7.94 | F 86% | 0.74 | 0.69 | 0.08 | 0.50 |
| 40 | 8.17 | F 82% | 0.31 | 0.31 | 0.05 | 0.22 |
| 41 | 8.28 | F 84% | 0.14 | 0.18 | 0.08 | 0.13 |
| 42 | 8.38 | F 84% | 0.24 | 0.52 | 0.15 | 0.30 |
| 43 | 8.86 | F 71% | −0.08 | 0.14 | 0.23 | 0.10 |
| 44 | 8.94 | F 89% | 0.46 | 0.40 | 0.12 | 0.33 |
| 45 | 9.12 | F 76% | 0.27 | 0.51 | 0.14 | 0.31 |
| 46 | 9.17 | F 77% | 0.45 | 0.51 | 0.21 | 0.39 |
| 47 | 9.48 | F 82% | 0.66 | 0.46 | 0.25 | 0.46 |
| 48 | 9.56 | F 73% | 0.52 | 0.12 | 0.07 | 0.23 |
| 49 | 9.69 | F 93% | 0.20 | 0.35 | 0.25 | 0.27 |
| 50 | 10.15 | F 68% | 0.36 | 0.48 | 0.01 | 0.28 |
| 51 | 10.40 | F 79% | 0.11 | 0.11 | 0.18 | 0.13 |
| 52 | 10.50 | F 83% | 0.25 | 0.30 | 0.18 | 0.24 |
| 53 | 10.69 | F 76% | 1.46 | 0.64 | 0.03 | 0.71 |
| 54 | 11.60 | F 73% | 1.49 | 0.51 | −0.02 | 0.66 |
| 55 | 12.08 | F 82% | 0.62 | 0.88 | 0.10 | 0.53 |
| 56 | 13.06 | F 92% | 0.55 | 0.42 | 0.03 | 0.33 |
| 57 | 14.52 | F 95% | 0.41 | 0.43 | 0.34 | 0.39 |
| 58 | 14.85 | F 87% | 1.23 | 0.64 | 0.38 | 0.75 |
| 59 | 15.03 | F 83% | 0.78 | 0.76 | 0.22 | 0.59 |
| 60 | 15.29 | F 71% | 1.10 | 0.62 | 0.31 | 0.68 |
| 61 | 15.57 | F 78% | 0.53 | 0.89 | 0.21 | 0.54 |
| 62 | 16.12 | F 62% | 0.56 | 0.45 | 0.36 | 0.45 |
| 63 | 16.67 | F 94% | 0.33 | 0.41 | 0.38 | 0.37 |
| 64 | 17.51 | F 76% | 0.40 | 0.01 | 0.20 | 0.21 |
| 65 | 18.40 | F 88% | 0.23 | −0.07 | 0.06 | 0.07 |
| 66 | 19.45 | F 86% | 0.41 | −0.02 | 0.09 | 0.16 |
| 67 | 19.92 | F 92% | 0.22 | −0.20 | 0.14 | 0.05 |
| 68 | 20.25 | F 87% | 0.41 | −0.02 | 0.07 | 0.15 |
| 69 | 20.84 | F 86% | 0.11 | 0.12 | 0.08 | 0.10 |
| 70 | 21.14 | F 86% | 0.37 | 0.10 | 0.25 | 0.24 |
| 71 | 21.78 | F 78% | 0.08 | 0.09 | 0.16 | 0.11 |
| 72 | 22.33 | F 70% | 0.15 | 0.21 | −0.08 | 0.09 |
| 73 | 23.15 | F 78% | 0.24 | 0.13 | −0.05 | 0.10 |
| 74 | 24.22 | F 70% | 0.00 | 0.09 | 0.30 | 0.13 |
| 75 | 25.08 | F 67% | 0.00 | 0.00 | 0.05 | 0.02 |

Over the whole mesh, with the branches numbered by frequency at each wave vector:

| Branch | Range (THz) | Mean γ | Its standard deviation | Heat capacity at 300 K (k) | Mostly |
| --- | --- | --- | --- | --- | --- |
| 1 | 0.05 to 1.25 | 3.31 | 1.22 | 0.995 | F 53% |
| 2 | 0.23 to 1.47 | 2.58 | 0.62 | 0.997 | F 52% |
| 3 | 0.47 to 1.73 | 2.15 | 0.80 | 0.996 | F 53% |
| 4 | 1.04 to 1.93 | 1.74 | 0.53 | 0.994 | F 59% |
| 5 | 1.75 to 2.08 | 1.73 | 0.36 | 0.992 | F 70% |
| 6 | 1.83 to 2.29 | 1.37 | 0.49 | 0.991 | F 69% |
| 7 | 2.08 to 2.47 | 1.24 | 0.43 | 0.989 | F 72% |
| 8 | 2.23 to 2.68 | 1.16 | 0.59 | 0.987 | F 74% |
| 9 | 2.36 to 2.85 | 1.14 | 0.48 | 0.985 | F 74% |
| 10 | 2.60 to 3.04 | 1.00 | 0.42 | 0.983 | F 76% |
| 11 | 2.82 to 3.17 | 0.86 | 0.52 | 0.981 | F 78% |
| 12 | 2.97 to 3.30 | 0.70 | 0.39 | 0.979 | F 78% |
| 13 | 3.15 to 3.40 | 0.90 | 0.41 | 0.977 | F 82% |
| 14 | 3.28 to 3.64 | 0.89 | 0.26 | 0.974 | F 82% |
| 15 | 3.56 to 3.95 | 0.81 | 0.29 | 0.971 | F 82% |
| 16 | 3.79 to 4.14 | 0.91 | 0.22 | 0.967 | F 82% |
| 17 | 3.90 to 4.28 | 0.84 | 0.27 | 0.964 | F 79% |
| 18 | 4.17 to 4.48 | 0.91 | 0.13 | 0.961 | F 80% |
| 19 | 4.36 to 4.64 | 0.87 | 0.12 | 0.958 | F 82% |
| 20 | 4.53 to 4.81 | 0.83 | 0.13 | 0.955 | F 81% |
| 21 | 4.67 to 4.88 | 0.88 | 0.13 | 0.953 | F 81% |
| 22 | 4.80 to 5.02 | 0.77 | 0.18 | 0.950 | F 83% |
| 23 | 4.92 to 5.18 | 0.71 | 0.13 | 0.947 | F 83% |
| 24 | 5.10 to 5.25 | 0.70 | 0.14 | 0.945 | F 84% |
| 25 | 5.18 to 5.38 | 0.68 | 0.18 | 0.943 | F 84% |
| 26 | 5.34 to 5.51 | 0.68 | 0.15 | 0.940 | F 89% |
| 27 | 5.49 to 5.77 | 0.66 | 0.20 | 0.936 | F 85% |
| 28 | 5.72 to 6.03 | 0.34 | 0.10 | 0.930 | F 90% |
| 29 | 5.91 to 6.14 | 0.46 | 0.10 | 0.925 | F 88% |
| 30 | 6.10 to 6.28 | 0.36 | 0.13 | 0.922 | F 86% |
| 31 | 6.33 to 6.50 | 0.32 | 0.06 | 0.916 | F 88% |
| 32 | 6.53 to 6.96 | 0.30 | 0.09 | 0.909 | F 86% |
| 33 | 6.77 to 7.03 | 0.25 | 0.15 | 0.904 | F 87% |
| 34 | 6.93 to 7.14 | 0.39 | 0.08 | 0.901 | F 92% |
| 35 | 7.04 to 7.22 | 0.52 | 0.15 | 0.898 | F 94% |
| 36 | 7.16 to 7.46 | 0.31 | 0.14 | 0.893 | F 91% |
| 37 | 7.39 to 7.74 | 0.21 | 0.14 | 0.888 | F 91% |
| 38 | 7.80 to 8.03 | 0.25 | 0.10 | 0.877 | F 79% |
| 39 | 7.92 to 8.12 | 0.36 | 0.13 | 0.874 | F 83% |
| 40 | 8.05 to 8.29 | 0.16 | 0.07 | 0.869 | F 82% |
| 41 | 8.23 to 8.42 | 0.20 | 0.07 | 0.864 | F 84% |
| 42 | 8.36 to 8.62 | 0.22 | 0.06 | 0.860 | F 86% |
| 43 | 8.61 to 8.93 | 0.26 | 0.05 | 0.851 | F 82% |
| 44 | 8.76 to 9.08 | 0.29 | 0.04 | 0.846 | F 81% |
| 45 | 8.95 to 9.19 | 0.27 | 0.05 | 0.841 | F 78% |
| 46 | 9.16 to 9.38 | 0.35 | 0.04 | 0.836 | F 76% |
| 47 | 9.31 to 9.54 | 0.36 | 0.04 | 0.830 | F 78% |
| 48 | 9.49 to 9.65 | 0.34 | 0.07 | 0.825 | F 82% |
| 49 | 9.68 to 9.84 | 0.38 | 0.06 | 0.820 | F 88% |
| 50 | 10.11 to 10.28 | 0.18 | 0.05 | 0.805 | F 73% |
| 51 | 10.38 to 10.49 | 0.18 | 0.02 | 0.797 | F 78% |
| 52 | 10.50 to 10.59 | 0.20 | 0.05 | 0.793 | F 88% |
| 53 | 10.71 to 11.21 | 0.68 | 0.02 | 0.777 | F 68% |
| 54 | 11.47 to 11.61 | 0.68 | 0.01 | 0.758 | F 75% |
| 55 | 12.08 to 12.33 | 0.54 | 0.01 | 0.735 | F 80% |
| 56 | 13.06 to 13.22 | 0.30 | 0.01 | 0.701 | F 92% |
| 57 | 14.50 to 14.65 | 0.45 | 0.05 | 0.648 | F 93% |
| 58 | 14.66 to 15.03 | 0.69 | 0.04 | 0.638 | F 85% |
| 59 | 14.97 to 15.30 | 0.66 | 0.04 | 0.628 | F 81% |
| 60 | 15.29 to 15.62 | 0.58 | 0.04 | 0.615 | F 77% |
| 61 | 15.60 to 16.39 | 0.49 | 0.04 | 0.595 | F 72% |
| 62 | 16.14 to 16.83 | 0.41 | 0.04 | 0.574 | F 80% |
| 63 | 16.69 to 17.57 | 0.30 | 0.08 | 0.555 | F 84% |
| 64 | 17.52 to 18.07 | 0.21 | 0.10 | 0.531 | F 74% |
| 65 | 18.39 to 19.04 | 0.20 | 0.05 | 0.497 | F 89% |
| 66 | 19.18 to 19.63 | 0.21 | 0.06 | 0.473 | F 85% |
| 67 | 19.71 to 20.00 | 0.02 | 0.07 | 0.458 | F 91% |
| 68 | 19.91 to 20.66 | 0.12 | 0.03 | 0.447 | F 89% |
| 69 | 20.83 to 21.15 | 0.12 | 0.02 | 0.423 | F 85% |
| 70 | 21.14 to 21.34 | 0.24 | 0.02 | 0.414 | F 85% |
| 71 | 21.72 to 21.93 | 0.10 | 0.01 | 0.395 | F 78% |
| 72 | 22.37 to 23.00 | 0.07 | 0.02 | 0.370 | F 72% |
| 73 | 23.14 to 23.55 | 0.14 | 0.03 | 0.350 | F 74% |
| 74 | 24.22 to 24.61 | 0.13 | 0.02 | 0.320 | F 68% |
| 75 | 24.69 to 25.45 | 0.02 | 0.02 | 0.306 | F 67% |

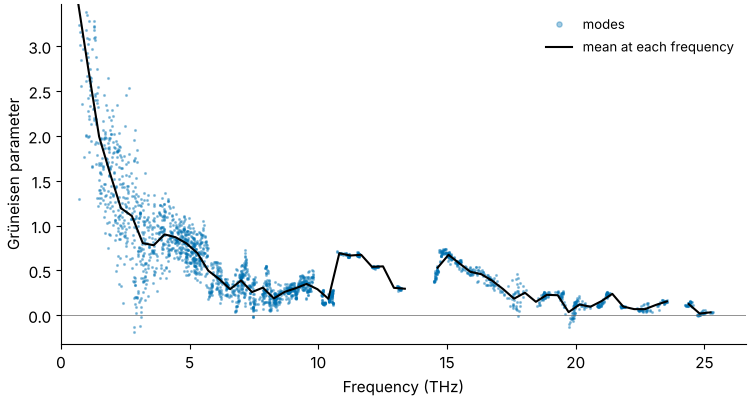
The volume Grüneisen parameters of 2,500 modes of S1 picked at random from the mesh, of which 16 lie outside the plot. A positive one softens as the crystal swells. Modes with a negative one hold 0.6% of the heat capacity at 300 K.

#### Expansion to first order

Warming at a fixed cell builds up a thermal pressure, positive in compression, whose slope with temperature is Σ c·γᵢ/V over the modes, where c is a mode's heat capacity. Letting the cell yield turns that into α = S·Σ c·γ/V. At 300 K, Cv = 2.4038 k per atom and V = 14.017 Å³ per atom, so Cv/V = 2.3678 MPa/K.

| Direction | γ, weighted by heat capacity | Thermal pressure's slope (MPa/K) | α (10⁻⁶/K) |
| --- | --- | --- | --- |
| xx | 0.675 | 1.597 | −1.53 |
| yy | 0.844 | 1.998 | 38.57 |
| zz | 0.547 | 1.295 | 41.15 |
| yz | −0.157 | −0.372 | −17.28 |
| xz | −0.058 | −0.137 | −18.76 |
| xy | −0.093 | −0.220 | −0.70 |

The first three add up to a volume coefficient of 78.2×10⁻⁶/K, and the shears are engineering strains. The tensor's principal values are −3.6, 32.2, 49.6×10⁻⁶/K. Zero-point motion alone swells the static cell by 1.02% in volume. The heat capacity at constant pressure adds T·V·α·C·α, which is 0.0417 k per atom at 300 K.

| T (K) | γ = αBV/Cv | α along a (10⁻⁶/K) | along b | along c | α volume | Volume over the static one (%) | Cp (J/(K mol of atoms)) |
| --- | --- | --- | --- | --- | --- | --- | --- |
| 30 | 1.860 | 0.70 | 4.11 | 11.33 | 22.95 | 1.047 | 2.019 |
| 40 | 1.583 | −0.02 | 7.39 | 15.13 | 31.02 | 1.075 | 3.210 |
| 50 | 1.392 | −0.73 | 10.55 | 18.23 | 37.78 | 1.109 | 4.449 |
| 75 | 1.102 | −2.06 | 17.07 | 23.51 | 50.11 | 1.220 | 7.463 |
| 100 | 0.946 | −2.74 | 21.71 | 26.54 | 58.06 | 1.356 | 10.088 |
| 125 | 0.852 | −2.94 | 24.98 | 28.39 | 63.51 | 1.508 | 12.268 |
| 150 | 0.790 | −2.88 | 27.31 | 29.61 | 67.45 | 1.672 | 14.074 |
| 200 | 0.713 | −2.43 | 30.25 | 31.15 | 72.73 | 2.024 | 16.864 |
| 250 | 0.668 | −1.92 | 31.91 | 32.12 | 76.02 | 2.396 | 18.869 |
| 300 | 0.639 | −1.49 | 32.92 | 32.77 | 78.19 | 2.782 | 20.333 |
| 350 | 0.620 | −1.16 | 33.57 | 33.24 | 79.68 | 3.177 | 21.421 |
| 400 | 0.606 | −0.90 | 34.01 | 33.58 | 80.74 | 3.578 | 22.244 |
| 450 | 0.597 | −0.71 | 34.33 | 33.83 | 81.52 | 3.984 | 22.882 |
| 500 | 0.589 | −0.56 | 34.56 | 34.02 | 82.10 | 4.393 | 23.387 |
| 600 | 0.580 | −0.35 | 34.87 | 34.29 | 82.90 | 5.219 | 24.135 |

Under 30 K the mesh is too coarse for the few modes that count. By 700 K the strain from warming has passed 1.7% in the mean or 3% in one direction, and a theory of first order gives no value.

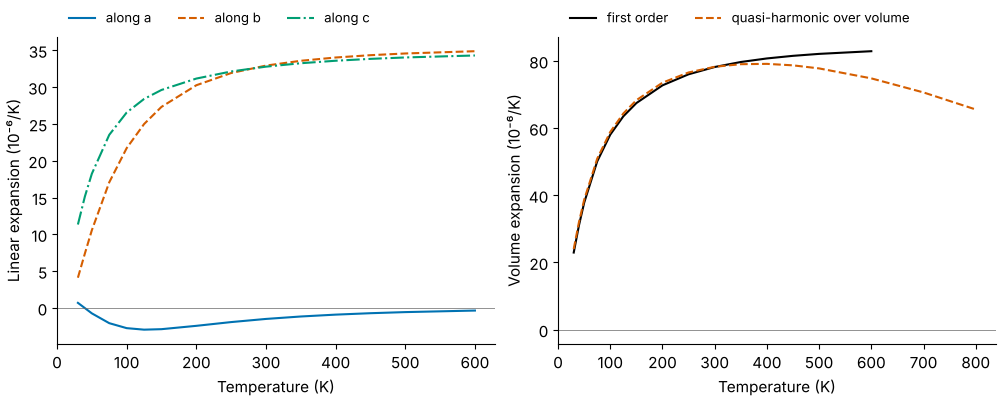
The coefficients of thermal expansion of S1, along the conventional cell's axes to first order (left) and of its volume (right). The first-order curves end before the strain from warming passes 1.7% in the mean or 3% in one direction. The quasi-harmonic curve ends where its least free energy leaves the volumes in the fit, or at 1,000 K.

#### The quasi-harmonic approximation over volume

At each of these volumes the cell's shape and the atoms were relaxed in the static potential, and the phonons were calculated again. Energies are in meV per atom, the static one being measured from the static minimum.

| Change (%) | Volume (Å³/atom) | Static energy | Static pressure (GPa) | Lowest mode (THz) | Mean (THz) | Phonons' free energy at 0 K | 300 K | 600 K | 900 K | In the fit |
| --- | --- | --- | --- | --- | --- | --- | --- | --- | --- | --- |
| −3.5 | 13.526 | 1.23 | 0.868 | 0.11 | 9.588 | 59.48 | 23.55 | −75.78 | −212.52 | yes |
| −2.0 | 13.736 | 0.37 | 0.446 | 0.08 | 9.534 | 59.15 | 22.72 | −77.31 | −214.77 | yes |
| −1.0 | 13.876 | 0.09 | 0.208 | 0.08 | 9.503 | 58.95 | 22.21 | −78.27 | −216.18 | yes |
| 0.0 | 14.017 | 0.00 | 0.000 | 0.03i | 9.474 | 58.77 | 21.73 | −79.16 | −217.50 | yes |
| 1.0 | 14.157 | 0.08 | −0.179 | 0.06i | 9.447 | 58.60 | 21.26 | −80.04 | −218.80 | yes |
| 2.0 | 14.297 | 0.30 | −0.330 | 0.07i | 9.423 | 58.46 | 20.83 | −80.87 | −220.03 | yes |
| 3.5 | 14.507 | 0.86 | −0.508 | 0.11i | 9.392 | 58.26 | 20.23 | −82.01 | −221.73 | yes |
| 5.0 | 14.717 | 1.61 | −0.630 | 0.09i | 9.369 | 58.12 | 19.76 | −82.90 | −223.05 | yes |
| 7.0 | 14.998 | 2.81 | −0.728 | 0.12i | 9.345 | 57.97 | 19.25 | −83.87 | −224.49 | yes |
| 9.5 | 15.348 | 4.46 | −0.770 | 0.24i | 9.328 | 57.87 | 18.90 | −84.50 | −225.39 | no |

Modes that are imaginary or under 0.1 THz are left out of the sums, and take their entropy with them. So the fit uses the longest run of volumes round the static one in which a real lowest mode keeps a third of its frequency, the share that is left out changes by under 0.05%, the cell relaxed, and the results lie on smooth curves.

The static energy is fitted by a third-order Birch–Murnaghan curve, which gives the calculated pressures within 0.01 GPa, and the phonons' free energy by a parabola, which misses it at 300 K by at most 0.037 meV per atom. Their sum F is least at the equilibrium volume. There B = V·∂²F/∂V², α = (∂s/∂V)/B with s the entropy, and Cp = Cv + T·V·B·α².

| T (K) | Volume (Å³/atom) | B (GPa) | α volume (10⁻⁶/K) | The same to first order | Cp (J/(K mol of atoms)) |
| --- | --- | --- | --- | --- | --- |
| 0 | 14.1560 | 18.4 | 0.0 | 0.0 | 0.000 |
| 50 | 14.1692 | 18.2 | 38.7 | 37.8 | 4.501 |
| 75 | 14.1854 | 18.0 | 50.9 | 50.1 | 7.513 |
| 100 | 14.2049 | 17.8 | 58.9 | 58.1 | 10.131 |
| 125 | 14.2270 | 17.5 | 64.4 | 63.5 | 12.302 |
| 150 | 14.2505 | 17.3 | 68.3 | 67.5 | 14.100 |
| 200 | 14.3013 | 16.8 | 73.5 | 72.7 | 16.868 |
| 250 | 14.3554 | 16.3 | 76.6 | 76.0 | 18.847 |
| 300 | 14.4110 | 15.9 | 78.3 | 78.2 | 20.281 |
| 350 | 14.4676 | 15.5 | 79.0 | 79.7 | 21.333 |
| 400 | 14.5250 | 15.1 | 79.1 | 80.7 | 22.116 |
| 450 | 14.5828 | 14.7 | 78.7 | 81.5 | 22.708 |
| 500 | 14.6398 | 14.4 | 77.8 | 82.1 | 23.164 |
| 600 | 14.7520 | 14.0 | 74.8 | 82.9 | 23.796 |
| 700 | 14.8598 | 13.7 | 70.6 | none | 24.193 |
| 800 | 14.9614 | 13.6 | 65.5 | none | 24.447 |

By 900 K the least free energy has left the volumes in the fit, and no value is given.

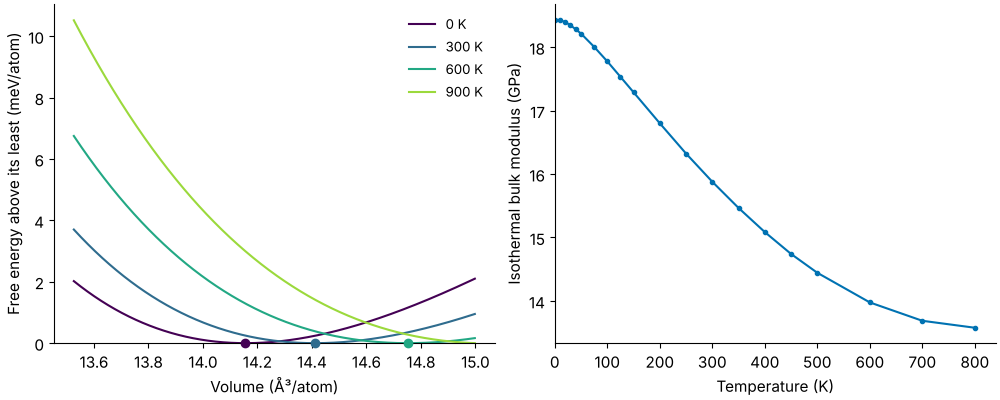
The fitted quasi-harmonic free energy of S1 against volume, each curve measured from its own lowest value, with a dot on each minimum that lies inside the range (left). The bulk modulus is the curvature at the minimum (right).

#### Error bars

The first-order calculation was repeated with a supercell of 1300 atoms, a mesh of 8×6×6 and strains of ±1.0%. Its lowest mode is 0.22 THz. At 300 K the two runs give the following.

| Run | α along a (10⁻⁶/K) | along b | along c | α volume | γ = αBV/Cv | Static B (GPa) | Cp (J/(K mol of atoms)) | Entropy (J/(K mol of atoms)) |
| --- | --- | --- | --- | --- | --- | --- | --- | --- |
| Main | −1.49 | 32.92 | 32.77 | 78.19 | 0.64 | 19.35 | 20.33 | 24.17 |
| Repeated | −1.97 | 33.18 | 33.04 | 78.31 | 0.64 | 19.37 | 20.34 | 24.18 |

The fit over volume was repeated without an outer volume.

| Fit | B (GPa) | α volume (10⁻⁶/K) |
| --- | --- | --- |
| All volumes | 15.88 | 78.26 |
| Without the smallest | 16.13 | 77.27 |
| Without the largest | 15.50 | 82.37 |

The potential was tested against r²SCAN+rVV10 (with 3 of the cell's spins up and 1 down, and U = 3.50 eV on Ce and 3.70 eV on V, from the calculation of U) in a cell of 25 atoms of S1, at rest and with every atom moved at random by about 0.06 Å along each axis, one way and then the opposite way. The part of the forces that changes sign is harmonic, and the part that keeps its sign is anharmonic.

| Part | DFT's rms force (eV/Å) | The potential's over DFT's, by least squares | Rms miss |
| --- | --- | --- | --- |
| Harmonic | 1.7055 | 0.95 | 7% |
| Anharmonic | 0.4178 | 0.96 | 9% |

Scaling each set of constants to match DFT gives a further row. The expansion goes as the cubic constants over the square of the harmonic ones, γ as their plain ratio, B as the harmonic ones, and the entropy as −1.5R times their logarithm.

| Value | Source | Arithmetic | Change |
| --- | --- | --- | --- |
| Volume expansion, first order (10⁻⁶/K) | supercell, mesh and strain | 78.31 − 78.19 | 0.12 |
| Volume expansion, first order (10⁻⁶/K) | the two theories | 78.26 − 78.19 | 0.07 |
| Volume expansion, first order (10⁻⁶/K) | the potential against DFT | 78.19 × (0.95²/0.96 − 1) | −4.68 |
| Volume expansion, quasi-harmonic over volume (10⁻⁶/K) | the two theories | 78.19 − 78.26 | −0.07 |
| Volume expansion, quasi-harmonic over volume (10⁻⁶/K) | the fit's range | 82.37 − 78.26 | 4.11 |
| Volume expansion, quasi-harmonic over volume (10⁻⁶/K) | the potential against DFT | 78.26 × (0.95²/0.96 − 1) | −4.69 |
| Grüneisen parameter, αBV/Cv | supercell, mesh and strain | 0.64 − 0.64 | 0.00 |
| Grüneisen parameter, αBV/Cv | the two theories | 0.07 × 0.0082, which is BV/Cv in 10⁶ K | 0.00 |
| Grüneisen parameter, αBV/Cv | the potential against DFT | 0.64 × (0.95/0.96 − 1) | −0.01 |
| Cp (J/(K mol of atoms)) | supercell, mesh and strain | 20.34 − 20.33 | 0.01 |
| Cp (J/(K mol of atoms)) | the expansion's bar | 2 × 4.68/85.41 × 0.35, which is Cp − Cv; 85.41 is the sum of the principal expansions without their signs | 0.04 |
| Vibrational entropy (J/(K mol of atoms)) | supercell, mesh and strain | 24.18 − 24.17 | 0.01 |
| Vibrational entropy (J/(K mol of atoms)) | the potential against DFT | 1.5R × ln 0.95 | −0.64 |
| Static bulk modulus (GPa) | supercell, mesh and strain | 19.37 − 19.35 | 0.02 |
| Static bulk modulus (GPa) | the potential against DFT | 19.35 × (1/0.95 − 1) | 1.02 |
| Bulk modulus, quasi-harmonic over volume (GPa) | the fit's range | 15.50 − 15.88 | −0.38 |
| Bulk modulus, quasi-harmonic over volume (GPa) | the potential against DFT | 15.88 × (1/0.95 − 1) | 0.84 |

A value's bar is the root of the sum of the squares of its changes, and at least one in the last place that is printed.

### The polymorph's values

| At 300 K | Value | Error bar | The bar covers |
| --- | --- | --- | --- |
| Volume expansion, first order (10⁻⁶/K) | 78.2 | ±4.7 | supercell, mesh and strain; the two theories; the potential against DFT |
| Volume expansion, quasi-harmonic over volume (10⁻⁶/K) | 78.3 | ±6.2 | the two theories; the fit's range; the potential against DFT |
| Grüneisen parameter, αBV/Cv | 0.64 | ±0.01 | supercell, mesh and strain; the two theories; the potential against DFT |
| Cp (J/(K mol of atoms)) | 20.33 | ±0.04 | supercell, mesh and strain; the expansion's bar |
| Vibrational entropy (J/(K mol of atoms)) | 24.17 | ±0.64 | supercell, mesh and strain; the potential against DFT |
| Static bulk modulus (GPa) | 19.4 | ±1.0 | supercell, mesh and strain; the potential against DFT |
| Bulk modulus, quasi-harmonic over volume (GPa) | 15.9 | ±0.9 | the fit's range; the potential against DFT |
| Cp (J/(g K)) | 0.640 | ±0.001 | supercell, mesh and strain; the expansion's bar |
| Debye temperature of the hot limit, from the mean square frequency (K) | 711 | not calculated | nothing |

The linear expansion of S1 at 300 K, to first order and in 10⁻⁶/K, is:

| Run | Along a | Along b | Along c | Least principal value | Middle | Greatest |
| --- | --- | --- | --- | --- | --- | --- |
| Main | −1.5 | 32.9 | 32.8 | −3.6 | 32.2 | 49.6 |
| Repeated with other settings | −2.0 | 33.2 | 33.0 | −3.9 | 31.9 | 50.3 |

As a test, six supercells were drawn from the harmonic phonons' own distribution of displacements, with zero-point motion. This is the rms force that the harmonic constants miss in them, as a share of the whole, at the first of 100, 300 and 600 K where it passes 40%. The test's supercell is smaller than the phonons', and has harmonic constants of its own. A large share need not shift an element's mean frequency much.

| T (K) | All atoms of S1 | F | V | Sb | Ce |
| --- | --- | --- | --- | --- | --- |
| 600 | 49% | 53% | 40% | 45% | 43% |

No bar covers anharmonicity beyond the quasi-harmonic level or the functional's error. The test against DFT enters only as overall ratios of the forces in a fixed cell, and strains nothing, so the potential's error can be far over these bars, most of all in the bulk modulus. The potential has no spins, so magnetic order, its heat capacity and its coupling to the lattice are left out. In S1 49% of the rms force at 600 K isn't harmonic, so its values at that temperature and above are rough. No separate long-range electric term is added to the phonons, so the splitting of longitudinal from transverse optical modes is missing at Γ and rough near it. Values above room temperature assume that the phase survives.

The route over volume fits a parabola to the phonons' free energy and entropy. On the same volumes, other polynomials give:

| T (K) | Fit | Volume expansion (10⁻⁶/K) | Bulk modulus (GPa) |
| --- | --- | --- | --- |
| 600 | Parabola, as above | 74.8 | 14.0 |
| 600 | Cubic | 59.3 | 17.3 |
| 600 | Quartic | 57.7 | 17.8 |

So these quasi-harmonic values hang on the fit's order, which no bar covers. The higher orders also follow the noise more, so they don't replace the parabola's.

## Thermal conductivity of the lattice of polymorph S1

The phonons here are calculated in the learned interatomic potential that was used for the structure search.

Phonons carry heat in two ways. Each mode travels as a particle until it is scattered, which gives κ = Σ c·v·v·τ/V from its heat capacity c, group velocity v and lifetime τ. Where branches lie closer together than their widths, heat also passes between them like a wave. That second part, the coherence, comes from the terms of the Green–Kubo formula that join two different branches at one wave vector, each weighted by a Lorentzian of their difference in frequency with the sum of their widths. It is negligible in simple crystals, but its share grows with temperature, and it can dominate in large or soft cells. Both need the modes' widths, and so the cubic part of the energy.

### Polymorph S1

The structure (25 atoms in the primitive cell) is at rest in the potential, and its harmonic constants come from a supercell of 3175 atoms.

#### How anharmonic it is

Six supercells were drawn at each temperature from the harmonic phonons' own distribution of displacements, with zero-point motion and without modes under 0.3 THz. The measure is the rms of the force that the harmonic constants miss, over the rms of the whole force. The test's supercell is smaller than the phonons', and has harmonic constants of its own. Perturbation theory is taken here to be rough where that passes 0.4.

| T (K) | All atoms | F | V | Sb | Ce |
| --- | --- | --- | --- | --- | --- |
| 100 | 0.209 | 0.212 | 0.211 | 0.194 | 0.213 |
| 300 | 0.317 | 0.338 | 0.285 | 0.309 | 0.284 |
| 600 | 0.488 | 0.531 | 0.403 | 0.453 | 0.435 |

#### Third-order force constants

Each atom of the primitive cell was moved by ±0.03 Å along each axis, together with each atom within 5.23 Å of it, in a supercell of 150 atoms. That took 40,356 supercells. From the force F on a third atom, Φ = −[F(+,+) − F(+,−) − F(−,+) + F(−,−)]/(4h²), where h is the step. The constants were kept for the 24,445 ordered sets of three atoms, the first in the primitive cell, that all lie within that range of one another. They should not depend on the order of the three, and averaging over the orders changed them by 0.31%. They should also sum to zero over any one atom, since moving the whole crystal costs nothing. The cut-off breaks that rule slightly, and restoring it changed them by 1.11%.

#### Widths

A mode decays into two others, or merges with one, at a rate given by the golden rule, and its width is that rate over 2π. The sum runs over a mesh of 240 wave vectors, of which 122 are distinct, with tetrahedra for the conservation of energy. Natural isotopes add a width that doesn't depend on temperature. Widths here are full widths in THz, and a lifetime is τ = 1/(2π × width). These are the optical modes at Γ. The rule fails for a mode that is wider than its frequency, and overstates the isotopes' width in a flat branch. No separate long-range electric term is added to the phonons, so the splitting of longitudinal from transverse optical modes is missing at Γ and rough near it.

| Mode | THz | Width at 100 K | 300 K | 600 K | From isotopes | Lifetime at 300 K (ps) |
| --- | --- | --- | --- | --- | --- | --- |
| 4 | 1.03 | 0.0299 | 0.1009 | 0.2045 | 0.0000 | 1.58 |
| 5 | 1.89 | 0.0367 | 0.1258 | 0.2557 | 0.0000 | 1.27 |
| 6 | 2.08 | 0.0291 | 0.0990 | 0.2016 | 0.0000 | 1.61 |
| 7 | 2.26 | 0.0505 | 0.1703 | 0.3462 | 0.0000 | 0.935 |
| 8 | 2.43 | 0.0382 | 0.1374 | 0.2812 | 0.0000 | 1.16 |
| 9 | 2.64 | 0.0295 | 0.1074 | 0.2207 | 0.0000 | 1.48 |
| 10 | 2.75 | 0.0552 | 0.1823 | 0.3702 | 0.0000 | 0.873 |
| 11 | 2.82 | 0.0397 | 0.1395 | 0.2850 | 0.0000 | 1.14 |
| 12 | 3.24 | 0.0388 | 0.1412 | 0.2907 | 0.0000 | 1.13 |
| 13 | 3.29 | 0.0378 | 0.1360 | 0.2797 | 0.0000 | 1.17 |
| 14 | 3.29 | 0.0520 | 0.1809 | 0.3711 | 0.0000 | 0.880 |
| 15 | 3.56 | 0.0492 | 0.1743 | 0.3580 | 0.0000 | 0.913 |
| 16 | 3.94 | 0.0488 | 0.1787 | 0.3703 | 0.0001 | 0.890 |
| 17 | 4.09 | 0.0631 | 0.2315 | 0.4810 | 0.0000 | 0.688 |
| 18 | 4.18 | 0.0404 | 0.1479 | 0.3054 | 0.0000 | 1.08 |
| 19 | 4.47 | 0.0634 | 0.2081 | 0.4243 | 0.0000 | 0.765 |
| 20 | 4.59 | 0.0639 | 0.2227 | 0.4590 | 0.0000 | 0.715 |
| 21 | 4.68 | 0.0610 | 0.2034 | 0.4167 | 0.0000 | 0.782 |
| 22 | 4.91 | 0.0635 | 0.2248 | 0.4650 | 0.0000 | 0.708 |
| 23 | 5.11 | 0.0599 | 0.2056 | 0.4218 | 0.0001 | 0.774 |
| 24 | 5.20 | 0.0700 | 0.2292 | 0.4686 | 0.0000 | 0.694 |
| 25 | 5.30 | 0.0628 | 0.2154 | 0.4433 | 0.0001 | 0.739 |
| 26 | 5.39 | 0.0619 | 0.2033 | 0.4150 | 0.0000 | 0.783 |
| 27 | 5.51 | 0.0636 | 0.2050 | 0.4179 | 0.0000 | 0.776 |
| 28 | 5.97 | 0.0714 | 0.2268 | 0.4606 | 0.0000 | 0.702 |
| 29 | 6.07 | 0.0689 | 0.2283 | 0.4656 | 0.0000 | 0.697 |
| 30 | 6.25 | 0.0663 | 0.2176 | 0.4468 | 0.0000 | 0.731 |
| 31 | 6.49 | 0.0615 | 0.1942 | 0.3950 | 0.0000 | 0.819 |
| 32 | 6.81 | 0.0543 | 0.1771 | 0.3625 | 0.0000 | 0.899 |
| 33 | 6.98 | 0.0579 | 0.1860 | 0.3804 | 0.0000 | 0.856 |
| 34 | 7.06 | 0.0843 | 0.2647 | 0.5390 | 0.0000 | 0.601 |
| 35 | 7.11 | 0.0813 | 0.2450 | 0.4973 | 0.0000 | 0.650 |
| 36 | 7.21 | 0.0854 | 0.2604 | 0.5318 | 0.0000 | 0.611 |
| 37 | 7.50 | 0.0776 | 0.2360 | 0.4795 | 0.0000 | 0.674 |
| 38 | 7.86 | 0.0514 | 0.1502 | 0.3046 | 0.0010 | 1.05 |
| 39 | 7.94 | 0.0560 | 0.1577 | 0.3176 | 0.0000 | 1.01 |
| 40 | 8.17 | 0.0539 | 0.1513 | 0.3032 | 0.0001 | 1.05 |
| 41 | 8.28 | 0.0672 | 0.1963 | 0.3972 | 0.0001 | 0.810 |
| 42 | 8.38 | 0.0742 | 0.2198 | 0.4455 | 0.0001 | 0.724 |
| 43 | 8.86 | 0.0788 | 0.2439 | 0.5004 | 0.0001 | 0.652 |
| 44 | 8.94 | 0.0831 | 0.2260 | 0.4532 | 0.0000 | 0.704 |
| 45 | 9.12 | 0.0827 | 0.2345 | 0.4736 | 0.0000 | 0.679 |
| 46 | 9.17 | 0.0775 | 0.2140 | 0.4294 | 0.0000 | 0.744 |
| 47 | 9.48 | 0.0626 | 0.1883 | 0.3880 | 0.0000 | 0.845 |
| 48 | 9.56 | 0.0750 | 0.2048 | 0.4131 | 0.0001 | 0.777 |
| 49 | 9.69 | 0.0954 | 0.2585 | 0.5218 | 0.0000 | 0.616 |
| 50 | 10.15 | 0.0914 | 0.2603 | 0.5277 | 0.0001 | 0.611 |
| 51 | 10.40 | 0.0942 | 0.2574 | 0.5183 | 0.0000 | 0.618 |
| 52 | 10.50 | 0.0891 | 0.2272 | 0.4512 | 0.0000 | 0.701 |
| 53 | 10.69 | 0.1943 | 0.5768 | 1.1757 | 0.0000 | 0.276 |
| 54 | 11.60 | 0.1578 | 0.4365 | 0.8819 | 0.0000 | 0.365 |
| 55 | 12.08 | 0.1157 | 0.3211 | 0.6495 | 0.0000 | 0.496 |
| 56 | 13.06 | 0.2297 | 0.5891 | 1.1866 | 0.0000 | 0.270 |
| 57 | 14.52 | 0.1951 | 0.4496 | 0.8796 | 0.0000 | 0.354 |
| 58 | 14.85 | 0.2737 | 0.6524 | 1.2843 | 0.0000 | 0.244 |
| 59 | 15.03 | 0.1555 | 0.3539 | 0.6907 | 0.0000 | 0.450 |
| 60 | 15.29 | 0.1584 | 0.3944 | 0.7878 | 0.0000 | 0.404 |
| 61 | 15.57 | 0.2482 | 0.5421 | 1.0501 | 0.0000 | 0.294 |
| 62 | 16.12 | 0.1588 | 0.3546 | 0.6884 | 0.0000 | 0.449 |
| 63 | 16.67 | 0.1708 | 0.3443 | 0.6543 | 0.0001 | 0.462 |
| 64 | 17.51 | 0.1910 | 0.4500 | 0.8782 | 0.0000 | 0.354 |
| 65 | 18.40 | 0.2987 | 0.6259 | 1.1894 | 0.0000 | 0.254 |
| 66 | 19.45 | 0.2511 | 0.5042 | 0.9475 | 0.0000 | 0.316 |
| 67 | 19.92 | 0.2319 | 0.4313 | 0.7941 | 0.0002 | 0.369 |
| 68 | 20.25 | 0.1868 | 0.3446 | 0.6340 | 0.0000 | 0.462 |
| 69 | 20.84 | 0.0194 | 0.0404 | 0.0762 | 0.0012 | 3.82 |
| 70 | 21.14 | 0.0189 | 0.0402 | 0.0762 | 0.0000 | 3.96 |
| 71 | 21.78 | 0.0236 | 0.0488 | 0.0916 | 0.0176 | 2.40 |
| 72 | 22.33 | 0.2072 | 0.3452 | 0.6169 | 0.0000 | 0.461 |
| 73 | 23.15 | 0.0352 | 0.0643 | 0.1172 | 0.0000 | 2.48 |
| 74 | 24.22 | 0.0669 | 0.1233 | 0.2248 | 0.0000 | 1.29 |
| 75 | 25.08 | 0.0678 | 0.1144 | 0.2031 | 0.0001 | 1.39 |

Over the whole mesh at 300 K, with the branches numbered by frequency and the means weighted by heat capacity:

| Branch | Mean THz | Heat capacity (kJ/(m³ K)) | Mean speed (km/s) | Mean width (THz) | Particle conductivity (mW/(m K)) |
| --- | --- | --- | --- | --- | --- |
| 1 | 0.89 | 39.2 | 1.051 | 0.0544 | 87.6 |
| 2 | 1.14 | 39.1 | 0.976 | 0.0615 | 94.0 |
| 3 | 1.38 | 39.1 | 1.054 | 0.0700 | 58.7 |
| 4 | 1.66 | 39.2 | 0.899 | 0.0862 | 40.0 |
| 5 | 1.94 | 39.1 | 0.466 | 0.1100 | 5.7 |
| 6 | 2.11 | 39.0 | 0.532 | 0.1157 | 6.4 |
| 7 | 2.27 | 39.0 | 0.454 | 0.1186 | 4.5 |
| 8 | 2.46 | 38.9 | 0.527 | 0.1385 | 5.4 |
| 9 | 2.64 | 38.8 | 0.589 | 0.1270 | 6.9 |
| 10 | 2.83 | 38.7 | 0.564 | 0.1294 | 6.7 |
| 11 | 2.98 | 38.7 | 0.463 | 0.1355 | 4.1 |
| 12 | 3.14 | 38.6 | 0.472 | 0.1531 | 3.7 |
| 13 | 3.27 | 38.5 | 0.332 | 0.1727 | 1.6 |
| 14 | 3.48 | 38.4 | 0.478 | 0.1562 | 3.6 |
| 15 | 3.74 | 38.2 | 0.444 | 0.1750 | 2.8 |
| 16 | 3.96 | 38.1 | 0.417 | 0.1955 | 2.2 |
| 17 | 4.13 | 38.0 | 0.450 | 0.1852 | 2.9 |
| 18 | 4.31 | 37.9 | 0.452 | 0.2024 | 2.4 |
| 19 | 4.50 | 37.7 | 0.359 | 0.2003 | 1.8 |
| 20 | 4.64 | 37.6 | 0.389 | 0.1977 | 1.9 |
| 21 | 4.78 | 37.5 | 0.316 | 0.2151 | 1.1 |
| 22 | 4.91 | 37.4 | 0.302 | 0.2003 | 1.2 |
| 23 | 5.07 | 37.3 | 0.305 | 0.2088 | 1.1 |
| 24 | 5.18 | 37.2 | 0.194 | 0.2135 | 0.5 |
| 25 | 5.27 | 37.1 | 0.256 | 0.2207 | 0.8 |
| 26 | 5.41 | 37.0 | 0.226 | 0.2013 | 0.6 |
| 27 | 5.60 | 36.9 | 0.302 | 0.2105 | 1.0 |
| 28 | 5.86 | 36.6 | 0.349 | 0.2088 | 1.3 |
| 29 | 6.06 | 36.5 | 0.286 | 0.2152 | 1.0 |
| 30 | 6.20 | 36.3 | 0.254 | 0.2094 | 0.8 |
| 31 | 6.42 | 36.1 | 0.232 | 0.2152 | 0.6 |
| 32 | 6.71 | 35.8 | 0.398 | 0.1927 | 1.9 |
| 33 | 6.89 | 35.6 | 0.335 | 0.1987 | 1.3 |
| 34 | 7.04 | 35.5 | 0.251 | 0.2148 | 0.7 |
| 35 | 7.14 | 35.4 | 0.224 | 0.2316 | 0.5 |
| 36 | 7.31 | 35.2 | 0.310 | 0.2488 | 0.8 |
| 37 | 7.50 | 35.0 | 0.288 | 0.2626 | 1.0 |
| 38 | 7.90 | 34.6 | 0.273 | 0.1675 | 1.0 |
| 39 | 8.01 | 34.4 | 0.251 | 0.1766 | 0.9 |
| 40 | 8.17 | 34.2 | 0.289 | 0.2004 | 1.0 |
| 41 | 8.33 | 34.1 | 0.218 | 0.1848 | 0.6 |
| 42 | 8.48 | 33.9 | 0.338 | 0.2089 | 1.3 |
| 43 | 8.76 | 33.5 | 0.336 | 0.2042 | 1.1 |
| 44 | 8.92 | 33.3 | 0.366 | 0.2312 | 1.4 |
| 45 | 9.09 | 33.1 | 0.257 | 0.2036 | 0.7 |
| 46 | 9.26 | 32.9 | 0.318 | 0.2201 | 1.1 |
| 47 | 9.43 | 32.7 | 0.361 | 0.2311 | 1.2 |
| 48 | 9.59 | 32.5 | 0.207 | 0.2286 | 0.4 |
| 49 | 9.74 | 32.3 | 0.165 | 0.2487 | 0.2 |
| 50 | 10.19 | 31.7 | 0.227 | 0.2322 | 0.5 |
| 51 | 10.43 | 31.4 | 0.144 | 0.2696 | 0.2 |
| 52 | 10.54 | 31.3 | 0.112 | 0.2699 | 0.1 |
| 53 | 11.01 | 30.6 | 0.524 | 0.4807 | 1.3 |
| 54 | 11.55 | 29.9 | 0.171 | 0.4355 | 0.1 |
| 55 | 12.20 | 29.0 | 0.256 | 0.3320 | 0.4 |
| 56 | 13.14 | 27.6 | 0.165 | 0.5714 | 0.1 |
| 57 | 14.57 | 25.5 | 0.181 | 0.4288 | 0.1 |
| 58 | 14.84 | 25.1 | 0.456 | 0.5199 | 0.7 |
| 59 | 15.10 | 24.8 | 0.524 | 0.4328 | 1.4 |
| 60 | 15.47 | 24.2 | 0.603 | 0.4635 | 1.5 |
| 61 | 16.02 | 23.4 | 1.174 | 0.4765 | 4.9 |
| 62 | 16.56 | 22.6 | 0.703 | 0.3864 | 2.4 |
| 63 | 17.09 | 21.9 | 0.985 | 0.3762 | 3.8 |
| 64 | 17.76 | 20.9 | 0.668 | 0.4321 | 1.5 |
| 65 | 18.72 | 19.6 | 0.755 | 0.4048 | 1.8 |
| 66 | 19.44 | 18.6 | 0.565 | 0.4928 | 0.8 |
| 67 | 19.88 | 18.0 | 0.372 | 0.4345 | 0.4 |
| 68 | 20.21 | 17.6 | 0.729 | 0.3696 | 1.6 |
| 69 | 20.92 | 16.7 | 0.287 | 0.0512 | 1.8 |
| 70 | 21.22 | 16.3 | 0.209 | 0.0714 | 0.7 |
| 71 | 21.81 | 15.6 | 0.228 | 0.0852 | 0.7 |
| 72 | 22.63 | 14.6 | 0.815 | 0.2826 | 2.3 |
| 73 | 23.33 | 13.8 | 0.533 | 0.1199 | 2.4 |
| 74 | 24.41 | 12.6 | 0.432 | 0.1375 | 1.1 |
| 75 | 24.93 | 12.1 | 0.711 | 0.1278 | 3.0 |

The heat capacity comes to 2.37 MJ/(m³ K), and the last column to 0.406 W/(m K). The mean mode moves at 0.42 km/s and has a width of 0.22 THz, against a mean spacing between branches of 25.45/75 = 0.34 THz. Weighted by the particle conductivity, the median speed is 1.50 km/s, the median lifetime 2.8 ps and the median mean free path 4.1 nm.

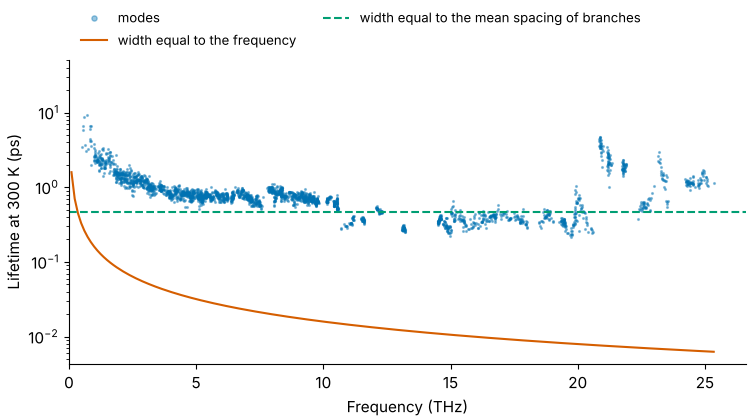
The lifetimes at 300 K of 2,500 modes of S1, picked at random from the mesh's distinct wave vectors. Modes below the dashed line overlap their neighbours, as do some above it where branches crowd. Below the solid line a mode would hardly oscillate, and none of those drawn lies there.

#### The conductivity

Conductivities are in W/(m K). x, y and z are the Cartesian axes in which the conventional cell's unit vectors are a = (1.000, 0.000, −0.002), b = (0.369, 0.930, −0.002), c = (0.160, 0.256, 0.953).

| T (K) | xx | yy | zz | yz | xz | xy | Mean as particles | Mean between branches | Mean in total | Width ÷ frequency, capped at 100%, mean by heat capacity |
| --- | --- | --- | --- | --- | --- | --- | --- | --- | --- | --- |
| 50 | 4.226 | 2.523 | 1.080 | 0.015 | 0.092 | 0.102 | 2.586 | 0.024 | 2.610 | 0.6% |
| 100 | 2.009 | 1.235 | 0.524 | 0.000 | 0.036 | 0.020 | 1.166 | 0.090 | 1.256 | 1.3% |
| 150 | 1.448 | 0.923 | 0.403 | −0.006 | 0.023 | 0.004 | 0.769 | 0.156 | 0.924 | 1.9% |
| 200 | 1.216 | 0.804 | 0.367 | −0.009 | 0.018 | −0.002 | 0.584 | 0.211 | 0.796 | 2.5% |
| 300 | 1.022 | 0.722 | 0.358 | −0.012 | 0.016 | −0.007 | 0.406 | 0.295 | 0.701 | 3.6% |
| 400 | 0.938 | 0.696 | 0.370 | −0.013 | 0.016 | −0.011 | 0.314 | 0.354 | 0.668 | 4.7% |
| 500 | 0.892 | 0.688 | 0.385 | −0.014 | 0.017 | −0.014 | 0.256 | 0.399 | 0.655 | 5.7% |
| 600 | 0.864 | 0.686 | 0.401 | −0.014 | 0.017 | −0.016 | 0.216 | 0.434 | 0.650 | 6.8% |
| 750 | 0.840 | 0.690 | 0.426 | −0.014 | 0.018 | −0.019 | 0.175 | 0.477 | 0.652 | 8.5% |
| 900 | 0.829 | 0.697 | 0.450 | −0.014 | 0.017 | −0.021 | 0.147 | 0.512 | 0.659 | 10.1% |

At 300 K the principal values are 0.357, 0.722 and 1.02, and the terms between branches give 42% of the mean. From 300 to 600 K the mean goes as T to the power −0.11, where particles with a classical heat capacity would give −1. The value at 50 K hangs on few modes, and is the least sure.

With the heat capacity C, the mean conductivity gives the diffusivity κ/C, which sets how fast a change of temperature spreads, and the effusivity √(κC), which sets how much heat a surface takes up.

| T (K) | κ (W/(m K)) | C (MJ/(m³ K)) | Diffusivity (mm²/s) | Effusivity (W √s/(m² K)) |
| --- | --- | --- | --- | --- |
| 100 | 1.26 | 1.19 | 1.06 | 1220 |
| 300 | 0.701 | 2.37 | 0.296 | 1290 |
| 600 | 0.650 | 2.77 | 0.235 | 1340 |

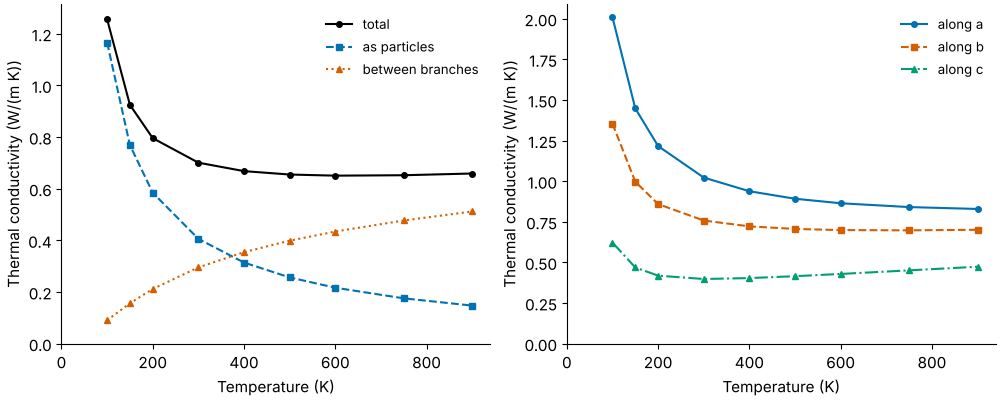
The lattice's thermal conductivity of S1, from the first run (on a mesh, with Lorentzian lines), as the mean over directions with its two parts (left), and in total along the conventional cell's axes (right).

#### Which phonons carry it

| Frequency (THz) | Particle conductivity at 300 K (mW/(m K)) |
| --- | --- |
| 0.00 to 1.27 | 219.0 |
| 1.27 to 2.55 | 84.2 |
| 2.55 to 3.82 | 28.2 |
| 3.82 to 5.09 | 14.8 |
| 5.09 to 6.36 | 6.2 |
| 6.36 to 7.64 | 6.5 |
| 7.64 to 8.91 | 6.8 |
| 8.91 to 10.18 | 4.5 |
| 10.18 to 11.46 | 1.8 |
| 11.46 to 12.73 | 0.5 |
| 12.73 to 14.00 | 0.1 |
| 14.00 to 15.27 | 2.2 |
| 15.27 to 16.55 | 8.1 |
| 16.55 to 17.82 | 5.4 |
| 17.82 to 19.09 | 2.5 |
| 19.09 to 20.37 | 2.4 |
| 20.37 to 21.64 | 2.8 |
| 21.64 to 22.91 | 2.9 |
| 22.91 to 24.18 | 2.5 |
| 24.18 to 25.46 | 4.1 |

| Mean free path up to (nm) | Share of the particle conductivity |
| --- | --- |
| 0.12 | 0.4% |
| 0.24 | 3.1% |
| 0.48 | 12.0% |
| 0.96 | 24.3% |
| 1.9 | 34.6% |
| 3.9 | 47.1% |
| 7.7 | 64.8% |
| 15 | 75.4% |
| 31 | 96.3% |

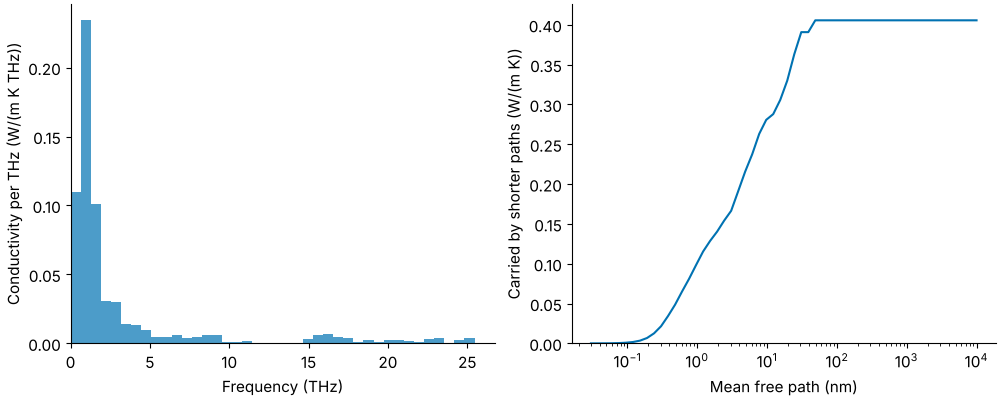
Which phonons of S1 carry the particle part of the conductivity at 300 K, by frequency (left) and accumulated over mean free path (right). Half of it comes from under 1.2 THz, and half from paths shorter than 4.1 nm.

Walls a distance L apart add a rate of about v/L to each mode. This is the mean conductivity with them, taking the terms between branches as unchanged, beside that of an isotopically pure crystal.

| T (K) | Large crystal | L = 10 nm | L = 30 nm | L = 100 nm | L = 1,000 nm | No isotopes |
| --- | --- | --- | --- | --- | --- | --- |
| 100 | 1.26 | 0.545 | 0.772 | 1.00 | 1.22 | 1.26 |
| 300 | 0.701 | 0.561 | 0.624 | 0.670 | 0.697 | 0.701 |
| 600 | 0.650 | 0.602 | 0.628 | 0.642 | 0.650 | 0.651 |

#### Convergence

At 300 K, as means over directions in W/(m K):

| Run | Wave vectors | Range of the constants (Å) | As particles | Between branches | Total |
| --- | --- | --- | --- | --- | --- |
| Main | 240 | 5.23 | 0.406 | 0.295 | 0.701 |
| Coarser mesh | 120 | 5.23 | 0.390 | 0.292 | 0.682 |
| Coarser mesh and shorter range | 120 | 4.30 | 0.473 | 0.286 | 0.759 |

The bar below also uses the test against r²SCAN+rVV10 that was made for the thermal expansion, in which the potential's harmonic forces were 0.95 times DFT's, and its anharmonic ones 0.96 times.

The runs' differences give an error bar on the mean at 300 K. Where the finer mesh gives more, what a mesh misses is taken to go as its spacing. The particle part goes as the harmonic constants to the power 3.5, over the square of the cubic ones, and the coherence roughly as the root of the harmonic ones. Scaling each set to match DFT's forces gives the last two rows.

| Source | Arithmetic | Change (W/(m K)) |
| --- | --- | --- |
| Mesh, carried on to an endless one | (0.701 − 0.682)/(∛(240/120) − 1) | 0.073 |
| Range of the constants | 0.759 − 0.682 | 0.077 |
| The potential against DFT, in the particle part | 0.406 × (0.96²/0.95^3.5 − 1) | 0.042 |
| The potential against DFT, in the coherence | 0.295 × (1/√0.95 − 1) | 0.008 |

The root of the sum of their squares is 0.114 W/(m K).

A finite mesh misses the longest sound waves, and relaxation times treat collisions that keep the crystal momentum as if they resisted the flow. Both tend to make the value too low, and leaving out four-phonon scattering and defects makes it too high.

### The polymorph's values

At 300 K the mean is 0.70 ± 0.11 W/(m K). That bar is the mean's alone, and covers the mesh and the range of the third-order constants, and the potential's difference from DFT. It doesn't cover the harmonic supercell's size, four-phonon scattering, the shift of frequencies with temperature or defects, which may matter more.

At 300 K S1 conducts 1.02, 0.758 and 0.398 W/(m K) along its conventional axes a, b and c. Half of its particle part comes from mean free paths under 4.1 nm, and grains of 30 nm would bring the mean down to 0.624 W/(m K).

The formula for the coherence counts beating within one layer, chain or molecular unit as flow, even where no force joins that unit to the next. So it can overstate the conductivity across weak bonds, and with it the mean, which the bar doesn't cover. The potential has no spins, so magnetic order, its heat capacity and its coupling to the lattice are left out. In S1 49% of the rms force at 600 K isn't harmonic, so its values at that temperature and above are rough. No separate long-range electric term is added to the phonons, so the splitting of longitudinal from transverse optical modes is missing at Γ and rough near it. The values are for a perfect crystal, and assume that the phase survives at each temperature.

Further known sources of error: the mesh of k-points or wave vectors.

## Powder patterns and thermal motion of polymorph S1

DFT here is VASP in r²SCAN+rVV10.

The phonons here are calculated in the learned interatomic potential that was used for the structure search.

A powder pattern is how a laboratory would recognise the phase. The lines' places follow from the cell by Bragg's law, λ = 2d sin θ, and their strengths from the structure factor F = Σ f·exp(−2π² g·U·g)·exp(2πi g·r), summed over the atoms. Here g is the reciprocal vector of length 1/d, r an atom's place, U its tensor of mean square displacements, and f its scattering strength. For X-rays f starts at the atomic number and falls with sin θ/λ, and for neutrons it's a fixed length, which doesn't grow with the atomic number. Both come from standard tables for neutral, natural atoms. The wavelength is set to λ = 1.5406 Å (copper Kα₁) throughout.

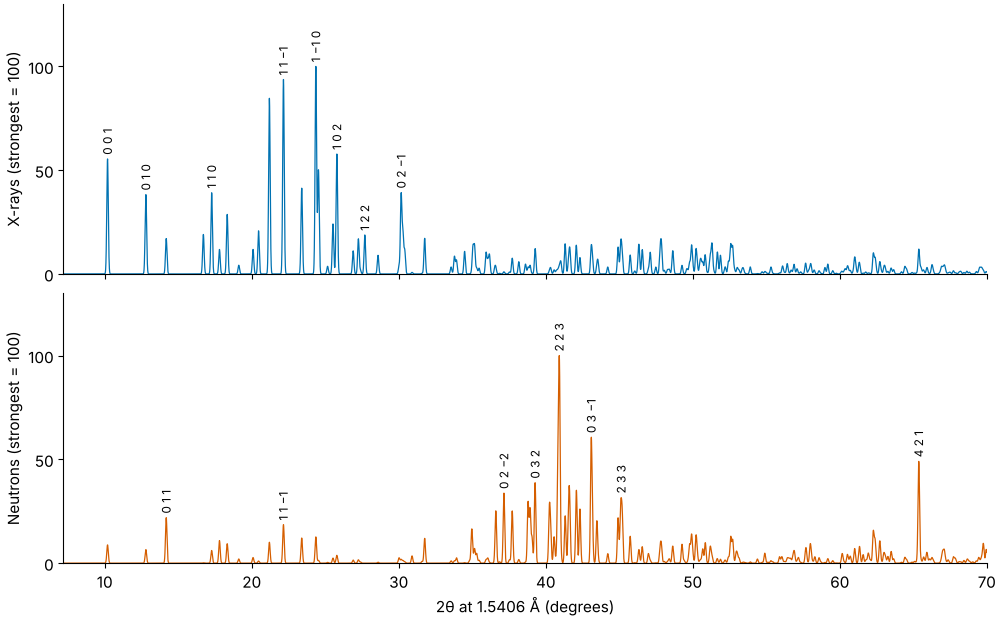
The calculated powder pattern of S1, for X-rays (top) and neutrons (bottom). Lines are given a full width of 0.12°, and some strong peaks are labelled, in the conventional cell of S1, by the reflection that adds the most at their top.

### Polymorph S1

DFT's static cell, in P1, has a = 5.701, b = 7.595 and c = 8.982 Å, with α = 72.6°, β = 80.6° and γ = 68.3°. The thermal strain comes from the learned potential's phonons in twelve strained cells. To first order it is the elastic compliance times Σ E·γ/V, where E is a mode's energy with its zero-point part, γ its Grüneisen tensor and V the volume. At 300 K that gives 0.07%, 1.16% and 1.13% along a, b and c. The cell then has a = 5.705, b = 7.683 and c = 9.084 Å, with α = 73.0°, β = 81.0° and γ = 68.5°, which is 2.8% larger in volume. The fractional coordinates are left as DFT's.

#### Thermal motion

An atom of mass m has U = Σ E·e·e*/(m·ω²), averaged over the mesh's wave vectors and summed over the branches, where E is a mode's energy with its zero-point part and e the atom's part of its eigenvector. These come from the learned potential's harmonic phonons, on a mesh of 12×8×6. A finite mesh misses a little of the longest waves' motion. At 300 K the distinct sites have the following, in Å², with B = 8π²U for the mean.

| Element and Wyckoff letter | x | y | z | Least U | Middle | Greatest | Mean U | B |
| --- | --- | --- | --- | --- | --- | --- | --- | --- |
| F a | 0.7072 | 0.5299 | 0.3628 | 0.0114 | 0.0208 | 0.0416 | 0.0246 | 1.94 |
| F a | 0.9165 | 0.2560 | 0.0918 | 0.0129 | 0.0142 | 0.0252 | 0.0174 | 1.38 |
| F a | 0.9476 | 0.9772 | 0.5448 | 0.0127 | 0.0375 | 0.0544 | 0.0348 | 2.75 |
| F a | 0.9005 | 0.6227 | 0.5513 | 0.0137 | 0.0444 | 0.0905 | 0.0495 | 3.91 |
| F a | 0.8037 | 0.0635 | 0.8986 | 0.0096 | 0.0212 | 0.0312 | 0.0207 | 1.63 |
| F a | 0.4249 | 0.2292 | 0.0811 | 0.0120 | 0.0170 | 0.0184 | 0.0158 | 1.25 |
| F a | 0.6019 | 0.4362 | 0.8462 | 0.0120 | 0.0205 | 0.0308 | 0.0211 | 1.66 |
| F a | 0.1939 | 0.7819 | 0.8169 | 0.0137 | 0.0183 | 0.0282 | 0.0201 | 1.58 |
| F a | 0.3513 | 0.6410 | 0.5690 | 0.0143 | 0.0246 | 0.0508 | 0.0299 | 2.36 |
| F a | 0.1116 | 0.2640 | 0.3215 | 0.0101 | 0.0161 | 0.0226 | 0.0163 | 1.29 |
| F a | 0.5138 | 0.5988 | 0.1011 | 0.0098 | 0.0231 | 0.0284 | 0.0205 | 1.61 |
| F a | 0.7409 | 0.7702 | 0.8046 | 0.0145 | 0.0253 | 0.0465 | 0.0288 | 2.27 |
| F a | 0.3077 | 0.9210 | 0.2489 | 0.0100 | 0.0190 | 0.0255 | 0.0181 | 1.43 |
| F a | 0.5880 | 0.2679 | 0.3168 | 0.0098 | 0.0165 | 0.0241 | 0.0168 | 1.33 |
| F a | 0.5148 | 0.2329 | 0.6623 | 0.0139 | 0.0233 | 0.0337 | 0.0236 | 1.87 |
| F a | 0.1463 | 0.4504 | 0.8190 | 0.0109 | 0.0165 | 0.0266 | 0.0180 | 1.42 |
| F a | 0.3306 | 0.0596 | 0.9129 | 0.0117 | 0.0207 | 0.0269 | 0.0198 | 1.56 |
| F a | 0.4633 | 0.9747 | 0.4912 | 0.0121 | 0.0228 | 0.0306 | 0.0218 | 1.72 |
| F a | 0.9813 | 0.5940 | 0.1033 | 0.0103 | 0.0230 | 0.0291 | 0.0208 | 1.64 |
| F a | 0.7702 | 0.9264 | 0.2377 | 0.0109 | 0.0209 | 0.0251 | 0.0190 | 1.50 |
| V a | 0.4457 | 0.0861 | 0.2969 | 0.0080 | 0.0104 | 0.0116 | 0.0100 | 0.79 |
| V a | 0.8002 | 0.4271 | 0.2091 | 0.0074 | 0.0092 | 0.0152 | 0.0106 | 0.84 |
| V a | 0.4899 | 0.2545 | 0.8486 | 0.0090 | 0.0111 | 0.0132 | 0.0111 | 0.88 |
| Sb a | 0.0338 | 0.7204 | 0.6721 | 0.0105 | 0.0139 | 0.0211 | 0.0151 | 1.19 |
| Ce a | 0.1210 | 0.8635 | 0.0651 | 0.0071 | 0.0114 | 0.0153 | 0.0113 | 0.89 |

| T (K) | Mean U of F | Mean U of V | Mean U of Sb | Mean U of Ce |
| --- | --- | --- | --- | --- |
| 0 | 0.0048 | 0.0018 | 0.0016 | 0.0013 |
| 100 | 0.0091 | 0.0040 | 0.0053 | 0.0040 |
| 200 | 0.0158 | 0.0072 | 0.0102 | 0.0076 |
| 300 | 0.0229 | 0.0106 | 0.0151 | 0.0113 |
| 400 | 0.0301 | 0.0140 | 0.0201 | 0.0150 |
| 600 | 0.0447 | 0.0208 | 0.0301 | 0.0224 |
| 900 | 0.0668 | 0.0311 | 0.0451 | 0.0336 |

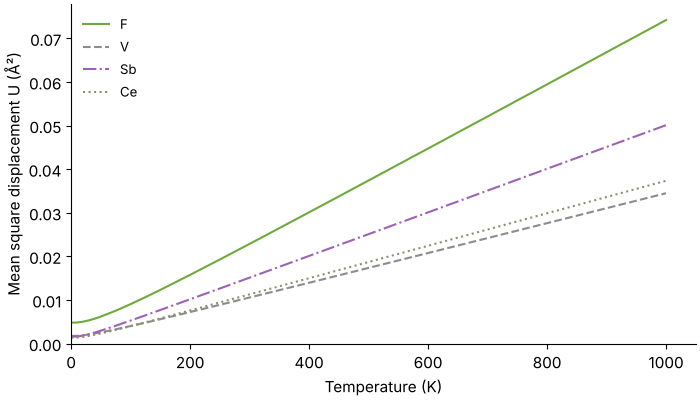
The harmonic mean square displacement along one direction in S1, averaged over directions and over each element's atoms. What remains at 0 K is zero-point motion.

#### The strongest X-ray line, worked through

For 1 −1 0, d = 3.6511 Å, so 2θ = 24.36° and sin θ/λ = 0.1369 per Å. Each element's sum is over its atoms in the calculated cell of 25, and holds their phases and thermal factors.

| Element | f (electrons) | Sum, real part | Imaginary part |
| --- | --- | --- | --- |
| F | 7.77 | −0.184 | 1.997 |
| V | 19.12 | −1.226 | 2.450 |
| Sb | 44.89 | −0.381 | 0.906 |
| Ce | 50.45 | −0.047 | 0.984 |

Adding f times each sum gives |F| = 159.0 electrons. The line's strength is |F|² times the number of equivalent reflections, 2, times the Lorentz and polarisation factor (1 + cos²2θ)/(sin²θ·cos θ) = 42.1. Neutrons have the same form without the factor 1 + cos²2θ.

#### Lines

From 2θ = 3.1° to 70°, 265 distinct reflections reach 1% of the strongest for X-rays or for neutrons. These are the 150 strongest. Reflections that overlap are listed apart.

| h k l | d (Å) | 2θ (°) | Equivalents | X-ray F (electrons) | X-ray strength (strongest = 100) | Neutron F (fm) | Neutron strength (strongest = 100) |
| --- | --- | --- | --- | --- | --- | --- | --- |
| 0 0 1 | 8.6737 | 10.19 | 2 | 48.5 | 55.5 | 7.2 | 15.8 |
| 0 1 0 | 6.9121 | 12.80 | 2 | 50.7 | 38.3 | 7.8 | 11.7 |
| 0 1 1 | 6.2396 | 14.18 | 2 | 37.6 | 17.1 | 15.8 | 39.3 |
| 1 0 0 | 5.3016 | 16.71 | 2 | 47.0 | 19.0 | 1.7 | 0.3 |
| 1 1 0 | 5.1299 | 17.27 | 2 | 69.7 | 39.2 | 10.1 | 11.0 |
| 1 1 1 | 4.9777 | 17.80 | 2 | 39.5 | 11.8 | 13.9 | 19.5 |
| 0 1 −1 | 4.8360 | 18.33 | 2 | 63.4 | 28.7 | 13.3 | 16.8 |
| 1 0 −1 | 4.4165 | 20.09 | 2 | 44.7 | 11.8 | 7.8 | 4.8 |
| 0 0 2 | 4.3368 | 20.46 | 2 | 60.5 | 20.8 | 4.9 | 1.8 |
| 0 1 2 | 4.1876 | 21.20 | 2 | 126.6 | 84.7 | 15.9 | 18.1 |
| 1 1 −1 | 4.0088 | 22.16 | 2 | 139.5 | 93.8 | 22.5 | 33.3 |
| 1 1 2 | 3.7986 | 23.40 | 2 | 98.0 | 41.4 | 19.2 | 21.7 |
| 1 −1 0 | 3.6511 | 24.36 | 2 | 159.0 | 100.0 | 20.4 | 22.7 |
| 1 2 1 | 3.6249 | 24.54 | 2 | 113.4 | 50.1 | 6.6 | 2.4 |
| −1 1 1 | 3.4885 | 25.51 | 2 | 42.8 | 6.6 | 4.3 | 0.9 |
| 1 2 0 | 3.4862 | 25.53 | 2 | 70.5 | 17.8 | 8.3 | 3.5 |
| 0 2 0 | 3.4561 | 25.76 | 2 | 46.5 | 7.6 | 5.2 | 1.3 |
| 1 0 2 | 3.4513 | 25.79 | 2 | 121.5 | 51.8 | 10.8 | 5.7 |
| 0 1 −2 | 3.3118 | 26.90 | 2 | 58.9 | 11.1 | 7.7 | 2.7 |
| 1 0 −2 | 3.2696 | 27.25 | 2 | 73.6 | 16.9 | 8.1 | 2.9 |
| 1 2 2 | 3.2189 | 27.69 | 2 | 79.0 | 18.8 | 1.8 | 0.1 |
| 0 2 2 | 3.1198 | 28.59 | 2 | 56.4 | 9.0 | 4.6 | 0.8 |
| 1 1 −2 | 2.9744 | 30.02 | 2 | 37.2 | 3.5 | 11.2 | 4.6 |
| 0 2 −1 | 2.9606 | 30.16 | 2 | 122.6 | 37.8 | 9.3 | 3.1 |
| 0 1 3 | 2.9495 | 30.28 | 2 | 78.0 | 15.2 | 5.4 | 1.1 |
| −1 1 2 | 2.9373 | 30.41 | 2 | 66.8 | 11.0 | 5.7 | 1.2 |
| 0 0 3 | 2.8912 | 30.90 | 2 | 17.7 | 0.8 | 13.4 | 6.3 |
| 2 1 1 | 2.8151 | 31.76 | 2 | 65.9 | 9.8 | 18.8 | 11.7 |
| 2 1 0 | 2.8147 | 31.77 | 2 | 57.5 | 7.4 | 17.2 | 9.8 |
| 2 0 0 | 2.6508 | 33.79 | 2 | 65.5 | 8.4 | 8.2 | 2.0 |
| 2 2 1 | 2.6405 | 33.92 | 2 | 52.2 | 5.3 | 3.9 | 0.5 |
| 1 0 3 | 2.5992 | 34.48 | 2 | 76.0 | 10.9 | 3.8 | 0.4 |
| 0 2 3 | 2.5638 | 34.97 | 2 | 19.9 | 0.7 | 30.2 | 25.2 |
| 2 1 2 | 2.5588 | 35.04 | 2 | 59.6 | 6.5 | 5.9 | 0.9 |
| 2 1 −1 | 2.5578 | 35.05 | 2 | 57.6 | 6.0 | 7.4 | 1.5 |
| 1 3 1 | 2.5506 | 35.16 | 2 | 84.4 | 12.9 | 21.2 | 12.3 |
| −1 2 1 | 2.5406 | 35.30 | 2 | 39.5 | 2.8 | 17.4 | 8.3 |
| 2 0 −1 | 2.4969 | 35.94 | 2 | 76.8 | 10.1 | 10.6 | 3.0 |
| 2 2 2 | 2.4889 | 36.06 | 2 | 59.5 | 6.1 | 12.8 | 4.3 |
| 1 0 −3 | 2.4815 | 36.17 | 2 | 72.9 | 9.0 | 4.4 | 0.5 |
| 0 1 −3 | 2.4531 | 36.60 | 2 | 39.3 | 2.5 | 42.1 | 44.9 |
| 0 2 −2 | 2.4180 | 37.15 | 2 | 25.4 | 1.0 | 49.5 | 60.6 |
| 0 3 1 | 2.3833 | 37.71 | 2 | 58.6 | 5.3 | 38.7 | 35.9 |
| −1 1 3 | 2.3821 | 37.73 | 2 | 39.6 | 2.4 | 20.2 | 9.8 |
| −1 2 2 | 2.3562 | 38.17 | 2 | 62.6 | 5.9 | 11.5 | 3.1 |
| 1 −2 1 | 2.3295 | 38.62 | 2 | 56.9 | 4.8 | 6.0 | 0.8 |
| 2 0 2 | 2.3193 | 38.79 | 2 | 47.4 | 3.3 | 47.8 | 52.1 |
| 2 2 −1 | 2.3115 | 38.93 | 2 | 53.5 | 4.1 | 44.9 | 45.8 |
| 0 3 0 | 2.3040 | 39.06 | 2 | 12.1 | 0.2 | 31.0 | 21.6 |
| 0 3 2 | 2.2922 | 39.27 | 2 | 58.5 | 4.8 | 55.3 | 68.3 |
| 1 1 −3 | 2.2916 | 39.28 | 2 | 72.7 | 7.5 | 7.7 | 1.3 |
| 0 1 4 | 2.2391 | 40.24 | 2 | 29.5 | 1.2 | 45.6 | 44.4 |
| 2 −1 0 | 2.2346 | 40.33 | 2 | 45.9 | 2.8 | 34.8 | 25.9 |
| 2 3 1 | 2.2221 | 40.57 | 2 | 38.7 | 2.0 | 32.9 | 22.8 |
| 1 3 3 | 2.2138 | 40.72 | 2 | 35.7 | 1.7 | 14.7 | 4.5 |
| 2 0 −2 | 2.2083 | 40.83 | 2 | 37.8 | 1.9 | 65.6 | 89.8 |
| 2 1 3 | 2.2040 | 40.91 | 2 | 11.8 | 0.2 | 40.1 | 33.3 |
| 2 2 3 | 2.2031 | 40.93 | 2 | 47.6 | 2.9 | 68.7 | 97.9 |
| 2 1 −2 | 2.2030 | 40.93 | 2 | 15.1 | 0.3 | 38.7 | 31.1 |
| 1 1 4 | 2.1982 | 41.03 | 2 | 66.2 | 5.6 | 18.7 | 7.3 |
| 1 3 −1 | 2.1836 | 41.31 | 2 | 84.8 | 9.1 | 12.9 | 3.4 |
| −2 1 1 | 2.1832 | 41.32 | 2 | 66.1 | 5.5 | 42.9 | 37.6 |
| 2 3 2 | 2.1719 | 41.55 | 2 | 62.8 | 4.9 | 41.8 | 35.2 |
| 0 0 4 | 2.1684 | 41.62 | 2 | 74.3 | 6.9 | 47.6 | 45.6 |
| 1 −1 3 | 2.1664 | 41.66 | 2 | 68.3 | 5.8 | 17.0 | 5.8 |
| 1 2 4 | 2.1463 | 42.06 | 2 | 77.6 | 7.3 | 24.9 | 12.3 |
| 2 −1 1 | 2.1452 | 42.09 | 2 | 75.4 | 6.9 | 51.2 | 51.7 |
| 2 3 0 | 2.1338 | 42.32 | 2 | 81.2 | 7.9 | 48.9 | 46.8 |
| 0 3 −1 | 2.0976 | 43.09 | 2 | 101.7 | 11.9 | 72.6 | 100.0 |
| 0 2 4 | 2.0938 | 43.17 | 2 | 76.5 | 6.7 | 39.5 | 29.5 |
| 0 3 3 | 2.0799 | 43.48 | 2 | 55.6 | 3.5 | 43.6 | 35.4 |
| −1 2 3 | 2.0765 | 43.55 | 2 | 70.3 | 5.5 | 13.8 | 3.6 |
| 1 0 4 | 2.0469 | 44.21 | 2 | 48.6 | 2.6 | 16.7 | 5.0 |
| −2 1 2 | 2.0164 | 44.92 | 2 | 111.1 | 12.9 | 47.1 | 39.0 |
| 2 0 3 | 2.0098 | 45.07 | 2 | 68.3 | 4.8 | 35.9 | 22.6 |
| 2 3 3 | 2.0078 | 45.12 | 2 | 105.6 | 11.6 | 42.2 | 31.2 |
| 2 2 −2 | 2.0044 | 45.20 | 2 | 86.5 | 7.7 | 46.2 | 37.3 |
| 0 2 −3 | 1.9820 | 45.74 | 2 | 95.3 | 9.1 | 36.9 | 23.2 |
| 2 −1 2 | 1.9577 | 46.34 | 2 | 110.5 | 11.9 | 25.3 | 10.7 |
| −1 1 4 | 1.9495 | 46.55 | 2 | 41.6 | 1.7 | 17.9 | 5.3 |
| 2 3 −1 | 1.9487 | 46.57 | 2 | 102.5 | 10.2 | 23.5 | 9.1 |
| 0 1 −4 | 1.9326 | 46.98 | 2 | 47.7 | 2.1 | 22.4 | 8.2 |
| 1 3 4 | 1.9278 | 47.10 | 2 | 101.7 | 9.7 | 12.3 | 2.4 |
| 2 0 −3 | 1.9024 | 47.77 | 2 | 102.4 | 9.6 | 26.4 | 11.1 |
| 2 2 4 | 1.8993 | 47.85 | 2 | 109.2 | 10.8 | 28.3 | 12.6 |
| 2 1 4 | 1.8713 | 48.62 | 2 | 69.9 | 4.3 | 19.9 | 6.1 |
| 2 1 −3 | 1.8704 | 48.64 | 2 | 72.6 | 4.6 | 20.9 | 6.7 |
| 0 3 −2 | 1.8482 | 49.26 | 2 | 61.2 | 3.2 | 30.1 | 13.6 |
| 0 3 4 | 1.8300 | 49.79 | 2 | 79.6 | 5.3 | 32.4 | 15.5 |
| 2 −2 0 | 1.8255 | 49.92 | 2 | 126.4 | 13.2 | 39.8 | 23.4 |
| −2 2 1 | 1.8225 | 50.01 | 2 | 61.4 | 3.1 | 20.2 | 6.0 |
| 2 4 1 | 1.8152 | 50.22 | 2 | 117.6 | 11.2 | 39.1 | 22.3 |
| 2 4 2 | 1.8124 | 50.30 | 2 | 66.0 | 3.5 | 22.7 | 7.5 |
| 3 1 2 | 1.8039 | 50.56 | 2 | 84.7 | 5.7 | 12.0 | 2.1 |
| −2 1 3 | 1.7999 | 50.68 | 2 | 82.7 | 5.5 | 29.1 | 12.2 |
| 2 3 4 | 1.7940 | 50.85 | 2 | 83.8 | 5.5 | 31.7 | 14.4 |
| 3 1 −1 | 1.7828 | 51.20 | 2 | 86.5 | 5.8 | 28.9 | 11.8 |
| 1 1 5 | 1.7799 | 51.29 | 2 | 84.1 | 5.5 | 15.3 | 3.3 |
| 1 −3 1 | 1.7790 | 51.32 | 2 | 109.7 | 9.3 | 14.4 | 2.9 |
| 1 −2 3 | 1.7678 | 51.66 | 2 | 87.3 | 5.8 | 13.5 | 2.5 |
| 3 0 0 | 1.7672 | 51.68 | 2 | 80.6 | 5.0 | 7.6 | 0.8 |
| 3 3 1 | 1.7609 | 51.88 | 2 | 109.2 | 9.0 | 15.6 | 3.4 |
| −2 2 2 | 1.7443 | 52.41 | 2 | 80.3 | 4.8 | 17.8 | 4.3 |
| 3 2 −1 | 1.7396 | 52.56 | 2 | 84.7 | 5.3 | 15.8 | 3.4 |
| 0 2 5 | 1.7390 | 52.58 | 2 | 99.5 | 7.3 | 37.2 | 18.7 |
| 2 4 3 | 1.7357 | 52.69 | 2 | 89.3 | 5.8 | 22.4 | 6.8 |
| 0 0 5 | 1.7347 | 52.72 | 2 | 101.3 | 7.5 | 32.1 | 13.9 |
| 0 4 0 | 1.7280 | 52.94 | 2 | 18.2 | 0.2 | 23.5 | 7.4 |
| 2 0 4 | 1.7256 | 53.02 | 2 | 64.0 | 2.9 | 22.5 | 6.7 |
| 2 2 −3 | 1.7220 | 53.14 | 2 | 50.6 | 1.8 | 18.0 | 4.3 |
| 3 1 3 | 1.6712 | 54.89 | 2 | 38.5 | 1.0 | 25.9 | 8.4 |
| 3 1 −2 | 1.6435 | 55.90 | 2 | 28.5 | 0.5 | 21.2 | 5.5 |
| 1 3 −3 | 1.6394 | 56.05 | 2 | 32.9 | 0.7 | 20.2 | 5.0 |
| −1 1 5 | 1.6295 | 56.42 | 2 | 88.6 | 4.9 | 17.9 | 3.9 |
| 2 4 −1 | 1.6193 | 56.81 | 2 | 29.0 | 0.5 | 20.1 | 4.8 |
| 0 4 −1 | 1.6173 | 56.89 | 2 | 84.3 | 4.4 | 23.5 | 6.6 |
| 2 4 4 | 1.6095 | 57.19 | 2 | 20.0 | 0.2 | 19.8 | 4.6 |
| 0 3 5 | 1.5959 | 57.72 | 2 | 16.2 | 0.2 | 25.3 | 7.5 |
| 0 1 −5 | 1.5893 | 57.98 | 2 | 66.2 | 2.6 | 33.7 | 13.2 |
| 3 −1 0 | 1.5878 | 58.04 | 2 | 75.6 | 3.3 | 23.4 | 6.3 |
| 2 3 5 | 1.5813 | 58.30 | 2 | 11.7 | 0.1 | 21.7 | 5.4 |
| 3 4 2 | 1.5743 | 58.59 | 2 | 51.6 | 1.5 | 20.2 | 4.7 |
| 0 4 4 | 1.5599 | 59.18 | 2 | 91.5 | 4.7 | 17.6 | 3.5 |
| 3 3 4 | 1.5367 | 60.17 | 2 | 35.9 | 0.7 | 27.0 | 8.0 |
| 2 −1 4 | 1.5287 | 60.52 | 2 | 58.4 | 1.8 | 24.8 | 6.7 |
| 2 3 −3 | 1.5241 | 60.72 | 2 | 55.7 | 1.6 | 23.2 | 5.8 |
| −2 3 1 | 1.5176 | 61.01 | 2 | 70.2 | 2.6 | 28.5 | 8.7 |
| 1 −1 5 | 1.5110 | 61.30 | 2 | 81.9 | 3.5 | 21.3 | 4.8 |
| 2 5 2 | 1.5098 | 61.35 | 2 | 75.8 | 3.0 | 32.6 | 11.3 |
| 2 −3 0 | 1.5046 | 61.59 | 2 | 28.4 | 0.4 | 26.4 | 7.4 |
| 2 5 1 | 1.4969 | 61.94 | 2 | 25.7 | 0.3 | 23.6 | 5.8 |
| 2 0 5 | 1.4896 | 62.28 | 2 | 101.3 | 5.1 | 43.5 | 19.6 |
| 1 5 3 | 1.4896 | 62.28 | 2 | 91.7 | 4.2 | 26.2 | 7.1 |
| 2 2 −4 | 1.4872 | 62.39 | 2 | 93.2 | 4.3 | 38.3 | 15.2 |
| 0 4 −2 | 1.4803 | 62.71 | 2 | 82.9 | 3.4 | 32.9 | 11.1 |
| 2 −2 3 | 1.4800 | 62.73 | 2 | 70.0 | 2.4 | 28.1 | 8.1 |
| 2 4 −2 | 1.4741 | 63.01 | 2 | 70.7 | 2.4 | 23.1 | 5.5 |
| 3 0 −3 | 1.4722 | 63.10 | 2 | 62.4 | 1.9 | 22.6 | 5.2 |
| −2 2 4 | 1.4686 | 63.27 | 2 | 50.4 | 1.2 | 23.9 | 5.8 |
| 2 4 5 | 1.4637 | 63.51 | 2 | 58.2 | 1.6 | 26.2 | 6.9 |
| 1 3 6 | 1.4450 | 64.43 | 2 | 80.5 | 3.0 | 21.7 | 4.7 |
| 0 5 2 | 1.4270 | 65.34 | 2 | 26.1 | 0.3 | 30.2 | 8.8 |
| 4 2 1 | 1.4263 | 65.37 | 2 | 160.6 | 11.6 | 91.4 | 80.9 |
| 2 0 −5 | 1.4162 | 65.90 | 2 | 43.5 | 0.8 | 23.5 | 5.3 |
| 0 3 6 | 1.3959 | 66.99 | 2 | 48.0 | 1.0 | 25.9 | 6.3 |
| 0 5 3 | 1.3937 | 67.11 | 2 | 65.6 | 1.8 | 29.9 | 8.4 |
| 0 5 0 | 1.3824 | 67.73 | 2 | 60.5 | 1.5 | 23.9 | 5.3 |
| −1 2 6 | 1.3524 | 69.44 | 2 | 35.5 | 0.5 | 22.4 | 4.5 |
| 2 −1 5 | 1.3468 | 69.77 | 2 | 56.4 | 1.2 | 40.5 | 14.5 |
| 2 3 −4 | 1.3436 | 69.96 | 2 | 54.7 | 1.2 | 36.6 | 11.9 |

### Limits

As a test, six supercells were drawn from the harmonic phonons' own distribution of displacements, with zero-point motion. This is the rms force that the harmonic constants miss in them, as a share of the whole, at the first of 100, 300 and 600 K where it passes 40%. The test's supercell is smaller than the phonons', and has harmonic constants of its own. A large share need not shift an element's mean frequency much.

| T (K) | All atoms of S1 | F | V | Sb | Ce |
| --- | --- | --- | --- | --- | --- |
| 600 | 49% | 53% | 40% | 45% | 43% |

Texture, absorption, anomalous scattering and diffuse scattering are left out. The neutron pattern is the nuclei's alone, with no magnetic lines. In S1 49% of the rms force at 600 K isn't harmonic, so its values at that temperature and above are rough. No separate long-range electric term is added to the phonons, so the splitting of longitudinal from transverse optical modes is missing at Γ and rough near it.

## Molecular dynamics of CeV3SbF20, polymorph S1

Classical molecular dynamics in a learned interatomic potential, by velocity Verlet with stochastic rescaling of the velocities and of the cell, which sample the constant-temperature, constant-pressure ensemble. It asks whether the structure survives heat, where it melts, and how its atoms move. The nuclei are classical, which overstates the heat capacity and the expansion of light or stiffly bound atoms near room temperature, and understates their motion. The potential has no explicit electrons or spins. The runs last tens of picoseconds in small boxes, so surviving them shows that nothing happens quickly, and says nothing of slow decomposition.

### The box

Relaxed again in the learned potential, the cell has 25 atoms, with a = 5.713, b = 7.646 and c = 9.048 Å, α = 72.8°, β = 80.9° and γ = 68.4°. Its volume is 14.016 Å³ per atom, 1.8% more than in r²SCAN+rVV10. This is the smallest cell with its shortest edges, and all directions below refer to it.

| Atom | Element | x | y | z |
| --- | --- | --- | --- | --- |
| 1 | F | 0.7118 | 0.5219 | 0.3660 |
| 2 | F | 0.9118 | 0.2637 | 0.0907 |
| 3 | F | 0.9518 | 0.9721 | 0.5527 |
| 4 | F | 0.9117 | 0.6268 | 0.5476 |
| 5 | F | 0.7970 | 0.0599 | 0.9005 |
| 6 | F | 0.4220 | 0.2293 | 0.0814 |
| 7 | F | 0.5993 | 0.4297 | 0.8491 |
| 8 | F | 0.1900 | 0.7761 | 0.8208 |
| 9 | F | 0.3555 | 0.6448 | 0.5742 |
| 10 | F | 0.1139 | 0.2638 | 0.3184 |
| 11 | F | 0.5124 | 0.5997 | 0.1055 |
| 12 | F | 0.7474 | 0.7619 | 0.8010 |
| 13 | F | 0.3078 | 0.9267 | 0.2469 |
| 14 | F | 0.5887 | 0.2676 | 0.3141 |
| 15 | F | 0.5152 | 0.2322 | 0.6631 |
| 16 | F | 0.1502 | 0.4507 | 0.8133 |
| 17 | F | 0.3260 | 0.0637 | 0.9105 |
| 18 | F | 0.4612 | 0.9820 | 0.4840 |
| 19 | F | 0.9759 | 0.5950 | 0.1069 |
| 20 | F | 0.7643 | 0.9320 | 0.2370 |
| 21 | V | 0.4449 | 0.0896 | 0.2932 |
| 22 | V | 0.7986 | 0.4289 | 0.2095 |
| 23 | V | 0.4893 | 0.2507 | 0.8485 |
| 24 | Sb | 0.0395 | 0.7176 | 0.6735 |
| 25 | Ce | 0.1205 | 0.8626 | 0.0655 |

It was repeated 3×2×2 times, which gives 300 atoms and a box 13.7 Å wide at its narrowest. The time step was 2 fs, set by the lightest atom.

### Heating until it flows

Three independent runs began at 100 K and were heated at 20 K/ps at zero pressure, with the cell free to change size and shape. The first run's table has every element. Each row is a mean over 2 ps. An element's order is the projection of its 20 strongest Bragg amplitudes on those of the crystal at rest, Re Σ F(hkl) F₀(hkl)* / Σ |F₀(hkl)|². Vibration lowers it gently, and melting takes it to 0. Its move is the mean squared shift, in Å², of its atoms' mean positions since two rows before. The order counts as lost from where its mean over the atoms stays under 0.25, which sliding layers or turning groups can bring about too. The box flows from where every element's move stays over 1.5 Å².

| T (K) | Enthalpy (meV/atom) | V (Å³/atom) | F order | V order | Sb order | Ce order | Mean order | F move | V move | Sb move | Ce move |
| --- | --- | --- | --- | --- | --- | --- | --- | --- | --- | --- | --- |
| 120 | 0.0 | 14.158 | 0.95 | 0.99 | 0.99 | 1.00 | 0.96 | 0.00 | 0.00 | 0.00 | 0.00 |
| 160 | 9.3 | 14.167 | 0.94 | 0.99 | 0.99 | 0.99 | 0.95 | 0.00 | 0.00 | 0.00 | 0.00 |
| 200 | 20.7 | 14.236 | 0.92 | 0.98 | 0.99 | 0.99 | 0.94 | 0.00 | 0.00 | 0.00 | 0.00 |
| 240 | 28.7 | 14.396 | 0.90 | 0.98 | 0.99 | 0.99 | 0.92 | 0.00 | 0.00 | 0.00 | 0.00 |
| 280 | 39.1 | 14.412 | 0.89 | 0.97 | 0.98 | 0.99 | 0.91 | 0.00 | 0.00 | 0.00 | 0.00 |
| 320 | 52.4 | 14.415 | 0.86 | 0.97 | 0.98 | 0.99 | 0.88 | 0.00 | 0.00 | 0.00 | 0.00 |
| 360 | 62.2 | 14.600 | 0.85 | 0.96 | 0.98 | 0.99 | 0.87 | 0.00 | 0.00 | 0.00 | 0.00 |
| 400 | 73.2 | 14.568 | 0.83 | 0.96 | 0.97 | 0.98 | 0.86 | 0.01 | 0.00 | 0.00 | 0.00 |
| 440 | 77.8 | 14.581 | 0.82 | 0.95 | 0.97 | 0.98 | 0.85 | 0.01 | 0.00 | 0.01 | 0.00 |
| 480 | 94.6 | 14.696 | 0.78 | 0.95 | 0.97 | 0.98 | 0.82 | 0.01 | 0.01 | 0.01 | 0.01 |
| 520 | 107.6 | 14.680 | 0.77 | 0.94 | 0.97 | 0.98 | 0.80 | 0.01 | 0.00 | 0.01 | 0.00 |
| 560 | 116.6 | 14.595 | 0.77 | 0.94 | 0.97 | 0.98 | 0.81 | 0.01 | 0.00 | 0.01 | 0.01 |
| 600 | 127.7 | 14.489 | 0.76 | 0.93 | 0.96 | 0.97 | 0.80 | 0.02 | 0.01 | 0.01 | 0.01 |
| 640 | 133.4 | 14.693 | 0.75 | 0.94 | 0.96 | 0.98 | 0.79 | 0.01 | 0.00 | 0.01 | 0.01 |
| 680 | 152.2 | 14.765 | 0.72 | 0.92 | 0.96 | 0.97 | 0.77 | 0.02 | 0.01 | 0.01 | 0.01 |
| 720 | 157.7 | 14.970 | 0.60 | 0.87 | 0.92 | 0.96 | 0.66 | 0.09 | 0.03 | 0.07 | 0.04 |
| 760 | 168.4 | 15.067 | 0.53 | 0.86 | 0.92 | 0.97 | 0.60 | 0.13 | 0.04 | 0.05 | 0.02 |
| 800 | 182.9 | 15.257 | 0.48 | 0.84 | 0.91 | 0.97 | 0.56 | 0.15 | 0.04 | 0.06 | 0.04 |
| 840 | 199.3 | 15.396 | 0.47 | 0.84 | 0.90 | 0.96 | 0.55 | 0.07 | 0.02 | 0.04 | 0.01 |
| 880 | 208.1 | 15.417 | 0.45 | 0.81 | 0.90 | 0.96 | 0.53 | 0.14 | 0.04 | 0.05 | 0.02 |
| 920 | 212.7 | 15.142 | 0.47 | 0.83 | 0.91 | 0.96 | 0.55 | 0.10 | 0.02 | 0.03 | 0.02 |
| 960 | 233.6 | 15.297 | 0.36 | 0.76 | 0.87 | 0.95 | 0.45 | 0.51 | 0.07 | 0.06 | 0.02 |
| 1000 | 251.9 | 15.470 | 0.28 | 0.72 | 0.75 | 0.92 | 0.38 | 0.52 | 0.10 | 0.27 | 0.07 |
| 1040 | 261.3 | 15.810 | 0.22 | 0.64 | 0.77 | 0.88 | 0.31 | 0.66 | 0.17 | 0.18 | 0.14 |
| 1080 | 284.4 | 15.386 | 0.28 | 0.72 | 0.81 | 0.92 | 0.38 | 0.46 | 0.15 | 0.19 | 0.19 |
| 1120 | 287.3 | 15.748 | 0.13 | 0.56 | 0.68 | 0.79 | 0.23 | 0.88 | 0.30 | 0.38 | 0.43 |
| 1160 | 317.4 | 16.291 | 0.07 | 0.43 | 0.59 | 0.68 | 0.15 | 1.57 | 0.53 | 0.75 | 0.65 |
| 1200 | 330.0 | 16.968 | 0.03 | 0.32 | 0.45 | 0.58 | 0.11 | 3.07 | 1.11 | 1.63 | 0.97 |
| 1240 | 359.3 | 17.540 | 0.02 | 0.21 | 0.32 | 0.51 | 0.07 | 4.53 | 2.15 | 2.69 | 1.51 |
| 1280 | 382.0 | 18.435 | 0.01 | 0.14 | 0.36 | 0.39 | 0.06 | 5.73 | 3.00 | 2.18 | 3.67 |
| 1320 | 397.3 | 19.562 | -0.01 | 0.06 | 0.15 | 0.22 | 0.01 | 9.84 | 5.72 | 7.87 | 6.22 |
| 1360 | 415.9 | 20.706 | -0.02 | -0.02 | 0.11 | 0.05 | -0.01 | 12.20 | 9.56 | 9.07 | 4.79 |
| 1400 | 436.5 | 20.794 | 0.01 | -0.01 | 0.13 | 0.02 | 0.01 | 15.32 | 13.13 | 9.46 | 5.31 |
| 1440 | 442.0 | 21.356 | -0.02 | -0.01 | 0.08 | 0.04 | -0.01 | 16.63 | 14.01 | 10.01 | 8.05 |
| 1480 | 466.1 | 22.011 | -0.01 | -0.03 | 0.06 | -0.02 | -0.01 | 24.00 | 21.48 | 17.58 | 11.52 |

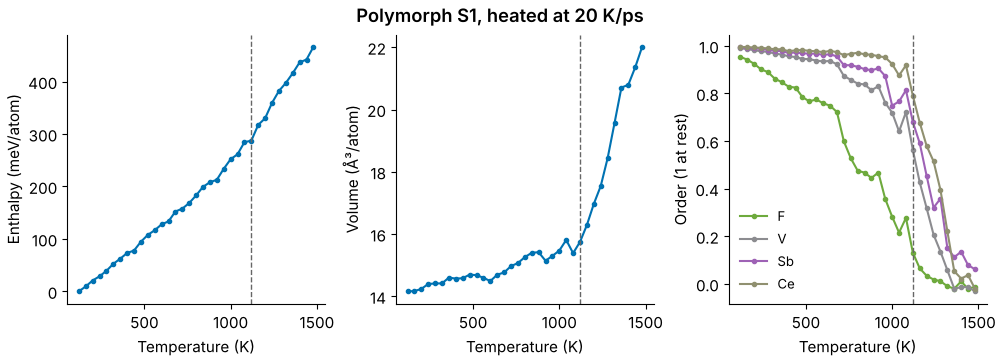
The enthalpy (from the first point), volume and each element's order as polymorph S1 is heated at 20 K/ps in the learned potential. The dashed line, at 1120 K, is where the order's mean over the atoms falls under 0.25 for good.

Heated at 20 K/ps, the crystal lost its order at about 1120 K, and all its atoms flowed from about 1240 K. A perfect crystal with no surface superheats at this rate, so it would melt below where it flowed.

Another run, with the order's mean over the atoms, and the least move among the elements:

| T (K) | Enthalpy (meV/atom) | V (Å³/atom) | Mean order | Move |
| --- | --- | --- | --- | --- |
| 120 | 0.0 | 14.155 | 0.97 | 0.00 |
| 160 | 8.5 | 14.295 | 0.95 | 0.00 |
| 200 | 20.3 | 14.285 | 0.94 | 0.00 |
| 240 | 29.9 | 14.387 | 0.91 | 0.00 |
| 280 | 42.2 | 14.388 | 0.90 | 0.00 |
| 320 | 52.2 | 14.450 | 0.90 | 0.00 |
| 360 | 61.3 | 14.442 | 0.89 | 0.00 |
| 400 | 71.3 | 14.391 | 0.87 | 0.00 |
| 440 | 87.3 | 14.630 | 0.84 | 0.00 |
| 480 | 96.9 | 14.680 | 0.83 | 0.00 |
| 520 | 103.6 | 14.773 | 0.83 | 0.00 |
| 560 | 113.9 | 14.657 | 0.82 | 0.00 |
| 600 | 128.1 | 14.698 | 0.78 | 0.00 |
| 640 | 136.9 | 14.754 | 0.76 | 0.01 |
| 680 | 147.8 | 14.996 | 0.65 | 0.01 |
| 720 | 159.6 | 14.932 | 0.60 | 0.02 |
| 760 | 179.7 | 15.098 | 0.51 | 0.01 |
| 800 | 185.2 | 15.237 | 0.56 | 0.02 |
| 840 | 192.7 | 15.490 | 0.51 | 0.06 |
| 880 | 208.3 | 15.321 | 0.44 | 0.06 |
| 920 | 216.4 | 15.262 | 0.45 | 0.05 |
| 960 | 228.9 | 15.433 | 0.50 | 0.06 |
| 1000 | 236.6 | 15.258 | 0.49 | 0.03 |
| 1040 | 248.5 | 15.356 | 0.46 | 0.03 |
| 1080 | 263.8 | 15.212 | 0.42 | 0.04 |
| 1120 | 292.3 | 15.797 | 0.30 | 0.14 |
| 1160 | 304.5 | 16.104 | 0.18 | 0.38 |
| 1200 | 330.6 | 16.902 | 0.08 | 1.13 |
| 1240 | 355.8 | 17.820 | 0.03 | 2.70 |
| 1280 | 383.5 | 18.955 | 0.03 | 3.17 |
| 1320 | 387.2 | 18.847 | 0.02 | 4.07 |
| 1360 | 415.2 | 18.734 | 0.01 | 5.67 |
| 1400 | 412.1 | 19.946 | -0.01 | 7.43 |
| 1440 | 427.7 | 20.502 | 0.00 | 10.98 |

Another run, with the order's mean over the atoms, and the least move among the elements:

| T (K) | Enthalpy (meV/atom) | V (Å³/atom) | Mean order | Move |
| --- | --- | --- | --- | --- |
| 120 | 0.0 | 14.103 | 0.96 | 0.00 |
| 160 | 10.1 | 14.123 | 0.95 | 0.00 |
| 200 | 20.7 | 14.193 | 0.94 | 0.00 |
| 240 | 31.0 | 14.200 | 0.93 | 0.00 |
| 280 | 45.3 | 14.368 | 0.90 | 0.00 |
| 320 | 52.6 | 14.295 | 0.91 | 0.00 |
| 360 | 64.5 | 14.466 | 0.88 | 0.00 |
| 400 | 76.9 | 14.717 | 0.86 | 0.00 |
| 440 | 85.8 | 14.762 | 0.83 | 0.00 |
| 480 | 96.9 | 14.950 | 0.80 | 0.00 |
| 520 | 105.0 | 14.771 | 0.81 | 0.00 |
| 560 | 119.6 | 14.591 | 0.81 | 0.00 |
| 600 | 126.8 | 14.624 | 0.80 | 0.01 |
| 640 | 140.4 | 14.742 | 0.76 | 0.01 |
| 680 | 156.1 | 14.877 | 0.72 | 0.01 |
| 720 | 164.1 | 15.071 | 0.69 | 0.01 |
| 760 | 169.1 | 14.914 | 0.68 | 0.01 |
| 800 | 183.4 | 15.249 | 0.61 | 0.01 |
| 840 | 195.4 | 15.295 | 0.60 | 0.01 |
| 880 | 206.3 | 15.248 | 0.56 | 0.02 |
| 920 | 232.5 | 15.288 | 0.48 | 0.02 |
| 960 | 233.4 | 15.501 | 0.54 | 0.01 |
| 1000 | 238.0 | 15.523 | 0.46 | 0.03 |
| 1040 | 255.1 | 15.748 | 0.42 | 0.02 |
| 1080 | 267.1 | 15.540 | 0.41 | 0.06 |
| 1120 | 280.2 | 15.903 | 0.37 | 0.10 |
| 1160 | 303.6 | 16.433 | 0.28 | 0.20 |
| 1200 | 313.8 | 16.295 | 0.22 | 0.30 |
| 1240 | 335.6 | 16.887 | 0.18 | 0.79 |
| 1280 | 352.4 | 17.680 | 0.09 | 1.03 |
| 1320 | 386.3 | 18.167 | 0.06 | 2.03 |
| 1360 | 400.3 | 19.221 | 0.01 | 5.35 |
| 1400 | 426.4 | 20.055 | -0.01 | 5.80 |
| 1440 | 433.8 | 21.213 | -0.01 | 8.05 |
| 1480 | 467.7 | 23.274 | 0.00 | 10.33 |
| 1520 | 470.4 | 24.298 | 0.00 | 15.88 |

Read in the same way, the runs give:

| Run | Order lost (K) | Flows (K) |
| --- | --- | --- |
| 1 | 1120 | 1240 |
| 2 | 1160 | 1240 |
| 3 | 1200 | 1320 |

Over 3 independent heating runs the order was lost at 1160 ± 23 K. That error is the runs' scatter, and leaves out the potential's own. It is the standard error of the mean, or half the step between rows if that is larger.

### The crystal beside its own melt

A second copy of the box was melted, and cooled to 920 K. That melt and the crystal were each followed there for 8 ps at zero pressure. The enthalpy is from the crystal at rest. Errors are from five blocks, and are doubled, since blocks so short are correlated.

|  | Enthalpy (meV/atom) | V (Å³/atom) |
| --- | --- | --- |
| Crystal | 253.2 ± 5.1 | 15.695 ± 0.059 |
| Melt | 312.2 ± 4.5 | 20.287 ± 0.349 |

That separate melt had volumes of 25.31, 26.09, 26.41, 27.81, 28.07, 31.55, 36.72, 39.52, 42.78 and 45.37 Å³ per atom in successive tenths of its run. Its swelling is the rise from the mean of the first three to that of the last three.

A surface takes away the barrier to melting, so such a melt was stacked on a slab of the crystal 31.8 Å thick, cut across the a axis where that leaves the least dipole. That gave 900 atoms, 55.3 Å long, with two interfaces of 286 Å². Copies settled for 4 ps at each temperature and then ran for 40 ps at zero pressure. Melting takes up heat and freezing gives it out, so the enthalpy shows which side grows. The table has it in meV per atom, from the mean of each run's first three values.

| Time (ps) | 740 K | 830 K | 920 K | 1020 K | 1110 K | 1200 K |
| --- | --- | --- | --- | --- | --- | --- |
| 1 | 1.7 | 2.9 | 1.8 | 0.0 | -5.8 | -1.1 |
| 3 | 1.6 | -2.8 | 1.0 | -0.3 | -0.8 | -1.3 |
| 5 | -3.3 | -0.1 | -2.7 | 0.3 | 6.6 | 2.4 |
| 7 | 0.5 | -3.5 | 2.4 | 3.9 | 1.6 | 15.8 |
| 9 | -1.0 | -4.5 | 5.3 | 2.1 | 12.2 | 6.8 |
| 11 | -4.3 | -2.6 | 7.1 | 9.3 | 19.4 | 10.0 |
| 13 | -0.8 | -1.5 | 11.5 | 11.6 | 22.3 | 15.7 |
| 15 | 0.6 | -3.4 | 11.3 | 14.3 | 17.3 | 26.9 |
| 17 | 1.3 | 0.7 | 12.1 | 12.3 | 9.6 | 25.9 |
| 19 | -1.3 | -1.4 | 11.6 | 19.6 | 20.1 | 25.7 |
| 21 | -2.2 | -3.1 | 7.2 | 14.8 | 20.9 | 21.9 |
| 23 | -0.8 | 0.7 | 12.6 | 24.6 | 22.4 | 22.1 |
| 25 | 0.7 | -7.8 | 10.4 | 18.9 | 24.4 | 26.1 |
| 27 | 0.8 | -9.8 | 10.3 | 27.9 | 29.6 | 27.7 |
| 29 | -0.8 | -9.7 | 16.6 | 24.7 | 27.9 | 32.2 |
| 31 | -1.9 | -2.4 | 19.3 | 23.5 | 22.5 | 32.7 |
| 33 | -2.8 | -4.3 | 19.4 | 24.9 | 29.0 | 25.7 |
| 35 | -1.4 | -6.9 | 12.7 | 29.2 | 29.1 | 31.7 |
| 37 | -2.0 | -2.4 | 14.2 | 27.9 | 29.5 | 31.3 |
| 39 | 0.6 | 0.7 | 16.2 | 30.6 | 26.8 | 27.9 |

The mean of the last three values, over the melt's excess enthalpy of 59 meV per atom, is the run's rise. It misses what melted sooner, so it can be small in a hot run whose slab has gone. Its error is from the scatter between successive values, taken 1.6 times since they are correlated. The table also gives the share of each element's atoms in the slab that ended within 1.5 Å of where they began, and the share of the melt's atoms within 0.7 Å of the crystal's lattice, carried on beyond its faces, at the start and at the end. A run melts if its rise is over 6% and over twice its error. If instead no element kept 30% of its places, its slab counts as gone, by melting while it settled, provided that a colder run melted. Otherwise it has only left its places, as sliding would do too. It grows if half the melt ends on the lattice, or if the enthalpy fell by 6% and the share on the lattice rose by 10 points, since a cold melt also gives out heat by relaxing.

| T (K) | Rise (%) | F kept (%) | V kept (%) | Sb kept (%) | Ce kept (%) | Melt on the lattice (%) | Verdict |
| --- | --- | --- | --- | --- | --- | --- | --- |
| 740 | -2 ± 3 | 44 | 62 | 58 | 75 | 9 to 4 | steady |
| 830 | -5 ± 6 | 41 | 60 | 54 | 62 | 6 to 5 | steady |
| 920 | 24 ± 5 | 16 | 36 | 33 | 33 | 8 to 4 | melts |
| 1020 | 50 ± 7 | 2 | 4 | 4 | 17 | 5 to 4 | melts |
| 1110 | 48 ± 8 | 1 | 0 | 0 | 0 | 6 to 5 | melts |
| 1200 | 51 ± 8 | 1 | 0 | 0 | 0 | 6 to 4 | melts |

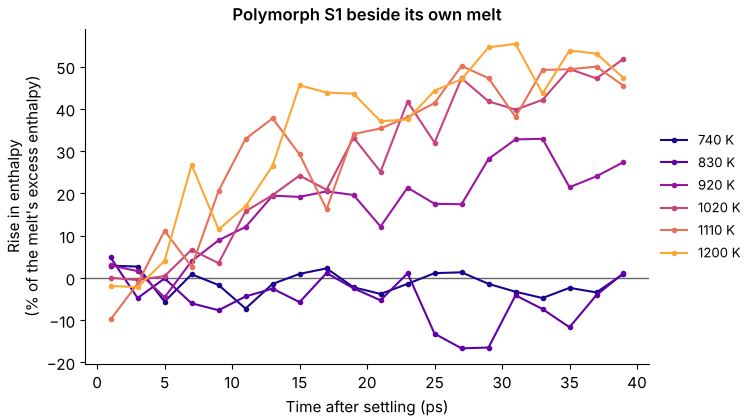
The enthalpy of a box of polymorph S1 and its melt against time, at 6 temperatures, from each run's start and as a share of the melt's excess enthalpy. A rising line is melting, and a falling one is growth or a relaxing melt. A level line is a slab that neither melts nor grows, or one that has already gone.

Beside its own melt it melted from 920 K, and at 830 K did not clearly melt in 40 ps. It was never seen to grow, so the melting point may be well below 920 K, and below runs in which the slab stood. A complex crystal grows far more slowly than it melts, and a slab this thin can melt a little below the bulk. This is melting to a liquid of the same composition, and a real sample may first split into other compounds, which takes longer than any of these runs.

### Runs at fixed temperatures

Independent runs began from the crystal at rest. Each settled for 10 ps and was measured for 20 ps at zero pressure, and then ran for 20 ps in its mean cell with a weak thermostat, so that the vibrations are undisturbed. The temperatures were chosen from the runs above. The enthalpy is measured from the crystal at rest, and errors are from five blocks.

| T set (K) | T found (K) | Enthalpy (meV/atom) | V (Å³/atom) | a (Å) | b (Å) | c (Å) | α (°) | β (°) | γ (°) |
| --- | --- | --- | --- | --- | --- | --- | --- | --- | --- |
| 300 | 302 | 79.2 ± 0.5 | 14.420 ± 0.037 | 5.709 ± 0.006 | 7.783 ± 0.019 | 9.110 ± 0.015 | 73.08 ± 0.11 | 81.18 ± 0.14 | 68.80 ± 0.10 |
| 450 | 444 | 119.1 ± 0.9 | 14.797 ± 0.069 | 5.639 ± 0.017 | 8.079 ± 0.051 | 9.108 ± 0.027 | 72.22 ± 0.33 | 82.41 ± 0.13 | 69.52 ± 0.13 |
| 575 | 576 | 155.4 ± 2.3 | 14.960 ± 0.056 | 5.643 ± 0.006 | 8.099 ± 0.026 | 9.151 ± 0.027 | 72.59 ± 0.31 | 82.52 ± 0.11 | 69.67 ± 0.14 |
| 700 | 701 | 189.2 ± 2.4 | 15.002 ± 0.048 | 5.623 ± 0.006 | 8.291 ± 0.019 | 9.021 ± 0.022 | 71.65 ± 0.17 | 83.30 ± 0.45 | 70.03 ± 0.13 |
| 850 | 855 | 235.0 ± 2.4 | 15.349 ± 0.058 | 5.661 ± 0.017 | 8.147 ± 0.047 | 9.219 ± 0.047 | 74.35 ± 0.16 | 87.18 ± 1.51 | 70.12 ± 0.14 |

A run that is still changing shows a drift. These are successive tenths of each measured stretch, as the enthalpy in meV per atom and V in Å³ per atom.

| Tenth | 300 K | 450 K | 575 K | 700 K | 850 K |
| --- | --- | --- | --- | --- | --- |
| 1 | 81.2, 14.380 | 120.6, 14.793 | 157.0, 14.805 | 185.1, 15.035 | 238.6, 15.670 |
| 2 | 80.6, 14.294 | 116.1, 14.649 | 153.9, 14.889 | 183.3, 15.071 | 229.1, 15.347 |
| 3 | 80.6, 14.414 | 118.3, 14.609 | 143.9, 14.689 | 191.9, 14.931 | 229.9, 15.336 |
| 4 | 78.2, 14.324 | 122.7, 14.642 | 152.0, 15.050 | 189.3, 14.970 | 236.0, 15.372 |
| 5 | 78.0, 14.342 | 117.1, 14.685 | 156.4, 15.268 | 187.9, 15.065 | 232.0, 15.267 |
| 6 | 77.5, 14.533 | 117.4, 14.772 | 161.3, 15.059 | 193.1, 14.943 | 223.9, 15.032 |
| 7 | 76.6, 14.594 | 118.4, 14.792 | 161.7, 14.955 | 181.3, 14.805 | 239.2, 15.353 |
| 8 | 80.2, 14.508 | 116.9, 15.038 | 161.3, 15.013 | 186.2, 14.909 | 238.0, 15.317 |
| 9 | 81.3, 14.422 | 121.6, 15.038 | 156.3, 15.078 | 195.4, 15.120 | 238.3, 15.367 |
| 10 | 78.0, 14.389 | 122.3, 14.956 | 150.3, 14.796 | 198.1, 15.173 | 244.8, 15.429 |

Straight lines were put through the runs at 300, 450, 575 and 700 K. They take the two coldest runs, and further ones for as long as the framework stands, no element diffuses and the relaxed frame stays within 3 meV per atom of the coldest's (below). A line's slope is Σ (T − T̄) y / Σ (T − T̄)², where T is the temperature found and Σ (T − T̄)² = 88385 K². With y = ln V, the volume's expansion is 8.717/88385 = 99 ± 26 × 10⁻⁶/K. The same for a, b and c gives -34 ± 13, 145 ± 32 and -18 ± 21 × 10⁻⁶/K. With y the enthalpy in meV, the heat capacity is 24354/88385 = 0.2755 meV/K per atom, or 3.20 ± 0.07 k. The errors are from the blocks' errors, or from the points' scatter about the line where that is larger. These are means over that range with classical nuclei, and a classical harmonic crystal has exactly 3 k.

### Whether it survives

The last frame of each run was relaxed at 0 K, cell and all. A crystal that only vibrated returns to its starting energy, one that gathered defects ends above it, and an end below it is a lower structure or distortion that this box can hold. The framework counts as standing if the order's mean over the atoms is over 0.2 and some element's is over 0.3.

| T (K) | F order | V order | Sb order | Ce order | Mean order | Relaxed energy (meV/atom) | Relaxed V (Å³/atom) | Atoms off their sites |
| --- | --- | --- | --- | --- | --- | --- | --- | --- |
| 300 | 0.89 | 0.97 | 0.99 | 0.99 | 0.91 | 0.0 | 14.026 | 0 |
| 450 | 0.71 | 0.92 | 0.97 | 0.98 | 0.76 | 0.0 | 14.016 | 0 |
| 575 | 0.63 | 0.90 | 0.95 | 0.98 | 0.69 | 1.2 | 14.072 | 5 F |
| 700 | 0.49 | 0.85 | 0.92 | 0.97 | 0.57 | 2.9 | 14.119 | 50 F, 1 V |
| 850 | 0.32 | 0.73 | 0.84 | 0.92 | 0.42 | 6.2 | 14.174 | 92 F, 6 V, 3 Sb |

The framework stood for 50 ps at 300, 450, 575, 700 and 850 K. Relaxed at 0 K, the last frame from 300 and 450 K returned to the starting structure. That from 850 K ended 6.2 meV per atom above the starting structure, with 101 atoms more than 0.7 Å from any starting site of their element, and 575 and 700 K gave a higher state too. F changed place at 850 K without travelling far, whether by hops, by groups that turn or by a part that slid. Most Sb atoms were at some time over 1 Å from their first site at 850 K, though no D was resolved. Wide swings, groups that turn or tilt, and a few hops can each do that.

### Thermal motion

The atoms' paths were followed over the last 40 ps of each run.

The mean squared displacement of F, in Å²:

| Time (ps) | 300 K | 450 K | 575 K | 700 K | 850 K |
| --- | --- | --- | --- | --- | --- |
| 0.05 | 0.052 | 0.079 | 0.100 | 0.125 | 0.156 |
| 0.10 | 0.100 | 0.159 | 0.197 | 0.251 | 0.315 |
| 0.15 | 0.128 | 0.213 | 0.267 | 0.344 | 0.442 |
| 0.25 | 0.153 | 0.275 | 0.352 | 0.450 | 0.610 |
| 0.45 | 0.149 | 0.280 | 0.374 | 0.468 | 0.719 |
| 0.75 | 0.138 | 0.269 | 0.353 | 0.465 | 0.776 |
| 1.35 | 0.135 | 0.245 | 0.352 | 0.440 | 0.821 |
| 2.30 | 0.132 | 0.256 | 0.355 | 0.465 | 0.928 |
| 4.00 | 0.129 | 0.254 | 0.357 | 0.478 | 1.088 |
| 6.00 | 0.128 | 0.270 | 0.383 | 0.495 | 1.237 |
| 8.00 | 0.139 | 0.272 | 0.391 | 0.498 | 1.411 |
| 10.00 | 0.128 | 0.270 | 0.393 | 0.506 | 1.577 |
| 12.00 | 0.131 | 0.263 | 0.376 | 0.492 | 1.778 |
| 14.00 | 0.133 | 0.250 | 0.374 | 0.519 | 1.982 |
| 16.00 | 0.132 | 0.268 | 0.394 | 0.495 | 1.888 |

The mean squared displacement of V, in Å²:

| Time (ps) | 300 K | 450 K | 575 K | 700 K | 850 K |
| --- | --- | --- | --- | --- | --- |
| 0.05 | 0.017 | 0.025 | 0.032 | 0.041 | 0.051 |
| 0.10 | 0.032 | 0.049 | 0.062 | 0.079 | 0.102 |
| 0.15 | 0.047 | 0.075 | 0.094 | 0.118 | 0.154 |
| 0.25 | 0.061 | 0.104 | 0.130 | 0.163 | 0.217 |
| 0.45 | 0.057 | 0.109 | 0.137 | 0.177 | 0.248 |
| 0.75 | 0.055 | 0.106 | 0.134 | 0.179 | 0.272 |
| 1.35 | 0.050 | 0.086 | 0.124 | 0.156 | 0.269 |
| 2.30 | 0.051 | 0.098 | 0.131 | 0.170 | 0.288 |
| 4.00 | 0.049 | 0.098 | 0.131 | 0.169 | 0.322 |
| 6.00 | 0.048 | 0.102 | 0.134 | 0.176 | 0.365 |
| 8.00 | 0.054 | 0.110 | 0.135 | 0.174 | 0.401 |
| 10.00 | 0.050 | 0.100 | 0.134 | 0.171 | 0.438 |
| 12.00 | 0.049 | 0.102 | 0.132 | 0.167 | 0.519 |
| 14.00 | 0.049 | 0.103 | 0.136 | 0.173 | 0.600 |
| 16.00 | 0.054 | 0.103 | 0.141 | 0.163 | 0.428 |

The mean squared displacement of Sb, in Å²:

| Time (ps) | 300 K | 450 K | 575 K | 700 K | 850 K |
| --- | --- | --- | --- | --- | --- |
| 0.05 | 0.010 | 0.016 | 0.020 | 0.025 | 0.031 |
| 0.10 | 0.029 | 0.044 | 0.054 | 0.068 | 0.085 |
| 0.15 | 0.052 | 0.082 | 0.101 | 0.126 | 0.161 |
| 0.25 | 0.094 | 0.151 | 0.189 | 0.234 | 0.308 |
| 0.45 | 0.117 | 0.198 | 0.258 | 0.319 | 0.467 |
| 0.75 | 0.077 | 0.152 | 0.202 | 0.261 | 0.455 |
| 1.35 | 0.088 | 0.138 | 0.204 | 0.234 | 0.396 |
| 2.30 | 0.081 | 0.144 | 0.194 | 0.248 | 0.427 |
| 4.00 | 0.076 | 0.137 | 0.191 | 0.244 | 0.451 |
| 6.00 | 0.077 | 0.151 | 0.207 | 0.257 | 0.485 |
| 8.00 | 0.092 | 0.152 | 0.206 | 0.250 | 0.495 |
| 10.00 | 0.079 | 0.145 | 0.214 | 0.271 | 0.528 |
| 12.00 | 0.082 | 0.148 | 0.186 | 0.240 | 0.578 |
| 14.00 | 0.084 | 0.139 | 0.198 | 0.257 | 0.565 |
| 16.00 | 0.082 | 0.145 | 0.210 | 0.258 | 0.643 |

The mean squared displacement of Ce, in Å²:

| Time (ps) | 300 K | 450 K | 575 K | 700 K | 850 K |
| --- | --- | --- | --- | --- | --- |
| 0.05 | 0.012 | 0.018 | 0.022 | 0.028 | 0.036 |
| 0.10 | 0.032 | 0.048 | 0.061 | 0.078 | 0.100 |
| 0.15 | 0.045 | 0.070 | 0.089 | 0.115 | 0.152 |
| 0.25 | 0.059 | 0.090 | 0.112 | 0.149 | 0.202 |
| 0.45 | 0.071 | 0.118 | 0.153 | 0.203 | 0.277 |
| 0.75 | 0.058 | 0.121 | 0.157 | 0.211 | 0.312 |
| 1.35 | 0.056 | 0.090 | 0.135 | 0.163 | 0.284 |
| 2.30 | 0.056 | 0.102 | 0.129 | 0.180 | 0.295 |
| 4.00 | 0.053 | 0.101 | 0.121 | 0.175 | 0.325 |
| 6.00 | 0.054 | 0.105 | 0.134 | 0.189 | 0.358 |
| 8.00 | 0.060 | 0.122 | 0.130 | 0.183 | 0.394 |
| 10.00 | 0.048 | 0.098 | 0.125 | 0.183 | 0.440 |
| 12.00 | 0.058 | 0.107 | 0.124 | 0.194 | 0.494 |
| 14.00 | 0.055 | 0.093 | 0.147 | 0.190 | 0.590 |
| 16.00 | 0.056 | 0.103 | 0.126 | 0.184 | 0.417 |

U is the variance of an atom's position along one direction, for the atoms that kept to one site, with their mean position over each picosecond within 1 Å of it, and B = 8π²U is the thermal factor that diffraction would measure. Their errors are from the scatter among copies of one site, and from how far the run was off its temperature, and are doubled, since the copies don't move independently. The counts and the furthest move compare an atom's mean position in the last picosecond with that in the first, so they leave out vibration and fast turning. D is a sixth of the slope of the mean squared displacement, between a tenth and four tenths of the run. It is resolved if it's over three times its error, from resampling the atoms, and ten atoms went beyond 2 Å, or if it's over twice its error and five went beyond 6 Å. The element then diffuses if two went beyond 6 Å, and otherwise D is an upper limit. Short of that, it changes place if any atom went beyond 2 Å, and strays if over a quarter of its atoms didn't keep to one site. Otherwise it vibrates, off its site if half its atoms ended over 0.5 Å from any.

| T (K) | Element | Atoms | Kept one site | Median from a site (Å) | U (Å²) | B (Å²) | Over 2 Å | Over 6 Å | Furthest (Å) | D (cm²/s) | Verdict |
| --- | --- | --- | --- | --- | --- | --- | --- | --- | --- | --- | --- |
| 300 | F | 240 | 240 | 0.08 | 0.0220 ± 0.0003 | 1.73 ± 0.02 | 0 | 0 | 0.2 | not resolved | vibrates |
| 300 | V | 36 | 36 | 0.05 | 0.0084 ± 0.0002 | 0.67 ± 0.01 | 0 | 0 | 0.1 | not resolved | vibrates |
| 300 | Sb | 12 | 12 | 0.06 | 0.0134 ± 0.0006 | 1.06 ± 0.05 | 0 | 0 | 0.1 | not resolved | vibrates |
| 300 | Ce | 12 | 12 | 0.03 | 0.0092 ± 0.0003 | 0.73 ± 0.02 | 0 | 0 | 0.1 | not resolved | vibrates |
| 450 | F | 240 | 235 | 0.27 | 0.0426 ± 0.0012 | 3.36 ± 0.10 | 0 | 0 | 0.5 | not resolved | vibrates |
| 450 | V | 36 | 36 | 0.15 | 0.0162 ± 0.0006 | 1.28 ± 0.05 | 0 | 0 | 0.2 | not resolved | vibrates |
| 450 | Sb | 12 | 12 | 0.13 | 0.0245 ± 0.0012 | 1.93 ± 0.10 | 0 | 0 | 0.3 | not resolved | vibrates |
| 450 | Ce | 12 | 12 | 0.06 | 0.0165 ± 0.0007 | 1.31 ± 0.05 | 0 | 0 | 0.2 | not resolved | vibrates |
| 575 | F | 240 | 207 | 0.32 | 0.0550 ± 0.0007 | 4.34 ± 0.05 | 0 | 0 | 1.6 | not resolved | vibrates |
| 575 | V | 36 | 36 | 0.21 | 0.0224 ± 0.0014 | 1.77 ± 0.11 | 0 | 0 | 0.5 | not resolved | vibrates |
| 575 | Sb | 12 | 12 | 0.22 | 0.0345 ± 0.0024 | 2.73 ± 0.19 | 0 | 0 | 0.5 | not resolved | vibrates |
| 575 | Ce | 12 | 12 | 0.10 | 0.0225 ± 0.0008 | 1.78 ± 0.06 | 0 | 0 | 0.4 | not resolved | vibrates |
| 700 | F | 240 | 170 | 0.47 | 0.0661 ± 0.0008 | 5.22 ± 0.06 | 4 | 0 | 2.6 | not resolved | changes place |
| 700 | V | 36 | 36 | 0.29 | 0.0281 ± 0.0010 | 2.22 ± 0.08 | 0 | 0 | 0.5 | not resolved | vibrates |
| 700 | Sb | 12 | 12 | 0.30 | 0.0417 ± 0.0023 | 3.30 ± 0.18 | 0 | 0 | 0.3 | not resolved | vibrates |
| 700 | Ce | 12 | 12 | 0.19 | 0.0293 ± 0.0010 | 2.31 ± 0.08 | 0 | 0 | 0.2 | not resolved | vibrates |
| 850 | F | 240 | 72 | 0.59 | 0.1025 ± 0.0022 | 8.09 ± 0.18 | 19 | 0 | 4.0 | at most 1.27e-6 ± 1.75e-7 | changes place |
| 850 | V | 36 | 25 | 0.48 | 0.0602 ± 0.0021 | 4.76 ± 0.17 | 0 | 0 | 1.2 | not resolved | strays |
| 850 | Sb | 12 | 2 | 0.29 | none | none | 0 | 0 | 0.5 | not resolved | strays |
| 850 | Ce | 12 | 9 | 0.47 | 0.0664 ± 0.0052 | 5.24 ± 0.41 | 0 | 0 | 0.8 | not resolved | vibrates |

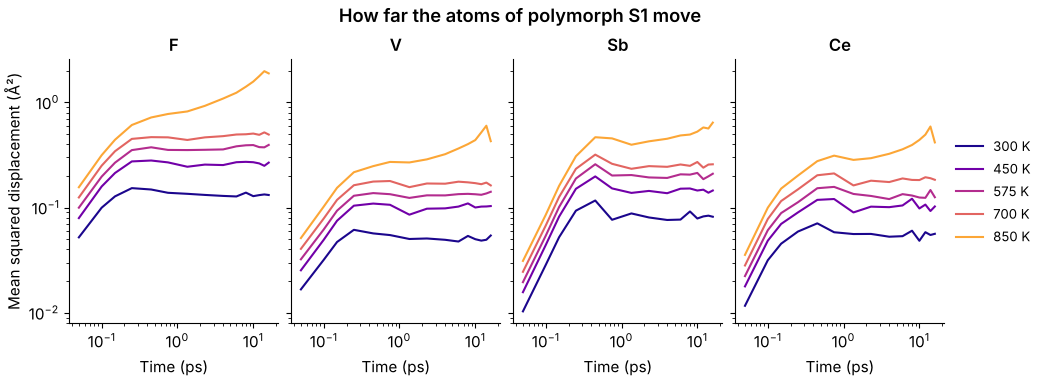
Each element's mean squared displacement against time in polymorph S1, with no defects put in. A level line is bounded motion, such as vibration or a group's turning, and one that keeps rising is hopping, diffusion or the sliding of layers or chains.

### Radial distributions

g(r) is the density of one element's atoms at a distance r from another's, over their mean density. It was gathered in the mean cell in steps of 0.05 Å, and is printed in steps of 0.1 Å from the first that isn't empty.

At 300 K:

| r (Å) | F–F | F–V | F–Sb | F–Ce | V–V | V–Sb | V–Ce | Sb–Sb | Sb–Ce | Ce–Ce |
| --- | --- | --- | --- | --- | --- | --- | --- | --- | --- | --- |
| 1.55 | 0 | 0.01 | 0 | 0 | 0 | 0 | 0 | 0 | 0 | 0 |
| 1.65 | 0 | 3.63 | 0 | 0 | 0 | 0 | 0 | 0 | 0 | 0 |
| 1.75 | 0 | 4.93 | 0.65 | 0 | 0 | 0 | 0 | 0 | 0 | 0 |
| 1.85 | 0 | 8.10 | 15.71 | 0 | 0 | 0 | 0 | 0 | 0 | 0 |
| 1.95 | 0 | 5.70 | 6.11 | 0 | 0 | 0 | 0 | 0 | 0 | 0 |
| 2.05 | 0 | 2.22 | 1.64 | 0 | 0 | 0 | 0 | 0 | 0 | 0 |
| 2.15 | 0 | 0.43 | 0.05 | 0.18 | 0 | 0 | 0 | 0 | 0 | 0 |
| 2.25 | 0.02 | 0.05 | 0 | 3.58 | 0 | 0 | 0 | 0 | 0 | 0 |
| 2.35 | 0.24 | 0.01 | 0 | 8.34 | 0 | 0 | 0 | 0 | 0 | 0 |
| 2.45 | 1.34 | 0 | 0 | 4.79 | 0 | 0 | 0 | 0 | 0 | 0 |
| 2.55 | 3.11 | 0 | 0 | 0.92 | 0 | 0 | 0 | 0 | 0 | 0 |
| 2.65 | 3.69 | 0 | 0 | 0.14 | 0 | 0 | 0 | 0 | 0 | 0 |
| 2.75 | 2.72 | 0 | 0 | 0.07 | 0 | 0 | 0 | 0 | 0 | 0 |
| 2.85 | 1.82 | 0 | 0 | 0.14 | 0 | 0 | 0 | 0 | 0 | 0 |
| 2.95 | 1.48 | 0.01 | 0 | 0.19 | 0 | 0 | 0 | 0 | 0 | 0 |
| 3.05 | 1.30 | 0.03 | 0.01 | 0.32 | 0 | 0 | 0 | 0 | 0 | 0 |
| 3.15 | 1.10 | 0.10 | 0.01 | 0.26 | 0 | 0 | 0 | 0 | 0 | 0 |
| 3.25 | 0.86 | 0.20 | 0.11 | 0.19 | 0 | 0 | 0 | 0 | 0 | 0 |
| 3.35 | 0.70 | 0.43 | 0.40 | 0.18 | 0 | 0 | 0 | 0 | 0 | 0 |
| 3.45 | 0.57 | 0.72 | 0.76 | 0.13 | 0 | 0.12 | 0 | 0 | 0 | 0 |
| 3.55 | 0.50 | 1.07 | 1.11 | 0.09 | 0.46 | 1.70 | 0 | 0 | 0 | 0 |
| 3.65 | 0.52 | 1.30 | 1.44 | 0.26 | 3.58 | 3.55 | 0 | 0 | 0 | 0 |
| 3.75 | 0.71 | 1.56 | 1.45 | 0.50 | 5.43 | 1.65 | 0 | 0 | 0 | 0 |
| 3.85 | 0.71 | 1.68 | 1.24 | 0.79 | 3.18 | 0.14 | 0.12 | 0 | 0.06 | 0 |
| 3.95 | 0.56 | 1.53 | 1.10 | 0.96 | 0.86 | 0.01 | 1.86 | 0 | 0.43 | 0 |
| 4.05 | 0.55 | 1.24 | 0.98 | 1.06 | 0.06 | 0 | 10.32 | 0 | 2.99 | 0 |
| 4.15 | 0.59 | 1.04 | 0.92 | 1.16 | 0.01 | 0 | 14.79 | 0 | 6.50 | 0 |
| 4.25 | 0.62 | 1.18 | 0.97 | 1.69 | 0 | 0 | 5.83 | 0 | 4.78 | 0 |
| 4.35 | 0.68 | 1.49 | 1.21 | 2.31 | 0.01 | 0.03 | 0.82 | 0 | 1.52 | 0 |
| 4.45 | 0.76 | 1.78 | 1.55 | 2.88 | 0.03 | 0.32 | 0.48 | 0 | 0.17 | 0 |
| 4.55 | 0.96 | 1.76 | 1.70 | 3.01 | 0.24 | 0.84 | 0.79 | 0 | 0 | 0 |
| 4.65 | 1.14 | 1.34 | 1.65 | 2.29 | 0.89 | 2.48 | 1.31 | 0 | 0 | 0 |
| 4.75 | 1.32 | 1.00 | 1.34 | 1.59 | 1.53 | 3.90 | 0.93 | 0 | 0 | 0 |
| 4.85 | 1.46 | 0.70 | 0.98 | 1.31 | 1.96 | 3.80 | 0.61 | 0 | 0.06 | 0 |
| 4.95 | 1.56 | 0.47 | 0.64 | 1.28 | 1.59 | 2.85 | 0.15 | 0 | 0.14 | 0 |
| 5.05 | 1.53 | 0.34 | 0.44 | 0.97 | 1.08 | 1.50 | 0.14 | 0 | 0.62 | 0 |
| 5.15 | 1.39 | 0.28 | 0.36 | 0.51 | 0.56 | 0.81 | 0.73 | 0 | 1.62 | 0 |
| 5.25 | 1.26 | 0.34 | 0.51 | 0.31 | 0.16 | 0.56 | 1.19 | 0.07 | 2.51 | 0 |
| 5.35 | 1.16 | 0.58 | 0.73 | 0.19 | 0.25 | 0.85 | 1.80 | 0.57 | 2.54 | 0 |
| 5.45 | 1.08 | 0.94 | 0.93 | 0.21 | 0.66 | 0.96 | 1.72 | 1.16 | 1.87 | 0.26 |
| 5.55 | 1.02 | 1.01 | 1.07 | 0.33 | 1.58 | 0.98 | 0.84 | 2.79 | 1.23 | 2.28 |
| 5.65 | 0.94 | 0.98 | 1.11 | 0.45 | 2.92 | 1.60 | 0.20 | 4.46 | 1.23 | 5.68 |
| 5.75 | 0.84 | 1.01 | 1.21 | 0.60 | 2.75 | 2.32 | 0.03 | 3.59 | 1.53 | 6.28 |
| 5.85 | 0.75 | 1.13 | 1.12 | 0.89 | 1.79 | 2.32 | 0 | 3.07 | 1.76 | 2.89 |
| 5.95 | 0.68 | 1.32 | 1.14 | 1.07 | 1.01 | 1.62 | 0 | 1.35 | 1.74 | 0.16 |

At 450 K:

| r (Å) | F–F | F–V | F–Sb | F–Ce | V–V | V–Sb | V–Ce | Sb–Sb | Sb–Ce | Ce–Ce |
| --- | --- | --- | --- | --- | --- | --- | --- | --- | --- | --- |
| 1.55 | 0 | 0.03 | 0 | 0 | 0 | 0 | 0 | 0 | 0 | 0 |
| 1.65 | 0 | 3.59 | 0 | 0 | 0 | 0 | 0 | 0 | 0 | 0 |
| 1.75 | 0 | 5.63 | 1.11 | 0 | 0 | 0 | 0 | 0 | 0 | 0 |
| 1.85 | 0 | 7.44 | 15.02 | 0 | 0 | 0 | 0 | 0 | 0 | 0 |
| 1.95 | 0 | 5.99 | 6.81 | 0 | 0 | 0 | 0 | 0 | 0 | 0 |
| 2.05 | 0 | 2.25 | 1.68 | 0.01 | 0 | 0 | 0 | 0 | 0 | 0 |
| 2.15 | 0 | 0.63 | 0.12 | 0.49 | 0 | 0 | 0 | 0 | 0 | 0 |
| 2.25 | 0.06 | 0.11 | 0 | 4.59 | 0 | 0 | 0 | 0 | 0 | 0 |
| 2.35 | 0.43 | 0.02 | 0 | 7.31 | 0 | 0 | 0 | 0 | 0 | 0 |
| 2.45 | 1.59 | 0 | 0 | 4.35 | 0 | 0 | 0 | 0 | 0 | 0 |
| 2.55 | 2.94 | 0 | 0 | 1.34 | 0 | 0 | 0 | 0 | 0 | 0 |
| 2.65 | 3.35 | 0 | 0 | 0.25 | 0 | 0 | 0 | 0 | 0 | 0 |
| 2.75 | 2.62 | 0 | 0 | 0.08 | 0 | 0 | 0 | 0 | 0 | 0 |
| 2.85 | 1.73 | 0 | 0 | 0.02 | 0 | 0 | 0 | 0 | 0 | 0 |
| 2.95 | 1.27 | 0.01 | 0 | 0.02 | 0 | 0 | 0 | 0 | 0 | 0 |
| 3.05 | 1.05 | 0.01 | 0.01 | 0.05 | 0 | 0 | 0 | 0 | 0 | 0 |
| 3.15 | 0.94 | 0.05 | 0.03 | 0.05 | 0 | 0 | 0 | 0 | 0 | 0 |
| 3.25 | 0.81 | 0.13 | 0.13 | 0.12 | 0 | 0 | 0 | 0 | 0 | 0 |
| 3.35 | 0.79 | 0.28 | 0.33 | 0.14 | 0 | 0 | 0 | 0 | 0 | 0 |
| 3.45 | 0.77 | 0.53 | 0.53 | 0.19 | 0.02 | 0.07 | 0 | 0 | 0 | 0 |
| 3.55 | 0.72 | 0.83 | 0.83 | 0.28 | 0.53 | 0.68 | 0.04 | 0 | 0 | 0 |
| 3.65 | 0.76 | 1.22 | 1.04 | 0.39 | 2.92 | 1.97 | 0.04 | 0 | 0 | 0 |
| 3.75 | 0.88 | 1.40 | 1.25 | 0.53 | 5.17 | 2.77 | 0.14 | 0 | 0.04 | 0 |
| 3.85 | 0.81 | 1.49 | 1.29 | 0.81 | 3.92 | 1.35 | 0.20 | 0 | 0.03 | 0 |
| 3.95 | 0.63 | 1.48 | 1.19 | 1.06 | 1.09 | 0.21 | 2.57 | 0 | 0.50 | 0 |
| 4.05 | 0.55 | 1.38 | 1.40 | 1.23 | 0.16 | 0.01 | 9.04 | 0 | 2.77 | 0 |
| 4.15 | 0.57 | 1.40 | 1.38 | 1.42 | 0 | 0 | 14.01 | 0 | 5.21 | 0 |
| 4.25 | 0.61 | 1.53 | 1.37 | 1.62 | 0 | 0.01 | 6.79 | 0 | 4.93 | 0 |
| 4.35 | 0.69 | 1.64 | 1.37 | 1.85 | 0 | 0.11 | 1.42 | 0 | 2.44 | 0 |
| 4.45 | 0.83 | 1.67 | 1.35 | 2.14 | 0.01 | 0.28 | 0.22 | 0 | 0.60 | 0 |
| 4.55 | 0.97 | 1.54 | 1.28 | 2.35 | 0.01 | 0.76 | 0.09 | 0 | 0.17 | 0 |
| 4.65 | 1.11 | 1.28 | 1.22 | 2.41 | 0.12 | 1.53 | 0.16 | 0 | 0.14 | 0 |
| 4.75 | 1.20 | 0.98 | 1.12 | 2.35 | 0.35 | 2.60 | 0.44 | 0 | 0.37 | 0 |
| 4.85 | 1.26 | 0.71 | 0.96 | 1.91 | 0.67 | 2.98 | 0.62 | 0 | 0.35 | 0 |
| 4.95 | 1.31 | 0.57 | 0.78 | 1.45 | 1.25 | 2.75 | 0.90 | 0.04 | 0.96 | 0 |
| 5.05 | 1.33 | 0.51 | 0.73 | 0.94 | 1.63 | 2.31 | 0.73 | 0 | 1.19 | 0.04 |
| 5.15 | 1.29 | 0.47 | 0.69 | 0.53 | 1.69 | 1.65 | 0.73 | 0.33 | 1.67 | 0 |
| 5.25 | 1.22 | 0.56 | 0.70 | 0.30 | 1.43 | 1.00 | 0.62 | 0.75 | 1.71 | 0.07 |
| 5.35 | 1.19 | 0.69 | 0.78 | 0.19 | 1.42 | 0.73 | 0.75 | 1.30 | 1.53 | 0.37 |
| 5.45 | 1.14 | 0.90 | 0.94 | 0.17 | 1.76 | 0.95 | 1.15 | 2.77 | 1.30 | 1.65 |
| 5.55 | 1.09 | 0.99 | 1.05 | 0.21 | 2.25 | 1.40 | 1.24 | 3.69 | 0.88 | 4.93 |
| 5.65 | 1.03 | 1.00 | 1.08 | 0.35 | 2.31 | 1.84 | 1.09 | 3.01 | 0.95 | 5.93 |
| 5.75 | 0.94 | 1.03 | 0.99 | 0.53 | 1.76 | 2.33 | 0.77 | 2.47 | 0.86 | 3.59 |
| 5.85 | 0.89 | 1.11 | 1.02 | 0.79 | 1.40 | 2.31 | 0.45 | 2.23 | 1.38 | 1.55 |
| 5.95 | 0.83 | 1.18 | 1.05 | 1.13 | 0.71 | 2.13 | 0.28 | 1.14 | 1.34 | 0.25 |

At 575 K:

| r (Å) | F–F | F–V | F–Sb | F–Ce | V–V | V–Sb | V–Ce | Sb–Sb | Sb–Ce | Ce–Ce |
| --- | --- | --- | --- | --- | --- | --- | --- | --- | --- | --- |
| 1.55 | 0 | 0.04 | 0 | 0 | 0 | 0 | 0 | 0 | 0 | 0 |
| 1.65 | 0 | 3.69 | 0 | 0 | 0 | 0 | 0 | 0 | 0 | 0 |
| 1.75 | 0 | 5.71 | 1.59 | 0 | 0 | 0 | 0 | 0 | 0 | 0 |
| 1.85 | 0 | 7.22 | 13.88 | 0 | 0 | 0 | 0 | 0 | 0 | 0 |
| 1.95 | 0 | 5.93 | 7.41 | 0 | 0 | 0 | 0 | 0 | 0 | 0 |
| 2.05 | 0 | 2.35 | 1.86 | 0.03 | 0 | 0 | 0 | 0 | 0 | 0 |
| 2.15 | 0.01 | 0.70 | 0.20 | 0.74 | 0 | 0 | 0 | 0 | 0 | 0 |
| 2.25 | 0.09 | 0.16 | 0.02 | 4.43 | 0 | 0 | 0 | 0 | 0 | 0 |
| 2.35 | 0.57 | 0.05 | 0 | 6.74 | 0 | 0 | 0 | 0 | 0 | 0 |
| 2.45 | 1.62 | 0.02 | 0 | 4.43 | 0 | 0 | 0 | 0 | 0 | 0 |
| 2.55 | 2.83 | 0 | 0 | 1.60 | 0 | 0 | 0 | 0 | 0 | 0 |
| 2.65 | 3.19 | 0 | 0 | 0.49 | 0 | 0 | 0 | 0 | 0 | 0 |
| 2.75 | 2.60 | 0 | 0 | 0.14 | 0 | 0 | 0 | 0 | 0 | 0 |
| 2.85 | 1.74 | 0 | 0 | 0.06 | 0 | 0 | 0 | 0 | 0 | 0 |
| 2.95 | 1.27 | 0.01 | 0 | 0.04 | 0 | 0 | 0 | 0 | 0 | 0 |
| 3.05 | 1.00 | 0.01 | 0.01 | 0.08 | 0 | 0 | 0 | 0 | 0 | 0 |
| 3.15 | 0.89 | 0.04 | 0.02 | 0.07 | 0 | 0 | 0 | 0 | 0 | 0 |
| 3.25 | 0.84 | 0.12 | 0.10 | 0.11 | 0 | 0 | 0 | 0 | 0 | 0 |
| 3.35 | 0.79 | 0.29 | 0.26 | 0.14 | 0 | 0 | 0 | 0 | 0 | 0 |
| 3.45 | 0.75 | 0.48 | 0.49 | 0.25 | 0.04 | 0.04 | 0.06 | 0 | 0 | 0 |
| 3.55 | 0.76 | 0.77 | 0.79 | 0.28 | 0.63 | 0.44 | 0.20 | 0 | 0 | 0 |
| 3.65 | 0.81 | 1.11 | 0.94 | 0.37 | 2.81 | 1.54 | 0.19 | 0 | 0 | 0 |
| 3.75 | 0.90 | 1.34 | 1.07 | 0.58 | 4.88 | 2.67 | 0.29 | 0 | 0 | 0 |
| 3.85 | 0.84 | 1.41 | 1.20 | 0.83 | 3.72 | 1.57 | 0.78 | 0 | 0.17 | 0 |
| 3.95 | 0.67 | 1.43 | 1.38 | 1.08 | 1.47 | 0.65 | 3.07 | 0 | 0.79 | 0 |
| 4.05 | 0.59 | 1.45 | 1.39 | 1.26 | 0.31 | 0.10 | 9.60 | 0 | 2.47 | 0 |
| 4.15 | 0.62 | 1.50 | 1.40 | 1.44 | 0.04 | 0.01 | 11.83 | 0 | 4.54 | 0 |
| 4.25 | 0.66 | 1.60 | 1.48 | 1.53 | 0 | 0.01 | 6.63 | 0 | 4.50 | 0 |
| 4.35 | 0.74 | 1.68 | 1.37 | 1.77 | 0 | 0.09 | 1.96 | 0 | 2.74 | 0 |
| 4.45 | 0.85 | 1.64 | 1.32 | 2.00 | 0 | 0.21 | 0.36 | 0 | 1.10 | 0 |
| 4.55 | 0.95 | 1.54 | 1.25 | 2.12 | 0.04 | 0.54 | 0.11 | 0 | 0.55 | 0 |
| 4.65 | 1.04 | 1.24 | 1.17 | 2.32 | 0.05 | 1.26 | 0.16 | 0 | 0.16 | 0 |
| 4.75 | 1.12 | 0.96 | 1.05 | 2.32 | 0.23 | 2.20 | 0.37 | 0 | 0.31 | 0 |
| 4.85 | 1.21 | 0.76 | 0.94 | 1.95 | 0.59 | 2.61 | 0.58 | 0 | 0.53 | 0 |
| 4.95 | 1.25 | 0.63 | 0.89 | 1.49 | 1.09 | 2.77 | 0.79 | 0 | 0.83 | 0 |
| 5.05 | 1.28 | 0.51 | 0.79 | 1.06 | 1.50 | 2.42 | 0.78 | 0.12 | 1.28 | 0 |
| 5.15 | 1.27 | 0.51 | 0.78 | 0.63 | 1.62 | 1.92 | 0.71 | 0.45 | 1.20 | 0.04 |
| 5.25 | 1.23 | 0.59 | 0.79 | 0.38 | 1.57 | 1.26 | 0.80 | 1.04 | 1.35 | 0.11 |
| 5.35 | 1.18 | 0.67 | 0.83 | 0.25 | 1.59 | 1.06 | 0.66 | 1.79 | 1.51 | 0.76 |
| 5.45 | 1.15 | 0.89 | 0.90 | 0.21 | 1.89 | 1.17 | 1.04 | 2.54 | 1.19 | 2.00 |
| 5.55 | 1.08 | 1.01 | 1.02 | 0.26 | 2.25 | 1.45 | 0.99 | 2.77 | 0.97 | 4.18 |
| 5.65 | 1.06 | 0.99 | 1.00 | 0.39 | 2.27 | 1.79 | 0.92 | 2.80 | 1.00 | 4.95 |
| 5.75 | 0.98 | 1.04 | 0.99 | 0.53 | 1.91 | 2.15 | 0.88 | 2.37 | 0.91 | 4.12 |
| 5.85 | 0.92 | 1.11 | 0.99 | 0.81 | 1.36 | 2.15 | 0.61 | 2.15 | 1.00 | 1.89 |
| 5.95 | 0.90 | 1.10 | 1.05 | 1.00 | 0.84 | 2.29 | 0.39 | 1.35 | 1.19 | 0.48 |

At 700 K:

| r (Å) | F–F | F–V | F–Sb | F–Ce | V–V | V–Sb | V–Ce | Sb–Sb | Sb–Ce | Ce–Ce |
| --- | --- | --- | --- | --- | --- | --- | --- | --- | --- | --- |
| 1.55 | 0 | 0.05 | 0 | 0 | 0 | 0 | 0 | 0 | 0 | 0 |
| 1.65 | 0 | 3.76 | 0 | 0 | 0 | 0 | 0 | 0 | 0 | 0 |
| 1.75 | 0 | 5.90 | 1.73 | 0 | 0 | 0 | 0 | 0 | 0 | 0 |
| 1.85 | 0 | 6.80 | 13.53 | 0 | 0 | 0 | 0 | 0 | 0 | 0 |
| 1.95 | 0 | 5.69 | 7.34 | 0 | 0 | 0 | 0 | 0 | 0 | 0 |
| 2.05 | 0 | 2.50 | 2.02 | 0.06 | 0 | 0 | 0 | 0 | 0 | 0 |
| 2.15 | 0.02 | 0.87 | 0.33 | 1.04 | 0 | 0 | 0 | 0 | 0 | 0 |
| 2.25 | 0.19 | 0.20 | 0.01 | 4.32 | 0 | 0 | 0 | 0 | 0 | 0 |
| 2.35 | 0.73 | 0.07 | 0 | 5.71 | 0 | 0 | 0 | 0 | 0 | 0 |
| 2.45 | 1.74 | 0.02 | 0 | 4.18 | 0 | 0 | 0 | 0 | 0 | 0 |
| 2.55 | 2.63 | 0.01 | 0 | 1.97 | 0 | 0 | 0 | 0 | 0 | 0 |
| 2.65 | 2.94 | 0 | 0 | 0.96 | 0 | 0 | 0 | 0 | 0 | 0 |
| 2.75 | 2.46 | 0 | 0 | 0.27 | 0 | 0 | 0 | 0 | 0 | 0 |
| 2.85 | 1.82 | 0 | 0 | 0.13 | 0 | 0 | 0 | 0 | 0 | 0 |
| 2.95 | 1.27 | 0.01 | 0 | 0.12 | 0 | 0 | 0 | 0 | 0 | 0 |
| 3.05 | 0.98 | 0.02 | 0.01 | 0.11 | 0 | 0 | 0 | 0 | 0 | 0 |
| 3.15 | 0.88 | 0.04 | 0.02 | 0.11 | 0 | 0 | 0 | 0 | 0 | 0 |
| 3.25 | 0.80 | 0.12 | 0.09 | 0.14 | 0 | 0 | 0 | 0 | 0 | 0 |
| 3.35 | 0.76 | 0.24 | 0.25 | 0.14 | 0.03 | 0.03 | 0.02 | 0 | 0 | 0 |
| 3.45 | 0.75 | 0.49 | 0.41 | 0.21 | 0.14 | 0 | 0.12 | 0 | 0 | 0 |
| 3.55 | 0.79 | 0.72 | 0.70 | 0.27 | 0.55 | 0.26 | 0.38 | 0 | 0 | 0 |
| 3.65 | 0.83 | 1.02 | 0.92 | 0.46 | 2.39 | 1.09 | 0.40 | 0 | 0.04 | 0 |
| 3.75 | 0.93 | 1.18 | 1.17 | 0.60 | 4.49 | 1.81 | 0.64 | 0 | 0.14 | 0 |
| 3.85 | 0.90 | 1.39 | 1.25 | 0.88 | 4.10 | 1.87 | 1.24 | 0 | 0.33 | 0 |
| 3.95 | 0.73 | 1.49 | 1.30 | 1.10 | 1.61 | 1.24 | 3.48 | 0 | 0.89 | 0 |
| 4.05 | 0.67 | 1.53 | 1.38 | 1.19 | 0.44 | 0.37 | 8.77 | 0 | 1.97 | 0 |
| 4.15 | 0.68 | 1.63 | 1.51 | 1.38 | 0.04 | 0.13 | 10.09 | 0 | 3.32 | 0 |
| 4.25 | 0.73 | 1.73 | 1.48 | 1.54 | 0.04 | 0.08 | 6.96 | 0 | 4.35 | 0 |
| 4.35 | 0.78 | 1.63 | 1.41 | 1.71 | 0.02 | 0.06 | 2.50 | 0 | 2.94 | 0 |
| 4.45 | 0.84 | 1.62 | 1.29 | 1.86 | 0 | 0.34 | 0.52 | 0 | 1.89 | 0 |
| 4.55 | 0.93 | 1.37 | 1.20 | 2.03 | 0.01 | 0.78 | 0.13 | 0 | 1.01 | 0 |
| 4.65 | 1.00 | 1.15 | 1.08 | 2.06 | 0.01 | 1.04 | 0.02 | 0 | 0.85 | 0 |
| 4.75 | 1.06 | 0.95 | 1.08 | 2.06 | 0.04 | 1.90 | 0.05 | 0 | 0.90 | 0 |
| 4.85 | 1.13 | 0.77 | 1.04 | 1.89 | 0.21 | 2.43 | 0.18 | 0 | 0.93 | 0 |
| 4.95 | 1.18 | 0.66 | 0.95 | 1.47 | 0.58 | 2.51 | 0.43 | 0.04 | 1.34 | 0 |
| 5.05 | 1.21 | 0.64 | 0.81 | 1.12 | 1.16 | 2.49 | 0.73 | 0.35 | 1.35 | 0.08 |
| 5.15 | 1.22 | 0.63 | 0.88 | 0.74 | 1.75 | 2.18 | 0.84 | 1.05 | 1.29 | 0.15 |
| 5.25 | 1.20 | 0.69 | 0.88 | 0.53 | 2.31 | 1.48 | 0.78 | 1.33 | 1.07 | 0.32 |
| 5.35 | 1.18 | 0.75 | 0.85 | 0.40 | 2.31 | 1.26 | 0.77 | 2.19 | 1.18 | 1.49 |
| 5.45 | 1.15 | 0.86 | 0.92 | 0.35 | 2.39 | 1.37 | 0.87 | 1.88 | 0.67 | 2.81 |
| 5.55 | 1.09 | 0.95 | 1.02 | 0.37 | 2.53 | 1.52 | 0.86 | 2.52 | 0.79 | 3.81 |
| 5.65 | 1.05 | 1.04 | 1.04 | 0.44 | 2.12 | 1.75 | 0.73 | 2.53 | 0.58 | 4.12 |
| 5.75 | 1.01 | 1.05 | 1.02 | 0.62 | 1.49 | 2.13 | 0.63 | 2.68 | 0.48 | 3.28 |
| 5.85 | 1.00 | 1.06 | 0.95 | 0.80 | 1.16 | 2.42 | 0.58 | 1.80 | 0.57 | 1.54 |
| 5.95 | 0.95 | 1.10 | 0.88 | 0.92 | 0.85 | 2.63 | 0.57 | 1.01 | 0.72 | 0.90 |

At 850 K:

| r (Å) | F–F | F–V | F–Sb | F–Ce | V–V | V–Sb | V–Ce | Sb–Sb | Sb–Ce | Ce–Ce |
| --- | --- | --- | --- | --- | --- | --- | --- | --- | --- | --- |
| 1.55 | 0 | 0.11 | 0 | 0 | 0 | 0 | 0 | 0 | 0 | 0 |
| 1.65 | 0 | 3.72 | 0 | 0 | 0 | 0 | 0 | 0 | 0 | 0 |
| 1.75 | 0 | 6.46 | 2.35 | 0 | 0 | 0 | 0 | 0 | 0 | 0 |
| 1.85 | 0 | 6.69 | 12.51 | 0.01 | 0 | 0 | 0 | 0 | 0 | 0 |
| 1.95 | 0 | 5.22 | 7.88 | 0 | 0 | 0 | 0 | 0 | 0 | 0 |
| 2.05 | 0.01 | 2.59 | 2.20 | 0.16 | 0 | 0 | 0 | 0 | 0 | 0 |
| 2.15 | 0.04 | 0.89 | 0.45 | 1.27 | 0 | 0 | 0 | 0 | 0 | 0 |
| 2.25 | 0.31 | 0.38 | 0.06 | 4.01 | 0 | 0 | 0 | 0 | 0 | 0 |
| 2.35 | 0.98 | 0.15 | 0.02 | 5.39 | 0 | 0 | 0 | 0 | 0 | 0 |
| 2.45 | 1.85 | 0.06 | 0 | 3.88 | 0 | 0 | 0 | 0 | 0 | 0 |
| 2.55 | 2.51 | 0.04 | 0 | 2.32 | 0 | 0 | 0 | 0 | 0 | 0 |
| 2.65 | 2.68 | 0.02 | 0 | 1.17 | 0 | 0 | 0 | 0 | 0 | 0 |
| 2.75 | 2.36 | 0.01 | 0 | 0.64 | 0 | 0 | 0 | 0 | 0 | 0 |
| 2.85 | 1.78 | 0.01 | 0 | 0.33 | 0 | 0 | 0 | 0 | 0 | 0 |
| 2.95 | 1.28 | 0.02 | 0.01 | 0.21 | 0 | 0 | 0 | 0 | 0 | 0 |
| 3.05 | 0.96 | 0.05 | 0.02 | 0.19 | 0 | 0 | 0 | 0 | 0 | 0 |
| 3.15 | 0.83 | 0.09 | 0.06 | 0.23 | 0 | 0 | 0 | 0 | 0 | 0 |
| 3.25 | 0.77 | 0.19 | 0.12 | 0.20 | 0.01 | 0 | 0.02 | 0 | 0 | 0 |
| 3.35 | 0.78 | 0.32 | 0.24 | 0.23 | 0 | 0.01 | 0.04 | 0 | 0.04 | 0 |
| 3.45 | 0.79 | 0.50 | 0.39 | 0.32 | 0.24 | 0.08 | 0.39 | 0 | 0.04 | 0 |
| 3.55 | 0.77 | 0.73 | 0.55 | 0.39 | 0.86 | 0.46 | 0.64 | 0 | 0.08 | 0 |
| 3.65 | 0.85 | 0.97 | 0.66 | 0.50 | 2.43 | 1.16 | 1.12 | 0 | 0.61 | 0 |
| 3.75 | 0.94 | 1.14 | 0.93 | 0.65 | 3.88 | 1.77 | 1.23 | 0 | 0.62 | 0 |
| 3.85 | 0.89 | 1.30 | 0.97 | 0.81 | 3.35 | 1.58 | 2.16 | 0 | 0.86 | 0 |
| 3.95 | 0.80 | 1.37 | 1.22 | 1.02 | 1.82 | 1.16 | 4.44 | 0 | 1.50 | 0 |
| 4.05 | 0.75 | 1.46 | 1.27 | 1.18 | 0.80 | 0.47 | 7.22 | 0 | 2.18 | 0 |
| 4.15 | 0.72 | 1.55 | 1.40 | 1.26 | 0.36 | 0.23 | 8.48 | 0 | 2.99 | 0 |
| 4.25 | 0.76 | 1.58 | 1.42 | 1.43 | 0.14 | 0.12 | 6.12 | 0 | 3.19 | 0 |
| 4.35 | 0.80 | 1.63 | 1.46 | 1.60 | 0.10 | 0.06 | 2.86 | 0 | 3.07 | 0 |
| 4.45 | 0.87 | 1.53 | 1.43 | 1.81 | 0.04 | 0.27 | 1.19 | 0 | 1.62 | 0 |
| 4.55 | 0.94 | 1.40 | 1.38 | 1.92 | 0.04 | 0.44 | 0.45 | 0 | 0.54 | 0 |
| 4.65 | 0.99 | 1.20 | 1.24 | 1.96 | 0.08 | 0.86 | 0.20 | 0.05 | 0.42 | 0 |
| 4.75 | 1.05 | 1.00 | 1.15 | 1.98 | 0.23 | 1.19 | 0.27 | 0.05 | 0.50 | 0 |
| 4.85 | 1.09 | 0.87 | 1.05 | 1.70 | 0.48 | 1.49 | 0.38 | 0.09 | 0.80 | 0 |
| 4.95 | 1.17 | 0.76 | 1.01 | 1.52 | 0.75 | 1.95 | 0.54 | 0.46 | 0.48 | 0.08 |
| 5.05 | 1.17 | 0.72 | 0.93 | 1.14 | 1.04 | 2.05 | 0.65 | 0.52 | 0.48 | 0.08 |
| 5.15 | 1.15 | 0.69 | 0.89 | 0.89 | 1.50 | 2.28 | 0.92 | 1.23 | 0.85 | 0.23 |
| 5.25 | 1.14 | 0.71 | 0.85 | 0.64 | 1.79 | 2.13 | 0.86 | 1.26 | 1.05 | 0.70 |
| 5.35 | 1.12 | 0.77 | 0.84 | 0.50 | 1.91 | 2.27 | 0.78 | 1.74 | 0.96 | 1.42 |
| 5.45 | 1.10 | 0.87 | 0.92 | 0.43 | 2.03 | 2.17 | 0.84 | 1.58 | 1.17 | 2.33 |
| 5.55 | 1.06 | 0.97 | 0.97 | 0.42 | 2.08 | 2.04 | 0.82 | 1.96 | 0.88 | 2.84 |
| 5.65 | 1.06 | 0.98 | 1.01 | 0.52 | 1.98 | 2.11 | 0.71 | 2.14 | 0.64 | 3.22 |
| 5.75 | 1.03 | 1.01 | 1.02 | 0.64 | 1.52 | 2.03 | 0.66 | 1.85 | 1.00 | 3.20 |
| 5.85 | 1.02 | 1.02 | 0.95 | 0.72 | 1.59 | 2.01 | 0.51 | 1.58 | 0.88 | 1.91 |
| 5.95 | 1.00 | 1.03 | 0.97 | 0.94 | 1.04 | 2.07 | 0.47 | 1.64 | 0.83 | 1.70 |

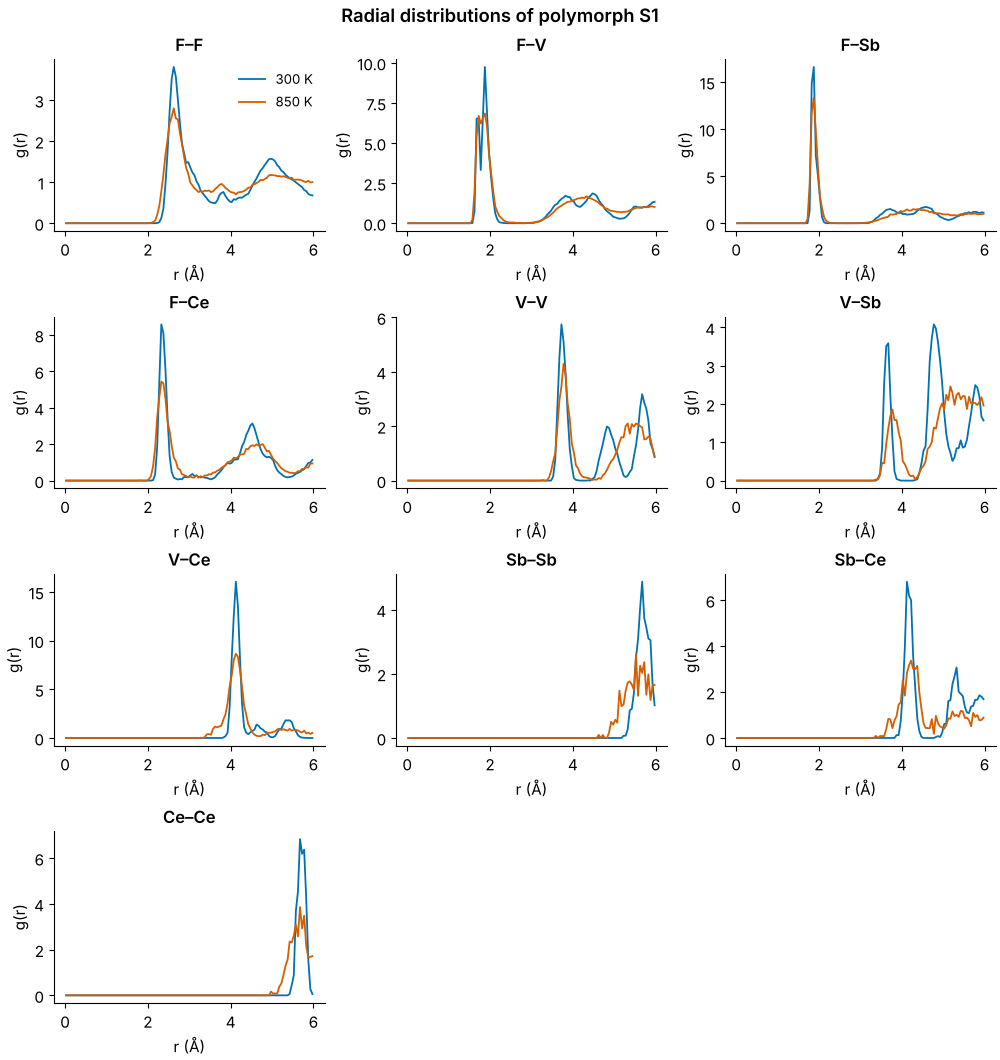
The radial distribution of each pair of elements in polymorph S1, at 300 and 850 K.

The number of neighbours is the integral of 4πr²ρ g(r) out to the minimum after the first peak, on the finer steps. A peak under 0.8 doesn't count, and a pair is left out unless g(r), smoothed, then falls to under 1 and under 0.6 of the peak within the range gathered.

| T (K) | Pair | Peak (Å) | Height | Minimum (Å) | Of the second round the first | Of the first round the second |
| --- | --- | --- | --- | --- | --- | --- |
| 300 | F–F | 2.62 | 3.8 | 3.60 | 10.93 | 10.93 |
| 450 | F–F | 2.62 | 3.4 | 4.10 | 14.15 | 14.15 |
| 575 | F–F | 2.62 | 3.2 | 4.10 | 14.07 | 14.07 |
| 700 | F–F | 2.62 | 3.0 | 4.10 | 14.16 | 14.16 |
| 850 | F–F | 2.62 | 2.8 | 4.15 | 14.29 | 14.29 |
| 300 | F–V | 1.88 | 9.7 | 2.55 | 0.90 | 6.00 |
| 450 | F–V | 1.88 | 8.6 | 2.65 | 0.90 | 6.00 |
| 575 | F–V | 1.88 | 8.1 | 2.70 | 0.90 | 6.00 |
| 700 | F–V | 1.88 | 7.5 | 2.85 | 0.90 | 6.00 |
| 850 | F–V | 1.88 | 6.8 | 2.85 | 0.90 | 5.99 |
| 300 | F–Sb | 1.88 | 16.6 | 2.40 | 0.30 | 6.00 |
| 450 | F–Sb | 1.88 | 16.0 | 2.40 | 0.30 | 6.00 |
| 575 | F–Sb | 1.88 | 14.9 | 2.45 | 0.30 | 6.00 |
| 700 | F–Sb | 1.88 | 14.7 | 2.50 | 0.30 | 6.00 |
| 850 | F–Sb | 1.88 | 13.3 | 2.70 | 0.30 | 6.00 |
| 300 | F–Ce | 2.33 | 8.6 | 2.75 | 0.35 | 7.03 |
| 450 | F–Ce | 2.38 | 7.4 | 2.90 | 0.35 | 7.02 |
| 575 | F–Ce | 2.38 | 6.7 | 2.95 | 0.35 | 7.08 |
| 700 | F–Ce | 2.33 | 5.8 | 3.00 | 0.36 | 7.18 |
| 850 | F–Ce | 2.33 | 5.4 | 3.10 | 0.37 | 7.48 |
| 300 | V–V | 3.73 | 5.7 | 4.30 | 2.00 | 2.00 |
| 450 | V–V | 3.78 | 5.4 | 4.25 | 2.00 | 2.00 |
| 575 | V–V | 3.78 | 5.0 | 4.35 | 2.00 | 2.00 |
| 700 | V–V | 3.83 | 4.7 | 4.50 | 2.00 | 2.00 |
| 850 | V–V | 3.78 | 4.3 | 4.55 | 2.00 | 2.00 |
| 300 | V–Sb | 3.68 | 3.6 | 4.10 | 0.33 | 1.00 |
| 450 | V–Sb | 3.73 | 3.1 | 4.20 | 0.33 | 1.00 |
| 575 | V–Sb | 3.78 | 2.8 | 4.25 | 0.33 | 1.00 |
| 700 | V–Sb | 3.78 | 2.1 | 4.30 | 0.34 | 1.01 |
| 850 | V–Sb | 3.78 | 1.9 | 4.35 | 0.34 | 1.01 |
| 300 | V–Ce | 4.12 | 16.0 | 5.05 | 2.34 | 7.01 |
| 450 | V–Ce | 4.12 | 14.4 | 4.60 | 2.01 | 6.02 |
| 575 | V–Ce | 4.12 | 12.7 | 4.60 | 2.01 | 6.02 |
| 700 | V–Ce | 4.12 | 10.3 | 4.70 | 2.00 | 6.00 |
| 850 | V–Ce | 4.12 | 8.6 | 4.70 | 2.01 | 6.02 |
| 300 | Sb–Ce | 4.12 | 6.8 | 4.65 | 1.00 | 1.00 |
| 450 | Sb–Ce | 4.23 | 5.7 | 4.65 | 1.00 | 1.00 |
| 575 | Sb–Ce | 4.17 | 5.5 | 4.70 | 1.02 | 1.02 |
| 700 | Sb–Ce | 4.23 | 4.5 | 4.75 | 1.11 | 1.11 |
| 850 | Sb–Ce | 4.23 | 3.4 | 5.00 | 1.15 | 1.15 |

### Vibrational spectra

Each element's spectrum is the power of the Fourier transform of its velocities, in overlapping windows of 4 ps, with the frequencies corrected for the time step. For comparison the 900 harmonic modes of the same box were found at 0 K by finite displacements, up to 25.5 THz, and none is imaginary beyond 0.3i THz. The difference between the two is from expansion and anharmonic motion.

The spectrum of F in 1/THz, smoothed by a Gaussian of σ = 0.30 THz, up to 29.2 THz and without the empty rows:

| THz | Harmonic | 300 K | 450 K | 575 K | 700 K | 850 K |
| --- | --- | --- | --- | --- | --- | --- |
| 0.25 | 0.003 | 0.003 | 0.005 | 0.006 | 0.006 | 0.011 |
| 0.75 | 0.014 | 0.016 | 0.024 | 0.023 | 0.024 | 0.033 |
| 1.25 | 0.030 | 0.036 | 0.050 | 0.047 | 0.048 | 0.056 |
| 1.75 | 0.048 | 0.060 | 0.069 | 0.065 | 0.070 | 0.071 |
| 2.25 | 0.064 | 0.069 | 0.073 | 0.071 | 0.081 | 0.077 |
| 2.75 | 0.072 | 0.072 | 0.077 | 0.073 | 0.079 | 0.072 |
| 3.25 | 0.076 | 0.072 | 0.073 | 0.066 | 0.070 | 0.067 |
| 3.75 | 0.065 | 0.072 | 0.070 | 0.067 | 0.069 | 0.068 |
| 4.25 | 0.076 | 0.081 | 0.081 | 0.076 | 0.077 | 0.072 |
| 4.75 | 0.095 | 0.088 | 0.084 | 0.078 | 0.079 | 0.074 |
| 5.25 | 0.100 | 0.083 | 0.081 | 0.075 | 0.076 | 0.073 |
| 5.75 | 0.075 | 0.073 | 0.079 | 0.075 | 0.074 | 0.070 |
| 6.25 | 0.071 | 0.074 | 0.076 | 0.076 | 0.074 | 0.068 |
| 6.75 | 0.077 | 0.084 | 0.074 | 0.075 | 0.070 | 0.067 |
| 7.25 | 0.086 | 0.078 | 0.069 | 0.066 | 0.064 | 0.066 |
| 7.75 | 0.064 | 0.066 | 0.074 | 0.075 | 0.074 | 0.074 |
| 8.25 | 0.079 | 0.071 | 0.078 | 0.083 | 0.082 | 0.085 |
| 8.75 | 0.072 | 0.073 | 0.074 | 0.080 | 0.080 | 0.081 |
| 9.25 | 0.075 | 0.073 | 0.070 | 0.073 | 0.074 | 0.070 |
| 9.75 | 0.059 | 0.059 | 0.059 | 0.063 | 0.064 | 0.061 |
| 10.25 | 0.051 | 0.054 | 0.050 | 0.052 | 0.051 | 0.049 |
| 10.75 | 0.038 | 0.039 | 0.035 | 0.036 | 0.036 | 0.036 |
| 11.25 | 0.023 | 0.028 | 0.026 | 0.027 | 0.025 | 0.027 |
| 11.75 | 0.021 | 0.025 | 0.020 | 0.020 | 0.020 | 0.021 |
| 12.25 | 0.018 | 0.019 | 0.016 | 0.016 | 0.016 | 0.018 |
| 12.75 | 0.013 | 0.016 | 0.014 | 0.014 | 0.016 | 0.018 |
| 13.25 | 0.019 | 0.012 | 0.014 | 0.016 | 0.017 | 0.020 |
| 13.75 | 0.003 | 0.018 | 0.019 | 0.021 | 0.021 | 0.023 |
| 14.25 | 0.015 | 0.032 | 0.028 | 0.028 | 0.026 | 0.024 |
| 14.75 | 0.046 | 0.035 | 0.032 | 0.030 | 0.026 | 0.025 |
| 15.25 | 0.038 | 0.027 | 0.026 | 0.026 | 0.025 | 0.024 |
| 15.75 | 0.024 | 0.022 | 0.023 | 0.024 | 0.024 | 0.022 |
| 16.25 | 0.021 | 0.024 | 0.023 | 0.022 | 0.021 | 0.020 |
| 16.75 | 0.026 | 0.022 | 0.018 | 0.019 | 0.018 | 0.019 |
| 17.25 | 0.021 | 0.020 | 0.016 | 0.017 | 0.018 | 0.018 |
| 17.75 | 0.017 | 0.017 | 0.016 | 0.017 | 0.018 | 0.018 |
| 18.25 | 0.013 | 0.017 | 0.017 | 0.017 | 0.018 | 0.020 |
| 18.75 | 0.018 | 0.020 | 0.018 | 0.019 | 0.019 | 0.021 |
| 19.25 | 0.023 | 0.023 | 0.021 | 0.023 | 0.023 | 0.025 |
| 19.75 | 0.038 | 0.028 | 0.027 | 0.027 | 0.029 | 0.032 |
| 20.25 | 0.029 | 0.028 | 0.029 | 0.035 | 0.033 | 0.037 |
| 20.75 | 0.027 | 0.034 | 0.034 | 0.036 | 0.028 | 0.029 |
| 21.25 | 0.032 | 0.025 | 0.028 | 0.028 | 0.025 | 0.024 |
| 21.75 | 0.022 | 0.019 | 0.022 | 0.022 | 0.020 | 0.020 |
| 22.25 | 0.015 | 0.014 | 0.015 | 0.015 | 0.014 | 0.016 |
| 22.75 | 0.015 | 0.016 | 0.015 | 0.016 | 0.013 | 0.013 |
| 23.25 | 0.017 | 0.014 | 0.012 | 0.012 | 0.011 | 0.011 |
| 23.75 | 0.008 | 0.008 | 0.008 | 0.010 | 0.012 | 0.013 |
| 24.25 | 0.015 | 0.014 | 0.013 | 0.013 | 0.014 | 0.013 |
| 24.75 | 0.020 | 0.014 | 0.012 | 0.011 | 0.011 | 0.009 |
| 25.25 | 0.008 | 0.006 | 0.006 | 0.006 | 0.006 | 0.005 |
| 25.75 | 0.001 | 0.001 | 0.002 | 0.002 | 0.002 | 0.002 |
| 26.25 | 0.000 | 0.001 | 0.001 | 0.001 | 0.001 | 0.001 |
| 26.75 | 0.000 | 0.000 | 0.001 | 0.001 | 0.001 | 0.001 |
| 27.25 | 0.000 | 0.000 | 0.000 | 0.001 | 0.001 | 0.001 |
| 27.75 | 0.000 | 0.000 | 0.000 | 0.000 | 0.001 | 0.001 |
| 28.25 | 0.000 | 0.000 | 0.000 | 0.000 | 0.000 | 0.001 |

The spectrum of V in 1/THz, smoothed by a Gaussian of σ = 0.30 THz, up to 29.2 THz and without the empty rows:

| THz | Harmonic | 300 K | 450 K | 575 K | 700 K | 850 K |
| --- | --- | --- | --- | --- | --- | --- |
| 0.25 | 0.007 | 0.003 | 0.007 | 0.006 | 0.007 | 0.011 |
| 0.75 | 0.017 | 0.018 | 0.028 | 0.025 | 0.026 | 0.031 |
| 1.25 | 0.035 | 0.041 | 0.056 | 0.049 | 0.050 | 0.055 |
| 1.75 | 0.064 | 0.074 | 0.073 | 0.070 | 0.069 | 0.074 |
| 2.25 | 0.074 | 0.078 | 0.070 | 0.073 | 0.074 | 0.081 |
| 2.75 | 0.075 | 0.067 | 0.069 | 0.067 | 0.068 | 0.069 |
| 3.25 | 0.056 | 0.051 | 0.055 | 0.052 | 0.054 | 0.056 |
| 3.75 | 0.041 | 0.045 | 0.044 | 0.046 | 0.049 | 0.054 |
| 4.25 | 0.049 | 0.053 | 0.050 | 0.049 | 0.053 | 0.052 |
| 4.75 | 0.053 | 0.051 | 0.050 | 0.047 | 0.050 | 0.051 |
| 5.25 | 0.044 | 0.040 | 0.042 | 0.041 | 0.043 | 0.045 |
| 5.75 | 0.036 | 0.039 | 0.042 | 0.041 | 0.041 | 0.043 |
| 6.25 | 0.051 | 0.049 | 0.046 | 0.045 | 0.044 | 0.044 |
| 6.75 | 0.052 | 0.055 | 0.048 | 0.048 | 0.046 | 0.046 |
| 7.25 | 0.039 | 0.044 | 0.047 | 0.047 | 0.050 | 0.051 |
| 7.75 | 0.044 | 0.050 | 0.058 | 0.059 | 0.066 | 0.061 |
| 8.25 | 0.060 | 0.064 | 0.070 | 0.073 | 0.075 | 0.072 |
| 8.75 | 0.075 | 0.079 | 0.082 | 0.081 | 0.077 | 0.074 |
| 9.25 | 0.095 | 0.086 | 0.086 | 0.083 | 0.080 | 0.071 |
| 9.75 | 0.065 | 0.072 | 0.077 | 0.078 | 0.077 | 0.070 |
| 10.25 | 0.076 | 0.077 | 0.070 | 0.071 | 0.071 | 0.065 |
| 10.75 | 0.061 | 0.063 | 0.062 | 0.062 | 0.060 | 0.054 |
| 11.25 | 0.055 | 0.049 | 0.053 | 0.052 | 0.044 | 0.041 |
| 11.75 | 0.039 | 0.035 | 0.033 | 0.033 | 0.032 | 0.031 |
| 12.25 | 0.023 | 0.022 | 0.022 | 0.023 | 0.023 | 0.025 |
| 12.75 | 0.009 | 0.015 | 0.017 | 0.018 | 0.020 | 0.022 |
| 13.25 | 0.010 | 0.012 | 0.017 | 0.018 | 0.020 | 0.023 |
| 13.75 | 0.002 | 0.016 | 0.021 | 0.024 | 0.025 | 0.027 |
| 14.25 | 0.010 | 0.033 | 0.033 | 0.035 | 0.032 | 0.031 |
| 14.75 | 0.047 | 0.049 | 0.046 | 0.043 | 0.035 | 0.032 |
| 15.25 | 0.064 | 0.047 | 0.043 | 0.039 | 0.035 | 0.033 |
| 15.75 | 0.050 | 0.045 | 0.036 | 0.034 | 0.031 | 0.030 |
| 16.25 | 0.050 | 0.035 | 0.029 | 0.028 | 0.027 | 0.027 |
| 16.75 | 0.030 | 0.027 | 0.022 | 0.024 | 0.024 | 0.026 |
| 17.25 | 0.029 | 0.031 | 0.023 | 0.024 | 0.024 | 0.025 |
| 17.75 | 0.036 | 0.028 | 0.023 | 0.023 | 0.025 | 0.024 |
| 18.25 | 0.020 | 0.018 | 0.019 | 0.020 | 0.022 | 0.023 |
| 18.75 | 0.016 | 0.019 | 0.017 | 0.020 | 0.019 | 0.021 |
| 19.25 | 0.023 | 0.020 | 0.016 | 0.016 | 0.016 | 0.017 |
| 19.75 | 0.028 | 0.015 | 0.013 | 0.013 | 0.013 | 0.014 |
| 20.25 | 0.016 | 0.013 | 0.011 | 0.011 | 0.011 | 0.013 |
| 20.75 | 0.007 | 0.010 | 0.011 | 0.012 | 0.012 | 0.013 |
| 21.25 | 0.005 | 0.008 | 0.012 | 0.014 | 0.014 | 0.015 |
| 21.75 | 0.006 | 0.012 | 0.018 | 0.019 | 0.017 | 0.019 |
| 22.25 | 0.023 | 0.025 | 0.027 | 0.026 | 0.023 | 0.024 |
| 22.75 | 0.036 | 0.035 | 0.032 | 0.031 | 0.026 | 0.026 |
| 23.25 | 0.038 | 0.032 | 0.027 | 0.027 | 0.027 | 0.030 |
| 23.75 | 0.021 | 0.023 | 0.025 | 0.033 | 0.040 | 0.041 |
| 24.25 | 0.045 | 0.043 | 0.043 | 0.046 | 0.049 | 0.042 |
| 24.75 | 0.063 | 0.046 | 0.041 | 0.038 | 0.037 | 0.029 |
| 25.25 | 0.025 | 0.020 | 0.019 | 0.020 | 0.019 | 0.015 |
| 25.75 | 0.004 | 0.005 | 0.006 | 0.007 | 0.008 | 0.007 |
| 26.25 | 0.000 | 0.002 | 0.002 | 0.003 | 0.004 | 0.004 |
| 26.75 | 0.000 | 0.001 | 0.001 | 0.002 | 0.002 | 0.003 |
| 27.25 | 0.000 | 0.001 | 0.001 | 0.001 | 0.002 | 0.002 |
| 27.75 | 0.000 | 0.001 | 0.001 | 0.001 | 0.001 | 0.002 |
| 28.25 | 0.000 | 0.001 | 0.001 | 0.001 | 0.001 | 0.001 |
| 28.75 | 0.000 | 0.000 | 0.001 | 0.001 | 0.001 | 0.001 |
| 29.25 | 0.000 | 0.000 | 0.001 | 0.001 | 0.001 | 0.001 |

The spectrum of Sb in 1/THz, smoothed by a Gaussian of σ = 0.30 THz, up to 29.2 THz and without the empty rows:

| THz | Harmonic | 300 K | 450 K | 575 K | 700 K | 850 K |
| --- | --- | --- | --- | --- | --- | --- |
| 0.25 | 0.021 | 0.019 | 0.030 | 0.031 | 0.033 | 0.051 |
| 0.75 | 0.113 | 0.130 | 0.156 | 0.151 | 0.152 | 0.176 |
| 1.25 | 0.249 | 0.242 | 0.277 | 0.246 | 0.243 | 0.246 |
| 1.75 | 0.211 | 0.222 | 0.222 | 0.195 | 0.207 | 0.193 |
| 2.25 | 0.152 | 0.154 | 0.137 | 0.128 | 0.134 | 0.124 |
| 2.75 | 0.094 | 0.098 | 0.091 | 0.082 | 0.086 | 0.073 |
| 3.25 | 0.065 | 0.060 | 0.057 | 0.049 | 0.051 | 0.046 |
| 3.75 | 0.044 | 0.042 | 0.042 | 0.038 | 0.042 | 0.039 |
| 4.25 | 0.038 | 0.040 | 0.043 | 0.040 | 0.040 | 0.034 |
| 4.75 | 0.043 | 0.042 | 0.037 | 0.032 | 0.028 | 0.026 |
| 5.25 | 0.045 | 0.033 | 0.023 | 0.019 | 0.018 | 0.019 |
| 5.75 | 0.015 | 0.016 | 0.015 | 0.015 | 0.016 | 0.017 |
| 6.25 | 0.009 | 0.015 | 0.016 | 0.017 | 0.018 | 0.020 |
| 6.75 | 0.020 | 0.024 | 0.024 | 0.024 | 0.026 | 0.025 |
| 7.25 | 0.034 | 0.038 | 0.037 | 0.037 | 0.040 | 0.040 |
| 7.75 | 0.083 | 0.081 | 0.078 | 0.080 | 0.085 | 0.077 |
| 8.25 | 0.130 | 0.115 | 0.111 | 0.125 | 0.128 | 0.119 |
| 8.75 | 0.082 | 0.091 | 0.090 | 0.108 | 0.116 | 0.110 |
| 9.25 | 0.060 | 0.062 | 0.061 | 0.069 | 0.072 | 0.068 |
| 9.75 | 0.032 | 0.034 | 0.032 | 0.034 | 0.036 | 0.037 |
| 10.25 | 0.018 | 0.020 | 0.018 | 0.019 | 0.022 | 0.022 |
| 10.75 | 0.008 | 0.011 | 0.011 | 0.014 | 0.014 | 0.014 |
| 11.25 | 0.001 | 0.009 | 0.010 | 0.012 | 0.009 | 0.009 |
| 11.75 | 0.007 | 0.013 | 0.008 | 0.007 | 0.006 | 0.006 |
| 12.25 | 0.018 | 0.008 | 0.004 | 0.004 | 0.004 | 0.004 |
| 12.75 | 0.004 | 0.003 | 0.003 | 0.003 | 0.003 | 0.003 |
| 13.25 | 0.001 | 0.002 | 0.002 | 0.003 | 0.003 | 0.003 |
| 13.75 | 0.000 | 0.002 | 0.003 | 0.003 | 0.003 | 0.003 |
| 14.25 | 0.002 | 0.003 | 0.003 | 0.003 | 0.003 | 0.003 |
| 14.75 | 0.004 | 0.002 | 0.003 | 0.003 | 0.003 | 0.004 |
| 15.25 | 0.002 | 0.002 | 0.003 | 0.005 | 0.005 | 0.005 |
| 15.75 | 0.002 | 0.004 | 0.006 | 0.007 | 0.007 | 0.005 |
| 16.25 | 0.005 | 0.009 | 0.008 | 0.006 | 0.005 | 0.005 |
| 16.75 | 0.013 | 0.007 | 0.005 | 0.004 | 0.004 | 0.004 |
| 17.25 | 0.005 | 0.003 | 0.003 | 0.003 | 0.003 | 0.004 |
| 17.75 | 0.001 | 0.002 | 0.002 | 0.002 | 0.004 | 0.004 |
| 18.25 | 0.000 | 0.001 | 0.002 | 0.003 | 0.006 | 0.007 |
| 18.75 | 0.001 | 0.003 | 0.004 | 0.007 | 0.010 | 0.012 |
| 19.25 | 0.004 | 0.008 | 0.011 | 0.018 | 0.023 | 0.025 |
| 19.75 | 0.013 | 0.018 | 0.025 | 0.035 | 0.043 | 0.047 |
| 20.25 | 0.017 | 0.034 | 0.053 | 0.070 | 0.061 | 0.067 |
| 20.75 | 0.066 | 0.081 | 0.069 | 0.072 | 0.046 | 0.053 |
| 21.25 | 0.103 | 0.081 | 0.063 | 0.068 | 0.047 | 0.050 |
| 21.75 | 0.100 | 0.075 | 0.063 | 0.060 | 0.050 | 0.045 |
| 22.25 | 0.034 | 0.021 | 0.020 | 0.019 | 0.022 | 0.022 |
| 22.75 | 0.005 | 0.006 | 0.006 | 0.006 | 0.007 | 0.008 |
| 23.25 | 0.004 | 0.004 | 0.003 | 0.004 | 0.003 | 0.004 |
| 23.75 | 0.002 | 0.002 | 0.002 | 0.002 | 0.002 | 0.003 |
| 24.25 | 0.002 | 0.002 | 0.002 | 0.002 | 0.002 | 0.002 |
| 24.75 | 0.002 | 0.002 | 0.002 | 0.002 | 0.002 | 0.002 |
| 25.25 | 0.001 | 0.001 | 0.001 | 0.001 | 0.001 | 0.001 |
| 25.75 | 0.000 | 0.000 | 0.000 | 0.000 | 0.001 | 0.001 |

The spectrum of Ce in 1/THz, smoothed by a Gaussian of σ = 0.30 THz, up to 29.2 THz and without the empty rows:

| THz | Harmonic | 300 K | 450 K | 575 K | 700 K | 850 K |
| --- | --- | --- | --- | --- | --- | --- |
| 0.25 | 0.023 | 0.014 | 0.026 | 0.028 | 0.024 | 0.039 |
| 0.75 | 0.070 | 0.072 | 0.092 | 0.086 | 0.087 | 0.099 |
| 1.25 | 0.144 | 0.142 | 0.133 | 0.117 | 0.131 | 0.138 |
| 1.75 | 0.175 | 0.175 | 0.145 | 0.135 | 0.150 | 0.164 |
| 2.25 | 0.130 | 0.139 | 0.138 | 0.144 | 0.162 | 0.179 |
| 2.75 | 0.161 | 0.155 | 0.152 | 0.172 | 0.187 | 0.199 |
| 3.25 | 0.159 | 0.161 | 0.195 | 0.223 | 0.230 | 0.226 |
| 3.75 | 0.137 | 0.198 | 0.231 | 0.240 | 0.230 | 0.223 |
| 4.25 | 0.182 | 0.239 | 0.231 | 0.212 | 0.199 | 0.170 |
| 4.75 | 0.221 | 0.203 | 0.175 | 0.152 | 0.149 | 0.124 |
| 5.25 | 0.186 | 0.131 | 0.118 | 0.107 | 0.096 | 0.086 |
| 5.75 | 0.092 | 0.070 | 0.071 | 0.072 | 0.064 | 0.063 |
| 6.25 | 0.045 | 0.045 | 0.047 | 0.052 | 0.046 | 0.044 |
| 6.75 | 0.031 | 0.035 | 0.032 | 0.034 | 0.032 | 0.032 |
| 7.25 | 0.025 | 0.024 | 0.022 | 0.022 | 0.022 | 0.024 |
| 7.75 | 0.016 | 0.017 | 0.019 | 0.019 | 0.020 | 0.021 |
| 8.25 | 0.016 | 0.017 | 0.019 | 0.021 | 0.020 | 0.021 |
| 8.75 | 0.020 | 0.025 | 0.024 | 0.026 | 0.024 | 0.024 |
| 9.25 | 0.042 | 0.037 | 0.032 | 0.031 | 0.028 | 0.024 |
| 9.75 | 0.039 | 0.030 | 0.027 | 0.028 | 0.024 | 0.020 |
| 10.25 | 0.023 | 0.021 | 0.018 | 0.019 | 0.018 | 0.016 |
| 10.75 | 0.014 | 0.014 | 0.013 | 0.014 | 0.014 | 0.012 |
| 11.25 | 0.010 | 0.010 | 0.010 | 0.011 | 0.009 | 0.009 |
| 11.75 | 0.007 | 0.007 | 0.006 | 0.007 | 0.006 | 0.007 |
| 12.25 | 0.004 | 0.004 | 0.004 | 0.004 | 0.004 | 0.005 |
| 12.75 | 0.001 | 0.002 | 0.002 | 0.003 | 0.003 | 0.004 |
| 13.25 | 0.000 | 0.001 | 0.002 | 0.002 | 0.002 | 0.003 |
| 13.75 | 0.000 | 0.001 | 0.002 | 0.002 | 0.002 | 0.002 |
| 14.25 | 0.000 | 0.001 | 0.001 | 0.002 | 0.002 | 0.002 |
| 14.75 | 0.001 | 0.001 | 0.001 | 0.002 | 0.001 | 0.002 |
| 15.25 | 0.001 | 0.001 | 0.001 | 0.001 | 0.001 | 0.002 |
| 15.75 | 0.001 | 0.001 | 0.001 | 0.001 | 0.001 | 0.001 |
| 16.25 | 0.001 | 0.001 | 0.001 | 0.001 | 0.001 | 0.001 |
| 16.75 | 0.001 | 0.001 | 0.001 | 0.001 | 0.001 | 0.001 |
| 17.25 | 0.001 | 0.001 | 0.001 | 0.001 | 0.001 | 0.001 |
| 17.75 | 0.001 | 0.001 | 0.001 | 0.001 | 0.001 | 0.001 |
| 18.25 | 0.001 | 0.001 | 0.001 | 0.001 | 0.001 | 0.001 |
| 18.75 | 0.001 | 0.001 | 0.001 | 0.001 | 0.001 | 0.001 |
| 19.25 | 0.001 | 0.001 | 0.000 | 0.000 | 0.001 | 0.001 |
| 19.75 | 0.001 | 0.000 | 0.000 | 0.000 | 0.000 | 0.001 |
| 20.25 | 0.001 | 0.000 | 0.000 | 0.000 | 0.000 | 0.001 |
| 20.75 | 0.000 | 0.000 | 0.000 | 0.000 | 0.000 | 0.001 |

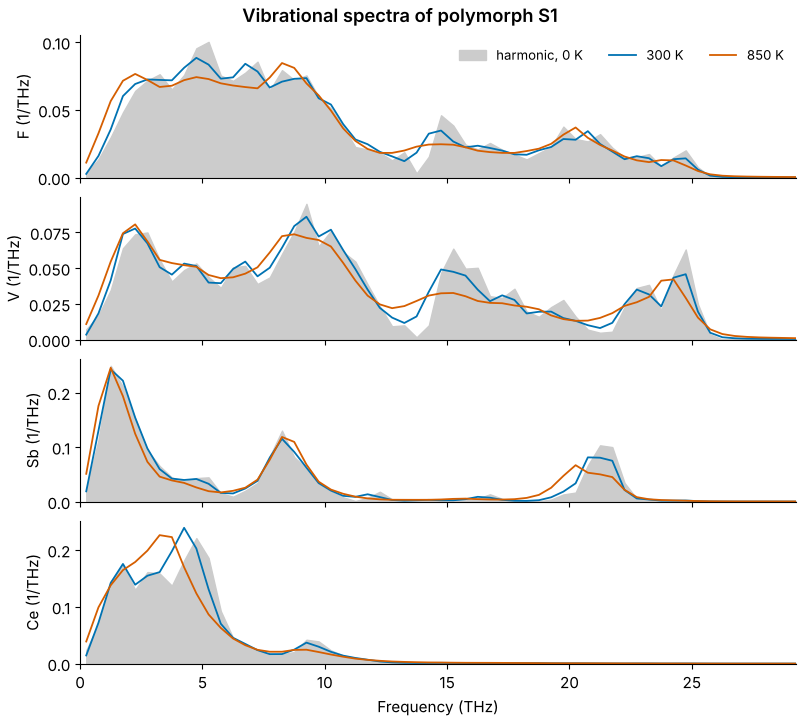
Each element's vibrational spectrum in polymorph S1, from its velocities at 300 and 850 K, over the harmonic spectrum of the same box at 0 K (grey). Each curve has an area of 1.

Each element's mean frequency is the first moment of its spectrum before smoothing, from 0.2 THz to a quarter above the highest harmonic mode. Broad tails count in it, so it can rise while the peaks fall. The table has it in THz, with the error from the scatter between parts of the run, and its change from the harmonic one.

| Element | Harmonic | 300 K | 450 K | 575 K | 700 K | 850 K |
| --- | --- | --- | --- | --- | --- | --- |
| F | 9.58 | 9.42 ± 0.02 (−1.7%) | 9.19 ± 0.06 (−4.2%) | 9.43 ± 0.07 (−1.6%) | 9.24 ± 0.06 (−3.6%) | 9.30 ± 0.05 (−2.9%) |
| V | 11.13 | 10.89 ± 0.08 (−2.2%) | 10.66 ± 0.07 (−4.2%) | 10.86 ± 0.09 (−2.4%) | 10.76 ± 0.13 (−3.3%) | 10.62 ± 0.11 (−4.6%) |
| Sb | 7.48 | 7.35 ± 0.09 (−1.7%) | 7.06 ± 0.20 (−5.6%) | 7.67 ± 0.21 (+2.5%) | 7.29 ± 0.12 (−2.5%) | 7.40 ± 0.09 (−1.1%) |
| Ce | 4.19 | 4.16 ± 0.05 (−0.7%) | 4.09 ± 0.06 (−2.4%) | 4.13 ± 0.03 (−1.3%) | 4.02 ± 0.07 (−4.0%) | 3.90 ± 0.02 (−6.8%) |

## Valence photoemission of CeV3SbF20, polymorph S1

An X-ray ejects a valence electron from close to a nucleus, where its orbital is much as in the free atom. So the spectrum is the density of filled states, with each element's s, p, d and f parts weighted by that atomic shell's cross-section: I(E) = Σ (σ/s) × D(E), with s the share that is explained below. The weights fall at different rates as the photons harden, so two photon energies tell the orbitals apart.

The states are from r²SCAN+U, at a cutoff of 500 eV, on the structure that r²SCAN+rVV10 relaxed, and are repeated in LAK, a meta-GGA of another design, for an error bar. Their energies are Kohn–Sham levels, which put localised bands at too small a binding energy. Spin–orbit splitting, satellites, lifetimes and the angle of emission are left out. Spectra are broadened to 0.6 eV at half height.

A cross-section is for a whole electron, while D(E) counts only the part of each state that lies inside the atoms' spheres. So each cross-section is divided by the share of the free atom's orbital that lies inside the same sphere. That is rough where the share is small, as for a cation's empty outer shells.

Nothing bound by more than 34 eV is shown. That limit cuts through these bands, whose peaks may be missing or too low: Ce s in S1.

Polymorph S1 has the space group P1 and 25 atoms in its cell.

Spins in S1 are collinear and opposed, the lowest order found in this cell; in VF4 are parallel (ferromagnetic), as relaxed, which need not be the lowest order; in VF3 are parallel (ferromagnetic), as relaxed, which need not be the lowest order. The atoms of S1 stay where they were relaxed with parallel spins, and ± leaves out relaxing them again. U − J is 3.7 eV on V (set by HSE06's gap) and 3.5 eV on Ce (set by HSE06's moment), in r²SCAN and LAK alike. The orbitals' filling isn't controlled, so a shell that can be filled in several ways need not be in the lowest, or in the same one in every run.

They made up the lowest mixture of competing phases at 0 K in the learned potential of the structure search. DFT may favour another mixture, so a sample that split could hold other phases, with other spectra.

The cross-sections are calculated for free atoms in their ground configurations, in the Hartree–Fock–Slater model, without relativity. For each electron of a shell l they are σ = (4π²αω/3)[l R(l − 1)² + (l + 1) R(l + 1)²]/(2l + 1), with R the radial dipole integral to the continuum. Each orbital is given the cross-section of the element's outermost shell of that kind. Where the filled s or p shell beneath is in the valence too, states within 6 eV of that deep band's peak are given the deep shell's cross-section instead. A d or f part with no such shell in the valence is mostly the neighbours' tails, and gets no weight.

| Shell | Level in the free atom (eV) | Barns per electron at 1.5 keV | Barns per electron at 6 keV | Radius set for the sphere (Å) | Share inside it |
| --- | --- | --- | --- | --- | --- |
| F 2s | -35.9 | 1400 | 29.8 | 0.85 | 0.908 |
| F 2p | -17.0 | 126 | 0.679 | 0.85 | 0.846 |
| V 4s | -6.6 | 262 | 11.9 | 1.45 | 0.361 |
| V 4p | -3.5 | 66.4 | 1 | 1.45 | 0.122 |
| V 3d | -9.8 | 137 | 0.454 | 1.45 | 0.957 |
| Sb 5s | -14.9 | 737 | 50.7 | 1.39 | 0.737 |
| Sb 5p | -7.3 | 516 | 23.3 | 1.39 | 0.503 |
| Sb 4d | -43.0 | 4230 | 58.2 | 1.39 | 0.998 |
| Ce 6s | -4.9 | 177 | 12.4 | 1.45 | 0.105 |
| Ce 5s | -41.8 | 1730 | 121 | 1.45 | 0.977 |
| Ce 6p | -2.9 | 85.3 | 4.38 | 1.45 | 0.032 |
| Ce 5p | -27.1 | 1630 | 83.6 | 1.45 | 0.942 |
| Ce 5d | -6.2 | 756 | 13.9 | 1.45 | 0.654 |
| Ce 4f | -16.9 | 1170 | 4.2 | 1.45 | 0.994 |

### CeV3SbF20, polymorph S1

In r²SCAN+U, on a 5×4×3 mesh, the highest filled level is at 0.9886 eV. The settings and the last cycles are below, and then, as a sample of VASP's projections, those of the highest filled band of spin up at the first k-point. The atoms are 20 F, 3 V, 1 Sb, 1 Ce, in that order.

```
ENCUT = 500
ISMEAR = 0
SIGMA = 0.03
ISPIN = 2
LDAU = True
LDAUL = -1 2 -1 3
LDAUU = 0.0 3.7 0.0 3.5
METAGGA = R2SCAN
LORBIT = 1
RWIGS = 0.85 1.45 1.39 1.45

       N       E                     dE             d eps       ncg     rms          rms(c)
DAV: 125    -0.238844699015E+03   -0.54801E-04   -0.20154E-05 10568   0.602E-02    0.322E-02
DAV: 126    -0.238844709021E+03   -0.10005E-04   -0.21314E-05 10768   0.699E-02
   1 F= -.23884471E+03 E0= -.23884471E+03  d E =-.103864E-23  mag=     1.9999

band   104 # energy    0.97947415 # occ.  1.00000000
ion      s     py     pz     px    dxy    dyz    dz2    dxz  x2-y2  fy3x2   fxyz   fyz2    fz3   fxz2   fzx2    fx3    tot
    1  0.000  0.000  0.000  0.000  0.000  0.000  0.000  0.000  0.000  0.000  0.000  0.000  0.000  0.000  0.000  0.000  0.000
    2  0.000  0.000  0.000  0.000  0.000  0.000  0.000  0.000  0.000  0.000  0.000  0.000  0.000  0.000  0.000  0.000  0.000
    3  0.000  0.000  0.000  0.000  0.000  0.000  0.000  0.000  0.000  0.000  0.000  0.000  0.000  0.000  0.000  0.000  0.000
    4  0.000  0.000  0.000  0.000  0.000  0.000  0.000  0.000  0.000  0.000  0.000  0.000  0.000  0.000  0.000  0.000  0.000
    5  0.000  0.000  0.000  0.000  0.000  0.000  0.000  0.000  0.000  0.000  0.000  0.000  0.000  0.000  0.000  0.000  0.000
    6  0.000  0.000  0.000  0.000  0.000  0.000  0.000  0.000  0.000  0.000  0.000  0.000  0.000  0.000  0.000  0.000  0.000
    7  0.000  0.000  0.000  0.000  0.000  0.000  0.000  0.000  0.000  0.000  0.000  0.000  0.000  0.000  0.000  0.000  0.000
    8  0.000  0.002  0.000  0.000  0.000  0.000  0.000  0.000  0.000  0.000  0.000  0.000  0.000  0.000  0.000  0.000  0.003
    9  0.000  0.000  0.000  0.000  0.000  0.000  0.000  0.000  0.000  0.000  0.000  0.000  0.000  0.000  0.000  0.000  0.000
   10  0.000  0.000  0.000  0.000  0.000  0.000  0.000  0.000  0.000  0.000  0.000  0.000  0.000  0.000  0.000  0.000  0.000
   11  0.000  0.001  0.001  0.000  0.000  0.000  0.000  0.000  0.000  0.000  0.000  0.000  0.000  0.000  0.000  0.000  0.002
   12  0.000  0.000  0.000  0.000  0.000  0.000  0.000  0.000  0.000  0.000  0.000  0.000  0.000  0.000  0.000  0.000  0.000
   13  0.000  0.000  0.002  0.001  0.000  0.000  0.000  0.000  0.000  0.000  0.000  0.000  0.000  0.000  0.000  0.000  0.003
   14  0.000  0.000  0.000  0.000  0.000  0.000  0.000  0.000  0.000  0.000  0.000  0.000  0.000  0.000  0.000  0.000  0.000
   15  0.000  0.000  0.000  0.000  0.000  0.000  0.000  0.000  0.000  0.000  0.000  0.000  0.000  0.000  0.000  0.000  0.000
   16  0.000  0.000  0.000  0.000  0.000  0.000  0.000  0.000  0.000  0.000  0.000  0.000  0.000  0.000  0.000  0.000  0.000
   17  0.000  0.000  0.000  0.001  0.000  0.000  0.000  0.000  0.000  0.000  0.000  0.000  0.000  0.000  0.000  0.000  0.002
   18  0.000  0.001  0.000  0.000  0.000  0.000  0.000  0.000  0.000  0.000  0.000  0.000  0.000  0.000  0.000  0.000  0.001
   19  0.000  0.001  0.001  0.001  0.000  0.000  0.000  0.000  0.000  0.000  0.000  0.000  0.000  0.000  0.000  0.000  0.003
   20  0.000  0.000  0.002  0.000  0.000  0.000  0.000  0.000  0.000  0.000  0.000  0.000  0.000  0.000  0.000  0.000  0.002
   21  0.000  0.000  0.000  0.000  0.000  0.005  0.001  0.000  0.000  0.000  0.000  0.000  0.000  0.000  0.000  0.000  0.007
   22  0.000  0.000  0.000  0.000  0.000  0.000  0.001  0.000  0.001  0.000  0.000  0.000  0.000  0.000  0.000  0.000  0.002
   23  0.000  0.000  0.000  0.000  0.000  0.000  0.000  0.000  0.000  0.000  0.000  0.000  0.000  0.000  0.000  0.000  0.001
   24  0.000  0.000  0.000  0.000  0.000  0.000  0.000  0.000  0.000  0.000  0.000  0.000  0.000  0.000  0.000  0.000  0.000
   25  0.000  0.000  0.000  0.000  0.000  0.001  0.000  0.000  0.000  0.278  0.000  0.129  0.409  0.013  0.025  0.094  0.949
tot    0.001  0.006  0.007  0.004  0.000  0.006  0.002  0.001  0.001  0.278  0.000  0.129  0.409  0.013  0.025  0.094  0.977
```

In LAK+U, on a 5×4×3 mesh, the highest filled level is at 1.0267 eV. The settings and the last cycles are below, and then, as a sample of VASP's projections, those of the highest filled band of spin up at the first k-point. The atoms are 20 F, 3 V, 1 Sb, 1 Ce, in that order.

```
ENCUT = 500
ISMEAR = 0
SIGMA = 0.03
ISPIN = 2
LDAU = True
LDAUL = -1 2 -1 3
LDAUU = 0.0 3.7 0.0 3.5
METAGGA = LAK
LORBIT = 1
RWIGS = 0.85 1.45 1.39 1.45

       N       E                     dE             d eps       ncg     rms          rms(c)
DAV:   4    -0.455311720353E+02    0.15604E-05   -0.72080E-06 13344   0.524E-02    0.859E-03
DAV:   5    -0.455311669670E+02    0.50682E-05   -0.47830E-06 12784   0.383E-02
   1 F= -.45531167E+02 E0= -.45531167E+02  d E =-.106079E-49  mag=     2.0000

band   104 # energy    1.02556846 # occ.  1.00000000
ion      s     py     pz     px    dxy    dyz    dz2    dxz  x2-y2  fy3x2   fxyz   fyz2    fz3   fxz2   fzx2    fx3    tot
    1  0.000  0.000  0.000  0.000  0.000  0.000  0.000  0.000  0.000  0.000  0.000  0.000  0.000  0.000  0.000  0.000  0.000
    2  0.000  0.000  0.000  0.000  0.000  0.000  0.000  0.000  0.000  0.000  0.000  0.000  0.000  0.000  0.000  0.000  0.000
    3  0.000  0.000  0.000  0.000  0.000  0.000  0.000  0.000  0.000  0.000  0.000  0.000  0.000  0.000  0.000  0.000  0.000
    4  0.000  0.000  0.000  0.000  0.000  0.000  0.000  0.000  0.000  0.000  0.000  0.000  0.000  0.000  0.000  0.000  0.000
    5  0.000  0.001  0.000  0.003  0.000  0.000  0.000  0.000  0.000  0.000  0.000  0.000  0.000  0.000  0.000  0.000  0.004
    6  0.000  0.000  0.000  0.000  0.000  0.000  0.000  0.000  0.000  0.000  0.000  0.000  0.000  0.000  0.000  0.000  0.000
    7  0.000  0.000  0.000  0.000  0.000  0.000  0.000  0.000  0.000  0.000  0.000  0.000  0.000  0.000  0.000  0.000  0.000
    8  0.000  0.001  0.000  0.001  0.000  0.000  0.000  0.000  0.000  0.000  0.000  0.000  0.000  0.000  0.000  0.000  0.002
    9  0.000  0.000  0.000  0.000  0.000  0.000  0.000  0.000  0.000  0.000  0.000  0.000  0.000  0.000  0.000  0.000  0.000
   10  0.000  0.000  0.000  0.000  0.000  0.000  0.000  0.000  0.000  0.000  0.000  0.000  0.000  0.000  0.000  0.000  0.000
   11  0.000  0.000  0.000  0.001  0.000  0.000  0.000  0.000  0.000  0.000  0.000  0.000  0.000  0.000  0.000  0.000  0.002
   12  0.000  0.000  0.000  0.000  0.000  0.000  0.000  0.000  0.000  0.000  0.000  0.000  0.000  0.000  0.000  0.000  0.000
   13  0.000  0.001  0.000  0.001  0.000  0.000  0.000  0.000  0.000  0.000  0.000  0.000  0.000  0.000  0.000  0.000  0.002
   14  0.000  0.000  0.000  0.000  0.000  0.000  0.000  0.000  0.000  0.000  0.000  0.000  0.000  0.000  0.000  0.000  0.000
   15  0.000  0.000  0.000  0.000  0.000  0.000  0.000  0.000  0.000  0.000  0.000  0.000  0.000  0.000  0.000  0.000  0.000
   16  0.000  0.000  0.000  0.000  0.000  0.000  0.000  0.000  0.000  0.000  0.000  0.000  0.000  0.000  0.000  0.000  0.000
   17  0.000  0.000  0.000  0.000  0.000  0.000  0.000  0.000  0.000  0.000  0.000  0.000  0.000  0.000  0.000  0.000  0.001
   18  0.000  0.000  0.000  0.000  0.000  0.000  0.000  0.000  0.000  0.000  0.000  0.000  0.000  0.000  0.000  0.000  0.000
   19  0.000  0.000  0.000  0.001  0.000  0.000  0.000  0.000  0.000  0.000  0.000  0.000  0.000  0.000  0.000  0.000  0.001
   20  0.000  0.000  0.000  0.002  0.000  0.000  0.000  0.000  0.000  0.000  0.000  0.000  0.000  0.000  0.000  0.000  0.003
   21  0.000  0.000  0.000  0.000  0.000  0.002  0.000  0.000  0.000  0.000  0.000  0.000  0.000  0.000  0.000  0.000  0.003
   22  0.000  0.000  0.000  0.000  0.000  0.000  0.001  0.000  0.000  0.000  0.000  0.000  0.000  0.000  0.000  0.000  0.001
   23  0.000  0.000  0.000  0.000  0.001  0.001  0.000  0.000  0.000  0.000  0.000  0.000  0.000  0.000  0.000  0.000  0.002
   24  0.000  0.000  0.000  0.000  0.000  0.000  0.000  0.000  0.000  0.000  0.000  0.000  0.000  0.000  0.000  0.000  0.000
   25  0.000  0.000  0.000  0.000  0.000  0.000  0.000  0.000  0.000  0.000  0.003  0.060  0.162  0.209  0.257  0.263  0.955
tot    0.000  0.004  0.002  0.010  0.001  0.003  0.001  0.001  0.001  0.000  0.003  0.060  0.163  0.209  0.257  0.263  0.977
```

The filled states of r²SCAN+U, per eV and atom, summed from VASP's projections with a Gaussian of standard deviation 0.15 eV, and the two spectra in barns per eV and atom, are below. Rows with next to no filled states are left out.

| Binding energy (eV) | F s | F p | V s | V p | V d | V f | Sb s | Sb p | Sb d | Sb f | Ce s | Ce p | Ce d | Ce f | At 1.5 keV | At 6 keV |
| --- | --- | --- | --- | --- | --- | --- | --- | --- | --- | --- | --- | --- | --- | --- | --- | --- |
| -0.4 | 0.000 | 0.000 | 0.000 | 0.000 | 0.000 | 0.000 | 0.000 | 0.000 | 0.000 | 0.000 | 0.000 | 0.000 | 0.000 | 0.003 | 20 | 0.0728 |
| -0.2 | 0.000 | 0.001 | 0.000 | 0.000 | 0.000 | 0.000 | 0.000 | 0.000 | 0.000 | 0.000 | 0.000 | 0.000 | 0.000 | 0.040 | 51.1 | 0.186 |
| 0.0 | 0.000 | 0.002 | 0.000 | 0.000 | 0.001 | 0.000 | 0.000 | 0.000 | 0.000 | 0.000 | 0.000 | 0.000 | 0.000 | 0.101 | 70.3 | 0.256 |
| 0.2 | 0.000 | 0.001 | 0.000 | 0.000 | 0.000 | 0.000 | 0.000 | 0.000 | 0.000 | 0.000 | 0.000 | 0.000 | 0.000 | 0.043 | 52.3 | 0.19 |
| 0.4 | 0.000 | 0.000 | 0.000 | 0.000 | 0.000 | 0.000 | 0.000 | 0.000 | 0.000 | 0.000 | 0.000 | 0.000 | 0.000 | 0.003 | 21 | 0.0762 |
| 1.2 | 0.000 | 0.000 | 0.000 | 0.000 | 0.000 | 0.000 | 0.000 | 0.000 | 0.000 | 0.000 | 0.000 | 0.000 | 0.000 | 0.000 | 1.56 | 0.00782 |
| 1.4 | 0.000 | 0.006 | 0.000 | 0.000 | 0.012 | 0.000 | 0.000 | 0.000 | 0.000 | 0.000 | 0.000 | 0.000 | 0.000 | 0.000 | 5.21 | 0.0263 |
| 1.6 | 0.000 | 0.029 | 0.000 | 0.000 | 0.056 | 0.000 | 0.000 | 0.000 | 0.000 | 0.000 | 0.000 | 0.000 | 0.000 | 0.000 | 10.4 | 0.0519 |
| 1.8 | 0.000 | 0.031 | 0.000 | 0.000 | 0.061 | 0.000 | 0.000 | 0.000 | 0.000 | 0.000 | 0.000 | 0.000 | 0.000 | 0.000 | 14.6 | 0.0705 |
| 2.0 | 0.000 | 0.039 | 0.000 | 0.000 | 0.080 | 0.000 | 0.000 | 0.000 | 0.000 | 0.000 | 0.000 | 0.000 | 0.000 | 0.000 | 17.3 | 0.0809 |
| 2.2 | 0.000 | 0.051 | 0.000 | 0.000 | 0.103 | 0.000 | 0.000 | 0.000 | 0.000 | 0.000 | 0.000 | 0.000 | 0.000 | 0.000 | 17.3 | 0.0807 |
| 2.4 | 0.000 | 0.025 | 0.000 | 0.000 | 0.044 | 0.000 | 0.000 | 0.000 | 0.000 | 0.000 | 0.000 | 0.000 | 0.000 | 0.000 | 15 | 0.0758 |
| 2.6 | 0.000 | 0.044 | 0.000 | 0.000 | 0.005 | 0.000 | 0.000 | 0.000 | 0.000 | 0.000 | 0.000 | 0.000 | 0.000 | 0.000 | 20.2 | 0.119 |
| 2.8 | 0.000 | 0.216 | 0.000 | 0.000 | 0.001 | 0.000 | 0.000 | 0.000 | 0.000 | 0.001 | 0.000 | 0.000 | 0.000 | 0.000 | 42.4 | 0.272 |
| 3.0 | 0.000 | 0.454 | 0.000 | 0.001 | 0.003 | 0.001 | 0.000 | 0.000 | 0.001 | 0.004 | 0.000 | 0.000 | 0.000 | 0.000 | 84.1 | 0.585 |
| 3.2 | 0.000 | 0.761 | 0.000 | 0.002 | 0.006 | 0.005 | 0.000 | 0.000 | 0.003 | 0.008 | 0.000 | 0.001 | 0.000 | 0.000 | 147 | 1.11 |
| 3.4 | 0.001 | 1.226 | 0.001 | 0.004 | 0.012 | 0.014 | 0.000 | 0.001 | 0.008 | 0.010 | 0.000 | 0.002 | 0.001 | 0.001 | 221 | 1.8 |
| 3.6 | 0.002 | 1.597 | 0.001 | 0.006 | 0.018 | 0.024 | 0.000 | 0.001 | 0.013 | 0.009 | 0.000 | 0.002 | 0.002 | 0.002 | 276 | 2.35 |
| 3.8 | 0.002 | 1.515 | 0.001 | 0.007 | 0.018 | 0.029 | 0.000 | 0.002 | 0.014 | 0.006 | 0.000 | 0.003 | 0.002 | 0.002 | 284 | 2.52 |
| 4.0 | 0.002 | 1.206 | 0.001 | 0.007 | 0.017 | 0.028 | 0.000 | 0.002 | 0.011 | 0.004 | 0.000 | 0.003 | 0.002 | 0.002 | 257 | 2.44 |
| 4.2 | 0.002 | 0.962 | 0.001 | 0.009 | 0.019 | 0.026 | 0.000 | 0.003 | 0.010 | 0.002 | 0.000 | 0.004 | 0.002 | 0.002 | 224 | 2.35 |
| 4.4 | 0.002 | 0.799 | 0.002 | 0.013 | 0.022 | 0.022 | 0.000 | 0.003 | 0.009 | 0.002 | 0.000 | 0.005 | 0.003 | 0.002 | 200 | 2.33 |
| 4.6 | 0.003 | 0.707 | 0.003 | 0.023 | 0.028 | 0.018 | 0.000 | 0.003 | 0.007 | 0.001 | 0.000 | 0.005 | 0.002 | 0.001 | 187 | 2.35 |
| 4.8 | 0.004 | 0.703 | 0.005 | 0.032 | 0.039 | 0.016 | 0.000 | 0.003 | 0.006 | 0.001 | 0.000 | 0.005 | 0.002 | 0.001 | 181 | 2.39 |
| 5.0 | 0.004 | 0.676 | 0.006 | 0.035 | 0.052 | 0.013 | 0.000 | 0.003 | 0.004 | 0.001 | 0.000 | 0.006 | 0.002 | 0.001 | 178 | 2.47 |
| 5.2 | 0.004 | 0.651 | 0.006 | 0.035 | 0.067 | 0.011 | 0.000 | 0.004 | 0.002 | 0.001 | 0.000 | 0.007 | 0.003 | 0.001 | 176 | 2.59 |
| 5.4 | 0.004 | 0.628 | 0.008 | 0.033 | 0.079 | 0.009 | 0.000 | 0.005 | 0.002 | 0.001 | 0.000 | 0.007 | 0.004 | 0.001 | 179 | 2.77 |
| 5.6 | 0.005 | 0.658 | 0.013 | 0.035 | 0.093 | 0.009 | 0.000 | 0.008 | 0.002 | 0.001 | 0.001 | 0.007 | 0.005 | 0.001 | 185 | 2.94 |
| 5.8 | 0.006 | 0.674 | 0.013 | 0.036 | 0.103 | 0.008 | 0.000 | 0.012 | 0.001 | 0.001 | 0.001 | 0.005 | 0.007 | 0.002 | 187 | 3 |
| 6.0 | 0.006 | 0.612 | 0.012 | 0.028 | 0.102 | 0.005 | 0.000 | 0.017 | 0.001 | 0.001 | 0.002 | 0.003 | 0.007 | 0.002 | 182 | 2.97 |
| 6.2 | 0.007 | 0.569 | 0.013 | 0.017 | 0.117 | 0.003 | 0.000 | 0.021 | 0.001 | 0.001 | 0.001 | 0.002 | 0.007 | 0.001 | 175 | 2.93 |
| 6.4 | 0.008 | 0.569 | 0.015 | 0.011 | 0.137 | 0.002 | 0.001 | 0.023 | 0.001 | 0.001 | 0.001 | 0.001 | 0.008 | 0.001 | 163 | 2.85 |
| 6.6 | 0.006 | 0.431 | 0.012 | 0.006 | 0.104 | 0.001 | 0.001 | 0.027 | 0.001 | 0.001 | 0.001 | 0.001 | 0.005 | 0.001 | 142 | 2.63 |
| 6.8 | 0.004 | 0.316 | 0.014 | 0.006 | 0.084 | 0.001 | 0.001 | 0.017 | 0.000 | 0.001 | 0.000 | 0.001 | 0.003 | 0.000 | 123 | 2.4 |
| 7.0 | 0.004 | 0.359 | 0.026 | 0.008 | 0.091 | 0.001 | 0.002 | 0.016 | 0.001 | 0.001 | 0.000 | 0.001 | 0.002 | 0.000 | 111 | 2.26 |
| 7.2 | 0.004 | 0.306 | 0.023 | 0.006 | 0.078 | 0.001 | 0.003 | 0.016 | 0.001 | 0.001 | 0.000 | 0.001 | 0.001 | 0.000 | 88.6 | 1.84 |
| 7.4 | 0.002 | 0.117 | 0.008 | 0.003 | 0.035 | 0.000 | 0.001 | 0.005 | 0.000 | 0.000 | 0.000 | 0.000 | 0.000 | 0.000 | 50.7 | 1.04 |
| 7.6 | 0.000 | 0.015 | 0.001 | 0.000 | 0.005 | 0.000 | 0.000 | 0.000 | 0.000 | 0.000 | 0.000 | 0.000 | 0.000 | 0.000 | 18.7 | 0.376 |
| 7.8 | 0.000 | 0.000 | 0.000 | 0.000 | 0.000 | 0.000 | 0.000 | 0.000 | 0.000 | 0.000 | 0.000 | 0.000 | 0.000 | 0.000 | 4.25 | 0.0826 |
| 9.2 | 0.001 | 0.004 | 0.000 | 0.000 | 0.000 | 0.000 | 0.003 | 0.000 | 0.000 | 0.000 | 0.000 | 0.000 | 0.000 | 0.000 | 22.1 | 1.12 |
| 9.4 | 0.008 | 0.041 | 0.000 | 0.000 | 0.001 | 0.000 | 0.035 | 0.000 | 0.000 | 0.000 | 0.000 | 0.000 | 0.000 | 0.000 | 52.3 | 2.64 |
| 9.6 | 0.016 | 0.084 | 0.001 | 0.001 | 0.002 | 0.000 | 0.072 | 0.001 | 0.000 | 0.000 | 0.000 | 0.001 | 0.000 | 0.000 | 67.1 | 3.38 |
| 9.8 | 0.006 | 0.030 | 0.000 | 0.000 | 0.001 | 0.000 | 0.026 | 0.000 | 0.000 | 0.000 | 0.000 | 0.000 | 0.000 | 0.000 | 46.8 | 2.36 |
| 10.0 | 0.000 | 0.002 | 0.000 | 0.000 | 0.000 | 0.000 | 0.002 | 0.000 | 0.000 | 0.000 | 0.000 | 0.000 | 0.000 | 0.000 | 17.7 | 0.893 |
| 15.4 | 0.000 | 0.000 | 0.000 | 0.000 | 0.000 | 0.000 | 0.000 | 0.000 | 0.000 | 0.000 | 0.000 | 0.001 | 0.000 | 0.000 | 41.8 | 2.1 |
| 15.6 | 0.001 | 0.001 | 0.000 | 0.000 | 0.000 | 0.000 | 0.000 | 0.000 | 0.000 | 0.000 | 0.000 | 0.036 | 0.000 | 0.000 | 150 | 7.51 |
| 15.8 | 0.007 | 0.008 | 0.000 | 0.001 | 0.001 | 0.000 | 0.000 | 0.000 | 0.000 | 0.000 | 0.000 | 0.211 | 0.000 | 0.000 | 317 | 15.9 |
| 16.0 | 0.009 | 0.011 | 0.000 | 0.001 | 0.001 | 0.000 | 0.000 | 0.000 | 0.000 | 0.000 | 0.000 | 0.282 | 0.000 | 0.000 | 433 | 21.7 |
| 16.2 | 0.010 | 0.010 | 0.000 | 0.001 | 0.001 | 0.000 | 0.000 | 0.000 | 0.000 | 0.000 | 0.000 | 0.288 | 0.000 | 0.000 | 414 | 20.8 |
| 16.4 | 0.005 | 0.005 | 0.000 | 0.000 | 0.001 | 0.000 | 0.000 | 0.000 | 0.000 | 0.000 | 0.000 | 0.156 | 0.000 | 0.000 | 273 | 13.7 |
| 16.6 | 0.001 | 0.001 | 0.000 | 0.000 | 0.000 | 0.000 | 0.000 | 0.000 | 0.000 | 0.000 | 0.000 | 0.017 | 0.000 | 0.000 | 113 | 5.65 |
| 22.6 | 0.001 | 0.000 | 0.000 | 0.000 | 0.000 | 0.000 | 0.000 | 0.000 | 0.000 | 0.000 | 0.000 | 0.000 | 0.000 | 0.000 | 35.9 | 0.699 |
| 22.8 | 0.030 | 0.000 | 0.000 | 0.000 | 0.000 | 0.000 | 0.000 | 0.000 | 0.004 | 0.000 | 0.000 | 0.000 | 0.000 | 0.000 | 122 | 2.38 |
| 23.0 | 0.147 | 0.000 | 0.000 | 0.000 | 0.000 | 0.000 | 0.000 | 0.001 | 0.018 | 0.000 | 0.000 | 0.000 | 0.000 | 0.000 | 244 | 4.77 |
| 23.2 | 0.176 | 0.001 | 0.000 | 0.000 | 0.000 | 0.000 | 0.000 | 0.002 | 0.021 | 0.000 | 0.000 | 0.000 | 0.000 | 0.000 | 321 | 6.31 |
| 23.4 | 0.182 | 0.001 | 0.000 | 0.000 | 0.000 | 0.000 | 0.000 | 0.003 | 0.019 | 0.001 | 0.000 | 0.000 | 0.000 | 0.000 | 328 | 6.54 |
| 23.6 | 0.104 | 0.001 | 0.000 | 0.002 | 0.001 | 0.001 | 0.000 | 0.002 | 0.008 | 0.000 | 0.000 | 0.000 | 0.000 | 0.000 | 374 | 7.7 |
| 23.8 | 0.279 | 0.002 | 0.002 | 0.017 | 0.008 | 0.008 | 0.000 | 0.002 | 0.001 | 0.001 | 0.000 | 0.000 | 0.000 | 0.000 | 626 | 13.3 |
| 24.0 | 0.728 | 0.004 | 0.004 | 0.038 | 0.019 | 0.018 | 0.000 | 0.008 | 0.001 | 0.003 | 0.001 | 0.001 | 0.000 | 0.000 | 1060 | 22.7 |
| 24.2 | 0.936 | 0.004 | 0.004 | 0.028 | 0.024 | 0.014 | 0.002 | 0.010 | 0.001 | 0.004 | 0.002 | 0.002 | 0.001 | 0.000 | 1450 | 31.4 |
| 24.4 | 1.183 | 0.004 | 0.006 | 0.027 | 0.036 | 0.015 | 0.005 | 0.007 | 0.001 | 0.003 | 0.002 | 0.006 | 0.001 | 0.001 | 1650 | 35.9 |
| 24.6 | 1.069 | 0.003 | 0.009 | 0.025 | 0.037 | 0.013 | 0.004 | 0.004 | 0.001 | 0.002 | 0.001 | 0.009 | 0.001 | 0.000 | 1530 | 33.4 |
| 24.8 | 0.716 | 0.003 | 0.014 | 0.011 | 0.023 | 0.006 | 0.004 | 0.004 | 0.001 | 0.002 | 0.000 | 0.005 | 0.000 | 0.000 | 1140 | 25.1 |
| 25.0 | 0.358 | 0.002 | 0.014 | 0.003 | 0.008 | 0.002 | 0.002 | 0.002 | 0.001 | 0.001 | 0.000 | 0.002 | 0.000 | 0.000 | 712 | 15.7 |
| 25.2 | 0.204 | 0.001 | 0.012 | 0.001 | 0.003 | 0.001 | 0.001 | 0.000 | 0.000 | 0.000 | 0.000 | 0.001 | 0.000 | 0.000 | 424 | 9.44 |
| 25.4 | 0.163 | 0.001 | 0.004 | 0.001 | 0.001 | 0.000 | 0.007 | 0.001 | 0.000 | 0.000 | 0.000 | 0.000 | 0.000 | 0.000 | 285 | 6.45 |
| 25.6 | 0.148 | 0.001 | 0.002 | 0.001 | 0.001 | 0.000 | 0.008 | 0.001 | 0.000 | 0.000 | 0.000 | 0.000 | 0.000 | 0.000 | 193 | 4.42 |
| 25.8 | 0.031 | 0.000 | 0.000 | 0.000 | 0.000 | 0.000 | 0.002 | 0.000 | 0.000 | 0.000 | 0.000 | 0.000 | 0.000 | 0.000 | 95.8 | 2.21 |
| 26.0 | 0.001 | 0.000 | 0.000 | 0.000 | 0.000 | 0.000 | 0.000 | 0.000 | 0.000 | 0.000 | 0.000 | 0.000 | 0.000 | 0.000 | 28.7 | 0.662 |
| 29.8 | 0.000 | 0.000 | 0.000 | 0.000 | 0.000 | 0.000 | 0.000 | 0.000 | 0.005 | 0.000 | 0.000 | 0.000 | 0.000 | 0.000 | 274 | 3.77 |
| 30.0 | 0.000 | 0.000 | 0.000 | 0.000 | 0.000 | 0.000 | 0.000 | 0.000 | 0.118 | 0.000 | 0.000 | 0.000 | 0.000 | 0.000 | 863 | 11.9 |
| 30.2 | 0.000 | 0.001 | 0.000 | 0.000 | 0.000 | 0.000 | 0.000 | 0.000 | 0.534 | 0.000 | 0.000 | 0.000 | 0.000 | 0.000 | 1510 | 20.8 |
| 30.4 | 0.001 | 0.000 | 0.000 | 0.000 | 0.000 | 0.000 | 0.000 | 0.000 | 0.455 | 0.000 | 0.000 | 0.000 | 0.000 | 0.000 | 1560 | 21.5 |
| 30.6 | 0.004 | 0.001 | 0.000 | 0.000 | 0.000 | 0.000 | 0.000 | 0.000 | 0.133 | 0.000 | 0.000 | 0.000 | 0.000 | 0.000 | 1240 | 17.2 |
| 30.8 | 0.020 | 0.004 | 0.000 | 0.000 | 0.000 | 0.000 | 0.000 | 0.000 | 0.329 | 0.000 | 0.000 | 0.000 | 0.000 | 0.000 | 1140 | 15.9 |
| 31.0 | 0.018 | 0.003 | 0.000 | 0.000 | 0.000 | 0.000 | 0.000 | 0.000 | 0.300 | 0.000 | 0.000 | 0.000 | 0.000 | 0.000 | 943 | 13.1 |
| 31.2 | 0.003 | 0.001 | 0.000 | 0.000 | 0.000 | 0.000 | 0.000 | 0.000 | 0.047 | 0.000 | 0.000 | 0.000 | 0.000 | 0.000 | 481 | 6.7 |
| 31.4 | 0.000 | 0.000 | 0.000 | 0.000 | 0.000 | 0.000 | 0.000 | 0.000 | 0.001 | 0.000 | 0.000 | 0.000 | 0.000 | 0.000 | 136 | 1.89 |
| 33.2 | 0.000 | 0.000 | 0.000 | 0.000 | 0.000 | 0.000 | 0.000 | 0.000 | 0.000 | 0.000 | 0.001 | 0.000 | 0.000 | 0.000 | 21.2 | 1.47 |
| 33.4 | 0.000 | 0.000 | 0.000 | 0.000 | 0.000 | 0.000 | 0.000 | 0.000 | 0.000 | 0.000 | 0.023 | 0.000 | 0.000 | 0.000 | 64.1 | 4.45 |
| 33.6 | 0.001 | 0.000 | 0.000 | 0.000 | 0.000 | 0.000 | 0.000 | 0.000 | 0.000 | 0.000 | 0.092 | 0.000 | 0.000 | 0.000 | 110 | 7.66 |
| 33.8 | 0.001 | 0.000 | 0.000 | 0.000 | 0.000 | 0.000 | 0.000 | 0.000 | 0.000 | 0.000 | 0.068 | 0.000 | 0.000 | 0.000 | 123 | 8.55 |
| 34.0 | 0.001 | 0.000 | 0.000 | 0.000 | 0.000 | 0.000 | 0.000 | 0.000 | 0.000 | 0.000 | 0.067 | 0.000 | 0.000 | 0.000 | 117 | 8.14 |

The peaks at 1.5 keV are below. A peak's place in LAK is the energy that has the same share of the electrons above it.

| Phase | Binding energy (eV) | In LAK (eV) | Height (b/eV per atom) | Made of |
| --- | --- | --- | --- | --- |
| S1 | 0.0 ± <0.1 | 0.0 | 70.3 | Ce f 99% |
| S1 | 3.7 ± <0.1 | 3.7 | 286 | F p 74%, Sb d 18% |
| S1 | 9.6 ± 0.1 | 9.5 | 67.1 | Sb s 64%, F s 21%, F p 11% |
| S1 | 16.1 ± <0.1 | 16.1 | 442 | Ce p 97% |
| S1 | 24.4 ± 0.7 | 25.1 | 1650 | F s 97% |
| S1 | 30.3 ± 0.3 | 30.6 | 1620 | Sb d 100% |

### VF4, a competing phase

In r²SCAN+U, on a 6×6×6 mesh, the highest filled level is at -0.5416 eV. The settings and the last cycles are below, and then, as a sample of VASP's projections, those of the highest filled band of spin up at the first k-point. The atoms are 8 F, 2 V, in that order.

```
ENCUT = 500
ISMEAR = 0
SIGMA = 0.03
ISPIN = 2
LDAU = True
LDAUL = -1 2
LDAUU = 0.0 3.7
METAGGA = R2SCAN
LORBIT = 1
RWIGS = 0.85 1.45

       N       E                     dE             d eps       ncg     rms          rms(c)
DAV:  20    -0.837183434128E+02   -0.43110E-04   -0.12850E-04 13280   0.113E-01    0.198E-02
DAV:  21    -0.837183417140E+02    0.16988E-05   -0.26167E-05 10512   0.772E-02
   1 F= -.83718342E+02 E0= -.83718342E+02  d E =-.750989E-43  mag=     2.0000

band    42 # energy   -0.54243454 # occ.  1.00000000
ion      s     py     pz     px    dxy    dyz    dz2    dxz  x2-y2  fy3x2   fxyz   fyz2    fz3   fxz2   fzx2    fx3    tot
    1  0.000  0.004  0.000  0.001  0.000  0.000  0.000  0.000  0.000  0.000  0.000  0.000  0.000  0.000  0.000  0.000  0.005
    2  0.000  0.004  0.000  0.001  0.000  0.000  0.000  0.000  0.000  0.000  0.000  0.000  0.000  0.000  0.000  0.000  0.005
    3  0.000  0.004  0.000  0.001  0.000  0.000  0.000  0.000  0.000  0.000  0.000  0.000  0.000  0.000  0.000  0.000  0.005
    4  0.000  0.004  0.000  0.001  0.000  0.000  0.000  0.000  0.000  0.000  0.000  0.000  0.000  0.000  0.000  0.000  0.005
    5  0.000  0.030  0.016  0.010  0.000  0.000  0.000  0.000  0.000  0.000  0.000  0.000  0.000  0.000  0.000  0.000  0.056
    6  0.000  0.030  0.016  0.010  0.000  0.000  0.000  0.000  0.000  0.000  0.000  0.000  0.000  0.000  0.000  0.000  0.056
    7  0.000  0.030  0.016  0.010  0.000  0.000  0.000  0.000  0.000  0.000  0.000  0.000  0.000  0.000  0.000  0.000  0.056
    8  0.000  0.030  0.016  0.010  0.000  0.000  0.000  0.000  0.000  0.000  0.000  0.000  0.000  0.000  0.000  0.000  0.056
    9  0.000  0.000  0.000  0.000  0.014  0.055  0.144  0.070  0.064  0.000  0.000  0.000  0.000  0.000  0.000  0.000  0.346
   10  0.000  0.000  0.000  0.000  0.014  0.055  0.144  0.070  0.064  0.000  0.000  0.000  0.000  0.000  0.000  0.000  0.346
tot    0.001  0.133  0.064  0.045  0.028  0.112  0.287  0.140  0.127  0.000  0.000  0.000  0.000  0.000  0.000  0.000  0.938
```

In LAK+U, on a 6×6×6 mesh, the highest filled level is at -0.6256 eV. The settings and the last cycles are below, and then, as a sample of VASP's projections, those of the highest filled band of spin up at the first k-point. The atoms are 8 F, 2 V, in that order.

```
ENCUT = 500
ISMEAR = 0
SIGMA = 0.03
ISPIN = 2
LDAU = True
LDAUL = -1 2
LDAUU = 0.0 3.7
METAGGA = LAK
LORBIT = 1
RWIGS = 0.85 1.45

       N       E                     dE             d eps       ncg     rms          rms(c)
DAV:  19    -0.448104477608E+02   -0.69587E-04   -0.30370E-04 17184   0.180E-01    0.369E-02
DAV:  20    -0.448104522963E+02   -0.45355E-05   -0.55946E-05 15828   0.117E-01
   1 F= -.44810452E+02 E0= -.44810452E+02  d E =-.842225E-15  mag=     2.0000

band    42 # energy   -0.62670703 # occ.  1.00000000
ion      s     py     pz     px    dxy    dyz    dz2    dxz  x2-y2  fy3x2   fxyz   fyz2    fz3   fxz2   fzx2    fx3    tot
    1  0.000  0.004  0.000  0.001  0.000  0.000  0.000  0.000  0.000  0.000  0.000  0.000  0.000  0.000  0.000  0.000  0.005
    2  0.000  0.004  0.000  0.001  0.000  0.000  0.000  0.000  0.000  0.000  0.000  0.000  0.000  0.000  0.000  0.000  0.005
    3  0.000  0.004  0.000  0.001  0.000  0.000  0.000  0.000  0.000  0.000  0.000  0.000  0.000  0.000  0.000  0.000  0.005
    4  0.000  0.004  0.000  0.001  0.000  0.000  0.000  0.000  0.000  0.000  0.000  0.000  0.000  0.000  0.000  0.000  0.005
    5  0.000  0.031  0.016  0.010  0.000  0.000  0.000  0.000  0.000  0.000  0.000  0.000  0.000  0.000  0.000  0.000  0.058
    6  0.000  0.031  0.016  0.010  0.000  0.000  0.000  0.000  0.000  0.000  0.000  0.000  0.000  0.000  0.000  0.000  0.058
    7  0.000  0.031  0.016  0.010  0.000  0.000  0.000  0.000  0.000  0.000  0.000  0.000  0.000  0.000  0.000  0.000  0.058
    8  0.000  0.031  0.016  0.010  0.000  0.000  0.000  0.000  0.000  0.000  0.000  0.000  0.000  0.000  0.000  0.000  0.058
    9  0.000  0.000  0.000  0.000  0.012  0.055  0.139  0.070  0.065  0.000  0.000  0.000  0.000  0.000  0.000  0.000  0.341
   10  0.000  0.000  0.000  0.000  0.012  0.055  0.139  0.070  0.065  0.000  0.000  0.000  0.000  0.000  0.000  0.000  0.341
tot    0.001  0.138  0.066  0.047  0.024  0.111  0.278  0.139  0.130  0.000  0.000  0.000  0.000  0.000  0.000  0.000  0.935
```

The filled states of r²SCAN+U, per eV and atom, summed from VASP's projections with a Gaussian of standard deviation 0.15 eV, and the two spectra in barns per eV and atom, are below. Rows with next to no filled states are left out.

| Binding energy (eV) | F s | F p | V s | V p | V d | V f | At 1.5 keV | At 6 keV |
| --- | --- | --- | --- | --- | --- | --- | --- | --- |
| -0.4 | 0.000 | 0.000 | 0.000 | 0.000 | 0.001 | 0.000 | 2.39 | 0.0105 |
| -0.2 | 0.000 | 0.007 | 0.000 | 0.000 | 0.018 | 0.000 | 8.99 | 0.0402 |
| 0.0 | 0.000 | 0.041 | 0.000 | 0.000 | 0.100 | 0.000 | 20.6 | 0.0938 |
| 0.2 | 0.000 | 0.081 | 0.001 | 0.001 | 0.185 | 0.001 | 29.9 | 0.138 |
| 0.4 | 0.000 | 0.071 | 0.000 | 0.001 | 0.153 | 0.001 | 29.1 | 0.135 |
| 0.6 | 0.000 | 0.040 | 0.000 | 0.000 | 0.087 | 0.001 | 21.6 | 0.1 |
| 0.8 | 0.000 | 0.027 | 0.000 | 0.000 | 0.054 | 0.001 | 17.5 | 0.087 |
| 1.0 | 0.000 | 0.033 | 0.000 | 0.000 | 0.029 | 0.001 | 31.9 | 0.183 |
| 1.2 | 0.000 | 0.284 | 0.000 | 0.003 | 0.013 | 0.010 | 85.1 | 0.514 |
| 1.4 | 0.001 | 1.195 | 0.001 | 0.013 | 0.033 | 0.041 | 169 | 1.04 |
| 1.6 | 0.002 | 1.688 | 0.002 | 0.026 | 0.050 | 0.061 | 233 | 1.47 |
| 1.8 | 0.003 | 1.488 | 0.002 | 0.034 | 0.046 | 0.060 | 248 | 1.63 |
| 2.0 | 0.003 | 1.361 | 0.002 | 0.044 | 0.047 | 0.055 | 236 | 1.62 |
| 2.2 | 0.003 | 1.222 | 0.003 | 0.050 | 0.050 | 0.046 | 214 | 1.53 |
| 2.4 | 0.003 | 0.965 | 0.002 | 0.047 | 0.051 | 0.033 | 181 | 1.33 |
| 2.6 | 0.003 | 0.739 | 0.002 | 0.037 | 0.052 | 0.021 | 145 | 1.07 |
| 2.8 | 0.002 | 0.539 | 0.001 | 0.023 | 0.049 | 0.014 | 113 | 0.838 |
| 3.0 | 0.002 | 0.433 | 0.001 | 0.018 | 0.046 | 0.010 | 93.4 | 0.695 |
| 3.2 | 0.002 | 0.405 | 0.002 | 0.016 | 0.061 | 0.008 | 87.9 | 0.671 |
| 3.4 | 0.003 | 0.428 | 0.003 | 0.015 | 0.079 | 0.008 | 94.8 | 0.781 |
| 3.6 | 0.004 | 0.461 | 0.007 | 0.015 | 0.094 | 0.007 | 117 | 1.1 |
| 3.8 | 0.007 | 0.645 | 0.017 | 0.027 | 0.139 | 0.009 | 159 | 1.69 |
| 4.0 | 0.010 | 0.860 | 0.032 | 0.050 | 0.184 | 0.013 | 204 | 2.36 |
| 4.2 | 0.011 | 0.929 | 0.042 | 0.059 | 0.204 | 0.013 | 228 | 2.76 |
| 4.4 | 0.010 | 0.923 | 0.043 | 0.051 | 0.230 | 0.010 | 217 | 2.62 |
| 4.6 | 0.006 | 0.670 | 0.026 | 0.036 | 0.192 | 0.007 | 171 | 1.99 |
| 4.8 | 0.002 | 0.362 | 0.011 | 0.024 | 0.117 | 0.005 | 120 | 1.34 |
| 5.0 | 0.001 | 0.296 | 0.011 | 0.019 | 0.108 | 0.004 | 94.4 | 1.09 |
| 5.2 | 0.001 | 0.345 | 0.022 | 0.014 | 0.132 | 0.003 | 90.4 | 1.19 |
| 5.4 | 0.001 | 0.341 | 0.035 | 0.008 | 0.127 | 0.002 | 83.1 | 1.24 |
| 5.6 | 0.000 | 0.211 | 0.026 | 0.003 | 0.079 | 0.001 | 58.5 | 0.955 |
| 5.8 | 0.000 | 0.048 | 0.007 | 0.000 | 0.019 | 0.000 | 27.8 | 0.477 |
| 6.0 | 0.000 | 0.003 | 0.000 | 0.000 | 0.001 | 0.000 | 8.27 | 0.146 |
| 21.2 | 0.001 | 0.000 | 0.000 | 0.000 | 0.000 | 0.000 | 71.9 | 1.51 |
| 21.4 | 0.056 | 0.000 | 0.000 | 0.005 | 0.000 | 0.003 | 286 | 6.01 |
| 21.6 | 0.449 | 0.002 | 0.000 | 0.044 | 0.000 | 0.023 | 640 | 13.5 |
| 21.8 | 0.785 | 0.003 | 0.000 | 0.076 | 0.001 | 0.040 | 846 | 17.8 |
| 22.0 | 0.351 | 0.001 | 0.001 | 0.031 | 0.004 | 0.016 | 813 | 17.2 |
| 22.2 | 0.403 | 0.003 | 0.010 | 0.004 | 0.045 | 0.002 | 916 | 19.4 |
| 22.4 | 0.927 | 0.007 | 0.022 | 0.007 | 0.103 | 0.003 | 1240 | 26.4 |
| 22.6 | 0.972 | 0.004 | 0.011 | 0.030 | 0.058 | 0.014 | 1490 | 31.6 |
| 22.8 | 1.095 | 0.002 | 0.011 | 0.040 | 0.035 | 0.019 | 1480 | 31.6 |
| 23.0 | 0.803 | 0.002 | 0.024 | 0.018 | 0.024 | 0.008 | 1220 | 26 |
| 23.2 | 0.492 | 0.001 | 0.027 | 0.006 | 0.009 | 0.003 | 798 | 17.2 |
| 23.4 | 0.191 | 0.001 | 0.013 | 0.002 | 0.002 | 0.001 | 404 | 8.79 |
| 23.6 | 0.029 | 0.000 | 0.002 | 0.000 | 0.000 | 0.000 | 146 | 3.19 |
| 23.8 | 0.001 | 0.000 | 0.000 | 0.000 | 0.000 | 0.000 | 34.4 | 0.755 |

The peaks at 1.5 keV are below. A peak's place in LAK is the energy that has the same share of the electrons above it.

| Phase | Binding energy (eV) | In LAK (eV) | Height (b/eV per atom) | Made of |
| --- | --- | --- | --- | --- |
| VF4 | 1.8 ± 0.1 | 1.7 | 248 | F p 88% |
| VF4 | 4.2 ± 0.1 | 4.1 | 228 | F p 57%, V d 13%, V p 12%, V s 12% |
| VF4 | 21.8 ± 0.5 | 22.3 | 846 | F s 97% |
| VF4 | 22.7 ± 0.5 | 23.2 | 1520 | F s 98% |

### SbF5, a competing phase

In r²SCAN, on a 8×6×6 mesh, the highest filled level is at -1.9898 eV. The settings and the last cycles are below, and then, as a sample of VASP's projections, those of the highest filled band at the first k-point. The atoms are 5 F, 1 Sb, in that order.

```
ENCUT = 500
ISMEAR = 0
SIGMA = 0.03
METAGGA = R2SCAN
LORBIT = 1
RWIGS = 0.85 1.39

       N       E                     dE             d eps       ncg     rms          rms(c)
DAV:   7    -0.555595548984E+02    0.63485E-05   -0.16936E-05  8184   0.384E-02    0.229E-02
DAV:   8    -0.555595525683E+02    0.23301E-05   -0.10857E-06  6928   0.433E-02
   1 F= -.55559553E+02 E0= -.55559553E+02  d E =-.431057E-30

band    25 # energy   -2.38517701 # occ.  2.00000000
ion      s     py     pz     px    dxy    dyz    dz2    dxz  x2-y2  fy3x2   fxyz   fyz2    fz3   fxz2   fzx2    fx3    tot
    1  0.000  0.025  0.000  0.313  0.000  0.000  0.000  0.000  0.000  0.000  0.000  0.000  0.000  0.000  0.000  0.000  0.339
    2  0.000  0.001  0.000  0.008  0.000  0.000  0.000  0.000  0.000  0.000  0.000  0.000  0.000  0.000  0.000  0.000  0.009
    3  0.000  0.025  0.000  0.313  0.000  0.000  0.000  0.000  0.000  0.000  0.000  0.000  0.000  0.000  0.000  0.000  0.339
    4  0.000  0.000  0.000  0.057  0.000  0.000  0.000  0.000  0.000  0.000  0.000  0.000  0.000  0.000  0.000  0.000  0.058
    5  0.000  0.000  0.000  0.057  0.000  0.000  0.000  0.000  0.000  0.000  0.000  0.000  0.000  0.000  0.000  0.000  0.058
    6  0.000  0.000  0.000  0.001  0.000  0.000  0.000  0.000  0.000  0.023  0.000  0.000  0.000  0.000  0.000  0.007  0.031
tot    0.001  0.052  0.000  0.749  0.000  0.000  0.000  0.000  0.000  0.023  0.000  0.000  0.000  0.000  0.000  0.007  0.833
```

In LAK, on a 8×6×6 mesh, the highest filled level is at -1.9471 eV. The settings and the last cycles are below, and then, as a sample of VASP's projections, those of the highest filled band at the first k-point. The atoms are 5 F, 1 Sb, in that order.

```
ENCUT = 500
ISMEAR = 0
SIGMA = 0.03
METAGGA = LAK
LORBIT = 1
RWIGS = 0.85 1.39

       N       E                     dE             d eps       ncg     rms          rms(c)
DAV:  13     0.709591751857E+01    0.63691E-05   -0.24348E-06  6792   0.493E-02    0.329E-03
DAV:  14     0.709592175399E+01    0.42354E-05   -0.19359E-06  6824   0.410E-02
   1 F= 0.70959218E+01 E0= 0.70959218E+01  d E =-.599328E-29

band    25 # energy   -2.33685786 # occ.  2.00000000
ion      s     py     pz     px    dxy    dyz    dz2    dxz  x2-y2  fy3x2   fxyz   fyz2    fz3   fxz2   fzx2    fx3    tot
    1  0.000  0.058  0.000  0.265  0.000  0.000  0.000  0.000  0.000  0.000  0.000  0.000  0.000  0.000  0.000  0.000  0.324
    2  0.000  0.000  0.000  0.009  0.000  0.000  0.000  0.000  0.000  0.000  0.000  0.000  0.000  0.000  0.000  0.000  0.009
    3  0.000  0.058  0.000  0.265  0.000  0.000  0.000  0.000  0.000  0.000  0.000  0.000  0.000  0.000  0.000  0.000  0.324
    4  0.000  0.048  0.000  0.024  0.000  0.000  0.000  0.000  0.000  0.000  0.000  0.000  0.000  0.000  0.000  0.000  0.072
    5  0.000  0.048  0.000  0.024  0.000  0.000  0.000  0.000  0.000  0.000  0.000  0.000  0.000  0.000  0.000  0.000  0.072
    6  0.000  0.001  0.000  0.000  0.000  0.000  0.000  0.000  0.000  0.011  0.000  0.000  0.000  0.000  0.000  0.018  0.031
tot    0.001  0.212  0.000  0.588  0.000  0.000  0.000  0.000  0.000  0.011  0.000  0.000  0.000  0.000  0.000  0.018  0.832
```

The filled states of r²SCAN, per eV and atom, summed from VASP's projections with a Gaussian of standard deviation 0.15 eV, and the two spectra in barns per eV and atom, are below. Rows with next to no filled states are left out.

| Binding energy (eV) | F s | F p | Sb s | Sb p | Sb d | Sb f | At 1.5 keV | At 6 keV |
| --- | --- | --- | --- | --- | --- | --- | --- | --- |
| -0.4 | 0.000 | 0.006 | 0.000 | 0.000 | 0.000 | 0.000 | 11.8 | 0.0709 |
| -0.2 | 0.000 | 0.132 | 0.000 | 0.000 | 0.000 | 0.000 | 42.1 | 0.262 |
| 0.0 | 0.000 | 0.604 | 0.000 | 0.000 | 0.001 | 0.001 | 100 | 0.664 |
| 0.2 | 0.000 | 0.934 | 0.000 | 0.001 | 0.005 | 0.008 | 182 | 1.33 |
| 0.4 | 0.001 | 1.519 | 0.000 | 0.003 | 0.016 | 0.024 | 277 | 2.21 |
| 0.6 | 0.002 | 1.783 | 0.000 | 0.004 | 0.025 | 0.032 | 354 | 3.07 |
| 0.8 | 0.003 | 1.542 | 0.000 | 0.004 | 0.038 | 0.028 | 399 | 3.75 |
| 1.0 | 0.004 | 1.424 | 0.000 | 0.004 | 0.055 | 0.024 | 401 | 4.01 |
| 1.2 | 0.003 | 1.126 | 0.000 | 0.003 | 0.046 | 0.017 | 347 | 3.58 |
| 1.4 | 0.002 | 0.774 | 0.000 | 0.004 | 0.026 | 0.012 | 267 | 2.8 |
| 1.6 | 0.003 | 0.695 | 0.001 | 0.006 | 0.020 | 0.011 | 206 | 2.23 |
| 1.8 | 0.003 | 0.559 | 0.001 | 0.007 | 0.018 | 0.008 | 163 | 1.84 |
| 2.0 | 0.002 | 0.341 | 0.000 | 0.007 | 0.010 | 0.005 | 128 | 1.58 |
| 2.2 | 0.002 | 0.340 | 0.001 | 0.012 | 0.005 | 0.008 | 128 | 1.77 |
| 2.4 | 0.004 | 0.600 | 0.003 | 0.023 | 0.011 | 0.014 | 166 | 2.48 |
| 2.6 | 0.006 | 0.756 | 0.005 | 0.030 | 0.019 | 0.014 | 200 | 3.07 |
| 2.8 | 0.005 | 0.597 | 0.005 | 0.025 | 0.018 | 0.008 | 196 | 3.13 |
| 3.0 | 0.004 | 0.370 | 0.005 | 0.016 | 0.017 | 0.003 | 180 | 3.24 |
| 3.2 | 0.007 | 0.322 | 0.005 | 0.037 | 0.013 | 0.002 | 196 | 4.32 |
| 3.4 | 0.019 | 0.566 | 0.003 | 0.113 | 0.007 | 0.006 | 243 | 6.17 |
| 3.6 | 0.025 | 0.696 | 0.003 | 0.144 | 0.006 | 0.006 | 268 | 7.18 |
| 3.8 | 0.019 | 0.507 | 0.008 | 0.104 | 0.006 | 0.003 | 239 | 6.53 |
| 4.0 | 0.013 | 0.345 | 0.014 | 0.067 | 0.008 | 0.002 | 175 | 4.83 |
| 4.2 | 0.006 | 0.151 | 0.009 | 0.027 | 0.005 | 0.001 | 100 | 2.8 |
| 4.4 | 0.001 | 0.023 | 0.002 | 0.004 | 0.001 | 0.000 | 42.6 | 1.21 |
| 4.6 | 0.000 | 0.002 | 0.001 | 0.000 | 0.000 | 0.000 | 22.4 | 0.748 |
| 4.8 | 0.002 | 0.027 | 0.008 | 0.004 | 0.001 | 0.000 | 37.5 | 1.41 |
| 5.0 | 0.008 | 0.100 | 0.032 | 0.016 | 0.004 | 0.001 | 59.3 | 2.26 |
| 5.2 | 0.007 | 0.078 | 0.025 | 0.012 | 0.003 | 0.001 | 55.2 | 2.12 |
| 5.4 | 0.001 | 0.014 | 0.005 | 0.002 | 0.001 | 0.000 | 34.4 | 1.38 |
| 5.6 | 0.002 | 0.009 | 0.008 | 0.000 | 0.000 | 0.000 | 29.5 | 1.35 |
| 5.8 | 0.008 | 0.037 | 0.035 | 0.000 | 0.001 | 0.000 | 39.5 | 1.9 |
| 6.0 | 0.007 | 0.033 | 0.030 | 0.001 | 0.001 | 0.000 | 40.6 | 1.89 |
| 6.2 | 0.001 | 0.032 | 0.005 | 0.009 | 0.000 | 0.001 | 32.1 | 1.34 |
| 6.4 | 0.000 | 0.067 | 0.000 | 0.021 | 0.000 | 0.002 | 26.4 | 0.979 |
| 6.6 | 0.000 | 0.031 | 0.001 | 0.010 | 0.000 | 0.001 | 27.6 | 1.09 |
| 6.8 | 0.003 | 0.031 | 0.012 | 0.006 | 0.000 | 0.001 | 42.5 | 1.88 |
| 7.0 | 0.009 | 0.102 | 0.044 | 0.020 | 0.000 | 0.002 | 60.7 | 2.78 |
| 7.2 | 0.006 | 0.064 | 0.028 | 0.012 | 0.000 | 0.001 | 62.6 | 2.91 |
| 7.4 | 0.004 | 0.030 | 0.019 | 0.004 | 0.000 | 0.000 | 67.7 | 3.2 |
| 7.6 | 0.012 | 0.093 | 0.063 | 0.009 | 0.001 | 0.001 | 94.8 | 4.54 |
| 7.8 | 0.014 | 0.096 | 0.070 | 0.007 | 0.002 | 0.001 | 125 | 5.98 |
| 8.0 | 0.021 | 0.127 | 0.105 | 0.003 | 0.004 | 0.000 | 132 | 6.34 |
| 8.2 | 0.014 | 0.083 | 0.070 | 0.001 | 0.003 | 0.000 | 99.3 | 4.76 |
| 8.4 | 0.002 | 0.013 | 0.011 | 0.000 | 0.000 | 0.000 | 46.1 | 2.21 |
| 8.6 | 0.000 | 0.000 | 0.000 | 0.000 | 0.000 | 0.000 | 12.4 | 0.594 |
| 19.8 | 0.002 | 0.000 | 0.000 | 0.000 | 0.000 | 0.000 | 118 | 2.25 |
| 20.0 | 0.083 | 0.000 | 0.000 | 0.000 | 0.012 | 0.000 | 413 | 7.93 |
| 20.2 | 0.525 | 0.001 | 0.000 | 0.000 | 0.073 | 0.000 | 787 | 15.1 |
| 20.4 | 0.573 | 0.001 | 0.000 | 0.000 | 0.080 | 0.000 | 812 | 15.6 |
| 20.6 | 0.108 | 0.000 | 0.000 | 0.000 | 0.015 | 0.000 | 463 | 8.89 |
| 20.8 | 0.005 | 0.000 | 0.000 | 0.000 | 0.001 | 0.000 | 210 | 4.18 |
| 21.0 | 0.041 | 0.000 | 0.001 | 0.001 | 0.003 | 0.000 | 361 | 7.71 |
| 21.2 | 0.372 | 0.004 | 0.008 | 0.012 | 0.020 | 0.004 | 969 | 21 |
| 21.4 | 1.285 | 0.016 | 0.016 | 0.060 | 0.031 | 0.021 | 1700 | 37.1 |
| 21.6 | 1.500 | 0.020 | 0.023 | 0.073 | 0.027 | 0.026 | 1820 | 40.1 |
| 21.8 | 0.615 | 0.009 | 0.027 | 0.021 | 0.019 | 0.007 | 1210 | 26.9 |
| 22.0 | 0.114 | 0.002 | 0.009 | 0.001 | 0.005 | 0.001 | 507 | 11.3 |
| 22.2 | 0.007 | 0.000 | 0.001 | 0.000 | 0.000 | 0.000 | 134 | 3.01 |
| 22.8 | 0.003 | 0.000 | 0.000 | 0.000 | 0.000 | 0.000 | 93.3 | 2.1 |
| 23.0 | 0.091 | 0.000 | 0.003 | 0.002 | 0.001 | 0.001 | 321 | 7.22 |
| 23.2 | 0.515 | 0.002 | 0.021 | 0.010 | 0.005 | 0.003 | 607 | 13.7 |
| 23.4 | 0.567 | 0.003 | 0.029 | 0.009 | 0.007 | 0.003 | 632 | 14.3 |
| 23.6 | 0.126 | 0.001 | 0.008 | 0.001 | 0.002 | 0.000 | 363 | 8.25 |
| 23.8 | 0.006 | 0.000 | 0.000 | 0.000 | 0.000 | 0.000 | 115 | 2.62 |
| 27.4 | 0.000 | 0.000 | 0.000 | 0.000 | 0.022 | 0.000 | 814 | 11.2 |
| 27.6 | 0.000 | 0.000 | 0.000 | 0.000 | 0.366 | 0.000 | 2620 | 36.1 |
| 27.8 | 0.000 | 0.001 | 0.000 | 0.000 | 1.410 | 0.000 | 5140 | 70.8 |
| 28.0 | 0.000 | 0.002 | 0.000 | 0.000 | 2.102 | 0.000 | 6370 | 87.8 |
| 28.2 | 0.005 | 0.002 | 0.000 | 0.000 | 1.067 | 0.000 | 5710 | 78.9 |
| 28.4 | 0.050 | 0.010 | 0.000 | 0.000 | 0.997 | 0.000 | 5050 | 70 |
| 28.6 | 0.090 | 0.016 | 0.000 | 0.000 | 1.522 | 0.000 | 4450 | 61.9 |
| 28.8 | 0.031 | 0.005 | 0.000 | 0.000 | 0.508 | 0.000 | 2760 | 38.5 |
| 29.0 | 0.002 | 0.000 | 0.000 | 0.000 | 0.034 | 0.000 | 1000 | 14 |

The peaks at 1.5 keV are below. A peak's place in LAK is the energy that has the same share of the electrons above it.

| Phase | Binding energy (eV) | In LAK (eV) | Height (b/eV per atom) | Made of |
| --- | --- | --- | --- | --- |
| SbF5 | 0.9 ± <0.1 | 0.9 | 406 | F p 53%, Sb d 44% |
| SbF5 | 3.6 ± <0.1 | 3.6 | 268 | Sb p 44%, F p 32%, F s 12%, Sb d 11% |
| SbF5 | 5.1 ± <0.1 | 5.1 | 61.2 | Sb s 35%, Sb p 18%, Sb d 17%, F p 16%, F s 14% |
| SbF5 | 7.9 ± 0.1 | 7.8 | 133 | Sb s 59%, F s 18%, F p 11% |
| SbF5 | 20.3 ± 0.6 | 20.9 | 863 | F s 72%, Sb d 28% |
| SbF5 | 21.5 ± 0.6 | 22.1 | 1870 | F s 90% |
| SbF5 | 23.3 ± 0.6 | 23.9 | 667 | F s 93% |
| SbF5 | 28.0 ± 0.3 | 28.3 | 6370 | Sb d 100% |

### VF3, a competing phase

In r²SCAN+U, on a 7×7×6 mesh, the highest filled level is at 1.7834 eV. The settings and the last cycles are below, and then, as a sample of VASP's projections, those of the highest filled band of spin up at the first k-point. The atoms are 6 F, 2 V, in that order.

```
ENCUT = 500
ISMEAR = 0
SIGMA = 0.03
ISPIN = 2
LDAU = True
LDAUL = -1 2
LDAUU = 0.0 3.7
METAGGA = R2SCAN
LORBIT = 1
RWIGS = 0.85 1.45

       N       E                     dE             d eps       ncg     rms          rms(c)
DAV:  53    -0.742075858757E+02    0.11065E-04   -0.64358E-06 14816   0.443E-02    0.452E-02
DAV:  54    -0.742075854452E+02    0.43055E-06   -0.19176E-06 14664   0.363E-02
   1 F= -.74207585E+02 E0= -.74207585E+02  d E =-.153653E-20  mag=     4.0000

band    36 # energy    1.78336306 # occ.  1.00000000
ion      s     py     pz     px    dxy    dyz    dz2    dxz  x2-y2  fy3x2   fxyz   fyz2    fz3   fxz2   fzx2    fx3    tot
    1  0.000  0.021  0.004  0.012  0.000  0.000  0.000  0.000  0.000  0.000  0.000  0.000  0.000  0.000  0.000  0.000  0.038
    2  0.000  0.000  0.007  0.010  0.000  0.000  0.000  0.000  0.000  0.000  0.000  0.000  0.000  0.000  0.000  0.000  0.017
    3  0.000  0.021  0.004  0.012  0.000  0.000  0.000  0.000  0.000  0.000  0.000  0.000  0.000  0.000  0.000  0.000  0.038
    4  0.000  0.021  0.004  0.012  0.000  0.000  0.000  0.000  0.000  0.000  0.000  0.000  0.000  0.000  0.000  0.000  0.038
    5  0.000  0.000  0.007  0.010  0.000  0.000  0.000  0.000  0.000  0.000  0.000  0.000  0.000  0.000  0.000  0.000  0.017
    6  0.000  0.021  0.004  0.012  0.000  0.000  0.000  0.000  0.000  0.000  0.000  0.000  0.000  0.000  0.000  0.000  0.038
    7  0.000  0.000  0.000  0.000  0.043  0.030  0.005  0.091  0.215  0.000  0.000  0.000  0.000  0.000  0.000  0.000  0.385
    8  0.000  0.000  0.000  0.000  0.043  0.030  0.005  0.091  0.215  0.000  0.000  0.000  0.000  0.000  0.000  0.000  0.385
tot    0.001  0.082  0.030  0.070  0.088  0.061  0.010  0.183  0.430  0.000  0.000  0.000  0.000  0.000  0.000  0.000  0.955
```

In LAK+U, on a 7×7×6 mesh, the highest filled level is at 1.7119 eV. The settings and the last cycles are below, and then, as a sample of VASP's projections, those of the highest filled band of spin up at the first k-point. The atoms are 6 F, 2 V, in that order.

```
ENCUT = 500
ISMEAR = 0
SIGMA = 0.03
ISPIN = 2
LDAU = True
LDAUL = -1 2
LDAUU = 0.0 3.7
METAGGA = LAK
LORBIT = 1
RWIGS = 0.85 1.45

       N       E                     dE             d eps       ncg     rms          rms(c)
DAV:  21    -0.389971879295E+02   -0.10389E-03   -0.17038E-03 42164   0.308E-01    0.381E-02
DAV:  22    -0.389971908952E+02   -0.29657E-05   -0.49796E-05 19776   0.790E-02
   1 F= -.38997191E+02 E0= -.38997191E+02  d E =-.775905E-29  mag=     4.0001

band    36 # energy    1.71193983 # occ.  1.00000000
ion      s     py     pz     px    dxy    dyz    dz2    dxz  x2-y2  fy3x2   fxyz   fyz2    fz3   fxz2   fzx2    fx3    tot
    1  0.000  0.021  0.006  0.012  0.000  0.000  0.000  0.000  0.000  0.000  0.000  0.000  0.000  0.000  0.000  0.000  0.040
    2  0.000  0.000  0.006  0.007  0.000  0.000  0.000  0.000  0.000  0.000  0.000  0.000  0.000  0.000  0.000  0.000  0.013
    3  0.000  0.021  0.006  0.012  0.000  0.000  0.000  0.000  0.000  0.000  0.000  0.000  0.000  0.000  0.000  0.000  0.040
    4  0.000  0.021  0.006  0.012  0.000  0.000  0.000  0.000  0.000  0.000  0.000  0.000  0.000  0.000  0.000  0.000  0.040
    5  0.000  0.000  0.006  0.007  0.000  0.000  0.000  0.000  0.000  0.000  0.000  0.000  0.000  0.000  0.000  0.000  0.013
    6  0.000  0.021  0.006  0.012  0.000  0.000  0.000  0.000  0.000  0.000  0.000  0.000  0.000  0.000  0.000  0.000  0.040
    7  0.000  0.000  0.000  0.000  0.050  0.025  0.012  0.092  0.204  0.000  0.000  0.000  0.000  0.000  0.000  0.000  0.383
    8  0.000  0.000  0.000  0.000  0.050  0.025  0.013  0.092  0.204  0.000  0.000  0.000  0.000  0.000  0.000  0.000  0.384
tot    0.001  0.085  0.035  0.064  0.101  0.051  0.025  0.184  0.408  0.000  0.000  0.000  0.000  0.000  0.000  0.000  0.954
```

The filled states of r²SCAN+U, per eV and atom, summed from VASP's projections with a Gaussian of standard deviation 0.15 eV, and the two spectra in barns per eV and atom, are below. Rows with next to no filled states are left out.

| Binding energy (eV) | F s | F p | V s | V p | V d | V f | At 1.5 keV | At 6 keV |
| --- | --- | --- | --- | --- | --- | --- | --- | --- |
| -0.2 | 0.000 | 0.002 | 0.000 | 0.000 | 0.010 | 0.000 | 9.34 | 0.0396 |
| 0.0 | 0.000 | 0.024 | 0.000 | 0.000 | 0.096 | 0.000 | 29.1 | 0.124 |
| 0.2 | 0.000 | 0.085 | 0.001 | 0.001 | 0.350 | 0.001 | 58.4 | 0.249 |
| 0.4 | 0.000 | 0.125 | 0.001 | 0.002 | 0.545 | 0.002 | 77.7 | 0.331 |
| 0.6 | 0.000 | 0.091 | 0.001 | 0.002 | 0.450 | 0.002 | 73.1 | 0.309 |
| 0.8 | 0.000 | 0.052 | 0.001 | 0.001 | 0.306 | 0.001 | 52 | 0.217 |
| 1.0 | 0.000 | 0.019 | 0.000 | 0.000 | 0.137 | 0.000 | 28.7 | 0.117 |
| 1.2 | 0.000 | 0.004 | 0.000 | 0.000 | 0.041 | 0.000 | 12 | 0.0479 |
| 1.4 | 0.000 | 0.001 | 0.000 | 0.000 | 0.008 | 0.000 | 3.78 | 0.0146 |
| 1.6 | 0.000 | 0.000 | 0.000 | 0.000 | 0.001 | 0.000 | 0.871 | 0.00324 |
| 2.6 | 0.000 | 0.024 | 0.000 | 0.000 | 0.000 | 0.000 | 27.2 | 0.167 |
| 2.8 | 0.000 | 0.332 | 0.001 | 0.002 | 0.005 | 0.006 | 86.4 | 0.531 |
| 3.0 | 0.001 | 1.245 | 0.003 | 0.009 | 0.021 | 0.024 | 172 | 1.06 |
| 3.2 | 0.002 | 1.764 | 0.003 | 0.015 | 0.037 | 0.042 | 228 | 1.42 |
| 3.4 | 0.002 | 1.455 | 0.003 | 0.016 | 0.042 | 0.039 | 223 | 1.42 |
| 3.6 | 0.003 | 1.033 | 0.003 | 0.015 | 0.043 | 0.029 | 186 | 1.22 |
| 3.8 | 0.003 | 0.832 | 0.002 | 0.016 | 0.048 | 0.023 | 154 | 1.04 |
| 4.0 | 0.003 | 0.751 | 0.002 | 0.016 | 0.060 | 0.021 | 135 | 0.928 |
| 4.2 | 0.002 | 0.648 | 0.002 | 0.015 | 0.068 | 0.019 | 124 | 0.875 |
| 4.4 | 0.002 | 0.583 | 0.003 | 0.019 | 0.072 | 0.017 | 124 | 0.918 |
| 4.6 | 0.002 | 0.644 | 0.004 | 0.035 | 0.085 | 0.019 | 140 | 1.11 |
| 4.8 | 0.002 | 0.769 | 0.005 | 0.060 | 0.096 | 0.022 | 166 | 1.39 |
| 5.0 | 0.002 | 0.877 | 0.007 | 0.082 | 0.107 | 0.023 | 189 | 1.65 |
| 5.2 | 0.002 | 0.914 | 0.010 | 0.084 | 0.126 | 0.021 | 198 | 1.78 |
| 5.4 | 0.002 | 0.830 | 0.012 | 0.068 | 0.143 | 0.015 | 194 | 1.8 |
| 5.6 | 0.001 | 0.781 | 0.017 | 0.053 | 0.178 | 0.010 | 187 | 1.89 |
| 5.8 | 0.001 | 0.730 | 0.030 | 0.040 | 0.195 | 0.007 | 179 | 2.16 |
| 6.0 | 0.001 | 0.630 | 0.055 | 0.026 | 0.161 | 0.005 | 167 | 2.51 |
| 6.2 | 0.002 | 0.509 | 0.073 | 0.015 | 0.111 | 0.003 | 143 | 2.57 |
| 6.4 | 0.001 | 0.343 | 0.059 | 0.007 | 0.071 | 0.002 | 102 | 2.06 |
| 6.6 | 0.000 | 0.140 | 0.025 | 0.002 | 0.032 | 0.000 | 55.8 | 1.18 |
| 6.8 | 0.000 | 0.023 | 0.004 | 0.000 | 0.006 | 0.000 | 21.2 | 0.456 |
| 7.0 | 0.000 | 0.001 | 0.000 | 0.000 | 0.000 | 0.000 | 5.2 | 0.112 |
| 23.0 | 0.001 | 0.000 | 0.000 | 0.000 | 0.000 | 0.000 | 83.1 | 1.76 |
| 23.2 | 0.054 | 0.000 | 0.000 | 0.003 | 0.001 | 0.001 | 384 | 8.11 |
| 23.4 | 0.525 | 0.001 | 0.001 | 0.027 | 0.008 | 0.012 | 1070 | 22.6 |
| 23.6 | 1.461 | 0.002 | 0.004 | 0.060 | 0.039 | 0.027 | 1870 | 39.6 |
| 23.8 | 1.741 | 0.002 | 0.011 | 0.054 | 0.065 | 0.024 | 2180 | 46.2 |
| 24.0 | 1.175 | 0.002 | 0.019 | 0.032 | 0.040 | 0.014 | 1820 | 38.8 |
| 24.2 | 0.697 | 0.001 | 0.024 | 0.013 | 0.018 | 0.006 | 1210 | 25.9 |
| 24.4 | 0.389 | 0.001 | 0.019 | 0.004 | 0.008 | 0.002 | 671 | 14.5 |
| 24.6 | 0.101 | 0.000 | 0.006 | 0.001 | 0.002 | 0.000 | 291 | 6.31 |
| 24.8 | 0.009 | 0.000 | 0.001 | 0.000 | 0.000 | 0.000 | 87.4 | 1.9 |

The peaks at 1.5 keV are below. A peak's place in LAK is the energy that has the same share of the electrons above it.

| Phase | Binding energy (eV) | In LAK (eV) | Height (b/eV per atom) | Made of |
| --- | --- | --- | --- | --- |
| VF3 | 0.5 ± <0.1 | 0.5 | 78.4 | V d 80%, F p 18% |
| VF3 | 3.3 ± 0.1 | 3.2 | 232 | F p 92% |
| VF3 | 5.2 ± 0.1 | 5.1 | 198 | F p 65%, V p 21% |
| VF3 | 23.8 ± 0.5 | 24.3 | 2180 | F s 98% |

Each is the whole time from the start to the converged result. Like runs can differ several times over from one machine to another.

```
```

